# Simulated properties of Cs15Na3Nb2V2AsPO24, polymorph F2 (part 3 of 8)

The nominal charges in Cs15Na3Nb2V2AsPO24 are Cs +1, Na +1, Nb +5, V +5, As +5, P +5 and O -2. A structure search gave the polymorphs and their orderings their names. Our DFT code, like VASP, is a plane-wave DFT code. These logs supplement a report on the compound, whose other calculations supply the inputs that aren't derived here.

F2-1, one ordering of polymorph F2, as relaxed in r²SCAN+rVV10 with no U, in fractional coordinates:
P1; a 8.432, b 8.712, c 14.265, α 89.4, β 74.4, γ 88.4
Cs 0.996 0.223 0.541
Cs 0.833 0.727 0.861
Cs 0.172 0.765 0.157
Cs 0.990 0.745 0.513
Cs 0.836 0.262 0.832
Cs 0.273 0.488 0.328
Cs 0.612 0.514 0.672
Cs 0.060 0.440 0.016
Cs 0.508 0.767 0.458
Cs 0.670 0.237 0.158
Cs 0.487 0.247 0.495
Cs 0.661 0.774 0.155
Cs 0.879 0.040 0.331
Cs 0.207 0.949 0.724
Cs 0.455 0.042 0.969
Na 0.193 0.220 0.181
Na 0.323 0.297 0.807
Na 0.343 0.690 0.870
Nb 0.661 0.985 0.684
Nb 0.821 0.502 0.332
V 0.022 0.013 0.990
V 0.499 0.500 0.004
As 0.160 0.485 0.677
P 0.346 0.014 0.303
O 0.614 0.482 0.313
O 0.959 0.518 0.681
O 0.368 0.421 0.107
O 0.872 0.707 0.318
O 0.205 0.556 0.778
O 0.700 0.465 0.003
O 0.199 0.291 0.678
O 0.108 0.832 0.959
O 0.812 0.442 0.459
O 0.280 0.560 0.573
O 0.129 0.143 0.906
O 0.972 0.385 0.240
O 0.229 0.152 0.347
O 0.684 0.972 0.551
O 0.820 0.014 0.986
O 0.513 0.028 0.328
O 0.871 0.973 0.700
O 0.033 0.064 0.104
O 0.565 0.174 0.728
O 0.456 0.431 0.902
O 0.266 0.861 0.344
O 0.535 0.830 0.756
O 0.469 0.696 0.003
O 0.377 0.019 0.191
Cs has 5 to 9 O at 2.82–3.60 Å (uncounted ones from 3.44); Na has 5 O at 2.29–2.52 Å; Nb has 4 O at 1.85–1.86 Å; V has 4 O at 1.71–1.72 Å; As has 4 O at 1.70–1.71 Å; P has 4 O at 1.55–1.56 Å.
By those neighbours, the Cs polyhedra share corners, edges and faces with one another and form a three-dimensional network; the Na polyhedra share edges with one another and form isolated groups; no two Nb share an anion; no two V share an anion; no two As share an anion; no two P share an anion. All the bonds between cations and anions together form a three-dimensional network.

F2-16, an ordering of polymorph F2, as relaxed in r²SCAN+rVV10 with no U, in fractional coordinates:
P1; a 8.437, b 8.728, c 14.246, α 89.3, β 74.2, γ 88.3
Cs 0.494 0.725 0.542
Cs 0.332 0.228 0.860
Cs 0.669 0.266 0.159
Cs 0.487 0.244 0.515
Cs 0.331 0.764 0.831
Cs 0.377 0.542 0.332
Cs 0.705 0.449 0.724
Cs 0.954 0.542 0.971
Cs 0.005 0.269 0.459
Cs 0.165 0.740 0.160
Cs 0.980 0.749 0.496
Cs 0.159 0.276 0.156
Cs 0.771 0.989 0.330
Cs 0.105 0.016 0.673
Cs 0.556 0.943 0.018
Na 0.691 0.723 0.181
Na 0.819 0.798 0.809
Na 0.842 0.195 0.872
Nb 0.158 0.488 0.684
Nb 0.317 0.004 0.333
V 0.658 0.986 0.677
V 0.997 0.002 0.005
As 0.521 0.517 0.990
P 0.843 0.516 0.305
O 0.011 0.527 0.328
O 0.368 0.478 0.701
O 0.537 0.572 0.101
O 0.761 0.364 0.346
O 0.035 0.331 0.756
O 0.320 0.515 0.990
O 0.059 0.675 0.727
O 0.965 0.197 0.003
O 0.728 0.655 0.348
O 0.182 0.473 0.551
O 0.957 0.933 0.901
O 0.873 0.521 0.192
O 0.308 0.942 0.460
O 0.776 0.055 0.568
O 0.198 0.968 0.004
O 0.111 0.983 0.314
O 0.455 0.022 0.683
O 0.866 0.922 0.107
O 0.694 0.792 0.680
O 0.626 0.645 0.906
O 0.368 0.209 0.320
O 0.707 0.063 0.776
O 0.610 0.339 0.960
O 0.471 0.888 0.241
Cs has 5 to 9 O at 2.82–3.58 Å (uncounted ones from 3.45); Na has 5 O at 2.28–2.56 Å; Nb has 4 O at 1.85–1.86 Å; V has 4 O at 1.71–1.72 Å; As has 4 O at 1.70–1.71 Å; P has 4 O at 1.55–1.56 Å.
By those neighbours, the Cs polyhedra share corners, edges and faces with one another and form a three-dimensional network; the Na polyhedra share edges with one another and form isolated groups; no two Nb share an anion; no two V share an anion; no two As share an anion; no two P share an anion. All the bonds between cations and anions together form a three-dimensional network.

F2-38, an ordering of polymorph F2, as relaxed in r²SCAN+rVV10 with no U, in fractional coordinates:
P1; a 8.421, b 8.549, c 14.585, α 89.6, β 74.1, γ 89.1
Cs 0.460 0.733 0.558
Cs 0.317 0.228 0.855
Cs 0.676 0.253 0.160
Cs 0.498 0.263 0.512
Cs 0.328 0.768 0.827
Cs 0.390 0.559 0.324
Cs 0.710 0.445 0.718
Cs 0.956 0.543 0.968
Cs 0.022 0.264 0.458
Cs 0.158 0.745 0.155
Cs 0.991 0.739 0.508
Cs 0.143 0.259 0.158
Cs 0.774 0.957 0.340
Cs 0.111 0.045 0.669
Cs 0.550 0.963 0.003
Na 0.689 0.743 0.156
Na 0.833 0.803 0.805
Na 0.847 0.194 0.872
Nb 0.326 0.012 0.329
Nb 0.513 0.510 0.989
V 0.667 0.989 0.675
V 0.152 0.490 0.694
As 0.842 0.503 0.318
P 0.996 0.001 0.996
O 0.035 0.535 0.328
O 0.349 0.477 0.705
O 0.524 0.570 0.108
O 0.801 0.309 0.331
O 0.031 0.357 0.771
O 0.295 0.512 0.987
O 0.076 0.677 0.719
O 0.966 0.181 0.999
O 0.702 0.606 0.403
O 0.162 0.449 0.577
O 0.966 0.941 0.901
O 0.836 0.559 0.207
O 0.315 0.955 0.454
O 0.789 0.054 0.568
O 0.176 0.968 0.998
O 0.122 0.980 0.308
O 0.464 0.032 0.680
O 0.874 0.922 0.082
O 0.694 0.790 0.679
O 0.630 0.652 0.899
O 0.368 0.223 0.316
O 0.724 0.066 0.770
O 0.602 0.311 0.960
O 0.489 0.904 0.239
Cs has 4 to 8 O at 2.81–3.58 Å (uncounted ones from 3.47); Na has 4 or 5 O at 2.23–2.51 Å; Nb has 4 O at 1.84–1.86 Å; V has 4 O at 1.71–1.73 Å; As has 4 O at 1.70 Å; P has 4 O at 1.55–1.56 Å.
By those neighbours, the Cs polyhedra share corners, edges and faces with one another and form a three-dimensional network; the Na polyhedra share edges with one another and form isolated groups; no two Nb share an anion; no two V share an anion; no two As share an anion; no two P share an anion. All the bonds between cations and anions together form a three-dimensional network.

A calculation below may use another cell or other axes, or relax the structure again.

## Raman spectrum: polymorph F2 of Cs15Na3Nb2V2AsPO24

Polymorph F2 of Cs15Na3Nb2V2AsPO24 has several orderings, and each that is calculated stands for those nearest to it. At 300 K, ordering F2-1 (P1) stands for 44%, ordering F2-16 (P1) stands for 30% and ordering F2-38 (P1) stands for 25% of the polymorph.

### Ordering F2-1 (P1)

#### The Raman tensors

A vibration scatters light if it changes the polarisability. The modes are from r²SCAN+rVV10. Third-order perturbation theory in r²SCAN, in our DFT code, gives how a shift of each atom changes the cell's polarisability. It bounds its own error by the change between its k-meshes and by a sum rule.

It returned these slopes of the polarisability in Å², for a shift of each atom along each axis, and 0.323 Å² as the bound on any one's error. They were then made to sum to zero over the atoms, and averaged over the symmetry.

| Atom | Shift | xx | yy | zz | yz | xz | xy |
| --- | --- | --- | --- | --- | --- | --- | --- |
| O1 | x | -7.8234 | -2.8000 | -2.7704 | -0.2283 | 0.4218 | 0.2748 |
| O1 | y | -0.2661 | 0.0771 | -1.1813 | -0.6797 | -0.1122 | -2.0232 |
| O1 | z | -0.4028 | -0.8481 | -0.8267 | -1.1508 | -1.9573 | 0.1080 |
| O2 | x | -8.0393 | -2.0262 | -2.0776 | 0.1672 | -0.3691 | 0.6479 |
| O2 | y | 0.8463 | 0.9283 | 0.5271 | -0.1579 | 0.1343 | -1.5982 |
| O2 | z | 0.0823 | -0.1243 | 0.2705 | 0.3911 | -1.8790 | -0.0033 |
| O3 | x | -2.7278 | -0.9886 | -1.4130 | -0.9718 | 1.3049 | -0.9267 |
| O3 | y | -1.5920 | -1.8425 | -1.0591 | 1.4073 | -1.0404 | -0.7108 |
| O3 | z | 2.2227 | 1.8770 | 6.7914 | -0.2157 | -0.7162 | -0.8879 |
| O4 | x | 0.4505 | 0.5784 | 1.6288 | -0.0172 | -0.6443 | 2.0511 |
| O4 | y | 2.6416 | 6.3580 | 2.8454 | 0.2396 | -0.2204 | 0.0809 |
| O4 | z | -0.5399 | -0.1439 | -0.3830 | 2.0827 | 1.4426 | 0.1014 |
| O5 | x | 2.5844 | 0.6410 | 1.8230 | 0.3761 | 1.3624 | 0.6914 |
| O5 | y | 0.7530 | 2.5282 | 0.9903 | 1.2651 | 0.2886 | 0.2341 |
| O5 | z | 2.2342 | 2.1220 | 6.2005 | 1.2161 | 0.9946 | 0.1654 |
| O6 | x | 6.6577 | 2.5110 | 2.2083 | -0.2470 | 0.3001 | -0.5924 |
| O6 | y | -0.5029 | -0.5732 | -1.4339 | -0.0241 | -0.3391 | 2.8208 |
| O6 | z | 0.1290 | 0.1030 | -0.0107 | -1.4600 | 2.6027 | -0.1520 |
| O7 | x | 0.7266 | 1.2492 | 0.1478 | 0.0131 | -0.7681 | -1.3931 |
| O7 | y | -1.8846 | -7.7620 | -2.1372 | 0.4559 | 0.2888 | 0.4486 |
| O7 | z | -0.3505 | 1.2040 | -0.0256 | -1.6356 | -0.2841 | 0.0765 |
| O8 | x | 1.3404 | 0.8733 | 1.6446 | -0.8651 | -0.3039 | -1.9217 |
| O8 | y | -2.5541 | -5.7126 | -2.6447 | 0.3012 | -1.0041 | -0.0026 |
| O8 | z | -0.6286 | -0.4259 | -1.6030 | -1.7008 | 1.0699 | -0.9381 |
| O9 | x | 0.5634 | 1.8145 | 0.3146 | -0.0119 | 2.2632 | -1.5540 |
| O9 | y | -1.7242 | -1.5308 | -0.3305 | 2.2056 | -0.0089 | 1.6507 |
| O9 | z | 3.4218 | 3.4821 | 4.6836 | -0.4827 | 0.5227 | -0.0101 |
| O10 | x | 2.4519 | 0.8792 | 1.7804 | -0.7846 | -2.1111 | 1.1669 |
| O10 | y | 1.1784 | 2.1475 | 1.6898 | -2.3738 | -0.7590 | 1.1998 |
| O10 | z | -2.6673 | -2.1574 | -5.4709 | 1.8277 | 1.5683 | -1.0961 |
| O11 | x | 1.4828 | 1.0242 | 0.9687 | 1.3318 | -1.2375 | 1.2465 |
| O11 | y | 1.4141 | 4.7518 | 0.8756 | 0.0209 | 0.8640 | 0.3732 |
| O11 | z | -1.5653 | -1.3454 | -4.4069 | 0.1293 | 0.4106 | 0.7983 |
| O12 | x | 2.0985 | 1.2510 | 1.6676 | -0.9393 | -1.0988 | -0.3957 |
| O12 | y | -1.4371 | -2.8170 | -1.8262 | -0.8754 | -1.0773 | 0.3978 |
| O12 | z | -1.7342 | -1.2870 | -5.6046 | -0.7355 | 0.5148 | -1.0363 |
| O13 | x | -1.8761 | -1.0272 | -0.7349 | -0.5439 | 0.9536 | 0.7947 |
| O13 | y | 1.0750 | 4.3553 | 1.1751 | 1.1942 | -0.8102 | -0.8897 |
| O13 | z | 0.6292 | 0.6402 | 1.3001 | 1.0087 | -0.7677 | -0.5581 |
| O14 | x | -0.4748 | -1.3006 | -0.4809 | 0.0290 | -2.5776 | -0.6958 |
| O14 | y | -0.3828 | -0.2320 | -0.1313 | -2.4332 | 0.1006 | -1.5250 |
| O14 | z | -3.3625 | -2.6413 | -5.4340 | -0.2203 | -0.0503 | -0.3348 |
| O15 | x | -7.1930 | -2.3447 | -2.1084 | 0.2011 | -0.0595 | -0.2943 |
| O15 | y | 0.1182 | -0.6996 | 0.7122 | -0.6823 | 0.0173 | -2.7993 |
| O15 | z | -0.1298 | -0.9080 | 0.5320 | 0.5189 | -2.8402 | 0.1002 |
| O16 | x | 4.2775 | 1.6620 | 1.7352 | -0.1401 | 0.9639 | 0.2339 |
| O16 | y | 0.3091 | -0.0001 | 0.1845 | 0.7976 | -0.1495 | 1.1992 |
| O16 | z | 0.2888 | 0.6569 | 0.5873 | -0.0182 | 1.3766 | -0.1004 |
| O17 | x | 5.9797 | 2.7290 | 3.3278 | -0.2228 | 0.0310 | -0.0324 |
| O17 | y | -0.2289 | 0.0389 | -0.7525 | 1.0026 | -0.0391 | 2.1966 |
| O17 | z | 0.7834 | 1.2923 | 0.2036 | -0.3509 | 2.3010 | -0.2388 |
| O18 | x | 1.2672 | 1.5537 | 0.5731 | -0.8292 | 1.7343 | 0.1763 |
| O18 | y | 0.6401 | 1.4157 | 0.8824 | 2.0215 | -0.9961 | 1.0859 |
| O18 | z | 2.3518 | 2.1406 | 6.9587 | 0.1637 | -0.1169 | -1.0014 |
| O19 | x | -0.9950 | -0.7330 | -1.6989 | 0.8577 | 0.9786 | 1.2506 |
| O19 | y | 2.4775 | 6.0390 | 3.0007 | -0.3637 | 0.7841 | 0.4277 |
| O19 | z | 1.3171 | 0.3577 | 2.1372 | 1.4432 | -0.8188 | 0.9408 |
| O20 | x | -2.7033 | -1.1305 | -1.1392 | 0.6384 | -1.2785 | -1.3022 |
| O20 | y | -1.3332 | -2.2783 | -0.8430 | -1.6711 | 0.6727 | -0.9576 |
| O20 | z | -2.1701 | -2.2621 | -6.3642 | -0.7474 | -0.5527 | 0.3002 |
| O21 | x | -1.2443 | -1.1419 | -0.8471 | 0.1198 | 0.8134 | -1.0880 |
| O21 | y | -2.0539 | -3.4868 | -2.0402 | 1.3323 | 0.1292 | -0.7686 |
| O21 | z | 0.8937 | 0.7519 | 0.9323 | -1.5938 | -0.5754 | 0.0674 |
| O22 | x | -2.3567 | -0.7993 | -1.2348 | -1.1726 | 1.0310 | -0.5474 |
| O22 | y | -1.8444 | -4.6829 | -1.6486 | -0.4229 | -0.8836 | 0.0776 |
| O22 | z | 1.7870 | 1.2000 | 2.8765 | -0.3887 | -0.6363 | -1.2211 |
| O23 | x | 0.1686 | -0.8867 | -0.9070 | -0.4796 | 0.4586 | 2.6261 |
| O23 | y | 2.4667 | 8.2116 | 1.7239 | -0.1668 | -0.5912 | -0.0708 |
| O23 | z | 0.3297 | -0.7344 | 0.2358 | 2.4774 | -0.8801 | -0.3741 |
| O24 | x | -0.0485 | -0.1243 | -0.9077 | -0.3820 | -0.7997 | -0.4722 |
| O24 | y | -0.4444 | -0.4320 | 0.5198 | -0.6893 | -0.3513 | 0.0823 |
| O24 | z | -1.7438 | -1.9702 | -5.3913 | 0.0552 | -0.3695 | -0.4662 |
| Na1 | x | -0.2454 | -0.2027 | 0.0583 | 0.3395 | 0.1285 | -0.1571 |
| Na1 | y | 0.2429 | 0.1887 | 0.0360 | 0.0827 | 0.5021 | 0.0498 |
| Na1 | z | -0.3156 | -0.2510 | 0.1058 | -0.2758 | 0.0573 | 0.1359 |
| Na2 | x | 0.2022 | 0.1195 | 0.1898 | -0.4228 | -0.1865 | 0.0725 |
| Na2 | y | -0.2431 | 0.2044 | -0.1264 | -0.2866 | -0.2016 | 0.0401 |
| Na2 | z | 0.3215 | 0.3756 | -0.1336 | 0.1416 | 0.0709 | -0.2096 |
| Na3 | x | -0.1905 | -0.3381 | 0.0726 | 0.1426 | 0.0376 | -0.1855 |
| Na3 | y | 0.2185 | -0.2268 | 0.2973 | 0.3613 | 0.2185 | -0.0247 |
| Na3 | z | 0.0978 | -0.2846 | -0.0702 | -0.3855 | 0.0230 | 0.4439 |
| P1 | x | -0.4452 | 0.8925 | 0.0341 | 0.2509 | -1.2830 | -0.4844 |
| P1 | y | 0.5587 | -0.3227 | 0.7370 | -2.1082 | 0.5237 | 1.0074 |
| P1 | z | 0.5527 | 0.0873 | 1.8728 | 0.1263 | 0.4024 | 0.5986 |
| V1 | x | 3.2211 | -1.5218 | -1.9356 | -0.3724 | -0.1275 | 0.2781 |
| V1 | y | 0.1601 | 0.9740 | -0.9633 | -0.3009 | 0.4169 | 0.0016 |
| V1 | z | -0.0502 | 1.3820 | -1.5973 | -0.0657 | 0.1161 | 0.3733 |
| V2 | x | -1.9876 | 0.7939 | 2.4249 | 0.2029 | -0.1616 | 0.4942 |
| V2 | y | 0.6430 | -3.5441 | 2.0508 | 0.0665 | 0.5054 | 0.3448 |
| V2 | z | 0.1636 | 0.2127 | -0.0115 | 0.7356 | 0.8882 | 0.2425 |
| As1 | x | 1.6478 | -0.4408 | -1.5957 | 0.1613 | 0.4632 | -0.6640 |
| As1 | y | -0.1011 | 1.9850 | -0.7742 | 0.4408 | -0.2804 | -0.5479 |
| As1 | z | -0.0749 | -0.1575 | -0.4124 | -1.7007 | -0.9672 | 0.5028 |
| Nb1 | x | -2.8028 | 0.8073 | 0.3428 | 0.4615 | 0.3722 | 0.1152 |
| Nb1 | y | -0.0922 | -1.3200 | -0.1845 | 0.1176 | -0.1535 | -0.2913 |
| Nb1 | z | 0.0700 | -1.2214 | 0.9137 | -0.1758 | 0.2024 | 0.4567 |
| Nb2 | x | 3.9477 | -0.4249 | -0.8340 | 0.3056 | 0.0003 | -0.1793 |
| Nb2 | y | 0.4780 | -1.8211 | 0.7405 | 0.1500 | 0.5287 | -0.1814 |
| Nb2 | z | -0.1489 | -0.5432 | 0.4513 | 0.7008 | -0.6970 | 0.2383 |
| Cs1 | x | 0.6659 | -1.1046 | 0.3183 | 1.4748 | 0.1485 | 0.4102 |
| Cs1 | y | 0.1331 | -0.3066 | -0.4423 | 0.3079 | 1.6624 | -0.9093 |
| Cs1 | z | -0.7230 | -0.2022 | -0.2794 | -0.0535 | 0.2264 | 1.7537 |
| Cs2 | x | 0.2813 | 0.5486 | -0.4272 | 1.4393 | 0.2753 | 0.3576 |
| Cs2 | y | -0.0373 | -0.4094 | -0.0656 | -0.0711 | 1.5521 | 0.1243 |
| Cs2 | z | 0.4530 | 0.0287 | -0.1761 | -0.2520 | -0.2444 | 2.2247 |
| Cs3 | x | -0.1262 | -0.1373 | -0.4155 | 1.9541 | 0.2244 | -0.0503 |
| Cs3 | y | -0.0295 | 0.2346 | -0.6591 | -0.5591 | 1.0680 | -0.0145 |
| Cs3 | z | -0.1317 | 0.0491 | 0.6012 | -0.0391 | -0.2772 | 1.4582 |
| Cs4 | x | 0.5121 | -0.3090 | 0.1291 | -1.2496 | -0.0187 | -0.1421 |
| Cs4 | y | -0.1412 | 0.8480 | 0.2990 | 0.2556 | -1.4588 | -0.3234 |
| Cs4 | z | -1.1404 | 0.5678 | -0.2797 | -0.1223 | 0.0790 | -1.2478 |
| Cs5 | x | 0.1247 | -0.4779 | -0.2271 | -1.3867 | 0.4054 | -0.5422 |
| Cs5 | y | -0.0548 | 0.7357 | 0.2451 | 0.1392 | -1.6691 | -0.0403 |
| Cs5 | z | -0.2236 | 0.3282 | -0.3315 | 0.2169 | 0.1149 | -1.8091 |
| Cs6 | x | 0.6405 | 0.1399 | 0.2959 | 0.1340 | 0.2538 | 0.0481 |
| Cs6 | y | 0.7308 | -0.5878 | 0.5073 | 0.4591 | 0.1408 | -0.1528 |
| Cs6 | z | 0.5777 | 0.6647 | -0.6445 | 0.3570 | -0.1550 | 0.1056 |
| Cs7 | x | 0.0941 | 0.1775 | 0.6289 | -0.0592 | 0.1076 | -0.2966 |
| Cs7 | y | -0.2370 | 0.2016 | -0.8296 | 0.7943 | -0.0307 | 0.0497 |
| Cs7 | z | -0.3149 | 0.4070 | -0.2473 | -0.4154 | 0.2247 | -0.1692 |
| Cs8 | x | 0.5805 | -0.8706 | -1.4772 | 0.1291 | -0.2942 | 0.8294 |
| Cs8 | y | 1.0266 | -0.9041 | 1.1834 | -0.8847 | 0.2827 | -0.3830 |
| Cs8 | z | -0.1224 | -0.8192 | 0.8178 | 0.2645 | -0.4650 | 0.2957 |
| Cs9 | x | -0.2628 | 0.2854 | -0.0694 | 1.7464 | -0.0042 | -0.1337 |
| Cs9 | y | -0.1729 | 0.2938 | -0.0950 | -0.2656 | 1.9392 | 0.1118 |
| Cs9 | z | 0.6481 | -0.0149 | 0.7513 | 0.3705 | -0.1769 | 1.9409 |
| Cs10 | x | 0.0965 | 0.0485 | 0.6976 | 1.1303 | -0.3544 | -0.2137 |
| Cs10 | y | -0.5416 | -0.0811 | 0.3902 | 0.1047 | 2.2111 | -0.1990 |
| Cs10 | z | -0.1109 | -0.0530 | 0.1842 | 0.3762 | 0.1472 | 1.3651 |
| Cs11 | x | -0.3921 | 0.9114 | -0.5397 | -1.1547 | -0.0524 | 0.3050 |
| Cs11 | y | -0.0269 | -0.6364 | -0.3187 | -0.0176 | -1.3479 | 0.6865 |
| Cs11 | z | 0.8309 | -0.8823 | 0.0768 | -0.1552 | -0.3763 | -1.2276 |
| Cs12 | x | -0.0414 | 0.1597 | 0.5485 | -1.5474 | -0.1972 | 0.0723 |
| Cs12 | y | 0.3779 | 0.4387 | -0.3931 | -0.0447 | -1.7983 | -0.1932 |
| Cs12 | z | -0.2111 | 0.0214 | -0.3215 | -0.2994 | 0.2726 | -2.2259 |
| Cs13 | x | 0.1808 | -0.6795 | -0.3855 | 0.2580 | -0.0635 | 0.2827 |
| Cs13 | y | -0.2220 | -0.6918 | -0.4827 | -0.2175 | 0.3277 | -0.1693 |
| Cs13 | z | 0.1064 | 0.1781 | 0.1232 | 0.1053 | -0.2529 | 0.2864 |
| Cs14 | x | 0.6343 | -1.2566 | -0.7995 | 0.1834 | -1.3050 | -0.3139 |
| Cs14 | y | -0.1888 | -0.0779 | 0.7098 | -0.8394 | 0.1539 | -0.6070 |
| Cs14 | z | -1.6208 | -1.9681 | 1.0730 | 0.3244 | -0.3551 | 0.1915 |
| Cs15 | x | -0.9023 | 1.4160 | 1.4658 | -0.0194 | 0.2628 | 0.1530 |
| Cs15 | y | -0.1527 | 0.0239 | -0.9603 | 0.6120 | 0.0098 | 0.6917 |
| Cs15 | z | 0.1908 | 1.1152 | -0.6547 | -0.3924 | 0.7827 | 0.0357 |

Summing over the atoms with a mode's eigenvector, over the roots of the masses, gives its Raman tensor, in Å²/√amu. A degenerate mode has one for each partner.

| cm⁻¹ | Symmetry | xx | yy | zz | yz | xz | xy |
| --- | --- | --- | --- | --- | --- | --- | --- |
| 27.7 | A | -0.007 | 0.007 | 0.025 | 0.041 | -0.005 | 0.014 |
| 34.3 | A | 0.017 | 0.077 | -0.151 | 0.061 | 0.015 | 0.046 |
| 38.0 | A | 0.023 | 0.019 | -0.020 | -0.029 | 0.033 | 0.056 |
| 39.5 | A | -0.024 | -0.080 | 0.047 | 0.010 | -0.020 | -0.027 |
| 40.8 | A | -0.015 | 0.046 | -0.003 | -0.004 | 0.013 | 0.000 |
| 41.8 | A | -0.009 | -0.018 | 0.021 | -0.011 | 0.033 | -0.033 |
| 44.2 | A | -0.008 | -0.016 | 0.018 | -0.024 | 0.039 | 0.006 |
| 45.6 | A | 0.003 | -0.021 | 0.080 | -0.069 | -0.083 | -0.004 |
| 45.9 | A | 0.002 | 0.068 | -0.001 | -0.003 | 0.018 | -0.078 |
| 47.2 | A | 0.056 | 0.030 | -0.028 | -0.067 | 0.039 | 0.005 |
| 48.8 | A | -0.025 | -0.068 | 0.020 | 0.039 | -0.074 | -0.025 |
| 49.8 | A | -0.050 | -0.062 | 0.050 | 0.016 | 0.066 | -0.047 |
| 50.5 | A | -0.066 | 0.050 | -0.028 | 0.041 | -0.042 | 0.003 |
| 52.3 | A | -0.054 | -0.004 | 0.092 | -0.101 | -0.023 | -0.027 |
| 53.3 | A | 0.037 | -0.040 | -0.116 | 0.102 | 0.041 | -0.032 |
| 55.3 | A | -0.077 | -0.019 | -0.020 | 0.025 | -0.021 | 0.139 |
| 56.0 | A | 0.034 | 0.033 | 0.000 | -0.053 | -0.015 | -0.032 |
| 56.6 | A | 0.013 | 0.038 | 0.064 | -0.061 | 0.071 | -0.096 |
| 58.0 | A | 0.003 | -0.029 | -0.027 | 0.043 | 0.009 | -0.023 |
| 59.1 | A | -0.036 | 0.023 | 0.015 | -0.029 | 0.020 | 0.052 |
| 60.3 | A | 0.012 | 0.062 | -0.043 | -0.001 | 0.010 | 0.004 |
| 60.9 | A | 0.089 | 0.056 | 0.027 | 0.003 | 0.050 | 0.008 |
| 62.6 | A | -0.009 | -0.086 | 0.025 | 0.071 | 0.030 | 0.101 |
| 63.3 | A | 0.088 | -0.125 | -0.070 | 0.035 | -0.124 | -0.006 |
| 63.8 | A | 0.012 | -0.070 | -0.038 | -0.057 | 0.101 | 0.025 |
| 64.8 | A | 0.118 | 0.077 | 0.060 | 0.005 | -0.019 | 0.012 |
| 65.1 | A | -0.023 | 0.028 | -0.021 | 0.089 | 0.025 | 0.105 |
| 66.1 | A | 0.032 | -0.047 | -0.080 | 0.098 | 0.010 | 0.106 |
| 66.8 | A | -0.054 | -0.013 | -0.109 | -0.082 | 0.047 | 0.006 |
| 67.6 | A | -0.038 | 0.011 | 0.048 | -0.054 | -0.053 | -0.041 |
| 69.3 | A | -0.005 | 0.082 | -0.006 | -0.023 | -0.005 | 0.031 |
| 70.6 | A | -0.055 | 0.002 | 0.001 | 0.053 | 0.024 | -0.074 |
| 71.8 | A | 0.022 | -0.069 | -0.045 | -0.048 | -0.051 | -0.016 |
| 72.8 | A | -0.057 | 0.063 | 0.041 | 0.160 | -0.103 | -0.012 |
| 74.1 | A | 0.047 | -0.061 | -0.104 | -0.057 | -0.092 | -0.075 |
| 75.3 | A | -0.021 | -0.021 | -0.011 | 0.066 | 0.041 | -0.123 |
| 76.8 | A | 0.000 | -0.010 | 0.012 | 0.054 | -0.047 | 0.036 |
| 78.1 | A | 0.069 | -0.058 | -0.021 | -0.034 | -0.004 | 0.056 |
| 78.7 | A | -0.036 | 0.001 | -0.037 | 0.047 | 0.012 | 0.059 |
| 80.2 | A | -0.096 | -0.040 | -0.027 | 0.006 | 0.152 | -0.089 |
| 81.2 | A | 0.029 | 0.014 | 0.030 | 0.070 | -0.006 | 0.083 |
| 85.1 | A | -0.035 | -0.010 | -0.002 | -0.027 | 0.021 | 0.031 |
| 87.6 | A | 0.058 | -0.020 | -0.027 | -0.012 | -0.037 | -0.019 |
| 88.5 | A | -0.014 | 0.012 | 0.039 | 0.044 | -0.071 | 0.000 |
| 92.5 | A | -0.052 | 0.106 | -0.098 | -0.067 | -0.114 | -0.043 |
| 93.5 | A | 0.010 | 0.001 | 0.155 | -0.013 | 0.022 | -0.057 |
| 95.2 | A | -0.059 | 0.083 | 0.023 | -0.006 | 0.090 | -0.058 |
| 97.8 | A | 0.036 | -0.029 | 0.061 | -0.006 | -0.080 | 0.068 |
| 102.0 | A | -0.065 | 0.031 | 0.032 | -0.017 | -0.147 | 0.123 |
| 102.8 | A | 0.017 | -0.101 | 0.129 | 0.058 | -0.054 | -0.013 |
| 105.0 | A | -0.045 | 0.006 | -0.046 | -0.091 | 0.036 | -0.068 |
| 107.3 | A | 0.015 | -0.098 | 0.042 | 0.045 | 0.119 | 0.009 |
| 109.6 | A | -0.027 | -0.010 | -0.068 | 0.120 | -0.070 | -0.125 |
| 111.3 | A | 0.039 | -0.073 | -0.072 | 0.047 | 0.061 | -0.003 |
| 112.7 | A | 0.014 | 0.042 | -0.052 | 0.149 | -0.072 | 0.082 |
| 114.9 | A | 0.041 | -0.064 | 0.050 | -0.033 | 0.012 | -0.021 |
| 115.5 | A | 0.016 | -0.052 | 0.002 | -0.148 | 0.146 | 0.094 |
| 116.5 | A | -0.014 | 0.065 | 0.023 | -0.088 | -0.006 | -0.057 |
| 122.3 | A | 0.044 | -0.045 | 0.013 | -0.050 | 0.039 | -0.007 |
| 124.5 | A | -0.020 | 0.125 | -0.052 | -0.009 | -0.163 | -0.095 |
| 125.3 | A | -0.015 | -0.015 | 0.038 | 0.168 | 0.060 | 0.090 |
| 125.5 | A | -0.055 | 0.114 | 0.078 | 0.045 | 0.169 | -0.033 |
| 127.9 | A | -0.048 | 0.001 | 0.091 | -0.057 | -0.027 | 0.128 |
| 129.9 | A | 0.020 | 0.071 | -0.124 | -0.011 | -0.011 | -0.122 |
| 134.1 | A | -0.054 | -0.027 | 0.039 | 0.035 | 0.055 | 0.217 |
| 134.9 | A | 0.043 | 0.025 | -0.066 | -0.044 | -0.006 | 0.067 |
| 138.3 | A | 0.003 | -0.171 | 0.078 | -0.030 | -0.094 | 0.078 |
| 139.6 | A | 0.072 | -0.156 | -0.004 | 0.055 | 0.115 | -0.083 |
| 142.4 | A | -0.014 | 0.133 | -0.101 | -0.023 | -0.013 | 0.111 |
| 144.3 | A | -0.094 | 0.107 | 0.100 | -0.028 | -0.062 | 0.097 |
| 145.8 | A | 0.056 | 0.051 | 0.018 | -0.016 | 0.024 | 0.038 |
| 147.9 | A | -0.081 | 0.031 | -0.042 | -0.015 | 0.019 | 0.046 |
| 151.3 | A | -0.056 | 0.176 | -0.118 | 0.049 | -0.013 | 0.037 |
| 157.3 | A | 0.017 | 0.004 | 0.018 | -0.083 | 0.000 | -0.028 |
| 159.6 | A | 0.101 | -0.035 | 0.062 | -0.097 | 0.121 | -0.029 |
| 167.7 | A | -0.005 | 0.129 | -0.095 | 0.001 | -0.059 | -0.021 |
| 174.1 | A | -0.002 | 0.034 | 0.084 | -0.042 | 0.152 | -0.128 |
| 179.7 | A | 0.110 | -0.026 | -0.019 | -0.036 | -0.077 | 0.024 |
| 184.6 | A | 0.060 | -0.080 | 0.072 | -0.001 | 0.037 | 0.076 |
| 191.0 | A | -0.066 | -0.136 | 0.085 | 0.038 | 0.027 | 0.110 |
| 200.4 | A | 0.090 | -0.023 | -0.018 | 0.117 | 0.143 | -0.060 |
| 203.1 | A | -0.056 | 0.009 | 0.022 | 0.068 | -0.056 | -0.153 |
| 208.8 | A | -0.037 | 0.143 | -0.042 | -0.082 | -0.143 | -0.032 |
| 221.6 | A | -0.066 | 0.044 | -0.039 | -0.101 | -0.094 | 0.116 |
| 228.4 | A | -0.069 | 0.107 | 0.033 | -0.047 | 0.029 | 0.120 |
| 239.4 | A | -0.069 | 0.007 | -0.008 | 0.098 | 0.028 | -0.008 |
| 252.9 | A | 0.001 | 0.014 | -0.083 | 0.006 | -0.099 | -0.148 |
| 278.6 | A | -0.153 | 0.075 | 0.185 | 0.035 | 0.537 | -0.403 |
| 282.2 | A | -0.078 | 0.322 | -0.233 | 0.772 | 0.663 | 0.233 |
| 284.7 | A | 0.046 | 0.441 | -0.496 | -0.525 | 0.344 | -1.107 |
| 290.9 | A | 0.011 | -0.503 | 0.621 | 0.273 | -0.496 | -0.234 |
| 293.4 | A | 0.078 | 0.240 | -0.365 | 0.239 | 0.332 | 0.153 |
| 295.7 | A | -0.225 | -0.059 | 0.383 | 0.590 | -0.031 | -0.197 |
| 301.3 | A | 0.256 | -0.264 | -0.310 | 0.253 | -0.320 | 0.404 |
| 302.4 | A | 0.054 | -0.356 | 0.078 | -0.153 | -0.718 | -0.567 |
| 306.3 | A | -0.207 | 0.215 | 0.154 | 0.171 | -0.018 | -0.020 |
| 314.1 | A | -0.223 | -0.375 | 0.747 | 0.155 | -0.023 | -0.333 |
| 318.8 | A | 0.183 | 0.005 | -0.248 | -0.876 | 0.840 | -0.207 |
| 320.0 | A | -0.056 | -0.087 | 0.112 | 0.523 | -0.229 | -0.239 |
| 329.2 | A | 0.329 | -0.676 | 0.196 | 0.448 | -0.850 | 0.252 |
| 334.5 | A | -0.060 | 0.308 | -0.278 | -0.037 | 0.428 | 0.681 |
| 335.2 | A | -0.052 | 0.053 | 0.062 | -0.180 | 0.405 | -0.024 |
| 343.5 | A | 0.317 | 0.453 | -0.933 | 0.550 | -0.152 | 0.758 |
| 355.6 | A | -0.470 | 0.518 | -0.005 | 0.067 | -0.113 | -0.137 |
| 364.7 | A | -0.209 | 0.027 | 0.331 | 0.158 | 0.231 | -0.191 |
| 366.9 | A | -0.063 | 0.252 | -0.121 | 0.038 | -0.086 | 0.253 |
| 371.5 | A | 0.094 | -0.076 | 0.000 | 0.136 | 0.070 | -0.053 |
| 379.0 | A | 0.063 | -0.435 | 0.516 | 0.020 | -0.038 | 0.541 |
| 382.9 | A | 0.441 | -0.332 | -0.166 | -0.148 | -0.032 | -0.331 |
| 384.5 | A | 0.132 | -0.113 | -0.039 | 0.040 | 0.076 | -0.241 |
| 387.8 | A | -0.298 | 0.291 | 0.118 | -0.166 | -0.032 | 0.040 |
| 395.0 | A | 0.038 | -0.164 | 0.027 | -0.255 | -0.304 | -0.094 |
| 410.0 | A | 0.163 | -0.014 | 0.085 | -0.316 | -0.414 | 0.047 |
| 416.8 | A | 0.106 | -0.178 | 0.075 | 0.303 | -0.157 | 0.167 |
| 544.7 | A | -0.384 | -0.040 | 0.236 | -0.145 | -0.027 | 0.072 |
| 549.6 | A | -0.058 | 0.418 | -0.142 | -0.039 | -0.212 | 0.013 |
| 558.5 | A | 0.119 | -0.009 | -0.139 | -0.062 | -0.025 | 0.294 |
| 722.3 | A | -0.184 | -0.120 | 0.555 | 0.013 | 0.271 | -0.030 |
| 725.3 | A | -0.348 | 0.434 | -0.061 | -0.064 | -0.080 | -0.185 |
| 725.8 | A | 0.134 | -0.051 | 0.228 | -0.362 | 0.192 | -0.150 |
| 733.9 | A | 0.904 | -0.524 | -0.158 | 0.107 | 0.012 | -0.167 |
| 740.5 | A | -0.020 | 0.143 | -0.247 | -0.029 | 0.029 | -0.009 |
| 743.5 | A | 0.663 | 0.215 | 0.201 | 0.058 | 0.184 | -0.091 |
| 771.6 | A | -0.166 | -1.554 | -0.073 | 0.177 | 0.089 | 0.210 |
| 788.9 | A | 1.830 | 0.784 | 0.663 | 0.005 | 0.140 | -0.278 |
| 792.3 | A | -0.660 | -1.187 | -1.083 | -0.156 | 0.077 | -0.126 |
| 801.4 | A | -1.488 | -0.589 | -1.778 | 0.315 | 0.058 | -0.299 |
| 803.6 | A | 0.156 | -0.177 | 0.173 | 0.043 | 0.017 | 0.125 |
| 806.1 | A | -0.075 | 1.000 | 0.003 | -0.538 | -0.545 | 0.161 |
| 809.4 | A | 0.382 | -0.072 | 0.253 | -0.301 | -0.285 | 0.360 |
| 820.5 | A | -2.324 | -0.580 | -0.028 | 0.127 | -0.040 | 0.113 |
| 822.6 | A | 1.478 | 2.441 | 1.026 | -0.039 | -0.001 | -0.119 |
| 826.0 | A | -0.346 | -0.414 | -1.338 | -0.006 | 0.029 | -0.100 |
| 829.4 | A | -1.259 | -1.494 | -1.799 | -0.162 | -0.102 | -0.071 |
| 832.9 | A | -2.472 | -2.126 | -2.988 | 0.022 | 0.071 | 0.040 |
| 834.7 | A | -1.004 | -0.918 | -1.268 | 0.153 | 0.242 | 0.079 |
| 846.0 | A | 1.109 | 1.860 | 1.393 | 0.377 | 0.342 | 0.037 |
| 902.3 | A | 1.289 | 1.438 | 1.473 | -0.022 | -0.029 | 0.079 |
| 984.4 | A | 0.161 | 0.241 | -0.698 | 0.149 | -0.191 | -0.260 |
| 998.7 | A | -0.393 | 0.320 | 0.084 | 0.484 | -0.437 | -0.349 |
| 1000.1 | A | -0.111 | 0.293 | -0.015 | -0.479 | -0.252 | 0.190 |

#### The lines of a powder

A powder sees only a tensor's mean a and its anisotropy γ, summed in squares over any partners. The activity, here for each primitive cell, is 45a² + 7γ², and the depolarisation ratio is 3γ²/(45a² + 4γ²), which is 0.75 unless the mode keeps the whole symmetry. For the strongest line, at 833 cm⁻¹ (A), a² = 6.3946 and γ² = 0.5862 Å⁴/amu, so 45a² + 7γ² = 291.86. A line's area is the activity times (ν₀ − ν)⁴ (n + 1)/ν, where ν₀ is the laser's 18,797 cm⁻¹ and n is the mode's occupation, here 0.019 at 300 K. These modes include polar ones. Light that is sent straight back makes a wave along its own path, whose field mixes those modes and moves some of their scattering to other frequencies. So the waves were found for 300 directions, and each one's scattering was shared among the modes that it is made of, with a weight of 1/(1 + (Δ/15 cm⁻¹)⁴) for its distance Δ from each. That usually lowers a polar line's activity, and mixing can raise it. The depolarisation ratios are those of the plain tensors. For this line the activity that is seen becomes 219.52. As the share of the light that is sent straight back, this line's is 16.2 × 10⁻⁹ per cm and steradian.

| cm⁻¹ | Symmetry | a² | γ² | Activity (Å⁴/amu) | Activity seen | Depolarisation | Area (strongest = 100) | Kinetic energy and motion |
| --- | --- | --- | --- | --- | --- | --- | --- | --- |
| 27.7 | A | 0.0001 | 0.0064 | 0.0476 | 0.0479 | 0.67 | 6.2 | Cs 76%, O 20% |
| 34.3 | A | 0.0004 | 0.0596 | 0.433 | 0.431 | 0.70 | 36.7 | Cs 81% |
| 38.0 | A | 0.0001 | 0.0170 | 0.121 | 0.127 | 0.72 | 8.9 | Cs 79% |
| 39.5 | A | 0.0004 | 0.0158 | 0.127 | 0.121 | 0.59 | 7.8 | Cs 83% |
| 40.8 | A | 0.0001 | 0.0036 | 0.0294 | 0.0312 | 0.59 | 1.9 | Cs 80%, O 16% |
| 41.8 | A | 0 | 0.0083 | 0.0581 | 0.0609 | 0.75 | 3.5 | Cs 82% |
| 44.2 | A | 0 | 0.0072 | 0.0507 | 0.0554 | 0.75 | 2.9 | Cs 83% |
| 45.6 | A | 0.0004 | 0.0436 | 0.325 | 0.318 | 0.67 | 15.7 | Cs 88% |
| 45.9 | A | 0.0005 | 0.0239 | 0.191 | 0.181 | 0.60 | 8.8 | Cs 93% |
| 47.2 | A | 0.0004 | 0.0239 | 0.184 | 0.185 | 0.64 | 8.5 | Cs 91% |
| 48.8 | A | 0.0006 | 0.0287 | 0.228 | 0.242 | 0.61 | 10.5 | Cs 89% |
| 49.8 | A | 0.0004 | 0.0317 | 0.241 | 0.228 | 0.65 | 9.5 | Cs 88% |
| 50.5 | A | 0.0002 | 0.0208 | 0.156 | 0.170 | 0.67 | 6.9 | Cs 79% |
| 52.3 | A | 0.0001 | 0.0511 | 0.363 | 0.356 | 0.73 | 13.6 | Cs 84% |
| 53.3 | A | 0.0016 | 0.0570 | 0.470 | 0.514 | 0.57 | 18.9 | Cs 75%, O 19% |
| 55.3 | A | 0.0015 | 0.0643 | 0.517 | 0.493 | 0.59 | 16.9 | Cs 87% |
| 56.0 | A | 0.0005 | 0.0134 | 0.116 | 0.0988 | 0.53 | 3.3 | Cs 90% |
| 56.6 | A | 0.0015 | 0.0562 | 0.460 | 0.464 | 0.58 | 15.2 | Cs 80%, O 17% |
| 58.0 | A | 0.0003 | 0.0084 | 0.0729 | 0.0833 | 0.53 | 2.6 | Cs 70%, O 21% |
| 59.1 | A | 0 | 0.0148 | 0.103 | 0.0958 | 0.75 | 2.9 | Cs 81% |
| 60.3 | A | 0.0001 | 0.0087 | 0.0653 | 0.0759 | 0.66 | 2.2 | Cs 89% |
| 60.9 | A | 0.0033 | 0.0107 | 0.224 | 0.209 | 0.17 | 6.0 | Cs 77% |
| 62.6 | A | 0.0005 | 0.0580 | 0.431 | 0.441 | 0.68 | 12.0 | Cs 87% |
| 63.3 | A | 0.0013 | 0.0870 | 0.666 | 0.666 | 0.64 | 17.7 | Cs 81% |
| 63.8 | A | 0.0010 | 0.0472 | 0.376 | 0.406 | 0.60 | 10.6 | Cs 89% |
| 64.8 | A | 0.0072 | 0.0042 | 0.354 | 0.386 | 0.04 | 9.8 | Cs 90% |
| 65.1 | A | 0 | 0.0609 | 0.428 | 0.351 | 0.75 | 8.8 | Cs 75%, O 18% |
| 66.1 | A | 0.0010 | 0.0727 | 0.554 | 0.618 | 0.65 | 15.2 | Cs 82% |
| 66.8 | A | 0.0034 | 0.0338 | 0.391 | 0.346 | 0.35 | 8.3 | Cs 88% |
| 67.6 | A | 0 | 0.0279 | 0.198 | 0.186 | 0.74 | 4.4 | Cs 88% |
| 69.3 | A | 0.0006 | 0.0122 | 0.111 | 0.180 | 0.49 | 4.0 | Cs 81% |
| 70.6 | A | 0.0003 | 0.0299 | 0.223 | 0.228 | 0.67 | 5.0 | Cs 76% |
| 71.8 | A | 0.0009 | 0.0220 | 0.196 | 0.176 | 0.51 | 3.7 | Cs 80%, O 15% |
| 72.8 | A | 0.0002 | 0.121 | 0.858 | 0.779 | 0.73 | 16.0 | Cs 82% |
| 74.1 | A | 0.0015 | 0.0703 | 0.561 | 0.556 | 0.60 | 11.0 | Cs 80% |
| 75.3 | A | 0.0003 | 0.0633 | 0.457 | 0.464 | 0.71 | 8.9 | Cs 84% |
| 76.8 | A | 0 | 0.0196 | 0.137 | 0.181 | 0.75 | 3.4 | Cs 62%, O 28% |
| 78.1 | A | 0 | 0.0256 | 0.180 | 0.180 | 0.75 | 3.2 | Cs 79% |
| 78.7 | A | 0.0006 | 0.0190 | 0.159 | 0.165 | 0.56 | 2.9 | Cs 85% |
| 80.2 | A | 0.0029 | 0.0971 | 0.812 | 0.757 | 0.56 | 13.0 | Cs 79%, O 16% |
| 81.2 | A | 0.0006 | 0.0358 | 0.277 | 0.318 | 0.63 | 5.3 | Cs 75%, O 18% |
| 85.1 | A | 0.0002 | 0.0073 | 0.0622 | 0.0633 | 0.55 | 1.0 | Cs 83% |
| 87.6 | A | 0 | 0.0123 | 0.0869 | 0.0890 | 0.74 | 1.3 | Cs 85% |
| 88.5 | A | 0.0002 | 0.0228 | 0.167 | 0.229 | 0.70 | 3.3 | Cs 76%, O 16% |
| 92.5 | A | 0.0002 | 0.0924 | 0.657 | 0.615 | 0.73 | 8.1 | Cs 41%, O 33%, Nb 16% |
| 93.5 | A | 0.0031 | 0.0341 | 0.376 | 0.408 | 0.37 | 5.3 | Cs 40%, O 36%, Nb 16% |
| 95.2 | A | 0.0002 | 0.0501 | 0.362 | 0.372 | 0.71 | 4.7 | Cs 56%, O 33% |
| 97.8 | A | 0.0005 | 0.0397 | 0.301 | 0.470 | 0.65 | 5.6 | O 53%, Cs 25% |
| 102.0 | A | 0 | 0.121 | 0.847 | 0.592 | 0.75 | 6.6 | O 42%, Cs 37% |
| 102.8 | A | 0.0002 | 0.0590 | 0.423 | 0.458 | 0.72 | 5.0 | O 48%, Cs 40% |
| 105.0 | A | 0.0008 | 0.0453 | 0.353 | 0.414 | 0.63 | 4.3 | O 65%, Cs 18% |
| 107.3 | A | 0.0002 | 0.0652 | 0.465 | 0.413 | 0.73 | 4.2 | O 47%, Cs 30%, Nb 17% |
| 109.6 | A | 0.0012 | 0.108 | 0.811 | 0.793 | 0.66 | 7.7 | O 40%, Cs 32% |
| 111.3 | A | 0.0012 | 0.0306 | 0.270 | 0.331 | 0.52 | 3.1 | O 46%, Cs 30% |
| 112.7 | A | 0 | 0.109 | 0.763 | 0.503 | 0.75 | 4.7 | O 56%, Cs 21% |
| 114.9 | A | 0.0001 | 0.0171 | 0.123 | 0.276 | 0.71 | 2.5 | O 54%, Cs 27% |
| 115.5 | A | 0.0001 | 0.160 | 1.13 | 0.875 | 0.74 | 7.8 | O 52%, Nb 18%, Cs 18% |
| 116.5 | A | 0.0006 | 0.0375 | 0.290 | 0.410 | 0.63 | 3.6 | O 46%, Cs 26%, Nb 21% |
| 122.3 | A | 0 | 0.0185 | 0.130 | 0.263 | 0.74 | 2.1 | O 66%, Cs 17% |
| 124.5 | A | 0.0003 | 0.134 | 0.951 | 0.954 | 0.73 | 7.4 | O 62% |
| 125.3 | A | 0 | 0.123 | 0.860 | 0.687 | 0.75 | 5.3 | O 54%, Cs 24% |
| 125.5 | A | 0.0021 | 0.118 | 0.922 | 0.934 | 0.63 | 7.2 | O 56%, As 17%, Cs 16% |
| 127.9 | A | 0.0002 | 0.0756 | 0.539 | 0.620 | 0.73 | 4.6 | O 59% |
| 129.9 | A | 0.0001 | 0.0763 | 0.539 | 0.513 | 0.74 | 3.7 | O 54%, Cs 17% |
| 134.1 | A | 0.0002 | 0.161 | 1.13 | 0.726 | 0.74 | 5.0 | O 71% |
| 134.9 | A | 0 | 0.0295 | 0.207 | 0.417 | 0.75 | 2.8 | O 73% |
| 138.3 | A | 0.0009 | 0.0966 | 0.717 | 0.664 | 0.68 | 4.3 | O 73% |
| 139.6 | A | 0.0009 | 0.110 | 0.810 | 0.604 | 0.69 | 3.8 | O 67% |
| 142.4 | A | 0 | 0.0813 | 0.571 | 0.600 | 0.75 | 3.7 | O 73% |
| 144.3 | A | 0.0014 | 0.0813 | 0.633 | 0.530 | 0.63 | 3.2 | O 73% |
| 145.8 | A | 0.0017 | 0.0081 | 0.135 | 0.269 | 0.22 | 1.6 | O 68% |
| 147.9 | A | 0.0009 | 0.0178 | 0.167 | 0.275 | 0.47 | 1.6 | O 73% |
| 151.3 | A | 0 | 0.0838 | 0.586 | 0.500 | 0.75 | 2.8 | O 70% |
| 157.3 | A | 0.0002 | 0.0231 | 0.170 | 0.262 | 0.69 | 1.4 | O 80% |
| 159.6 | A | 0.0018 | 0.0891 | 0.706 | 0.498 | 0.61 | 2.5 | O 76% |
| 167.7 | A | 0.0001 | 0.0496 | 0.351 | 0.389 | 0.73 | 1.8 | O 65% |
| 174.1 | A | 0.0015 | 0.130 | 0.976 | 0.921 | 0.66 | 4.0 | O 76% |
| 179.7 | A | 0.0005 | 0.0412 | 0.310 | 0.352 | 0.66 | 1.5 | O 57%, Na 34% |
| 184.6 | A | 0.0003 | 0.0426 | 0.312 | 0.325 | 0.69 | 1.3 | Na 79%, O 15% |
| 191.0 | A | 0.0015 | 0.0809 | 0.635 | 0.565 | 0.62 | 2.1 | O 47%, Na 41% |
| 200.4 | A | 0.0003 | 0.126 | 0.891 | 0.788 | 0.73 | 2.7 | Na 78% |
| 203.1 | A | 0.0001 | 0.0985 | 0.692 | 0.715 | 0.74 | 2.4 | Na 79%, O 18% |
| 208.8 | A | 0.0005 | 0.118 | 0.847 | 0.857 | 0.72 | 2.8 | Na 89% |
| 221.6 | A | 0.0004 | 0.107 | 0.767 | 0.795 | 0.72 | 2.3 | Na 82% |
| 228.4 | A | 0.0006 | 0.0758 | 0.556 | 0.457 | 0.69 | 1.3 | Na 81% |
| 239.4 | A | 0.0005 | 0.0364 | 0.279 | 0.268 | 0.64 | 0.7 | Na 73%, O 19% |
| 252.9 | A | 0.0005 | 0.104 | 0.750 | 0.714 | 0.71 | 1.7 | Na 71%, O 25% |
| 278.6 | A | 0.0013 | 1.45 | 10.2 | 11.2 | 0.74 | 23.0 | O 92% |
| 282.2 | A | 0 | 3.52 | 24.6 | 24.5 | 0.75 | 49.2 | O 95% |
| 284.7 | A | 0 | 5.52 | 38.6 | 37.6 | 0.75 | 74.6 | O 94% |
| 290.9 | A | 0.0019 | 2.08 | 14.6 | 15.0 | 0.74 | 28.7 | O 84% |
| 293.4 | A | 0.0002 | 0.866 | 6.07 | 9.66 | 0.75 | 18.3 | O 82%, Nb 15% |
| 295.7 | A | 0.0011 | 1.46 | 10.3 | 8.47 | 0.74 | 15.8 | O 88% |
| 301.3 | A | 0.0112 | 1.29 | 9.51 | 9.77 | 0.68 | 17.8 | O 92% |
| 302.4 | A | 0.0056 | 2.76 | 19.6 | 16.8 | 0.73 | 30.4 | O 90% |
| 306.3 | A | 0.0029 | 0.245 | 1.85 | 2.10 | 0.66 | 3.7 | O 83% |
| 314.1 | A | 0.0025 | 1.52 | 10.7 | 10.8 | 0.74 | 18.4 | O 84% |
| 318.8 | A | 0.0004 | 4.68 | 32.8 | 32.9 | 0.75 | 55.0 | O 95% |
| 320.0 | A | 0.0001 | 1.18 | 8.28 | 8.65 | 0.75 | 14.4 | O 82% |
| 329.2 | A | 0.0025 | 3.85 | 27.1 | 26.7 | 0.74 | 42.5 | O 97% |
| 334.5 | A | 0.0001 | 2.21 | 15.5 | 13.9 | 0.75 | 21.6 | O 98% |
| 335.2 | A | 0.0004 | 0.603 | 4.24 | 4.99 | 0.74 | 7.7 | O 94% |
| 343.5 | A | 0.0030 | 4.45 | 31.3 | 31.4 | 0.74 | 46.9 | O 96% |
| 355.6 | A | 0.0002 | 0.841 | 5.90 | 6.00 | 0.75 | 8.5 | O 79%, V 20% |
| 364.7 | A | 0.0025 | 0.565 | 4.06 | 4.04 | 0.72 | 5.5 | O 78%, V 21% |
| 366.9 | A | 0.0005 | 0.340 | 2.40 | 2.44 | 0.74 | 3.3 | O 81%, V 19% |
| 371.5 | A | 0 | 0.100 | 0.704 | 0.573 | 0.75 | 0.8 | O 77%, V 21% |
| 379.0 | A | 0.0023 | 1.56 | 11.1 | 10.7 | 0.74 | 13.9 | O 79% |
| 382.9 | A | 0.0004 | 0.895 | 6.28 | 5.56 | 0.75 | 7.1 | O 79% |
| 384.5 | A | 0 | 0.243 | 1.71 | 2.58 | 0.75 | 3.3 | O 81% |
| 387.8 | A | 0.0014 | 0.366 | 2.62 | 2.62 | 0.72 | 3.3 | O 79% |
| 395.0 | A | 0.0011 | 0.538 | 3.82 | 3.78 | 0.73 | 4.6 | O 98% |
| 410.0 | A | 0.0061 | 0.844 | 6.18 | 5.94 | 0.69 | 6.9 | O 79%, As 19% |
| 416.8 | A | 0 | 0.505 | 3.53 | 3.56 | 0.75 | 4.0 | O 98% |
| 544.7 | A | 0.0040 | 0.370 | 2.77 | 2.90 | 0.67 | 2.3 | O 78%, P 22% |
| 549.6 | A | 0.0053 | 0.414 | 3.14 | 3.08 | 0.66 | 2.4 | O 78%, P 22% |
| 558.5 | A | 0.0001 | 0.323 | 2.26 | 2.09 | 0.75 | 1.6 | O 78%, P 22% |
| 722.3 | A | 0.0070 | 0.726 | 5.40 | 6.04 | 0.68 | 3.3 | O 79%, Nb 21% |
| 725.3 | A | 0.0001 | 0.603 | 4.23 | 4.59 | 0.75 | 2.5 | O 78%, Nb 21% |
| 725.8 | A | 0.0107 | 0.630 | 4.90 | 4.84 | 0.63 | 2.6 | O 79%, Nb 20% |
| 733.9 | A | 0.0055 | 1.77 | 12.6 | 8.16 | 0.72 | 4.4 | O 79%, Nb 20% |
| 740.5 | A | 0.0017 | 0.120 | 0.917 | 3.25 | 0.65 | 1.7 | O 79%, Nb 19% |
| 743.5 | A | 0.129 | 0.344 | 8.22 | 7.04 | 0.14 | 3.7 | O 79%, Nb 20% |
| 771.6 | A | 0.357 | 2.31 | 32.3 | 32.0 | 0.27 | 16.0 | O 79%, As 17% |
| 788.9 | A | 1.19 | 1.52 | 64.4 | 66.1 | 0.08 | 32.2 | O 83%, As 15% |
| 792.3 | A | 0.954 | 0.373 | 45.5 | 54.3 | 0.03 | 26.3 | O 80% |
| 801.4 | A | 1.65 | 1.73 | 86.4 | 59.6 | 0.06 | 28.5 | O 79%, V 16% |
| 803.6 | A | 0.0026 | 0.170 | 1.31 | 14.9 | 0.64 | 7.1 | O 65%, V 33% |
| 806.1 | A | 0.0956 | 2.92 | 24.7 | 20.0 | 0.55 | 9.5 | O 72%, V 20% |
| 809.4 | A | 0.0352 | 1.07 | 9.06 | 16.6 | 0.55 | 7.8 | O 69%, V 26% |
| 820.5 | A | 0.955 | 4.40 | 73.8 | 84.5 | 0.22 | 39.2 | O 70%, V 29% |
| 822.6 | A | 2.72 | 1.61 | 134 | 108 | 0.04 | 50.1 | O 74%, V 26% |
| 826.0 | A | 0.489 | 0.953 | 28.7 | 30.4 | 0.11 | 14.0 | O 93% |
| 829.4 | A | 2.30 | 0.346 | 106 | 90.0 | 0.01 | 41.2 | O 96% |
| 832.9 | A | 6.39 | 0.586 | 292 | 220 | 0.01 | 100.0 | O 94% |
| 834.7 | A | 1.13 | 0.365 | 53.4 | 123 | 0.02 | 56.0 | O 94% |
| 846.0 | A | 2.11 | 1.21 | 104 | 67.6 | 0.04 | 30.2 | O 78%, V 20% |
| 902.3 | A | 1.96 | 0.0512 | 88.6 | 88.7 | 0.00 | 36.5 | O 100%; stretches P–O |
| 984.4 | A | 0.0097 | 1.19 | 8.78 | 8.20 | 0.69 | 3.0 | O 55%, P 45%; stretches P–O |
| 998.7 | A | 0 | 2.03 | 14.2 | 12.1 | 0.75 | 4.4 | O 54%, P 46%; stretches P–O |
| 1000.1 | A | 0.0031 | 1.12 | 7.98 | 9.43 | 0.73 | 3.4 | O 55%, P 45%; stretches P–O |

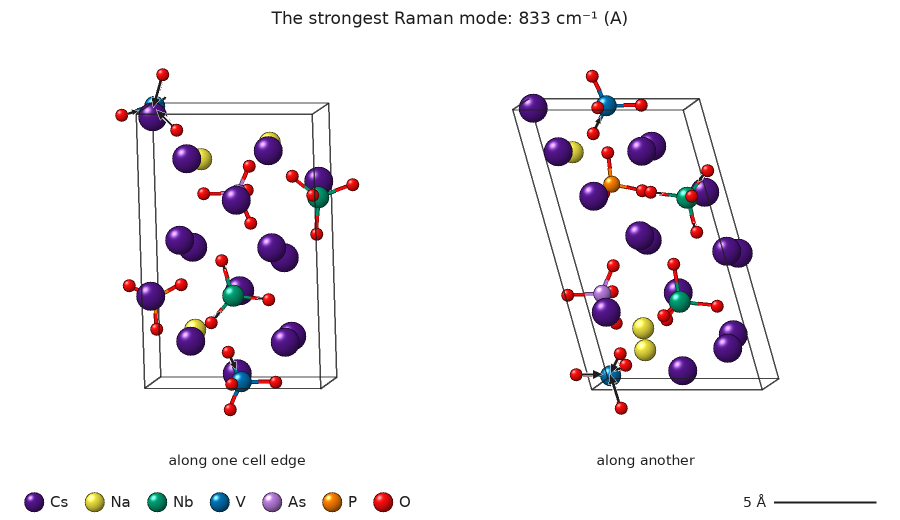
The strongest Raman mode of ordering F2-1 (P1), at 833 cm⁻¹ (A). Its kinetic energy and motion: O 94%. The arrows give the atoms' displacements, much enlarged and seen along two edges of the cell. Those under 15% of the largest are left out.

With each line a Lorentzian of 6 cm⁻¹, an assumed width, the spectrum's peaks are as follows, in % of the tallest.

| cm⁻¹ | Height |
| --- | --- |
| 34 | 30.0 |
| 54 | 47.3 |
| 64 | 54.5 |
| 73 | 35.4 |
| 93 | 15.5 |
| 103 | 14.4 |
| 110 | 14.7 |
| 115 | 14.8 |
| 125 | 17.1 |
| 134 | 10.0 |
| 138 | 9.6 |
| 158 | 3.6 |
| 168 | 2.6 |
| 174 | 3.6 |
| 184 | 2.1 |
| 191 | 2.3 |
| 202 | 3.5 |
| 208 | 2.8 |
| 222 | 2.3 |
| 228 | 1.8 |
| 240 | 1.5 |
| 253 | 2.6 |
| 284 | 72.0 |
| 291 | 41.2 |
| 302 | 36.9 |
| 319 | 48.1 |
| 329 | 35.1 |
| 334 | 28.7 |
| 344 | 32.3 |
| 356 | 8.7 |
| 365 | 7.2 |
| 379 | 11.7 |
| 395 | 4.4 |
| 410 | 5.1 |
| 416 | 3.5 |
| 545 | 1.9 |
| 549 | 2.0 |
| 558 | 1.2 |
| 725 | 4.7 |
| 734 | 3.8 |
| 743 | 3.7 |
| 772 | 11.2 |
| 790 | 29.4 |
| 802 | 27.0 |
| 822 | 61.0 |
| 833 | 100.0 |
| 846 | 25.1 |
| 902 | 21.9 |
| 984 | 2.1 |
| 999 | 4.6 |

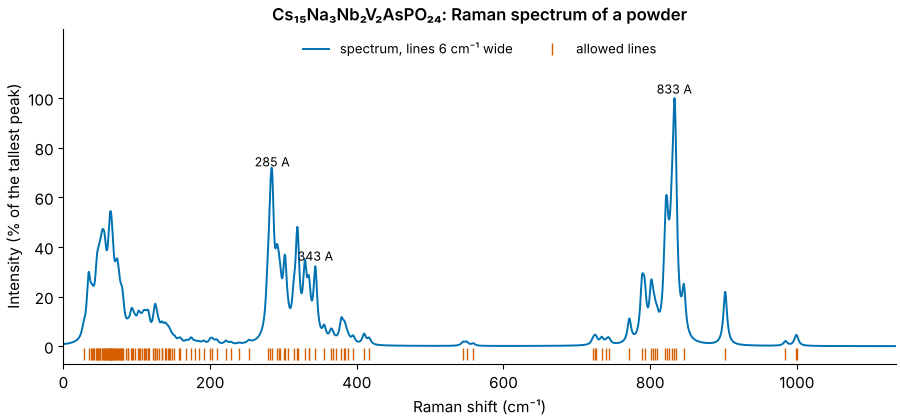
The Stokes Raman spectrum of a powder of ordering F2-1 (P1), for a laser at 532 nm and 300 K, with resonance left out, with an assumed width of 6 cm⁻¹. The ticks mark every real line that symmetry allows.

#### Error bars

The program's bound of 0.323 Å² is 4% of the largest slope, 8.21 Å². An area goes as a slope's square, so the strongest lines' areas are within about 8%, and weak lines' less well.

The error bars are numerical, and rounded up. They leave out the functional's own error, which is usually the larger, and all effects of temperature.

### Ordering F2-16 (P1)

#### The Raman tensors

A vibration scatters light if it changes the polarisability. The modes are from r²SCAN+rVV10. Third-order perturbation theory in r²SCAN, in our DFT code, gives how a shift of each atom changes the cell's polarisability. It bounds its own error by the change between its k-meshes and by a sum rule.

It returned these slopes of the polarisability in Å², for a shift of each atom along each axis, and 0.298 Å² as the bound on any one's error. They were then made to sum to zero over the atoms, and averaged over the symmetry.

| Atom | Shift | xx | yy | zz | yz | xz | xy |
| --- | --- | --- | --- | --- | --- | --- | --- |
| O1 | x | 4.2281 | 1.7622 | 1.8422 | -0.1923 | 0.9636 | 0.2192 |
| O1 | y | 0.3020 | 0.0680 | 0.1276 | 0.8209 | -0.1969 | 1.1979 |
| O1 | z | 0.2747 | 0.6120 | 0.6318 | -0.0604 | 1.4224 | -0.1100 |
| O2 | x | 5.8525 | 2.8721 | 3.0747 | -0.2172 | -0.0766 | -0.0312 |
| O2 | y | -0.3047 | 0.1185 | -0.7475 | 1.0150 | -0.0292 | 2.2018 |
| O2 | z | 0.7250 | 1.4005 | 0.2230 | -0.3016 | 2.3404 | -0.2342 |
| O3 | x | 1.5663 | 0.7819 | 1.3629 | -0.1939 | 1.1454 | 0.0365 |
| O3 | y | 0.4583 | 1.3318 | 1.2969 | 1.9241 | -0.4208 | 0.1295 |
| O3 | z | 1.8450 | 1.8802 | 7.0877 | 0.3605 | 0.4347 | -0.3738 |
| O4 | x | -1.3054 | -1.1741 | -0.8718 | 0.1295 | 0.7982 | -1.0985 |
| O4 | y | -2.0685 | -3.4095 | -2.0732 | 1.3598 | 0.0704 | -0.8260 |
| O4 | z | 0.8802 | 0.6972 | 0.9418 | -1.5839 | -0.5761 | 0.0640 |
| O5 | x | -2.3903 | -0.7341 | -1.2499 | -1.2220 | 0.9120 | -0.6648 |
| O5 | y | -1.8365 | -4.7809 | -1.6606 | -0.4546 | -0.9510 | -0.0617 |
| O5 | z | 1.8634 | 1.2235 | 2.8357 | -0.4186 | -0.5249 | -1.1427 |
| O6 | x | -7.7693 | -1.8549 | -1.6661 | 0.1587 | -0.0770 | -0.1196 |
| O6 | y | 0.0223 | 0.0478 | 0.0822 | 0.2162 | -0.0377 | -1.9821 |
| O6 | z | -0.1030 | -0.3414 | 0.0024 | -0.2822 | -2.0840 | 0.1190 |
| O7 | x | -1.0095 | -0.9197 | -1.6104 | 0.8264 | 0.9239 | 1.3518 |
| O7 | y | 2.5273 | 6.1467 | 2.8359 | -0.3259 | 0.8536 | 0.3013 |
| O7 | z | 1.4068 | 0.4100 | 2.0552 | 1.5075 | -0.7087 | 0.9108 |
| O8 | x | 0.1885 | -0.7252 | -0.9600 | -0.4051 | 0.4217 | 2.5248 |
| O8 | y | 2.3511 | 8.0985 | 1.9318 | -0.1921 | -0.6153 | 0.1034 |
| O8 | z | 0.2746 | -0.6215 | 0.2731 | 2.4636 | -0.9531 | -0.3941 |
| O9 | x | -1.8906 | -1.0193 | -0.7345 | -0.5929 | 0.9169 | 0.8102 |
| O9 | y | 1.0697 | 4.3892 | 1.1455 | 1.2229 | -0.8075 | -0.8835 |
| O9 | z | 0.5690 | 0.6031 | 1.2293 | 1.0287 | -0.7261 | -0.5734 |
| O10 | x | -0.4326 | -1.2906 | -0.4030 | 0.0095 | -2.5141 | -0.7403 |
| O10 | y | -0.4066 | -0.2013 | -0.0993 | -2.3905 | 0.1180 | -1.5642 |
| O10 | z | -3.3263 | -2.6888 | -5.2707 | -0.1179 | 0.1399 | -0.3294 |
| O11 | x | -2.8498 | -1.1317 | -1.3170 | 0.4673 | -1.5137 | -1.3331 |
| O11 | y | -1.3869 | -2.1958 | -0.8132 | -1.7182 | 0.6393 | -0.8482 |
| O11 | z | -2.2501 | -2.1164 | -6.6293 | -0.9143 | -0.8372 | 0.3054 |
| O12 | x | -0.1292 | -0.1206 | -0.8208 | -0.3527 | -0.7755 | -0.4699 |
| O12 | y | -0.4622 | -0.4168 | 0.4811 | -0.6618 | -0.3763 | 0.0444 |
| O12 | z | -1.6869 | -2.0423 | -5.4866 | 0.0206 | -0.3376 | -0.4548 |
| O13 | x | 0.6641 | 1.7623 | 0.2356 | 0.0200 | 2.2684 | -1.5541 |
| O13 | y | -1.7746 | -1.5705 | -0.3379 | 2.1422 | -0.0399 | 1.7097 |
| O13 | z | 3.4794 | 3.2985 | 4.3751 | -0.3854 | 0.5863 | -0.0267 |
| O14 | x | 2.4046 | 1.2933 | 1.3465 | 0.0450 | -2.4008 | 1.7814 |
| O14 | y | 1.7030 | 1.8323 | 1.2405 | -2.8453 | 0.1394 | 1.7861 |
| O14 | z | -2.7402 | -2.2380 | -5.5118 | 1.4711 | 1.1758 | -0.1962 |
| O15 | x | 6.6469 | 2.4310 | 2.3207 | -0.2463 | 0.2494 | -0.5444 |
| O15 | y | -0.4436 | -0.6597 | -1.5608 | -0.0647 | -0.3138 | 2.8290 |
| O15 | z | 0.0887 | 0.1130 | -0.0481 | -1.5436 | 2.5574 | -0.1646 |
| O16 | x | -7.8265 | -2.7424 | -2.7672 | -0.2756 | 0.4342 | 0.1593 |
| O16 | y | -0.2732 | 0.0543 | -1.1841 | -0.6731 | -0.1199 | -2.0427 |
| O16 | z | -0.3779 | -0.8837 | -0.8267 | -1.1690 | -2.0177 | 0.0820 |
| O17 | x | -7.1330 | -2.7303 | -2.4569 | 0.0809 | -0.5158 | 0.4684 |
| O17 | y | 0.4938 | 0.4507 | 1.4559 | 0.0474 | 0.2486 | -2.6037 |
| O17 | z | 0.1155 | 0.0253 | 0.3834 | 1.4696 | -2.4467 | 0.1229 |
| O18 | x | -2.6968 | -1.0394 | -1.4142 | -0.9601 | 1.3882 | -0.8718 |
| O18 | y | -1.5799 | -1.8538 | -1.0850 | 1.4904 | -0.9807 | -0.6534 |
| O18 | z | 2.1716 | 1.9248 | 7.0410 | -0.3281 | -0.8806 | -0.9384 |
| O19 | x | 0.0384 | 0.8088 | 1.0607 | 0.1979 | -0.3801 | -2.4467 |
| O19 | y | -2.5578 | -7.1604 | -2.3145 | 0.0382 | 0.2106 | 0.2175 |
| O19 | z | -0.0769 | 1.1269 | -0.0828 | -2.2076 | 0.9582 | 0.1440 |
| O20 | x | 1.6574 | 1.0470 | 0.9719 | 0.1462 | -0.7553 | 0.8241 |
| O20 | y | 1.1255 | 4.2436 | 1.1204 | -0.3891 | -0.1680 | 0.0696 |
| O20 | z | -1.2067 | -1.8276 | -4.0458 | 0.5755 | 0.0502 | -0.2062 |
| O21 | x | 0.5762 | 0.5582 | 1.6322 | -0.0506 | -0.6475 | 2.0592 |
| O21 | y | 2.7880 | 6.3560 | 2.9070 | 0.2725 | -0.2590 | 0.0605 |
| O21 | z | -0.5868 | -0.2140 | -0.3718 | 2.0998 | 1.4211 | 0.0916 |
| O22 | x | 3.1084 | 1.3413 | 1.6168 | -0.3704 | 1.6260 | 1.2476 |
| O22 | y | 1.3480 | 2.5291 | 0.9984 | 1.6170 | -0.6253 | 1.0187 |
| O22 | z | 2.4672 | 2.1827 | 6.2011 | 1.1690 | 0.7937 | -0.6382 |
| O23 | x | 1.5535 | 1.5193 | 0.8496 | -0.2001 | -0.1083 | -1.2955 |
| O23 | y | -2.1178 | -5.7052 | -2.4345 | -0.2024 | -0.4637 | 0.5467 |
| O23 | z | -0.3650 | -0.9345 | -1.5296 | -1.6517 | 0.0201 | -0.4130 |
| O24 | x | 2.0428 | 1.2679 | 1.6949 | -0.9633 | -1.0815 | -0.4378 |
| O24 | y | -1.4668 | -2.9345 | -1.8001 | -0.7914 | -1.0383 | 0.4568 |
| O24 | z | -1.7711 | -1.3981 | -5.7423 | -0.7034 | 0.4951 | -1.0170 |
| Na1 | x | -0.1076 | -0.0535 | 0.0015 | 0.3230 | 0.0839 | -0.1470 |
| Na1 | y | 0.3461 | 0.3000 | -0.0025 | 0.0309 | 0.4522 | 0.0276 |
| Na1 | z | -0.1640 | -0.1391 | -0.0292 | -0.2428 | 0.0767 | 0.1561 |
| Na2 | x | 0.1376 | 0.2934 | 0.0397 | -0.2389 | -0.0893 | 0.0399 |
| Na2 | y | 0.0216 | 0.2322 | -0.0612 | -0.2953 | -0.2542 | -0.1333 |
| Na2 | z | -0.0190 | 0.4632 | -0.2308 | 0.0387 | -0.0316 | -0.1869 |
| Na3 | x | -0.1595 | -0.5177 | 0.1708 | 0.1807 | 0.1348 | -0.0761 |
| Na3 | y | -0.0389 | -0.1497 | 0.1411 | 0.4620 | 0.2831 | -0.0090 |
| Na3 | z | -0.1330 | -0.3717 | -0.1080 | -0.2374 | 0.0622 | 0.4225 |
| P1 | x | -0.3258 | 0.7722 | 0.0064 | 0.3542 | -1.2130 | -0.4444 |
| P1 | y | 0.5892 | -0.4609 | 0.7875 | -2.1423 | 0.5891 | 1.0556 |
| P1 | z | 0.4662 | 0.2301 | 1.8299 | 0.1307 | 0.2464 | 0.5601 |
| V1 | x | 2.0793 | -0.6196 | -1.8636 | 0.0688 | 0.1889 | -0.8591 |
| V1 | y | -0.5735 | 2.6015 | -1.3044 | 0.5716 | -0.2286 | -0.8462 |
| V1 | z | -0.4997 | -0.3138 | -0.2516 | -1.9210 | -1.4176 | 0.3977 |
| V2 | x | -1.8903 | 0.8472 | 2.3950 | 0.2333 | -0.0920 | 0.4313 |
| V2 | y | 0.8028 | -3.3958 | 1.9836 | 0.1640 | 0.5281 | 0.0871 |
| V2 | z | 0.2898 | 0.0870 | 0.0369 | 0.9423 | 1.2186 | 0.2894 |
| As1 | x | 2.2614 | -1.5291 | -1.9861 | -0.3518 | -0.2349 | 0.2112 |
| As1 | y | 0.3966 | 0.4460 | -0.7011 | -0.7391 | 0.4363 | 0.2823 |
| As1 | z | -0.2437 | 1.3372 | -1.2766 | 0.3477 | 0.4714 | 0.3144 |
| Nb1 | x | -2.6933 | 0.6605 | 0.4953 | 0.4854 | 0.4304 | 0.1961 |
| Nb1 | y | -0.1593 | -1.4442 | -0.0353 | 0.1038 | -0.1947 | 0.0027 |
| Nb1 | z | -0.1099 | -1.2636 | 0.9524 | -0.2816 | -0.0917 | 0.4686 |
| Nb2 | x | 3.8117 | -0.4378 | -0.8447 | 0.3693 | 0.0615 | -0.0912 |
| Nb2 | y | 0.3940 | -1.6563 | 0.8522 | 0.1614 | 0.5611 | -0.2054 |
| Nb2 | z | -0.1363 | -0.3090 | 0.6305 | 0.6279 | -0.7431 | 0.2346 |
| Cs1 | x | 0.5959 | -0.9485 | 0.4734 | 1.7534 | 0.2033 | 0.5480 |
| Cs1 | y | 0.1737 | -0.5017 | -0.3607 | 0.3971 | 1.8954 | -0.7697 |
| Cs1 | z | -0.6631 | -0.1145 | -0.1194 | -0.1108 | 0.1847 | 2.0872 |
| Cs2 | x | 0.2019 | 0.5762 | -0.4287 | 1.3676 | 0.0887 | 0.1173 |
| Cs2 | y | 0.0311 | -0.3289 | -0.4111 | -0.1585 | 1.6220 | -0.0354 |
| Cs2 | z | 0.5414 | -0.3914 | -0.1229 | -0.2656 | -0.0941 | 2.0797 |
| Cs3 | x | -0.1946 | -0.0236 | -0.3418 | 1.6800 | 0.2808 | -0.0883 |
| Cs3 | y | -0.2496 | 0.4205 | -0.8237 | -0.3119 | 0.9744 | 0.0615 |
| Cs3 | z | 0.1616 | 0.1616 | 0.3785 | -0.2929 | -0.1672 | 1.3696 |
| Cs4 | x | 0.1300 | -0.0938 | 0.1764 | -1.3287 | 0.1635 | -0.1652 |
| Cs4 | y | -0.0949 | 0.8318 | 0.1524 | 0.2992 | -1.7845 | -0.1941 |
| Cs4 | z | -1.1347 | 0.8421 | -0.3072 | -0.1971 | 0.2650 | -1.4532 |
| Cs5 | x | 0.2967 | -0.6879 | -0.2601 | -1.4959 | 0.1626 | -0.2860 |
| Cs5 | y | -0.0391 | 0.5587 | 0.5341 | 0.1534 | -1.6737 | -0.1395 |
| Cs5 | z | -0.3158 | 0.1238 | -0.3396 | 0.2332 | -0.0066 | -1.9116 |
| Cs6 | x | 0.0396 | -0.6911 | -0.4697 | 0.2800 | -0.1376 | 0.2518 |
| Cs6 | y | -0.2289 | -0.8231 | -0.5205 | -0.3125 | 0.3572 | -0.1980 |
| Cs6 | z | 0.1773 | 0.3136 | 0.4497 | 0.0701 | -0.3157 | 0.2875 |
| Cs7 | x | 0.5950 | -1.3554 | -0.7234 | 0.2071 | -1.1416 | -0.3607 |
| Cs7 | y | 0.0691 | -0.0893 | 0.8322 | -0.8040 | 0.2286 | -0.5806 |
| Cs7 | z | -1.7422 | -1.8693 | 0.6442 | 0.1728 | -0.3484 | 0.2386 |
| Cs8 | x | -0.5969 | 1.1621 | 1.2325 | 0.0393 | 0.1975 | 0.2186 |
| Cs8 | y | -0.0807 | -0.2273 | -0.8575 | 0.4801 | 0.0011 | 0.6511 |
| Cs8 | z | 0.1040 | 0.9630 | -0.4801 | -0.2443 | 0.7868 | 0.0264 |
| Cs9 | x | -0.3449 | 0.0670 | -0.2277 | 1.8267 | -0.0395 | -0.1859 |
| Cs9 | y | -0.4016 | 0.0846 | -0.2870 | -0.2938 | 2.0298 | 0.0624 |
| Cs9 | z | 0.8454 | 0.2445 | 0.6643 | 0.3073 | -0.2022 | 1.9429 |
| Cs10 | x | 0.3030 | -0.1536 | 0.5648 | 0.9890 | -0.1597 | -0.1460 |
| Cs10 | y | -0.5359 | -0.0281 | 0.5402 | 0.0720 | 1.9492 | -0.2612 |
| Cs10 | z | -0.0326 | 0.1114 | 0.1082 | 0.4683 | 0.0287 | 1.1904 |
| Cs11 | x | -0.3847 | 0.9013 | -0.6695 | -1.4392 | -0.0562 | 0.3955 |
| Cs11 | y | 0.1401 | -0.9882 | -0.2077 | 0.1682 | -1.4044 | 0.5921 |
| Cs11 | z | 1.0371 | -0.9095 | -0.0228 | 0.0492 | -0.3904 | -1.4111 |
| Cs12 | x | 0.1175 | 0.0974 | 0.5002 | -1.4155 | -0.1113 | -0.0096 |
| Cs12 | y | 0.3242 | 0.4047 | -0.4719 | -0.0118 | -1.5964 | -0.2080 |
| Cs12 | z | -0.1582 | 0.0823 | -0.2638 | -0.3087 | 0.2809 | -1.9828 |
| Cs13 | x | 0.7633 | 0.1157 | 0.3972 | 0.1194 | 0.1621 | 0.0858 |
| Cs13 | y | 0.7160 | -0.5279 | 0.5987 | 0.3766 | 0.1335 | -0.1593 |
| Cs13 | z | 0.5067 | 0.6279 | -0.4840 | 0.3950 | -0.0550 | 0.0509 |
| Cs14 | x | -0.0681 | 0.4806 | 1.1130 | -0.0007 | 0.1864 | -0.2684 |
| Cs14 | y | -0.2094 | 0.4906 | -0.8857 | 0.7489 | -0.0522 | 0.0739 |
| Cs14 | z | -0.2754 | 0.3484 | -0.1366 | -0.5004 | 0.2645 | -0.1895 |
| Cs15 | x | 0.3379 | -0.8250 | -1.4882 | 0.1545 | -0.2710 | 0.7576 |
| Cs15 | y | 1.0971 | -0.5277 | 0.9959 | -0.5774 | 0.3107 | -0.3637 |
| Cs15 | z | -0.1723 | -0.4458 | 0.7429 | 0.3205 | -0.3250 | 0.3916 |

Summing over the atoms with a mode's eigenvector, over the roots of the masses, gives its Raman tensor, in Å²/√amu. A degenerate mode has one for each partner.

| cm⁻¹ | Symmetry | xx | yy | zz | yz | xz | xy |
| --- | --- | --- | --- | --- | --- | --- | --- |
| 28.1 | A | 0.016 | -0.009 | -0.035 | -0.037 | 0.004 | -0.004 |
| 34.6 | A | 0.006 | 0.065 | -0.142 | 0.054 | 0.003 | 0.039 |
| 38.9 | A | 0.022 | 0.054 | -0.046 | -0.029 | 0.043 | 0.057 |
| 39.6 | A | -0.023 | -0.046 | 0.028 | 0.006 | 0.013 | 0.008 |
| 40.2 | A | 0.013 | 0.074 | -0.011 | 0.000 | -0.011 | 0.012 |
| 40.9 | A | 0.027 | -0.014 | -0.031 | 0.030 | -0.001 | 0.044 |
| 43.8 | A | -0.007 | -0.024 | 0.008 | -0.022 | 0.035 | 0.007 |
| 45.5 | A | 0.003 | 0.023 | -0.075 | 0.053 | 0.103 | -0.017 |
| 46.4 | A | -0.025 | 0.054 | 0.013 | 0.022 | -0.021 | -0.066 |
| 47.7 | A | -0.073 | -0.030 | 0.022 | 0.041 | -0.028 | 0.027 |
| 49.2 | A | 0.003 | -0.016 | -0.041 | 0.036 | -0.082 | 0.009 |
| 49.9 | A | -0.072 | -0.066 | 0.043 | 0.017 | -0.011 | -0.034 |
| 50.8 | A | 0.049 | -0.079 | -0.003 | -0.002 | 0.046 | -0.011 |
| 51.9 | A | 0.049 | -0.002 | -0.074 | 0.095 | 0.018 | 0.019 |
| 53.1 | A | 0.036 | -0.008 | -0.087 | 0.094 | 0.035 | -0.065 |
| 55.1 | A | -0.017 | -0.021 | -0.026 | 0.047 | -0.004 | 0.007 |
| 55.6 | A | 0.050 | 0.035 | 0.045 | -0.056 | -0.032 | -0.116 |
| 55.7 | A | 0.029 | 0.052 | 0.056 | -0.025 | 0.063 | -0.117 |
| 58.8 | A | 0.013 | 0.010 | 0.002 | 0.031 | -0.021 | 0.002 |
| 59.9 | A | 0.011 | 0.021 | -0.029 | 0.038 | 0.025 | -0.042 |
| 60.6 | A | 0.060 | -0.021 | 0.040 | 0.011 | 0.024 | 0.007 |
| 61.2 | A | 0.071 | 0.131 | -0.010 | -0.012 | 0.032 | 0.013 |
| 62.4 | A | -0.078 | 0.145 | 0.058 | -0.016 | 0.057 | -0.006 |
| 62.8 | A | -0.025 | -0.053 | 0.042 | 0.052 | 0.066 | 0.110 |
| 63.6 | A | -0.022 | -0.034 | -0.037 | -0.067 | 0.119 | 0.023 |
| 64.9 | A | 0.119 | 0.089 | 0.058 | 0.022 | -0.007 | 0.032 |
| 65.5 | A | -0.042 | -0.013 | -0.019 | 0.063 | -0.002 | 0.072 |
| 66.4 | A | -0.034 | -0.038 | -0.117 | 0.098 | 0.021 | 0.125 |
| 66.9 | A | 0.029 | 0.004 | 0.085 | 0.121 | -0.058 | 0.031 |
| 67.5 | A | -0.053 | 0.026 | 0.031 | -0.078 | 0.007 | -0.016 |
| 69.2 | A | 0.028 | -0.085 | -0.004 | 0.004 | -0.002 | -0.046 |
| 71.1 | A | 0.039 | 0.026 | 0.049 | -0.007 | -0.021 | 0.062 |
| 71.7 | A | 0.029 | -0.044 | -0.069 | -0.083 | -0.053 | -0.001 |
| 73.4 | A | 0.080 | -0.054 | -0.071 | -0.168 | 0.036 | 0.031 |
| 74.3 | A | -0.006 | -0.024 | -0.091 | -0.008 | -0.130 | -0.057 |
| 75.7 | A | -0.020 | 0.040 | 0.011 | -0.091 | 0.002 | 0.105 |
| 77.3 | A | -0.014 | 0.056 | -0.010 | 0.033 | -0.066 | -0.032 |
| 78.4 | A | 0.062 | -0.005 | -0.006 | 0.071 | -0.078 | 0.156 |
| 78.9 | A | 0.054 | -0.039 | -0.029 | -0.015 | -0.065 | 0.004 |
| 79.8 | A | 0.091 | 0.031 | 0.063 | -0.020 | -0.101 | 0.084 |
| 82.5 | A | -0.003 | -0.015 | -0.017 | 0.069 | 0.078 | -0.028 |
| 85.2 | A | -0.020 | -0.001 | -0.048 | -0.025 | 0.036 | 0.018 |
| 87.5 | A | -0.012 | 0.013 | -0.025 | -0.015 | 0.011 | -0.001 |
| 88.8 | A | -0.066 | 0.035 | -0.042 | -0.011 | 0.119 | 0.034 |
| 92.3 | A | -0.073 | 0.079 | -0.135 | -0.070 | -0.101 | -0.028 |
| 93.7 | A | 0.010 | 0.057 | -0.035 | -0.036 | -0.013 | -0.018 |
| 95.0 | A | 0.061 | -0.076 | -0.127 | 0.023 | -0.007 | 0.059 |
| 97.7 | A | 0.005 | 0.005 | 0.071 | -0.050 | -0.162 | 0.060 |
| 101.8 | A | -0.032 | 0.079 | -0.102 | -0.025 | 0.056 | -0.078 |
| 102.7 | A | 0.022 | -0.059 | 0.094 | 0.063 | -0.026 | -0.073 |
| 105.2 | A | -0.015 | -0.031 | -0.047 | -0.080 | 0.113 | -0.120 |
| 107.2 | A | -0.030 | 0.086 | -0.075 | -0.032 | -0.123 | -0.013 |
| 109.1 | A | 0.034 | -0.035 | 0.074 | -0.145 | 0.099 | 0.113 |
| 111.3 | A | -0.010 | -0.087 | 0.047 | -0.114 | 0.144 | -0.025 |
| 112.9 | A | 0.053 | -0.065 | -0.064 | 0.179 | -0.024 | -0.059 |
| 113.5 | A | -0.003 | 0.028 | 0.075 | -0.081 | -0.038 | -0.126 |
| 115.7 | A | 0.061 | -0.107 | 0.034 | 0.016 | 0.056 | 0.065 |
| 116.0 | A | -0.020 | 0.062 | -0.001 | -0.074 | -0.018 | -0.048 |
| 119.0 | A | 0.033 | -0.051 | 0.048 | 0.031 | 0.110 | 0.089 |
| 119.8 | A | -0.005 | -0.020 | 0.052 | 0.060 | 0.037 | 0.031 |
| 122.0 | A | -0.054 | 0.052 | 0.054 | 0.071 | 0.025 | 0.066 |
| 125.0 | A | -0.013 | -0.044 | 0.063 | -0.073 | -0.138 | 0.112 |
| 127.4 | A | 0.038 | -0.014 | -0.111 | -0.040 | 0.012 | -0.063 |
| 131.5 | A | 0.055 | -0.029 | -0.043 | 0.079 | -0.126 | -0.050 |
| 133.7 | A | 0.015 | 0.009 | 0.036 | -0.007 | -0.025 | -0.125 |
| 136.0 | A | -0.052 | -0.023 | 0.052 | 0.019 | -0.047 | 0.075 |
| 137.1 | A | -0.009 | -0.025 | 0.034 | 0.022 | 0.100 | -0.136 |
| 139.6 | A | -0.071 | 0.215 | -0.032 | -0.021 | 0.033 | 0.059 |
| 141.5 | A | 0.015 | -0.055 | 0.104 | -0.020 | 0.025 | -0.116 |
| 143.8 | A | -0.144 | 0.064 | 0.089 | -0.013 | -0.016 | 0.081 |
| 147.3 | A | -0.010 | 0.155 | -0.041 | 0.036 | -0.027 | 0.014 |
| 148.9 | A | -0.091 | 0.142 | -0.122 | 0.042 | -0.005 | 0.082 |
| 150.1 | A | 0.045 | -0.047 | 0.009 | -0.016 | 0.064 | 0.035 |
| 151.1 | A | 0.027 | -0.048 | 0.076 | -0.054 | -0.045 | 0.048 |
| 159.5 | A | 0.119 | 0.001 | 0.031 | -0.130 | 0.112 | -0.067 |
| 167.0 | A | 0.026 | -0.140 | 0.118 | 0.001 | 0.119 | 0.027 |
| 173.2 | A | -0.004 | -0.036 | -0.103 | 0.046 | -0.173 | 0.117 |
| 178.9 | A | 0.098 | -0.048 | -0.002 | -0.024 | -0.045 | 0.048 |
| 184.4 | A | 0.019 | -0.065 | 0.044 | 0.011 | 0.012 | 0.023 |
| 191.0 | A | -0.045 | -0.108 | 0.073 | 0.040 | 0.022 | 0.114 |
| 200.6 | A | 0.101 | -0.015 | 0.019 | 0.122 | 0.119 | -0.093 |
| 202.4 | A | 0.008 | -0.084 | -0.015 | 0.023 | 0.136 | 0.143 |
| 207.6 | A | -0.010 | -0.088 | 0.002 | 0.136 | 0.132 | 0.016 |
| 224.6 | A | -0.021 | -0.016 | -0.035 | -0.041 | -0.135 | 0.133 |
| 227.9 | A | -0.029 | 0.146 | 0.022 | -0.053 | 0.087 | 0.119 |
| 240.7 | A | -0.006 | 0.051 | -0.015 | 0.106 | -0.023 | 0.005 |
| 251.4 | A | -0.001 | 0.015 | -0.077 | 0.020 | -0.110 | -0.118 |
| 278.6 | A | -0.164 | 0.125 | 0.132 | 0.139 | 0.604 | -0.365 |
| 284.3 | A | -0.064 | 0.381 | -0.420 | 0.763 | 0.685 | 0.352 |
| 284.8 | A | 0.043 | 0.434 | -0.484 | -0.540 | 0.328 | -1.135 |
| 291.2 | A | -0.071 | 0.198 | -0.191 | -0.356 | 0.124 | 0.050 |
| 294.0 | A | -0.033 | -0.388 | 0.394 | -0.022 | -0.418 | -0.041 |
| 295.4 | A | -0.167 | -0.164 | 0.429 | 0.665 | -0.072 | -0.124 |
| 301.4 | A | 0.347 | -0.460 | -0.288 | -0.002 | -0.657 | 0.027 |
| 305.8 | A | 0.152 | -0.201 | -0.009 | -0.115 | 0.089 | -0.009 |
| 307.5 | A | 0.189 | 0.106 | -0.354 | -0.782 | 0.631 | -0.128 |
| 311.2 | A | 0.139 | 0.087 | -0.113 | -0.102 | 0.470 | 0.603 |
| 317.8 | A | 0.350 | 0.630 | -1.104 | -0.265 | 0.335 | 0.986 |
| 319.8 | A | -0.141 | 0.210 | 0.087 | -0.313 | 0.159 | 0.056 |
| 321.0 | A | 0.415 | -0.282 | -0.222 | -0.154 | -0.190 | 0.544 |
| 330.8 | A | -0.020 | 0.116 | -0.130 | -0.304 | 0.510 | 0.218 |
| 338.4 | A | -0.078 | 0.001 | 0.122 | 0.263 | -0.502 | -0.132 |
| 342.6 | A | 0.342 | 0.119 | -0.644 | 0.811 | -0.756 | 0.371 |
| 358.8 | A | 0.194 | -0.333 | 0.166 | -0.151 | 0.182 | 0.014 |
| 362.8 | A | 0.331 | -0.404 | 0.177 | 0.120 | -0.187 | 0.577 |
| 367.9 | A | -0.317 | 0.391 | -0.093 | -0.085 | -0.331 | 0.465 |
| 373.9 | A | 0.253 | -0.156 | -0.048 | -0.063 | -0.120 | 0.242 |
| 378.7 | A | 0.445 | -0.315 | -0.225 | -0.478 | -0.122 | -0.221 |
| 383.6 | A | 0.094 | -0.014 | -0.095 | 0.276 | 0.171 | 0.030 |
| 389.4 | A | 0.038 | -0.075 | -0.127 | 0.386 | 0.223 | -0.030 |
| 391.1 | A | -0.112 | -0.161 | 0.119 | -0.194 | 0.003 | 0.188 |
| 394.4 | A | -0.006 | 0.309 | -0.317 | 0.111 | 0.084 | -0.111 |
| 395.8 | A | -0.121 | -0.102 | 0.366 | 0.104 | 0.239 | 0.361 |
| 416.8 | A | 0.106 | -0.137 | 0.049 | 0.267 | -0.198 | 0.163 |
| 544.6 | A | 0.402 | 0.040 | -0.242 | 0.137 | 0.027 | -0.070 |
| 549.8 | A | 0.078 | -0.433 | 0.142 | 0.041 | 0.214 | -0.009 |
| 558.6 | A | 0.138 | 0.019 | -0.153 | -0.059 | -0.046 | 0.286 |
| 722.2 | A | 0.112 | 0.194 | -0.503 | 0.058 | -0.261 | 0.062 |
| 726.1 | A | 0.178 | 0.019 | 0.097 | -0.329 | 0.172 | -0.183 |
| 726.7 | A | -0.383 | 0.377 | -0.032 | -0.036 | -0.001 | -0.125 |
| 734.0 | A | 0.772 | -0.554 | -0.158 | 0.131 | 0.038 | -0.121 |
| 739.9 | A | 0.009 | 0.219 | -0.239 | -0.016 | 0.033 | -0.054 |
| 742.7 | A | -0.676 | -0.121 | -0.168 | -0.053 | -0.127 | 0.040 |
| 778.0 | A | -0.334 | -0.662 | -0.419 | -0.176 | -0.199 | 0.278 |
| 786.6 | A | 1.048 | 0.085 | 0.624 | 0.178 | 0.116 | 0.053 |
| 789.1 | A | -1.308 | -0.402 | 0.209 | 0.197 | 0.128 | -0.047 |
| 793.1 | A | -1.449 | -1.552 | -1.824 | 0.007 | -0.045 | 0.035 |
| 806.9 | A | -0.407 | 1.672 | -0.101 | -0.004 | -0.178 | -0.203 |
| 809.1 | A | 0.128 | 0.583 | -0.305 | -0.178 | -0.135 | 0.070 |
| 814.9 | A | -0.498 | 0.277 | -0.823 | -0.227 | -0.135 | 0.174 |
| 817.3 | A | -0.786 | 0.517 | -0.004 | 0.085 | -0.167 | 0.102 |
| 819.5 | A | -1.931 | -1.306 | 0.202 | -0.056 | -0.119 | 0.390 |
| 826.0 | A | 0.951 | 1.249 | 1.657 | -0.083 | -0.075 | 0.157 |
| 829.3 | A | -2.412 | -2.223 | -2.558 | -0.064 | 0.000 | -0.018 |
| 834.4 | A | -0.089 | 0.009 | -0.208 | 0.180 | 0.226 | 0.123 |
| 838.5 | A | 2.690 | 2.768 | 3.061 | -0.118 | -0.089 | 0.121 |
| 847.9 | A | 0.193 | 0.844 | 0.475 | 0.609 | 0.529 | -0.030 |
| 902.5 | A | -1.280 | -1.449 | -1.491 | 0.024 | 0.019 | -0.081 |
| 984.8 | A | -0.169 | -0.210 | 0.711 | -0.129 | 0.163 | 0.253 |
| 999.0 | A | 0.382 | -0.358 | -0.040 | -0.449 | 0.467 | 0.327 |
| 1000.0 | A | 0.031 | -0.186 | 0.026 | 0.543 | 0.170 | -0.252 |

#### The lines of a powder

A powder sees only a tensor's mean a and its anisotropy γ, summed in squares over any partners. The activity, here for each primitive cell, is 45a² + 7γ², and the depolarisation ratio is 3γ²/(45a² + 4γ²), which is 0.75 unless the mode keeps the whole symmetry. For the strongest line, at 829 cm⁻¹ (A), a² = 5.7486 and γ² = 0.0977 Å⁴/amu, so 45a² + 7γ² = 259.37. A line's area is the activity times (ν₀ − ν)⁴ (n + 1)/ν, where ν₀ is the laser's 18,797 cm⁻¹ and n is the mode's occupation, here 0.019 at 300 K. These modes include polar ones. Light that is sent straight back makes a wave along its own path, whose field mixes those modes and moves some of their scattering to other frequencies. So the waves were found for 300 directions, and each one's scattering was shared among the modes that it is made of, with a weight of 1/(1 + (Δ/15 cm⁻¹)⁴) for its distance Δ from each. That usually lowers a polar line's activity, and mixing can raise it. The depolarisation ratios are those of the plain tensors. For this line the activity that is seen becomes 215.19. As the share of the light that is sent straight back, this line's is 16.0 × 10⁻⁹ per cm and steradian.

| cm⁻¹ | Symmetry | a² | γ² | Activity (Å⁴/amu) | Activity seen | Depolarisation | Area (strongest = 100) | Kinetic energy and motion |
| --- | --- | --- | --- | --- | --- | --- | --- | --- |
| 28.1 | A | 0.0001 | 0.0061 | 0.0466 | 0.0471 | 0.64 | 6.0 | Cs 76%, O 20% |
| 34.6 | A | 0.0006 | 0.0472 | 0.356 | 0.353 | 0.66 | 29.9 | Cs 82% |
| 38.9 | A | 0.0001 | 0.0254 | 0.183 | 0.180 | 0.72 | 12.3 | Cs 81% |
| 39.6 | A | 0.0002 | 0.0051 | 0.0442 | 0.0437 | 0.53 | 2.9 | Cs 85% |
| 40.2 | A | 0.0006 | 0.0066 | 0.0744 | 0.0774 | 0.36 | 4.9 | Cs 78%, O 19% |
| 40.9 | A | 0 | 0.0113 | 0.0808 | 0.0892 | 0.72 | 5.5 | Cs 85% |
| 43.8 | A | 0.0001 | 0.0060 | 0.0448 | 0.0441 | 0.68 | 2.4 | Cs 82% |
| 45.5 | A | 0.0003 | 0.0492 | 0.356 | 0.352 | 0.71 | 17.7 | Cs 89% |
| 46.4 | A | 0.0002 | 0.0206 | 0.153 | 0.149 | 0.68 | 7.2 | Cs 94% |
| 47.7 | A | 0.0007 | 0.0162 | 0.147 | 0.146 | 0.50 | 6.7 | Cs 91% |
| 49.2 | A | 0.0003 | 0.0260 | 0.197 | 0.200 | 0.66 | 8.6 | Cs 86% |
| 49.9 | A | 0.0010 | 0.0173 | 0.166 | 0.164 | 0.46 | 6.9 | Cs 93% |
| 50.8 | A | 0.0001 | 0.0190 | 0.138 | 0.148 | 0.70 | 6.0 | Cs 82% |
| 51.9 | A | 0.0001 | 0.0408 | 0.289 | 0.301 | 0.73 | 11.8 | Cs 84% |
| 53.1 | A | 0.0004 | 0.0544 | 0.398 | 0.417 | 0.69 | 15.6 | Cs 77%, O 17% |
| 55.1 | A | 0.0005 | 0.0070 | 0.0696 | 0.0948 | 0.43 | 3.3 | Cs 90% |
| 55.6 | A | 0.0019 | 0.0534 | 0.459 | 0.420 | 0.54 | 14.5 | Cs 91% |
| 55.7 | A | 0.0021 | 0.0553 | 0.481 | 0.461 | 0.53 | 15.8 | Cs 74%, O 22% |
| 58.8 | A | 0.0001 | 0.0044 | 0.0337 | 0.0395 | 0.64 | 1.2 | Cs 81% |
| 59.9 | A | 0 | 0.0137 | 0.0957 | 0.0966 | 0.75 | 2.9 | Cs 78%, O 17% |
| 60.6 | A | 0.0007 | 0.0076 | 0.0844 | 0.0953 | 0.37 | 2.8 | Cs 84% |
| 61.2 | A | 0.0041 | 0.0189 | 0.316 | 0.297 | 0.22 | 8.5 | Cs 75%, O 15% |
| 62.4 | A | 0.0017 | 0.0486 | 0.419 | 0.415 | 0.53 | 11.5 | Cs 74%, O 20% |
| 62.8 | A | 0.0001 | 0.0645 | 0.458 | 0.470 | 0.73 | 12.9 | Cs 92% |
| 63.6 | A | 0.0010 | 0.0574 | 0.445 | 0.496 | 0.63 | 13.3 | Cs 85% |
| 64.9 | A | 0.0078 | 0.0075 | 0.404 | 0.395 | 0.06 | 10.2 | Cs 90% |
| 65.5 | A | 0.0006 | 0.0279 | 0.223 | 0.209 | 0.60 | 5.3 | Cs 69%, O 21% |
| 66.4 | A | 0.0040 | 0.0836 | 0.763 | 0.756 | 0.49 | 18.7 | Cs 86% |
| 66.9 | A | 0.0015 | 0.0619 | 0.502 | 0.455 | 0.59 | 11.0 | Cs 92% |
| 67.5 | A | 0 | 0.0257 | 0.180 | 0.191 | 0.75 | 4.6 | Cs 81% |
| 69.2 | A | 0.0004 | 0.0166 | 0.135 | 0.196 | 0.59 | 4.5 | Cs 84% |
| 71.1 | A | 0.0015 | 0.0136 | 0.161 | 0.209 | 0.34 | 4.5 | Cs 78% |
| 71.7 | A | 0.0008 | 0.0366 | 0.292 | 0.274 | 0.60 | 5.8 | Cs 83% |
| 73.4 | A | 0.0002 | 0.112 | 0.791 | 0.724 | 0.73 | 14.8 | Cs 83% |
| 74.3 | A | 0.0016 | 0.0665 | 0.538 | 0.532 | 0.59 | 10.6 | Cs 76% |
| 75.7 | A | 0.0001 | 0.0607 | 0.430 | 0.473 | 0.73 | 9.1 | Cs 80% |
| 77.3 | A | 0.0001 | 0.0241 | 0.174 | 0.192 | 0.71 | 3.6 | Cs 63%, O 27% |
| 78.4 | A | 0.0003 | 0.111 | 0.790 | 0.581 | 0.73 | 10.5 | Cs 80% |
| 78.9 | A | 0 | 0.0214 | 0.150 | 0.286 | 0.74 | 5.1 | Cs 82% |
| 79.8 | A | 0.0038 | 0.0554 | 0.560 | 0.543 | 0.42 | 9.5 | Cs 77%, O 16% |
| 82.5 | A | 0.0001 | 0.0349 | 0.250 | 0.282 | 0.72 | 4.7 | Cs 69%, O 26% |
| 85.2 | A | 0.0005 | 0.0084 | 0.0835 | 0.0939 | 0.43 | 1.5 | Cs 78% |
| 87.5 | A | 0.0001 | 0.0022 | 0.0181 | 0.0407 | 0.56 | 0.6 | Cs 80% |
| 88.8 | A | 0.0006 | 0.0545 | 0.409 | 0.435 | 0.67 | 6.3 | Cs 82% |
| 92.3 | A | 0.0019 | 0.0843 | 0.674 | 0.679 | 0.60 | 9.1 | Cs 42%, O 33% |
| 93.7 | A | 0.0001 | 0.0118 | 0.0879 | 0.205 | 0.68 | 2.7 | Cs 49%, O 29% |
| 95.0 | A | 0.0022 | 0.0402 | 0.383 | 0.403 | 0.46 | 5.1 | O 43%, Cs 42% |
| 97.7 | A | 0.0007 | 0.101 | 0.743 | 0.478 | 0.69 | 5.8 | O 43%, Cs 38% |
| 101.8 | A | 0.0003 | 0.0544 | 0.396 | 0.413 | 0.70 | 4.7 | O 57%, Cs 28% |
| 102.7 | A | 0.0004 | 0.0475 | 0.349 | 0.377 | 0.69 | 4.2 | O 52%, Cs 33% |
| 105.2 | A | 0.0010 | 0.102 | 0.755 | 0.786 | 0.68 | 8.4 | O 55%, Cs 22% |
| 107.2 | A | 0 | 0.0699 | 0.491 | 0.597 | 0.75 | 6.1 | O 50%, Cs 32% |
| 109.1 | A | 0.0006 | 0.141 | 1.01 | 1.04 | 0.72 | 10.3 | O 42%, Cs 30% |
| 111.3 | A | 0.0003 | 0.117 | 0.831 | 0.637 | 0.73 | 6.1 | O 53%, Cs 23% |
| 112.9 | A | 0.0007 | 0.122 | 0.885 | 0.603 | 0.71 | 5.6 | O 42%, Cs 30%, Nb 16% |
| 113.5 | A | 0.0011 | 0.0763 | 0.583 | 0.555 | 0.65 | 5.2 | O 51%, Cs 22% |
| 115.7 | A | 0 | 0.0469 | 0.329 | 0.278 | 0.75 | 2.5 | O 51%, Cs 26% |
| 116.0 | A | 0.0002 | 0.0299 | 0.218 | 0.363 | 0.70 | 3.2 | O 49%, Cs 26% |
| 119.0 | A | 0.0001 | 0.0716 | 0.506 | 0.471 | 0.74 | 4.0 | O 36%, Cs 32%, As 18% |
| 119.8 | A | 0.0001 | 0.0220 | 0.157 | 0.185 | 0.72 | 1.6 | O 63% |
| 122.0 | A | 0.0003 | 0.0416 | 0.305 | 0.458 | 0.69 | 3.7 | O 63%, Cs 18% |
| 125.0 | A | 0 | 0.120 | 0.839 | 0.772 | 0.75 | 6.0 | O 66% |
| 127.4 | A | 0.0008 | 0.0343 | 0.278 | 0.381 | 0.59 | 2.9 | O 63%, Cs 17% |
| 131.5 | A | 0 | 0.0826 | 0.580 | 0.398 | 0.75 | 2.8 | O 63%, V 16% |
| 133.7 | A | 0.0004 | 0.0493 | 0.363 | 0.455 | 0.69 | 3.2 | O 72% |
| 136.0 | A | 0.0001 | 0.0333 | 0.236 | 0.446 | 0.74 | 3.0 | O 73%, Cs 15% |
| 137.1 | A | 0 | 0.0900 | 0.630 | 0.445 | 0.75 | 3.0 | O 69% |
| 139.6 | A | 0.0014 | 0.0871 | 0.672 | 0.486 | 0.64 | 3.1 | O 64%, Cs 16% |
| 141.5 | A | 0.0004 | 0.0621 | 0.455 | 0.408 | 0.69 | 2.6 | O 73% |
| 143.8 | A | 0 | 0.0702 | 0.492 | 0.363 | 0.75 | 2.2 | O 69% |
| 147.3 | A | 0.0012 | 0.0397 | 0.332 | 0.537 | 0.56 | 3.2 | O 84% |
| 148.9 | A | 0.0006 | 0.0874 | 0.637 | 0.436 | 0.70 | 2.5 | O 69% |
| 150.1 | A | 0 | 0.0230 | 0.161 | 0.207 | 0.75 | 1.2 | O 86% |
| 151.1 | A | 0.0004 | 0.0338 | 0.252 | 0.321 | 0.67 | 1.8 | O 69% |
| 159.5 | A | 0.0025 | 0.113 | 0.906 | 0.730 | 0.60 | 3.7 | O 64% |
| 167.0 | A | 0 | 0.0965 | 0.675 | 0.705 | 0.75 | 3.3 | O 63% |
| 173.2 | A | 0.0023 | 0.145 | 1.12 | 1.04 | 0.64 | 4.6 | O 74% |
| 178.9 | A | 0.0002 | 0.0314 | 0.231 | 0.276 | 0.69 | 1.2 | O 56%, Na 36% |
| 184.4 | A | 0 | 0.0121 | 0.0850 | 0.156 | 0.75 | 0.6 | Na 82% |
| 191.0 | A | 0.0007 | 0.0706 | 0.526 | 0.453 | 0.67 | 1.7 | O 49%, Na 39% |
| 200.6 | A | 0.0012 | 0.124 | 0.921 | 0.818 | 0.67 | 2.9 | Na 79% |
| 202.4 | A | 0.0009 | 0.126 | 0.920 | 0.799 | 0.69 | 2.8 | Na 79%, O 18% |
| 207.6 | A | 0.0010 | 0.115 | 0.854 | 0.933 | 0.68 | 3.1 | Na 87% |
| 224.6 | A | 0.0006 | 0.113 | 0.819 | 0.825 | 0.71 | 2.4 | Na 79%, O 16% |
| 227.9 | A | 0.0021 | 0.0976 | 0.779 | 0.745 | 0.60 | 2.1 | Na 81% |
| 240.7 | A | 0.0001 | 0.0390 | 0.277 | 0.330 | 0.73 | 0.9 | Na 72%, O 20% |
| 251.4 | A | 0.0004 | 0.0867 | 0.627 | 0.545 | 0.71 | 1.3 | Na 72%, O 24% |
| 278.6 | A | 0.0010 | 1.64 | 11.5 | 12.5 | 0.75 | 26.0 | O 91% |
| 284.3 | A | 0.0012 | 4.01 | 28.1 | 29.9 | 0.75 | 60.3 | O 95% |
| 284.8 | A | 0 | 5.70 | 39.9 | 36.9 | 0.75 | 74.2 | O 94% |
| 291.2 | A | 0.0004 | 0.551 | 3.88 | 6.60 | 0.74 | 12.8 | O 82% |
| 294.0 | A | 0.0001 | 0.992 | 6.95 | 7.93 | 0.75 | 15.2 | O 81%, Nb 16% |
| 295.4 | A | 0.0011 | 1.74 | 12.2 | 8.86 | 0.74 | 16.8 | O 90% |
| 301.4 | A | 0.0179 | 1.84 | 13.7 | 13.3 | 0.68 | 24.6 | O 89% |
| 305.8 | A | 0.0004 | 0.157 | 1.12 | 4.67 | 0.73 | 8.4 | O 83% |
| 307.5 | A | 0.0004 | 3.34 | 23.4 | 20.7 | 0.75 | 37.0 | O 97% |
| 311.2 | A | 0.0014 | 1.84 | 12.9 | 13.5 | 0.74 | 23.7 | O 86% |
| 317.8 | A | 0.0017 | 6.06 | 42.5 | 38.2 | 0.75 | 65.0 | O 92% |
| 319.8 | A | 0.0027 | 0.475 | 3.44 | 7.00 | 0.71 | 11.8 | O 82% |
| 321.0 | A | 0.0009 | 1.52 | 10.6 | 10.1 | 0.75 | 16.9 | O 96% |
| 330.8 | A | 0.0001 | 1.24 | 8.71 | 8.24 | 0.75 | 13.2 | O 97% |
| 338.4 | A | 0.0002 | 1.05 | 7.34 | 7.60 | 0.75 | 11.8 | O 93% |
| 342.6 | A | 0.0037 | 4.90 | 34.5 | 34.1 | 0.74 | 51.9 | O 96% |
| 358.8 | A | 0.0001 | 0.433 | 3.03 | 3.32 | 0.75 | 4.7 | O 78%, V 21% |
| 362.8 | A | 0.0012 | 1.60 | 11.2 | 11.0 | 0.74 | 15.4 | O 81%, V 17% |
| 367.9 | A | 0 | 1.39 | 9.74 | 9.47 | 0.75 | 13.0 | O 79%, V 18% |
| 373.9 | A | 0.0003 | 0.366 | 2.57 | 3.06 | 0.74 | 4.1 | O 80% |
| 378.7 | A | 0.0010 | 1.39 | 9.81 | 9.02 | 0.74 | 11.9 | O 79%, As 15% |
| 383.6 | A | 0 | 0.346 | 2.43 | 2.32 | 0.75 | 3.0 | O 78%, V 15% |
| 389.4 | A | 0.0030 | 0.621 | 4.48 | 4.38 | 0.71 | 5.5 | O 80% |
| 391.1 | A | 0.0026 | 0.285 | 2.11 | 2.84 | 0.68 | 3.6 | O 78%, As 15% |
| 394.4 | A | 0 | 0.390 | 2.73 | 2.79 | 0.75 | 3.5 | O 90% |
| 395.8 | A | 0.0023 | 0.822 | 5.86 | 5.11 | 0.73 | 6.3 | O 87% |
| 416.8 | A | 0 | 0.460 | 3.22 | 3.22 | 0.75 | 3.7 | O 98% |
| 544.6 | A | 0.0044 | 0.386 | 2.90 | 3.01 | 0.66 | 2.4 | O 77%, P 22% |
| 549.8 | A | 0.0050 | 0.441 | 3.31 | 3.25 | 0.67 | 2.6 | O 78%, P 22% |
| 558.6 | A | 0 | 0.326 | 2.28 | 2.09 | 0.75 | 1.6 | O 78%, P 22% |
| 722.2 | A | 0.0043 | 0.662 | 4.82 | 5.21 | 0.70 | 2.9 | O 78%, Nb 21% |
| 726.1 | A | 0.0096 | 0.531 | 4.15 | 3.88 | 0.62 | 2.1 | O 79%, Nb 20% |
| 726.7 | A | 0.0002 | 0.485 | 3.40 | 3.98 | 0.75 | 2.2 | O 78%, Nb 21% |
| 734.0 | A | 0.0004 | 1.49 | 10.5 | 6.94 | 0.75 | 3.8 | O 79%, Nb 20% |
| 739.9 | A | 0 | 0.171 | 1.19 | 3.03 | 0.75 | 1.6 | O 79%, Nb 20% |
| 742.7 | A | 0.104 | 0.346 | 7.08 | 5.68 | 0.17 | 3.0 | O 79%, Nb 20% |
| 778.0 | A | 0.222 | 0.531 | 13.7 | 16.4 | 0.13 | 8.3 | O 78%, As 16% |
| 786.6 | A | 0.343 | 0.841 | 21.3 | 24.6 | 0.13 | 12.2 | O 79%, As 18% |
| 789.1 | A | 0.250 | 1.92 | 24.7 | 43.8 | 0.30 | 21.7 | O 78%, As 18% |
| 793.1 | A | 2.59 | 0.123 | 117 | 82.5 | 0.00 | 40.5 | O 94% |
| 806.9 | A | 0.150 | 4.00 | 34.8 | 35.9 | 0.53 | 17.3 | O 67%, V 31% |
| 809.1 | A | 0.0183 | 0.755 | 6.11 | 10.6 | 0.59 | 5.1 | O 65%, V 34% |
| 814.9 | A | 0.121 | 1.26 | 14.3 | 23.5 | 0.36 | 11.2 | O 68%, V 31% |
| 817.3 | A | 0.0082 | 1.43 | 10.4 | 21.1 | 0.70 | 10.0 | O 68%, V 29% |
| 819.5 | A | 1.02 | 4.11 | 74.9 | 69.3 | 0.20 | 32.7 | O 71%, V 28% |
| 826.0 | A | 1.65 | 0.489 | 77.8 | 76.9 | 0.02 | 35.9 | O 94% |
| 829.3 | A | 5.75 | 0.0977 | 259 | 215 | 0.00 | 100.0 | O 98% |
| 834.4 | A | 0.0092 | 0.331 | 2.73 | 73.9 | 0.57 | 34.1 | O 94% |
| 838.5 | A | 8.06 | 0.224 | 364 | 209 | 0.00 | 95.7 | O 97% |
| 847.9 | A | 0.254 | 2.28 | 27.3 | 26.7 | 0.33 | 12.1 | O 74%, V 24% |
| 902.5 | A | 1.98 | 0.0602 | 89.5 | 89.5 | 0.00 | 37.4 | O 100%; stretches P–O |
| 984.8 | A | 0.0122 | 1.13 | 8.48 | 7.91 | 0.67 | 3.0 | O 55%, P 44%; stretches P–O |
| 999.0 | A | 0 | 1.99 | 14.0 | 12.1 | 0.75 | 4.4 | O 54%, P 46%; stretches P–O |
| 1000.0 | A | 0.0018 | 1.21 | 8.54 | 9.77 | 0.74 | 3.6 | O 55%, P 45%; stretches P–O |

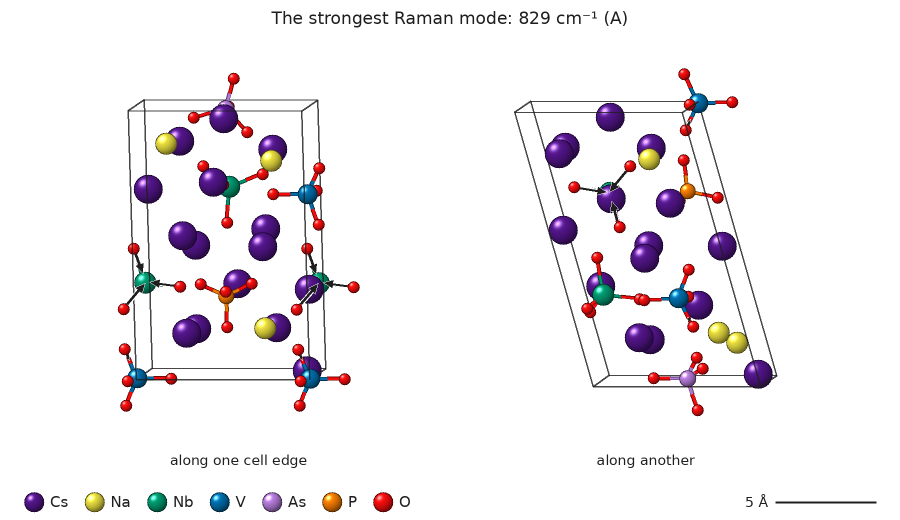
The strongest Raman mode of ordering F2-16 (P1), at 829 cm⁻¹ (A). Its kinetic energy and motion: O 98%. The arrows give the atoms' displacements, much enlarged and seen along two edges of the cell. Those under 15% of the largest are left out.

With each line a Lorentzian of 6 cm⁻¹, an assumed width, the spectrum's peaks are as follows, in % of the tallest.

| cm⁻¹ | Height |
| --- | --- |
| 35 | 30.6 |
| 40 | 30.9 |
| 54 | 50.7 |
| 64 | 60.3 |
| 74 | 42.3 |
| 93 | 18.0 |
| 109 | 21.9 |
| 136 | 9.6 |
| 148 | 7.5 |
| 160 | 4.5 |
| 167 | 4.2 |
| 173 | 4.7 |
| 191 | 2.4 |
| 202 | 4.7 |
| 207 | 3.7 |
| 226 | 3.3 |
| 241 | 1.9 |
| 252 | 2.7 |
| 284 | 100.0 |
| 294 | 39.4 |
| 302 | 35.0 |
| 308 | 47.5 |
| 318 | 63.8 |
| 331 | 18.1 |
| 342 | 41.2 |
| 363 | 16.4 |
| 368 | 14.7 |
| 378 | 11.9 |
| 390 | 9.4 |
| 394 | 9.3 |
| 417 | 3.2 |
| 545 | 2.3 |
| 550 | 2.4 |
| 558 | 1.5 |
| 726 | 4.5 |
| 734 | 4.0 |
| 742 | 3.7 |
| 778 | 9.7 |
| 793 | 37.3 |
| 808 | 21.7 |
| 820 | 43.4 |
| 829 | 95.3 |
| 838 | 84.0 |
| 902 | 26.0 |
| 985 | 2.4 |
| 1000 | 5.5 |

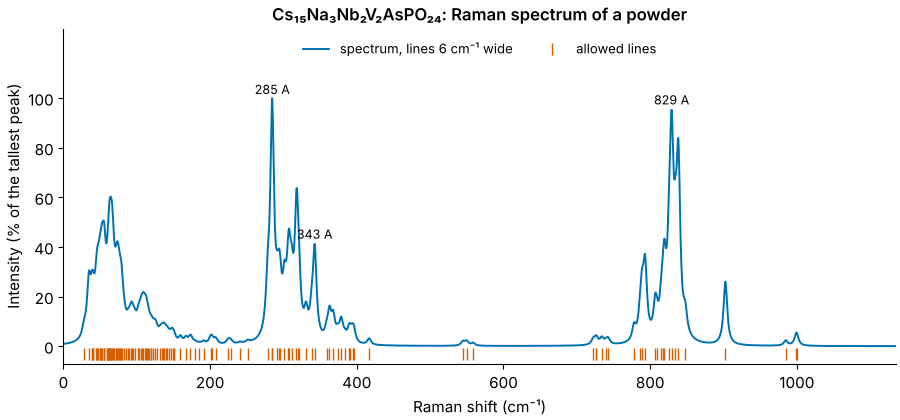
The Stokes Raman spectrum of a powder of ordering F2-16 (P1), for a laser at 532 nm and 300 K, with resonance left out, with an assumed width of 6 cm⁻¹. The ticks mark every real line that symmetry allows.

#### Error bars

The program's bound of 0.298 Å² is 4% of the largest slope, 8.1 Å². An area goes as a slope's square, so the strongest lines' areas are within about 8%, and weak lines' less well.

The error bars are numerical, and rounded up. They leave out the functional's own error, which is usually the larger, and all effects of temperature.

### Ordering F2-38 (P1)

#### The Raman tensors

A vibration scatters light if it changes the polarisability. The modes are from r²SCAN+rVV10. Third-order perturbation theory in r²SCAN, in our DFT code, gives how a shift of each atom changes the cell's polarisability. It bounds its own error by the change between its k-meshes and by a sum rule.

It returned these slopes of the polarisability in Å², for a shift of each atom along each axis, and 0.331 Å² as the bound on any one's error. They were then made to sum to zero over the atoms, and averaged over the symmetry.

| Atom | Shift | xx | yy | zz | yz | xz | xy |
| --- | --- | --- | --- | --- | --- | --- | --- |
| O1 | x | 7.6497 | 1.9043 | 1.9130 | -0.1658 | 0.3256 | 0.7256 |
| O1 | y | 1.0687 | 0.7094 | 0.3557 | 0.3836 | -0.1790 | 1.5527 |
| O1 | z | -0.3457 | 0.1385 | 0.2462 | 0.0878 | 1.9187 | -0.1162 |
| O2 | x | 6.5443 | 2.6350 | 2.4221 | -0.2799 | 0.0622 | -0.1896 |
| O2 | y | -0.5579 | 0.3716 | -0.9087 | 0.9038 | -0.1995 | 2.7282 |
| O2 | z | 0.6113 | 1.1068 | 0.1939 | -0.6346 | 2.6382 | -0.2213 |
| O3 | x | 0.8391 | 1.4730 | 0.7026 | -0.8589 | 1.4363 | 0.1655 |
| O3 | y | 0.7671 | 0.8102 | 0.7980 | 1.4619 | -0.9935 | 0.7888 |
| O3 | z | 2.8060 | 2.0489 | 7.2655 | -0.0165 | -0.3796 | -1.0117 |
| O4 | x | -0.8576 | -1.2614 | -0.4517 | -0.2361 | 0.1405 | -1.5875 |
| O4 | y | -2.1655 | -7.5322 | -2.3199 | 0.5526 | -0.1099 | -0.8168 |
| O4 | z | -0.1333 | 0.0764 | 0.1298 | -1.9638 | -0.1099 | -0.0434 |
| O5 | x | -2.7753 | -0.9445 | -1.1136 | -1.1202 | 1.2234 | -1.1290 |
| O5 | y | -1.5360 | -4.2857 | -1.2182 | 0.0999 | -0.8085 | -0.5269 |
| O5 | z | 1.8817 | 1.2771 | 4.2894 | -0.4560 | -0.5982 | -0.9843 |
| O6 | x | -7.1595 | -2.6566 | -2.5489 | 0.0623 | -0.0809 | -0.0736 |
| O6 | y | 0.2286 | -0.7532 | 0.8339 | -0.7021 | -0.1150 | -2.2721 |
| O6 | z | -0.1937 | -0.8275 | 0.4304 | 0.6249 | -2.3996 | 0.0647 |
| O7 | x | -1.0296 | -0.9380 | -1.3427 | 0.7875 | 0.6060 | 2.0065 |
| O7 | y | 2.5581 | 6.4389 | 2.4650 | -0.6050 | 0.6131 | 0.0033 |
| O7 | z | 0.8558 | 0.3193 | 1.0872 | 1.8056 | -0.8725 | 0.7114 |
| O8 | x | -0.1364 | -0.9422 | -0.2688 | -0.3330 | 0.4181 | 0.8664 |
| O8 | y | 1.1291 | 5.4557 | 1.2743 | -0.0899 | -0.6736 | -0.1691 |
| O8 | z | 0.1811 | -0.2953 | 0.2948 | 1.1445 | 0.2077 | -0.2476 |
| O9 | x | -2.7843 | -0.8882 | -1.8360 | -1.0267 | 2.0005 | 1.3571 |
| O9 | y | 1.0264 | 2.8868 | 1.7630 | 1.8517 | -0.9283 | -1.1884 |
| O9 | z | 2.4177 | 2.2580 | 4.7556 | 1.9988 | -2.0591 | -1.3947 |
| O10 | x | -1.0224 | -1.2525 | -1.1879 | 0.1167 | -2.7862 | -1.2530 |
| O10 | y | -0.8593 | -1.3946 | -1.1181 | -2.7111 | 0.1603 | -1.6277 |
| O10 | z | -2.9368 | -2.5471 | -5.8288 | -1.0435 | -0.8587 | -0.4498 |
| O11 | x | -1.2408 | -0.5001 | -1.5996 | -0.1208 | -0.6019 | -0.4728 |
| O11 | y | -0.7684 | -1.4138 | -1.1739 | -0.5964 | -0.1508 | 0.0148 |
| O11 | z | -1.5817 | -1.5161 | -3.9284 | -0.4237 | -0.3813 | -0.3329 |
| O12 | x | -1.6077 | -0.4620 | -1.5958 | -0.3556 | -1.5181 | 0.3449 |
| O12 | y | 0.4866 | 1.3086 | 1.2985 | -1.3028 | -0.2993 | -0.1820 |
| O12 | z | -2.4249 | -2.3608 | -5.9504 | 0.6025 | -0.7012 | -0.1900 |
| O13 | x | 0.9161 | 1.4205 | 0.5810 | 0.1810 | 2.0995 | -1.4630 |
| O13 | y | -1.2670 | -1.1629 | -0.5268 | 2.3136 | 0.1075 | 1.4723 |
| O13 | z | 2.8562 | 3.2429 | 4.4623 | -0.4955 | 0.3448 | -0.2744 |
| O14 | x | 2.6695 | 1.3185 | 1.3334 | 0.0028 | -2.1331 | 1.8574 |
| O14 | y | 1.6581 | 1.8514 | 1.2859 | -2.7254 | 0.2186 | 1.8385 |
| O14 | z | -2.7595 | -2.6044 | -5.7022 | 1.3419 | 0.9924 | -0.3725 |
| O15 | x | 4.2950 | 1.2572 | 1.4235 | -0.1599 | 0.1879 | -0.4999 |
| O15 | y | -0.7415 | -0.4755 | -0.8827 | 0.0238 | -0.2973 | 1.1079 |
| O15 | z | 0.2249 | 0.1956 | 0.1153 | -0.3879 | 1.3681 | -0.1129 |
| O16 | x | -7.3253 | -2.8064 | -2.8820 | -0.2796 | 0.5333 | -0.3251 |
| O16 | y | -0.6957 | -0.1992 | -1.3914 | -0.9731 | -0.0693 | -2.0894 |
| O16 | z | -0.0579 | -1.1096 | -0.8120 | -1.1928 | -2.0906 | 0.1420 |
| O17 | x | -6.8942 | -2.7856 | -2.3220 | -0.1489 | -0.6863 | 0.6485 |
| O17 | y | 0.7931 | 0.6984 | 1.4619 | 0.0976 | 0.1428 | -2.7414 |
| O17 | z | 0.1375 | 0.0351 | 0.3264 | 1.3952 | -2.4945 | -0.0646 |
| O18 | x | -1.6128 | -0.6386 | -1.5040 | -0.2001 | 0.7082 | -0.2026 |
| O18 | y | -0.9081 | -1.0843 | -1.3758 | 0.7647 | -0.3306 | -0.1438 |
| O18 | z | 1.8755 | 1.4681 | 3.3125 | -0.2261 | -0.2954 | -0.2393 |
| O19 | x | -0.2540 | 0.9980 | 1.0325 | 0.1794 | -0.3833 | -2.5136 |
| O19 | y | -2.8243 | -7.7731 | -2.0114 | 0.2576 | 0.2981 | 0.3599 |
| O19 | z | -0.1808 | 1.2032 | 0.0705 | -2.3652 | 0.8724 | 0.2910 |
| O20 | x | 1.3313 | 1.1359 | 1.0471 | 1.2956 | -1.0107 | 0.9003 |
| O20 | y | 1.7573 | 4.1386 | 0.8202 | 0.2610 | 0.8998 | 0.0398 |
| O20 | z | -1.9597 | -1.7873 | -3.9788 | -0.1330 | 0.3189 | 0.9854 |
| O21 | x | 0.2346 | 0.7074 | 1.3741 | -0.1530 | -0.6566 | 2.1577 |
| O21 | y | 2.9008 | 6.8722 | 2.9208 | 0.1594 | -0.4955 | 0.2696 |
| O21 | z | -0.8801 | -0.3590 | -0.3642 | 2.1704 | 1.1157 | -0.0491 |
| O22 | x | 3.2351 | 1.2422 | 1.3810 | -0.6107 | 0.9327 | 1.2856 |
| O22 | y | 1.2837 | 2.5059 | 0.8408 | 1.5206 | -0.6420 | 1.0947 |
| O22 | z | 2.0127 | 2.2085 | 6.0405 | 0.8750 | 0.2883 | -0.5165 |
| O23 | x | 0.8473 | 0.6108 | 1.8412 | -0.7731 | -0.2692 | -1.2724 |
| O23 | y | -2.5056 | -6.2692 | -2.5835 | 0.5919 | -0.9531 | -0.7841 |
| O23 | z | -0.6832 | -0.1339 | -1.3782 | -1.4231 | 0.9064 | -0.9064 |
| O24 | x | 2.6307 | 1.3103 | 1.3475 | -1.1549 | -0.3321 | -0.5288 |
| O24 | y | -1.1399 | -2.3000 | -1.4269 | -0.8226 | -1.3206 | 0.7351 |
| O24 | z | -1.7962 | -1.8702 | -4.6963 | -0.3975 | 0.0999 | -0.9183 |
| Na1 | x | -0.0465 | -0.2503 | 0.3354 | 0.4363 | -0.0194 | -0.1112 |
| Na1 | y | 0.0446 | 0.1139 | 0.3379 | -0.1017 | 0.4800 | 0.1134 |
| Na1 | z | -0.2050 | -0.0512 | -0.1843 | -0.1887 | 0.1544 | 0.2592 |
| Na2 | x | 0.1427 | 0.2842 | 0.1514 | -0.1514 | -0.0901 | 0.1975 |
| Na2 | y | -0.1923 | 0.2626 | -0.1072 | -0.3796 | -0.1854 | 0.0178 |
| Na2 | z | -0.0392 | 0.3507 | -0.1935 | 0.2539 | 0.0900 | -0.1801 |
| Na3 | x | -0.2994 | -0.1028 | -0.1423 | 0.3361 | 0.1750 | -0.0671 |
| Na3 | y | 0.3236 | -0.1866 | 0.2407 | 0.3853 | 0.1986 | -0.0754 |
| Na3 | z | -0.2943 | -0.4648 | -0.0328 | -0.2142 | 0.0485 | 0.4528 |
| P1 | x | -0.8774 | 0.7571 | 2.2389 | 0.0556 | -0.3266 | 0.2960 |
| P1 | y | 0.8925 | -2.0489 | 2.0835 | -0.1238 | 0.9484 | 0.1125 |
| P1 | z | -0.1322 | -0.2930 | 0.5809 | 0.3682 | 0.1068 | 0.3638 |
| V1 | x | 1.4908 | -0.6211 | -2.2567 | 0.4078 | 0.4259 | -1.0428 |
| V1 | y | -0.3414 | 3.1339 | -1.5703 | 0.3820 | -0.1803 | -0.8704 |
| V1 | z | -0.3776 | -0.0563 | 0.1198 | -1.4785 | -0.8818 | 0.3383 |
| V2 | x | -2.7049 | 0.9740 | 1.1554 | 0.4292 | 0.1724 | 0.4677 |
| V2 | y | 0.3133 | -1.6320 | 1.1429 | 0.2177 | -0.2258 | 0.4574 |
| V2 | z | -0.3388 | -1.2439 | 1.6043 | 0.8320 | 0.7752 | 0.4492 |
| As1 | x | -1.3152 | 0.5745 | 1.3895 | 0.6337 | -0.6608 | -0.6486 |
| As1 | y | -0.1324 | 1.4172 | -0.8554 | -0.6561 | 0.4854 | 0.7036 |
| As1 | z | 0.3577 | 0.3574 | 0.3287 | -0.9218 | 0.8968 | 0.7231 |
| Nb1 | x | 2.9375 | -0.3183 | -1.0061 | 0.4442 | -0.0273 | 0.3087 |
| Nb1 | y | 0.1128 | -2.8465 | 0.6870 | 0.0295 | 0.8087 | -0.3650 |
| Nb1 | z | 0.7564 | 0.1361 | 0.2767 | 0.5241 | -0.2326 | 0.1133 |
| Nb2 | x | 3.7457 | -1.1675 | -1.4534 | -0.3231 | -0.2968 | 0.2347 |
| Nb2 | y | -0.2155 | 1.6123 | -0.8492 | -0.8888 | 0.3962 | 0.8626 |
| Nb2 | z | -0.4788 | 0.9450 | -1.7054 | 0.2536 | 0.3213 | 0.2110 |
| Cs1 | x | 0.0751 | -0.6188 | 0.2876 | 2.0749 | 0.1723 | 0.4493 |
| Cs1 | y | 0.2988 | -0.1751 | -0.3482 | 0.2872 | 2.3347 | -0.3186 |
| Cs1 | z | -0.5426 | -0.4030 | -0.3142 | -0.3472 | 0.2256 | 2.5109 |
| Cs2 | x | 0.0674 | 0.5182 | 0.1450 | 1.3132 | -0.0725 | 0.4168 |
| Cs2 | y | -0.0952 | -0.7103 | -0.1355 | -0.0648 | 1.6008 | 0.0225 |
| Cs2 | z | 0.2727 | -0.4395 | -0.2604 | -0.2049 | -0.0691 | 2.0518 |
| Cs3 | x | 0.1137 | -0.3356 | -0.2180 | 1.6133 | 0.3637 | -0.1145 |
| Cs3 | y | 0.1739 | 0.0503 | -0.4004 | -0.2644 | 1.0436 | -0.2928 |
| Cs3 | z | 0.3628 | -0.1388 | -0.1006 | 0.0006 | 0.0511 | 1.2596 |
| Cs4 | x | -0.1144 | -0.0682 | 0.0841 | -1.3362 | 0.3320 | -0.1899 |
| Cs4 | y | -0.2144 | 0.3656 | 0.1511 | 0.0531 | -1.7193 | -0.0616 |
| Cs4 | z | -0.7867 | 0.9237 | -0.1019 | 0.0038 | 0.0660 | -1.3498 |
| Cs5 | x | -0.1129 | -0.2895 | 0.1532 | -1.5510 | 0.1743 | -0.4259 |
| Cs5 | y | 0.0970 | 0.7309 | 0.2086 | 0.1493 | -1.5488 | -0.1676 |
| Cs5 | z | -0.2891 | 0.1354 | -0.4037 | 0.0901 | 0.2296 | -2.0303 |
| Cs6 | x | -0.1253 | -0.7654 | -0.3984 | 0.1399 | 0.6131 | -0.1774 |
| Cs6 | y | -0.4993 | -0.2614 | -0.5079 | 0.2983 | 0.2188 | -0.2906 |
| Cs6 | z | 0.7620 | 0.6756 | -0.7289 | 0.0576 | 0.0698 | 0.2057 |
| Cs7 | x | 0.8544 | -1.4834 | -1.2136 | 0.1777 | -0.7343 | -0.1313 |
| Cs7 | y | 0.0861 | -0.2463 | 1.1437 | -0.9003 | 0.1220 | -0.7372 |
| Cs7 | z | -1.0574 | -1.9787 | 0.9045 | 0.4639 | -0.5235 | 0.1122 |
| Cs8 | x | -0.4728 | 1.0588 | 1.0458 | -0.0044 | 0.5562 | -0.0505 |
| Cs8 | y | -0.2281 | 0.2198 | -0.7845 | 0.4299 | 0.0482 | 0.4737 |
| Cs8 | z | 0.8039 | 1.1438 | -0.6924 | -0.5450 | 0.5073 | 0.0944 |
| Cs9 | x | -0.1213 | 0.1663 | 0.3219 | 2.1482 | -0.3036 | -0.2268 |
| Cs9 | y | -0.5267 | 0.3693 | 0.0509 | -0.1448 | 2.0881 | -0.0534 |
| Cs9 | z | 0.8303 | 0.7618 | 1.1325 | 0.1733 | 0.1082 | 2.4199 |
| Cs10 | x | -0.2709 | 0.3928 | 0.4188 | 1.0169 | -0.1569 | -0.2287 |
| Cs10 | y | -0.3301 | 0.2854 | 0.2882 | 0.2491 | 1.7864 | 0.0581 |
| Cs10 | z | -0.0817 | 0.3491 | -0.1464 | 0.3008 | 0.1885 | 1.2382 |
| Cs11 | x | 0.2210 | 0.7447 | -0.1280 | -1.6079 | -0.1299 | 0.3679 |
| Cs11 | y | 0.1989 | -0.4313 | -0.3643 | 0.4015 | -1.3553 | 0.2906 |
| Cs11 | z | 1.0172 | -0.8615 | -0.1300 | -0.2326 | -0.2175 | -1.4377 |
| Cs12 | x | -0.2515 | 0.4337 | 0.1886 | -1.3453 | -0.0641 | -0.0410 |
| Cs12 | y | 0.1766 | 0.0792 | -0.1653 | -0.0821 | -1.5226 | 0.3074 |
| Cs12 | z | -0.0519 | -0.1970 | -0.5227 | -0.1430 | 0.0210 | -2.0137 |
| Cs13 | x | 0.3546 | 0.3719 | 0.6915 | 0.1612 | -0.6234 | 0.3008 |
| Cs13 | y | 0.6430 | 0.0103 | 0.5102 | 0.0174 | 0.0297 | 0.1421 |
| Cs13 | z | -0.3570 | 0.1534 | 0.4250 | 0.1141 | 0.0730 | 0.0414 |
| Cs14 | x | -0.1530 | 0.6300 | 1.3470 | 0.0908 | 0.2904 | -0.7071 |
| Cs14 | y | -0.7472 | 0.5334 | -0.9768 | 0.7044 | 0.0445 | 0.4195 |
| Cs14 | z | -0.1971 | 0.4883 | -0.5799 | -0.2291 | 0.4050 | 0.0254 |
| Cs15 | x | 0.3700 | -0.8220 | -0.8836 | 0.1922 | 0.0150 | 0.3187 |
| Cs15 | y | 0.4731 | -0.0500 | 1.0393 | -0.7138 | 0.2288 | -0.2123 |
| Cs15 | z | 0.1395 | -0.4597 | 0.3433 | 0.1817 | -0.2444 | 0.3928 |

Summing over the atoms with a mode's eigenvector, over the roots of the masses, gives its Raman tensor, in Å²/√amu. A degenerate mode has one for each partner.

| cm⁻¹ | Symmetry | xx | yy | zz | yz | xz | xy |
| --- | --- | --- | --- | --- | --- | --- | --- |
| 28.3 | A | -0.006 | -0.027 | 0.037 | 0.001 | 0.017 | -0.011 |
| 29.0 | A | 0.005 | 0.045 | -0.002 | 0.003 | 0.041 | 0.038 |
| 31.6 | A | -0.032 | -0.036 | 0.022 | -0.003 | 0.009 | -0.022 |
| 34.1 | A | 0.000 | 0.013 | 0.017 | 0.032 | 0.011 | 0.049 |
| 35.8 | A | -0.026 | -0.027 | 0.091 | 0.015 | -0.042 | -0.030 |
| 38.4 | A | -0.028 | -0.071 | 0.030 | 0.064 | -0.064 | -0.016 |
| 40.7 | A | 0.007 | 0.016 | 0.019 | 0.024 | -0.019 | 0.036 |
| 41.4 | A | -0.014 | -0.014 | 0.038 | -0.023 | -0.060 | -0.087 |
| 41.6 | A | 0.024 | 0.018 | -0.013 | 0.013 | 0.002 | 0.013 |
| 44.7 | A | 0.027 | 0.033 | 0.026 | -0.074 | 0.006 | -0.046 |
| 45.1 | A | -0.015 | -0.027 | -0.027 | 0.033 | -0.032 | 0.045 |
| 46.7 | A | -0.016 | 0.013 | 0.072 | -0.033 | -0.051 | 0.072 |
| 47.8 | A | 0.058 | 0.017 | -0.029 | 0.033 | 0.062 | 0.035 |
| 50.1 | A | 0.013 | 0.066 | -0.012 | -0.067 | -0.073 | 0.077 |
| 51.2 | A | -0.066 | -0.045 | 0.063 | -0.005 | -0.045 | 0.038 |
| 52.1 | A | 0.035 | 0.012 | -0.074 | -0.012 | -0.014 | 0.015 |
| 52.6 | A | 0.048 | 0.055 | -0.011 | -0.009 | -0.025 | -0.003 |
| 53.1 | A | 0.048 | 0.033 | -0.069 | 0.043 | -0.072 | -0.052 |
| 54.0 | A | -0.029 | -0.052 | -0.004 | 0.027 | -0.028 | -0.020 |
| 55.9 | A | 0.004 | -0.030 | 0.038 | -0.043 | 0.003 | -0.004 |
| 56.7 | A | 0.068 | 0.054 | -0.007 | -0.006 | -0.014 | -0.049 |
| 57.4 | A | -0.027 | -0.044 | 0.080 | 0.059 | -0.055 | -0.022 |
| 59.3 | A | 0.029 | 0.069 | 0.009 | -0.025 | 0.040 | -0.064 |
| 60.7 | A | -0.067 | -0.069 | 0.003 | -0.009 | -0.040 | -0.070 |
| 61.1 | A | -0.033 | -0.004 | 0.066 | 0.129 | -0.010 | 0.095 |
| 61.7 | A | 0.016 | 0.077 | 0.014 | 0.000 | 0.033 | -0.070 |
| 62.4 | A | -0.033 | 0.070 | 0.064 | -0.118 | 0.091 | -0.047 |
| 64.4 | A | 0.024 | -0.150 | -0.070 | 0.017 | 0.075 | -0.020 |
| 66.1 | A | 0.025 | 0.076 | 0.122 | -0.083 | 0.056 | -0.012 |
| 66.8 | A | -0.050 | 0.065 | 0.085 | -0.119 | -0.002 | -0.079 |
| 68.7 | A | -0.007 | 0.007 | 0.025 | -0.040 | -0.012 | 0.022 |
| 70.0 | A | -0.009 | 0.055 | -0.033 | 0.065 | -0.084 | 0.117 |
| 71.1 | A | -0.057 | 0.072 | -0.040 | 0.021 | 0.099 | -0.017 |
| 71.6 | A | 0.008 | -0.090 | 0.000 | -0.055 | -0.008 | -0.123 |
| 72.2 | A | -0.004 | -0.059 | -0.015 | -0.027 | 0.067 | 0.001 |
| 73.1 | A | 0.041 | 0.074 | 0.028 | 0.172 | -0.033 | -0.013 |
| 74.3 | A | -0.103 | 0.011 | 0.006 | 0.142 | 0.071 | -0.040 |
| 75.3 | A | -0.040 | 0.012 | 0.014 | 0.016 | 0.053 | 0.084 |
| 78.0 | A | -0.030 | 0.035 | -0.033 | 0.073 | 0.097 | -0.035 |
| 78.5 | A | 0.007 | 0.019 | -0.067 | 0.001 | -0.014 | -0.165 |
| 79.0 | A | -0.041 | 0.017 | -0.008 | -0.078 | 0.017 | -0.103 |
| 80.2 | A | -0.043 | 0.072 | -0.028 | 0.063 | 0.023 | -0.011 |
| 84.1 | A | 0.000 | 0.039 | 0.091 | 0.011 | -0.022 | -0.084 |
| 85.0 | A | 0.038 | -0.006 | -0.009 | 0.007 | -0.035 | 0.013 |
| 87.1 | A | -0.042 | -0.024 | -0.010 | -0.002 | 0.120 | 0.023 |
| 89.3 | A | 0.048 | 0.002 | -0.003 | -0.050 | 0.092 | 0.022 |
| 90.0 | A | -0.044 | -0.028 | -0.006 | 0.022 | -0.001 | -0.122 |
| 92.9 | A | -0.060 | 0.095 | 0.102 | -0.105 | -0.014 | 0.008 |
| 96.4 | A | 0.018 | -0.020 | -0.176 | -0.024 | -0.066 | 0.016 |
| 98.7 | A | 0.054 | -0.008 | -0.088 | -0.020 | -0.082 | 0.024 |
| 99.9 | A | -0.063 | 0.075 | -0.024 | -0.081 | 0.006 | 0.021 |
| 102.9 | A | -0.007 | -0.071 | 0.077 | -0.049 | 0.214 | -0.042 |
| 106.6 | A | 0.025 | -0.004 | -0.074 | -0.091 | 0.011 | 0.010 |
| 107.4 | A | -0.068 | 0.069 | -0.069 | 0.055 | -0.085 | -0.159 |
| 110.0 | A | 0.065 | -0.017 | -0.034 | -0.118 | 0.176 | 0.059 |
| 111.2 | A | -0.013 | 0.092 | -0.002 | -0.047 | 0.000 | -0.088 |
| 112.6 | A | -0.075 | 0.040 | -0.188 | -0.080 | -0.126 | -0.022 |
| 113.5 | A | 0.074 | -0.061 | 0.013 | -0.088 | -0.021 | 0.026 |
| 115.0 | A | 0.022 | 0.103 | 0.081 | -0.115 | -0.077 | -0.038 |
| 116.9 | A | 0.071 | -0.047 | -0.064 | -0.076 | -0.007 | -0.029 |
| 119.0 | A | 0.021 | 0.008 | -0.008 | 0.082 | -0.073 | -0.030 |
| 119.7 | A | -0.010 | 0.081 | -0.089 | 0.146 | 0.165 | -0.102 |
| 122.2 | A | -0.068 | -0.054 | 0.041 | 0.093 | -0.059 | -0.036 |
| 126.3 | A | -0.072 | 0.091 | -0.085 | -0.065 | 0.104 | -0.071 |
| 127.9 | A | 0.036 | -0.011 | 0.080 | 0.083 | -0.099 | -0.051 |
| 130.2 | A | 0.049 | -0.088 | 0.013 | 0.025 | 0.090 | -0.035 |
| 132.2 | A | -0.042 | 0.025 | 0.069 | 0.062 | 0.069 | 0.208 |
| 139.9 | A | 0.005 | 0.135 | 0.049 | 0.028 | -0.052 | 0.068 |
| 142.6 | A | 0.004 | -0.004 | -0.083 | 0.006 | -0.054 | -0.049 |
| 143.6 | A | 0.091 | -0.111 | -0.076 | -0.004 | -0.111 | 0.021 |
| 147.7 | A | 0.038 | -0.074 | -0.023 | 0.004 | 0.006 | -0.010 |
| 151.3 | A | 0.056 | 0.095 | 0.002 | -0.044 | 0.092 | 0.061 |
| 154.0 | A | 0.020 | -0.176 | 0.132 | -0.110 | -0.029 | -0.034 |
| 158.7 | A | 0.143 | -0.134 | 0.134 | -0.022 | 0.078 | -0.006 |
| 166.5 | A | 0.131 | -0.012 | 0.021 | -0.042 | 0.131 | -0.147 |
| 169.0 | A | -0.129 | 0.159 | 0.008 | -0.092 | -0.024 | 0.032 |
| 172.0 | A | -0.053 | -0.105 | -0.031 | 0.042 | 0.001 | 0.019 |
| 179.9 | A | -0.018 | -0.069 | 0.051 | -0.052 | 0.140 | -0.027 |
| 188.6 | A | -0.099 | -0.060 | -0.008 | -0.009 | -0.001 | 0.000 |
| 202.7 | A | 0.016 | -0.059 | 0.018 | 0.002 | -0.020 | -0.040 |
| 211.7 | A | 0.038 | -0.058 | 0.026 | 0.007 | 0.121 | 0.163 |
| 217.2 | A | -0.005 | 0.117 | 0.030 | -0.106 | -0.195 | 0.008 |
| 223.3 | A | -0.089 | 0.136 | -0.074 | -0.148 | 0.020 | 0.208 |
| 230.4 | A | -0.008 | -0.038 | 0.022 | -0.009 | 0.009 | -0.160 |
| 244.2 | A | 0.019 | 0.067 | -0.074 | 0.118 | 0.138 | 0.112 |
| 248.3 | A | -0.120 | 0.019 | -0.015 | -0.190 | -0.025 | -0.038 |
| 258.2 | A | -0.033 | 0.070 | 0.042 | -0.055 | 0.140 | 0.184 |
| 275.6 | A | 0.189 | 0.242 | -0.551 | -0.215 | 0.301 | -0.577 |
| 278.7 | A | -0.181 | 0.247 | 0.050 | 0.144 | 0.954 | -0.486 |
| 282.6 | A | -0.032 | -0.202 | 0.255 | 0.906 | -0.225 | 0.490 |
| 289.6 | A | -0.076 | 0.276 | -0.427 | 0.389 | 0.211 | 0.574 |
| 296.2 | A | 0.184 | -0.125 | 0.048 | -0.336 | -0.162 | -0.088 |
| 301.1 | A | -0.331 | 0.201 | 0.337 | 0.448 | 0.461 | 0.098 |
| 304.0 | A | 0.166 | 0.487 | -0.700 | -0.091 | 0.160 | 0.693 |
| 306.4 | A | 0.149 | -0.161 | 0.171 | -0.331 | -0.092 | 0.312 |
| 312.1 | A | -0.198 | -0.041 | 0.544 | 0.292 | -0.060 | 0.366 |
| 315.1 | A | -0.323 | 0.316 | -0.054 | 0.585 | -0.046 | -0.319 |
| 319.7 | A | 0.001 | -0.154 | 0.260 | 0.211 | -0.303 | -0.553 |
| 322.5 | A | -0.015 | 0.219 | -0.161 | 0.137 | 0.473 | 0.319 |
| 325.3 | A | -0.039 | -0.006 | -0.294 | -0.209 | 0.347 | -0.384 |
| 328.6 | A | 0.077 | -0.706 | 0.422 | 0.650 | -1.088 | -0.317 |
| 331.2 | A | -0.409 | -0.108 | 0.714 | -0.702 | 0.371 | -0.933 |
| 339.5 | A | -0.083 | 0.395 | -0.333 | 0.314 | -0.082 | 0.132 |
| 352.0 | A | -0.273 | 0.295 | 0.030 | 0.098 | 0.067 | -0.201 |
| 361.7 | A | 0.431 | -0.433 | 0.034 | 0.138 | 0.291 | -0.081 |
| 367.5 | A | -0.088 | -0.091 | 0.203 | 0.181 | 0.271 | 0.230 |
| 372.6 | A | -0.097 | -0.012 | 0.144 | -0.103 | 0.192 | 0.517 |
| 376.5 | A | 0.077 | -0.026 | -0.085 | -0.311 | -0.306 | 0.310 |
| 381.0 | A | -0.177 | -0.079 | 0.273 | 0.106 | -0.057 | -0.100 |
| 383.4 | A | 0.432 | -0.409 | 0.017 | 0.035 | 0.215 | -0.044 |
| 390.3 | A | -0.079 | -0.005 | -0.326 | 0.150 | 0.030 | 0.351 |
| 391.8 | A | 0.085 | -0.150 | -0.011 | 0.279 | -0.163 | 0.044 |
| 406.4 | A | -0.218 | -0.160 | -0.046 | -0.330 | 0.363 | -0.108 |
| 415.7 | A | 0.137 | -0.054 | -0.078 | 0.222 | -0.127 | 0.105 |
| 541.1 | A | -0.258 | 0.341 | -0.035 | -0.080 | -0.021 | -0.020 |
| 548.9 | A | 0.162 | 0.050 | -0.095 | 0.025 | -0.009 | -0.185 |
| 564.5 | A | 0.057 | -0.145 | -0.068 | -0.156 | -0.258 | 0.072 |
| 722.3 | A | 0.118 | 0.109 | -0.425 | 0.374 | -0.289 | 0.191 |
| 732.1 | A | 0.034 | 0.244 | -0.342 | -0.116 | -0.001 | 0.104 |
| 733.2 | A | -0.037 | -0.353 | 0.182 | 0.200 | -0.131 | -0.129 |
| 739.3 | A | -0.943 | 0.340 | -0.029 | -0.134 | 0.189 | 0.016 |
| 740.2 | A | -0.651 | 0.765 | 0.092 | -0.135 | -0.172 | -0.023 |
| 755.4 | A | -0.606 | -0.265 | 0.355 | 0.107 | -0.123 | -0.145 |
| 780.5 | A | 0.434 | 1.874 | 0.183 | -0.221 | 0.119 | 0.315 |
| 787.7 | A | -1.754 | -0.299 | 0.084 | 0.157 | -0.190 | -0.297 |
| 796.3 | A | 0.840 | 0.463 | 1.020 | 0.145 | -0.245 | -0.061 |
| 797.8 | A | -1.145 | -1.285 | -1.602 | -0.521 | 0.539 | 0.317 |
| 802.8 | A | -0.095 | -0.178 | 0.047 | -0.123 | -0.207 | 0.139 |
| 805.6 | A | -0.143 | 0.073 | -0.536 | -0.550 | -0.404 | 0.029 |
| 813.6 | A | -0.410 | -0.414 | -0.868 | 0.390 | -0.248 | 0.015 |
| 817.0 | A | -1.621 | 0.099 | -0.315 | 0.010 | -0.036 | 0.310 |
| 821.4 | A | 0.669 | 1.447 | -0.316 | 0.158 | -0.160 | -0.604 |
| 830.0 | A | 1.122 | 1.311 | 1.522 | 0.067 | 0.074 | -0.049 |
| 830.8 | A | 2.006 | 1.936 | 1.919 | -0.050 | 0.009 | 0.021 |
| 835.3 | A | -2.755 | -2.779 | -2.851 | -0.080 | -0.272 | -0.168 |
| 837.9 | A | 1.028 | 1.346 | 1.059 | -0.262 | -0.189 | 0.017 |
| 848.6 | A | 1.023 | 0.868 | 1.279 | -0.205 | -0.165 | 0.315 |
| 906.0 | A | 1.239 | 1.368 | 1.376 | 0.025 | -0.023 | -0.074 |
| 983.9 | A | -0.206 | 0.704 | -0.583 | -0.114 | -0.288 | -0.096 |
| 998.4 | A | -0.559 | 0.500 | 0.495 | 0.103 | -0.103 | 0.173 |
| 1013.6 | A | -0.168 | 0.170 | -0.622 | 0.142 | 0.021 | -0.012 |

#### The lines of a powder

A powder sees only a tensor's mean a and its anisotropy γ, summed in squares over any partners. The activity, here for each primitive cell, is 45a² + 7γ², and the depolarisation ratio is 3γ²/(45a² + 4γ²), which is 0.75 unless the mode keeps the whole symmetry. For the strongest line, at 835 cm⁻¹ (A), a² = 7.8111 and γ² = 0.3327 Å⁴/amu, so 45a² + 7γ² = 353.83. A line's area is the activity times (ν₀ − ν)⁴ (n + 1)/ν, where ν₀ is the laser's 18,797 cm⁻¹ and n is the mode's occupation, here 0.019 at 300 K. These modes include polar ones. Light that is sent straight back makes a wave along its own path, whose field mixes those modes and moves some of their scattering to other frequencies. So the waves were found for 300 directions, and each one's scattering was shared among the modes that it is made of, with a weight of 1/(1 + (Δ/15 cm⁻¹)⁴) for its distance Δ from each. That usually lowers a polar line's activity, and mixing can raise it. The depolarisation ratios are those of the plain tensors. For this line the activity that is seen becomes 226.59. As the share of the light that is sent straight back, this line's is 16.6 × 10⁻⁹ per cm and steradian.

| cm⁻¹ | Symmetry | a² | γ² | Activity (Å⁴/amu) | Activity seen | Depolarisation | Area (strongest = 100) | Kinetic energy and motion |
| --- | --- | --- | --- | --- | --- | --- | --- | --- |
| 28.3 | A | 0 | 0.0045 | 0.0316 | 0.0351 | 0.75 | 4.2 | Cs 78%, O 19% |
| 29.0 | A | 0.0003 | 0.0114 | 0.0917 | 0.100 | 0.60 | 11.5 | Cs 77%, O 16% |
| 31.6 | A | 0.0002 | 0.0049 | 0.0454 | 0.0366 | 0.49 | 3.5 | Cs 64%, O 32% |
| 34.1 | A | 0.0001 | 0.0110 | 0.0816 | 0.0830 | 0.68 | 7.0 | Cs 65%, O 30% |
| 35.8 | A | 0.0002 | 0.0225 | 0.165 | 0.159 | 0.69 | 12.1 | Cs 80%, O 15% |
| 38.4 | A | 0.0005 | 0.0332 | 0.256 | 0.277 | 0.64 | 18.4 | Cs 71%, O 22% |
| 40.7 | A | 0.0002 | 0.0070 | 0.0574 | 0.0636 | 0.57 | 3.8 | Cs 83% |
| 41.4 | A | 0 | 0.0379 | 0.266 | 0.220 | 0.75 | 12.7 | Cs 86% |
| 41.6 | A | 0.0001 | 0.0021 | 0.0191 | 0.0693 | 0.50 | 4.0 | Cs 70%, O 21% |
| 44.7 | A | 0.0008 | 0.0231 | 0.199 | 0.201 | 0.53 | 10.0 | Cs 84% |
| 45.1 | A | 0.0005 | 0.0127 | 0.112 | 0.110 | 0.51 | 5.4 | Cs 80% |
| 46.7 | A | 0.0005 | 0.0327 | 0.252 | 0.237 | 0.64 | 10.9 | Cs 78% |
| 47.8 | A | 0.0002 | 0.0243 | 0.181 | 0.173 | 0.68 | 7.6 | Cs 77%, O 18% |
| 50.1 | A | 0.0005 | 0.0521 | 0.387 | 0.400 | 0.68 | 16.1 | Cs 85% |
| 51.2 | A | 0.0003 | 0.0251 | 0.187 | 0.168 | 0.67 | 6.5 | Cs 82% |
| 52.1 | A | 0.0001 | 0.0115 | 0.0840 | 0.0854 | 0.69 | 3.2 | Cs 86% |
| 52.6 | A | 0.0009 | 0.0062 | 0.0857 | 0.136 | 0.28 | 5.0 | Cs 78% |
| 53.1 | A | 0 | 0.0415 | 0.291 | 0.229 | 0.75 | 8.2 | Cs 80% |
| 54.0 | A | 0.0008 | 0.0073 | 0.0870 | 0.114 | 0.34 | 4.0 | Cs 84% |
| 55.9 | A | 0 | 0.0090 | 0.0637 | 0.0633 | 0.73 | 2.1 | Cs 80% |
| 56.7 | A | 0.0015 | 0.0127 | 0.155 | 0.187 | 0.33 | 5.9 | Cs 87% |
| 57.4 | A | 0 | 0.0347 | 0.244 | 0.254 | 0.75 | 7.9 | Cs 87% |
| 59.3 | A | 0.0013 | 0.0219 | 0.211 | 0.152 | 0.45 | 4.4 | Cs 92% |
| 60.7 | A | 0.0020 | 0.0250 | 0.263 | 0.289 | 0.40 | 8.1 | Cs 80% |
| 61.1 | A | 0.0001 | 0.0853 | 0.601 | 0.571 | 0.74 | 15.8 | Cs 86% |
| 61.7 | A | 0.0013 | 0.0218 | 0.210 | 0.293 | 0.45 | 8.0 | Cs 84% |
| 62.4 | A | 0.0012 | 0.0829 | 0.633 | 0.538 | 0.65 | 14.3 | Cs 85% |
| 64.4 | A | 0.0043 | 0.0416 | 0.483 | 0.555 | 0.35 | 13.9 | Cs 79% |
| 66.1 | A | 0.0055 | 0.0375 | 0.512 | 0.507 | 0.28 | 12.1 | Cs 92% |
| 66.8 | A | 0.0011 | 0.0776 | 0.593 | 0.527 | 0.65 | 12.3 | Cs 79% |
| 68.7 | A | 0.0001 | 0.0076 | 0.0565 | 0.145 | 0.68 | 3.2 | Cs 84% |
| 70.0 | A | 0 | 0.0812 | 0.569 | 0.492 | 0.75 | 10.5 | Cs 79% |
| 71.1 | A | 0.0001 | 0.0465 | 0.328 | 0.365 | 0.74 | 7.6 | Cs 70%, O 21% |
| 71.6 | A | 0.0007 | 0.0637 | 0.479 | 0.413 | 0.66 | 8.5 | Cs 88% |
| 72.2 | A | 0.0007 | 0.0182 | 0.158 | 0.183 | 0.53 | 3.7 | Cs 70%, O 20% |
| 73.1 | A | 0.0023 | 0.0943 | 0.762 | 0.694 | 0.59 | 13.7 | Cs 83% |
| 74.3 | A | 0.0008 | 0.0925 | 0.685 | 0.749 | 0.68 | 14.4 | Cs 82% |
| 75.3 | A | 0 | 0.0330 | 0.232 | 0.234 | 0.74 | 4.4 | Cs 78%, O 17% |
| 78.0 | A | 0.0001 | 0.0519 | 0.367 | 0.394 | 0.74 | 6.9 | Cs 60%, O 30% |
| 78.5 | A | 0.0002 | 0.0885 | 0.628 | 0.565 | 0.73 | 9.8 | Cs 74%, O 21% |
| 79.0 | A | 0.0001 | 0.0536 | 0.380 | 0.453 | 0.73 | 7.8 | Cs 80% |
| 80.2 | A | 0 | 0.0256 | 0.179 | 0.281 | 0.75 | 4.7 | Cs 60%, O 32% |
| 84.1 | A | 0.0019 | 0.0295 | 0.290 | 0.276 | 0.44 | 4.2 | Cs 68%, O 25% |
| 85.0 | A | 0.0001 | 0.0065 | 0.0481 | 0.0550 | 0.68 | 0.8 | Cs 86% |
| 87.1 | A | 0.0006 | 0.0453 | 0.346 | 0.390 | 0.65 | 5.6 | Cs 79% |
| 89.3 | A | 0.0002 | 0.0367 | 0.268 | 0.328 | 0.70 | 4.5 | Cs 57%, O 33% |
| 90.0 | A | 0.0007 | 0.0470 | 0.359 | 0.289 | 0.65 | 3.9 | Cs 76%, O 17% |
| 92.9 | A | 0.0021 | 0.0590 | 0.506 | 0.474 | 0.54 | 6.0 | O 44%, Cs 38% |
| 96.4 | A | 0.0035 | 0.0472 | 0.489 | 0.391 | 0.41 | 4.7 | O 40%, Cs 36% |
| 98.7 | A | 0.0002 | 0.0384 | 0.278 | 0.332 | 0.71 | 3.8 | O 46%, Cs 35% |
| 99.9 | A | 0 | 0.0362 | 0.254 | 0.425 | 0.75 | 4.7 | O 49%, Cs 34% |
| 102.9 | A | 0 | 0.166 | 1.16 | 0.879 | 0.75 | 9.3 | O 54%, Cs 24% |
| 106.6 | A | 0.0003 | 0.0332 | 0.246 | 0.479 | 0.68 | 4.8 | O 41%, Cs 36%, Nb 17% |
| 107.4 | A | 0.0005 | 0.126 | 0.905 | 0.812 | 0.72 | 8.0 | O 52%, Cs 28% |
| 110.0 | A | 0 | 0.154 | 1.08 | 0.879 | 0.75 | 8.3 | O 49%, Cs 27% |
| 111.2 | A | 0.0007 | 0.0400 | 0.310 | 0.492 | 0.63 | 4.5 | O 40%, Cs 33%, Nb 17% |
| 112.6 | A | 0.0056 | 0.107 | 0.997 | 0.752 | 0.47 | 6.8 | O 60%, Cs 25% |
| 113.5 | A | 0.0001 | 0.0402 | 0.285 | 0.497 | 0.73 | 4.4 | O 64%, Cs 16% |
| 115.0 | A | 0.0047 | 0.0668 | 0.677 | 0.555 | 0.42 | 4.8 | O 56%, Cs 25% |
| 116.9 | A | 0.0002 | 0.0360 | 0.260 | 0.312 | 0.71 | 2.6 | O 53%, Cs 17% |
| 119.0 | A | 0 | 0.0393 | 0.277 | 0.454 | 0.74 | 3.7 | O 47%, Nb 23%, Cs 20% |
| 119.7 | A | 0 | 0.198 | 1.39 | 1.11 | 0.75 | 9.0 | O 70% |
| 122.2 | A | 0.0007 | 0.0506 | 0.387 | 0.403 | 0.65 | 3.1 | O 62% |
| 126.3 | A | 0.0005 | 0.0887 | 0.643 | 0.515 | 0.71 | 3.8 | O 52%, Cs 22% |
| 127.9 | A | 0.0012 | 0.0641 | 0.504 | 0.461 | 0.62 | 3.3 | O 51%, Cs 22% |
| 130.2 | A | 0.0001 | 0.0452 | 0.319 | 0.473 | 0.74 | 3.3 | O 55%, Cs 17% |
| 132.2 | A | 0.0003 | 0.165 | 1.17 | 0.875 | 0.73 | 6.0 | O 64%, Cs 16% |
| 139.9 | A | 0.0040 | 0.0376 | 0.441 | 0.400 | 0.34 | 2.5 | O 72% |
| 142.6 | A | 0.0008 | 0.0230 | 0.196 | 0.317 | 0.55 | 1.9 | O 61%, V 22% |
| 143.6 | A | 0.0010 | 0.0735 | 0.560 | 0.420 | 0.65 | 2.5 | O 55%, Cs 17% |
| 147.7 | A | 0.0004 | 0.0100 | 0.0877 | 0.220 | 0.52 | 1.2 | O 82% |
| 151.3 | A | 0.0026 | 0.0488 | 0.458 | 0.444 | 0.47 | 2.4 | O 73% |
| 154.0 | A | 0.0001 | 0.115 | 0.806 | 0.694 | 0.75 | 3.6 | O 79% |
| 158.7 | A | 0.0023 | 0.0942 | 0.761 | 0.838 | 0.59 | 4.2 | O 66% |
| 166.5 | A | 0.0022 | 0.139 | 1.07 | 0.847 | 0.64 | 3.9 | O 75% |
| 169.0 | A | 0.0002 | 0.0927 | 0.656 | 0.699 | 0.74 | 3.1 | O 87% |
| 172.0 | A | 0.0040 | 0.0107 | 0.254 | 0.285 | 0.14 | 1.2 | O 82% |
| 179.9 | A | 0.0001 | 0.0800 | 0.566 | 0.506 | 0.74 | 2.0 | O 66% |
| 188.6 | A | 0.0031 | 0.0064 | 0.183 | 0.175 | 0.12 | 0.6 | Na 74%, O 21% |
| 202.7 | A | 0.0001 | 0.0118 | 0.0855 | 0.151 | 0.71 | 0.5 | Na 83% |
| 211.7 | A | 0 | 0.132 | 0.923 | 0.844 | 0.75 | 2.6 | Na 80%, O 18% |
| 217.2 | A | 0.0022 | 0.160 | 1.22 | 1.32 | 0.65 | 3.9 | Na 77%, O 18% |
| 223.3 | A | 0.0001 | 0.244 | 1.71 | 1.60 | 0.75 | 4.5 | Na 80%, O 15% |
| 230.4 | A | 0.0001 | 0.0803 | 0.565 | 0.415 | 0.74 | 1.1 | Na 82% |
| 244.2 | A | 0 | 0.152 | 1.06 | 1.17 | 0.75 | 2.8 | Na 77%, O 18% |
| 248.3 | A | 0.0015 | 0.130 | 0.980 | 1.20 | 0.66 | 2.9 | Na 67%, O 27% |
| 258.2 | A | 0.0007 | 0.178 | 1.27 | 1.14 | 0.72 | 2.6 | Na 60%, O 33% |
| 275.6 | A | 0.0016 | 2.00 | 14.1 | 13.0 | 0.74 | 26.4 | O 92% |
| 278.7 | A | 0.0015 | 3.64 | 25.6 | 26.8 | 0.75 | 53.4 | O 93% |
| 282.6 | A | 0.0001 | 3.49 | 24.5 | 24.3 | 0.75 | 47.3 | O 86% |
| 289.6 | A | 0.0057 | 1.95 | 13.9 | 13.7 | 0.73 | 25.8 | O 82%, Nb 16% |
| 296.2 | A | 0.0013 | 0.514 | 3.65 | 5.96 | 0.73 | 10.8 | O 82% |
| 301.1 | A | 0.0047 | 1.64 | 11.7 | 11.3 | 0.73 | 20.1 | O 83% |
| 304.0 | A | 0.0002 | 2.67 | 18.7 | 16.4 | 0.75 | 28.5 | O 91% |
| 306.4 | A | 0.0028 | 0.749 | 5.37 | 5.17 | 0.72 | 8.9 | O 83% |
| 312.1 | A | 0.0104 | 1.13 | 8.35 | 9.05 | 0.68 | 15.2 | O 89% |
| 315.1 | A | 0.0004 | 1.65 | 11.5 | 11.7 | 0.75 | 19.4 | O 95% |
| 319.7 | A | 0.0013 | 1.46 | 10.3 | 8.70 | 0.74 | 14.1 | O 80% |
| 322.5 | A | 0.0002 | 1.14 | 8.02 | 9.19 | 0.75 | 14.7 | O 97% |
| 325.3 | A | 0.0128 | 1.01 | 7.64 | 10.7 | 0.66 | 16.9 | O 80% |
| 328.6 | A | 0.0047 | 6.12 | 43.1 | 38.7 | 0.74 | 60.0 | O 96% |
| 331.2 | A | 0.0043 | 5.52 | 38.8 | 38.9 | 0.74 | 59.7 | O 95% |
| 339.5 | A | 0 | 0.778 | 5.45 | 5.62 | 0.75 | 8.3 | O 98% |
| 352.0 | A | 0.0003 | 0.406 | 2.85 | 2.61 | 0.74 | 3.7 | O 78%, V 21% |
| 361.7 | A | 0.0001 | 0.893 | 6.25 | 6.25 | 0.75 | 8.4 | O 81%, V 19% |
| 367.5 | A | 0.0001 | 0.561 | 3.93 | 3.82 | 0.75 | 5.0 | O 78%, V 21% |
| 372.6 | A | 0.0001 | 0.988 | 6.92 | 6.52 | 0.75 | 8.4 | O 78%, V 19% |
| 376.5 | A | 0.0001 | 0.879 | 6.16 | 6.13 | 0.75 | 7.8 | O 78%, V 20% |
| 381.0 | A | 0 | 0.241 | 1.69 | 2.35 | 0.75 | 2.9 | O 77%, As 19% |
| 383.4 | A | 0.0002 | 0.678 | 4.75 | 3.97 | 0.75 | 4.9 | O 78%, As 21% |
| 390.3 | A | 0.0186 | 0.524 | 4.51 | 4.42 | 0.54 | 5.3 | O 83% |
| 391.8 | A | 0.0006 | 0.361 | 2.56 | 2.98 | 0.74 | 3.6 | O 95% |
| 406.4 | A | 0.0199 | 0.780 | 6.36 | 6.34 | 0.58 | 7.2 | O 76%, As 21% |
| 415.7 | A | 0 | 0.271 | 1.90 | 1.76 | 0.75 | 1.9 | O 99% |
| 541.1 | A | 0.0003 | 0.297 | 2.09 | 2.08 | 0.74 | 1.6 | O 77%, P 23% |
| 548.9 | A | 0.0015 | 0.155 | 1.15 | 1.12 | 0.67 | 0.8 | O 76%, P 23% |
| 564.5 | A | 0.0027 | 0.318 | 2.35 | 2.32 | 0.68 | 1.7 | O 77%, P 23% |
| 722.3 | A | 0.0043 | 1.07 | 7.68 | 7.29 | 0.72 | 3.9 | O 79%, Nb 21% |
| 732.1 | A | 0.0005 | 0.338 | 2.39 | 2.94 | 0.74 | 1.5 | O 79%, Nb 21% |
| 733.2 | A | 0.0048 | 0.439 | 3.28 | 4.22 | 0.67 | 2.2 | O 79%, Nb 20% |
| 739.3 | A | 0.0443 | 1.47 | 12.3 | 11.2 | 0.56 | 5.7 | O 79%, Nb 20% |
| 740.2 | A | 0.0047 | 1.65 | 11.8 | 10.9 | 0.73 | 5.6 | O 79%, Nb 20% |
| 755.4 | A | 0.0296 | 0.855 | 7.32 | 7.85 | 0.54 | 3.9 | O 80%, Nb 19% |
| 780.5 | A | 0.690 | 2.99 | 51.9 | 51.4 | 0.21 | 24.7 | O 81%, As 18% |
| 787.7 | A | 0.430 | 3.27 | 42.2 | 39.9 | 0.30 | 18.9 | O 81%, As 19% |
| 796.3 | A | 0.600 | 0.497 | 30.5 | 34.7 | 0.05 | 16.3 | O 71%, V 27% |
| 797.8 | A | 1.81 | 2.15 | 96.3 | 80.3 | 0.07 | 37.5 | O 84% |
| 802.8 | A | 0.0057 | 0.271 | 2.15 | 10.5 | 0.61 | 4.9 | O 66%, V 34% |
| 805.6 | A | 0.0407 | 1.69 | 13.6 | 14.4 | 0.59 | 6.6 | O 67%, V 33% |
| 813.6 | A | 0.318 | 0.850 | 20.3 | 26.6 | 0.14 | 12.1 | O 82% |
| 817.0 | A | 0.375 | 2.71 | 35.8 | 36.3 | 0.29 | 16.5 | O 66%, V 33% |
| 821.4 | A | 0.361 | 3.59 | 41.3 | 37.2 | 0.35 | 16.8 | O 69%, V 28% |
| 830.0 | A | 1.74 | 0.157 | 79.3 | 89.7 | 0.01 | 39.9 | O 99% |
| 830.8 | A | 3.82 | 0.0155 | 172 | 191 | 0.00 | 84.8 | O 97% |
| 835.3 | A | 7.81 | 0.333 | 354 | 227 | 0.00 | 100.0 | O 94% |
| 837.9 | A | 1.31 | 0.407 | 61.8 | 103 | 0.02 | 45.3 | O 94% |
| 848.6 | A | 1.12 | 0.635 | 54.7 | 41.9 | 0.04 | 18.1 | O 77%, V 22% |
| 906.0 | A | 1.76 | 0.0377 | 79.6 | 79.8 | 0.00 | 31.8 | O 99%; stretches P–O |
| 983.9 | A | 0.0008 | 1.63 | 11.4 | 10.9 | 0.75 | 3.9 | O 56%, P 44%; stretches P–O |
| 998.4 | A | 0.0211 | 1.27 | 9.83 | 9.15 | 0.63 | 3.2 | O 54%, P 46%; stretches P–O |
| 1013.6 | A | 0.0426 | 0.537 | 5.67 | 5.83 | 0.40 | 2.0 | O 57%, P 43%; stretches P–O |

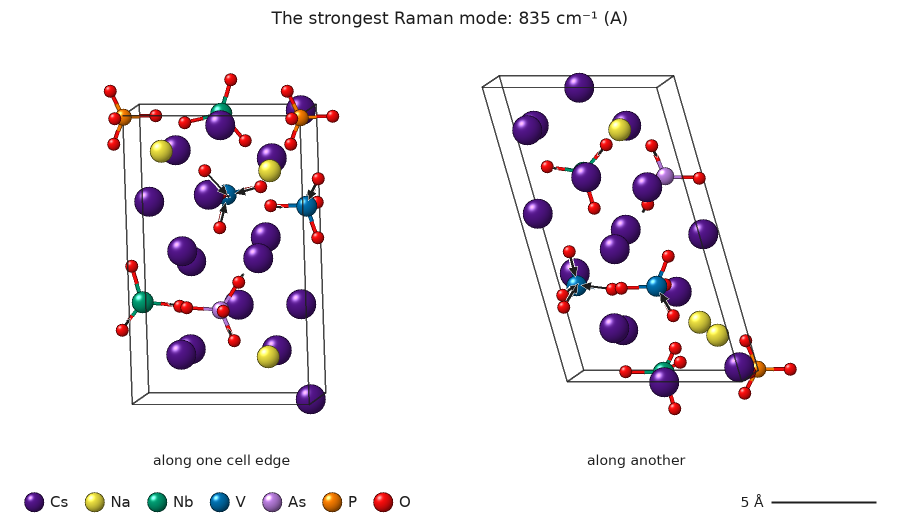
The strongest Raman mode of ordering F2-38 (P1), at 835 cm⁻¹ (A). Its kinetic energy and motion: O 94%. The arrows give the atoms' displacements, much enlarged and seen along two edges of the cell. Those under 15% of the largest are left out.

With each line a Lorentzian of 6 cm⁻¹, an assumed width, the spectrum's peaks are as follows, in % of the tallest.

| cm⁻¹ | Height |
| --- | --- |
| 41 | 31.7 |
| 51 | 36.6 |
| 62 | 47.9 |
| 72 | 43.2 |
| 87 | 15.4 |
| 104 | 15.5 |
| 111 | 20.0 |
| 119 | 15.3 |
| 127 | 9.6 |
| 142 | 5.5 |
| 154 | 5.2 |
| 158 | 4.8 |
| 168 | 5.0 |
| 180 | 2.3 |
| 188 | 1.3 |
| 212 | 3.0 |
| 217 | 3.9 |
| 223 | 4.1 |
| 248 | 3.9 |
| 259 | 4.2 |
| 279 | 53.5 |
| 289 | 27.2 |
| 304 | 33.7 |
| 315 | 27.4 |
| 330 | 68.8 |
| 352 | 5.5 |
| 362 | 8.0 |
| 368 | 7.3 |
| 373 | 9.5 |
| 376 | 9.3 |
| 382 | 7.1 |
| 391 | 6.8 |
| 406 | 5.2 |
| 415 | 2.1 |
| 541 | 1.2 |
| 549 | 0.8 |
| 564 | 1.2 |
| 722 | 3.1 |
| 734 | 4.0 |
| 740 | 7.7 |
| 756 | 3.5 |
| 781 | 18.7 |
| 788 | 18.0 |
| 798 | 35.7 |
| 818 | 23.8 |
| 822 | 26.6 |
| 831 | 99.9 |
| 835 | 100.0 |
| 848 | 18.8 |
| 906 | 19.7 |
| 984 | 2.6 |
| 998 | 2.2 |
| 1014 | 1.4 |

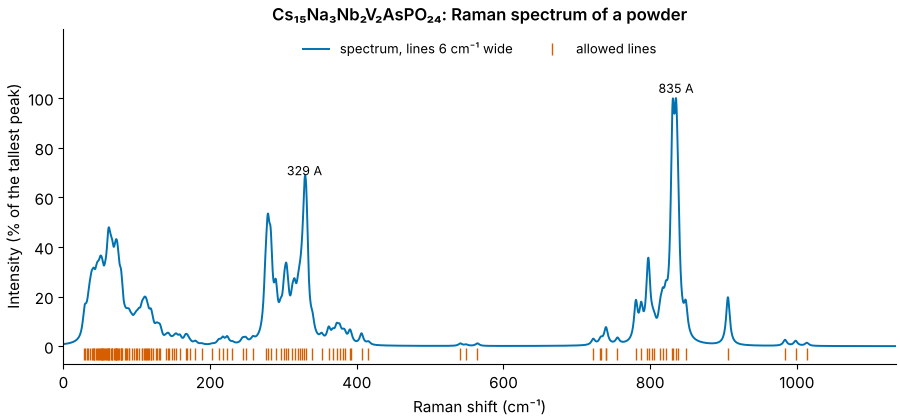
The Stokes Raman spectrum of a powder of ordering F2-38 (P1), for a laser at 532 nm and 300 K, with resonance left out, with an assumed width of 6 cm⁻¹. The ticks mark every real line that symmetry allows.

#### Error bars

The program's bound of 0.331 Å² is 4% of the largest slope, 7.77 Å². An area goes as a slope's square, so the strongest lines' areas are within about 9%, and weak lines' less well.

The error bars are numerical, and rounded up. They leave out the functional's own error, which is usually the larger, and all effects of temperature.

### The polymorph's average

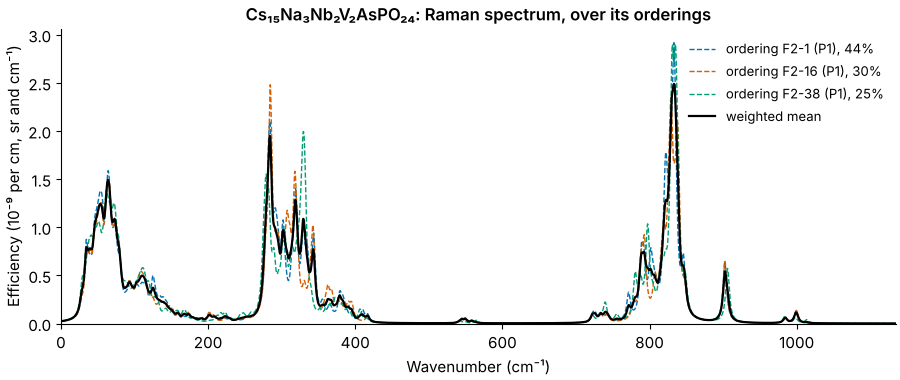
The Raman spectrum of each ordering that was calculated, with the share of the polymorph that it stands for at 300 K, and their mean, weighted by those shares alone. Real disorder would also widen the lines.

```
Our DFT code, r²SCAN, the Raman tensors by third-order perturbation theory: 48 atoms (P1 at rest), 2×2×1 k-points, 500 eV, 5.0 min on one NVIDIA GB200 GPU
Our DFT code, r²SCAN, the Raman tensors by third-order perturbation theory: 48 atoms (P1 at rest), 2×2×1 k-points, 500 eV, 5.0 min on one NVIDIA GB200 GPU
Our DFT code, r²SCAN, the Raman tensors by third-order perturbation theory: 48 atoms (P1 at rest), 2×2×1 k-points, 500 eV, 5.0 min on one NVIDIA GB200 GPU
```

### Limits

The polarisability is the static one. Widths are assumed, and overtones and longitudinal lines are left out.

## The vibrations under pressure: polymorph F2 of Cs15Na3Nb2V2AsPO24

### Ordering F2-1 (P1)

It stands for 44% of the polymorph at 300 K. Its modes are its own, so what follows isn't averaged with other orderings.

The modes are from r²SCAN+rVV10, in our DFT code.

Pressure shortens bonds and usually raises their frequencies, and a mode that falls instead may point to a coming distortion. The elastic constants and the atoms' shifts under strain, from strained cells, gave the cell and the atoms for a small pressure of each sign. Each of those cells then had its force constants calculated as the relaxed one had, by displacements of 0.015 Å in r²SCAN+rVV10, in our DFT code.

### The squeezed cell

Its vectors, as rows in Å, are:

```
 8.3973  -0.0005  -0.0018
 0.2379   8.6669  -0.0048
 3.8244   0.0364  13.6905
```

It returned this stress in GPa, positive in tension:

```
-0.4449  -0.0003  -0.0005
-0.0003  -0.4451   0.0010
-0.0005   0.0010  -0.4465
```

So its pressure is +0.4444 GPa from the relaxed cell's 0.0011, at a volume -1.20% from it. The largest force left on an atom is 4.6 meV/Å. Its displaced cells returned these forces in eV/Å, with the shifts in Å:

```
at rest
O1 0.00117 0.00009 0.00087
O2 0.00104 0.00022 -0.00088
O3 0.00102 0.00089 -0.00076
O4 -0.00056 -0.00323 0.00075
O5 0.00018 -0.00137 -0.00033
O6 -0.00011 0.00013 -0.00092
O7 0.00160 -0.00188 0.00096
O8 -0.00037 0.00178 0.00036
O9 -0.00040 0.00021 0.00034
O10 -0.00211 -0.00131 0.00333
O11 -0.00056 0.00056 -0.00090
O12 -0.00072 0.00164 0.00157
O13 -0.00050 0.00032 0.00114
O14 0.00007 0.00064 0.00227
O15 0.00124 0.00039 -0.00084
O16 -0.00164 -0.00091 0.00008
O17 -0.00158 0.00017 0.00066
O18 -0.00008 0.00015 -0.00150
O19 -0.00009 0.00015 -0.00028
O20 -0.00060 0.00151 -0.00080
O21 0.00088 0.00013 0.00054
O22 0.00114 0.00042 -0.00073
O23 -0.00048 -0.00041 -0.00124
O24 0.00007 0.00022 -0.00157
Na1 0.00066 -0.00199 0.00106
Na2 -0.00114 0.00016 0.00057
Na3 0.00111 -0.00050 0.00202
P1 -0.00031 0.00105 -0.00123
V1 0.00108 -0.00334 0.00083
V2 -0.00127 -0.00038 0.00090
As1 -0.00101 0.00369 -0.00252
Nb1 -0.00028 -0.00103 -0.00095
Nb2 0.00043 0.00132 -0.00256
Cs1 0.00085 -0.00071 -0.00152
Cs2 0.00057 0.00012 0.00001
Cs3 -0.00051 0.00096 0.00092
Cs4 0.00008 0.00069 -0.00062
Cs5 0.00019 -0.00030 0.00106
Cs6 0.00037 -0.00073 -0.00063
Cs7 0.00042 0.00087 -0.00042
Cs8 0.00072 -0.00077 0.00091
Cs9 -0.00050 0.00076 -0.00179
Cs10 -0.00075 0.00003 0.00053
Cs11 0.00000 -0.00025 -0.00058
Cs12 0.00010 0.00036 0.00101
Cs13 0.00119 -0.00005 -0.00013
Cs14 -0.00043 0.00018 -0.00025
Cs15 -0.00018 -0.00071 0.00127

O1 moved by 0.01500 0.00000 0.00000
O1 -0.44778 -0.03958 -0.05496
O2 0.00317 0.00020 -0.00022
O3 0.00408 0.00100 0.00352
O4 0.00644 0.05286 -0.00550
O5 0.00018 -0.00120 -0.00136
O6 -0.00019 -0.00016 0.00082
O7 0.00277 -0.00164 0.00042
O8 -0.00054 0.00208 0.00011
O9 0.00510 -0.01769 0.05404
O10 -0.00077 -0.00145 -0.00040
O11 -0.00056 0.00012 -0.00109
O12 0.02695 -0.02758 -0.03609
O13 0.00303 0.00249 0.00083
O14 -0.00294 0.00043 0.00224
O15 -0.00183 0.00071 0.00097
O16 -0.00168 0.00048 0.00022
O17 -0.00205 0.00012 0.00138
O18 -0.00130 -0.00141 -0.00466
O19 -0.00061 -0.00007 -0.00003
O20 0.00045 0.00186 0.00126
O21 0.00363 -0.00153 0.00004
O22 0.00096 0.00091 -0.00038
O23 0.00056 -0.00169 -0.00111
O24 0.00181 0.00066 -0.00042
Na1 -0.00423 -0.00055 0.00162
Na2 -0.00118 0.00031 0.00054
Na3 0.00095 -0.00058 0.00180
P1 -0.00209 0.00065 -0.00276
V1 0.00429 -0.00293 0.00255
V2 -0.00248 0.00089 -0.00339
As1 -0.00361 0.00288 0.00013
Nb1 0.00068 -0.00119 -0.00087
Nb2 0.38756 0.03135 0.04569
Cs1 -0.00277 0.00111 -0.00281
Cs2 0.00071 0.00006 -0.00060
Cs3 -0.00449 0.00045 0.00288
Cs4 -0.00349 -0.00003 -0.00208
Cs5 0.00028 -0.00026 0.00039
Cs6 0.00998 -0.00347 -0.00450
Cs7 0.00176 0.00032 -0.00263
Cs8 0.00115 -0.00082 0.00378
Cs9 0.00497 0.00264 -0.00135
Cs10 0.00385 -0.00078 -0.00083
Cs11 0.00494 -0.00062 0.00184
Cs12 0.00347 0.00212 0.00048
Cs13 0.00232 -0.00089 -0.00024
Cs14 -0.00073 0.00020 -0.00011
Cs15 -0.00076 -0.00080 0.00082

O1 moved by -0.01500 0.00000 0.00000
O1 0.42180 0.03642 0.05163
O2 -0.00106 0.00024 -0.00152
O3 -0.00198 0.00079 -0.00514
O4 -0.00781 -0.05807 0.00679
O5 0.00017 -0.00154 0.00070
O6 0.00003 0.00040 -0.00260
O7 0.00046 -0.00213 0.00148
O8 -0.00020 0.00151 0.00061
O9 -0.00621 0.01768 -0.05221
O10 -0.00340 -0.00116 0.00705
O11 -0.00056 0.00099 -0.00071
O12 -0.02818 0.03021 0.03836
O13 -0.00397 -0.00194 0.00144
O14 0.00301 0.00084 0.00228
O15 0.00423 0.00008 -0.00259
O16 -0.00150 -0.00230 -0.00006
O17 -0.00114 0.00022 -0.00005
O18 0.00111 0.00171 0.00162
O19 0.00042 0.00037 -0.00052
O20 -0.00164 0.00116 -0.00285
O21 -0.00180 0.00184 0.00103
O22 0.00131 -0.00008 -0.00109
O23 -0.00151 0.00088 -0.00137
O24 -0.00159 -0.00023 -0.00276
Na1 0.00551 -0.00337 0.00054
Na2 -0.00111 0.00001 0.00059
Na3 0.00127 -0.00042 0.00224
P1 0.00130 0.00147 0.00038
V1 -0.00205 -0.00374 -0.00088
V2 -0.00015 -0.00166 0.00521
As1 0.00157 0.00452 -0.00516
Nb1 -0.00122 -0.00089 -0.00103
Nb2 -0.35657 -0.02552 -0.04598
Cs1 0.00445 -0.00247 -0.00028
Cs2 0.00043 0.00017 0.00059
Cs3 0.00346 0.00143 -0.00098
Cs4 0.00362 0.00137 0.00078
Cs5 0.00010 -0.00034 0.00171
Cs6 -0.01078 0.00209 0.00340
Cs7 -0.00089 0.00141 0.00177
Cs8 0.00033 -0.00071 -0.00194
Cs9 -0.00597 -0.00106 -0.00220
Cs10 -0.00536 0.00077 0.00182
Cs11 -0.00499 0.00006 -0.00289
Cs12 -0.00330 -0.00131 0.00147
Cs13 0.00012 0.00074 -0.00001
Cs14 -0.00013 0.00015 -0.00040
Cs15 0.00038 -0.00062 0.00171

O1 moved by 0.00041 0.01499 -0.00001
O1 -0.04774 -0.04987 -0.01419
O2 0.00121 -0.00021 -0.00051
O3 0.00161 -0.00027 -0.00006
O4 0.02024 -0.00743 0.00457
O5 0.00011 -0.00168 -0.00016
O6 0.00044 -0.00168 -0.00031
O7 0.00251 -0.00307 0.00017
O8 -0.00055 0.00262 0.00027
O9 -0.00567 -0.00734 0.00891
O10 -0.00258 -0.00324 0.00410
O11 -0.00062 0.00046 -0.00064
O12 -0.00685 -0.01023 -0.00923
O13 0.00060 0.00163 0.00127
O14 0.00085 0.00296 0.00308
O15 0.00048 0.00276 -0.00010
O16 -0.00010 0.00408 -0.00047
O17 -0.00159 0.00034 0.00090
O18 -0.00068 0.00094 -0.00116
O19 -0.00061 0.00076 -0.00038
O20 -0.00046 0.00142 -0.00045
O21 0.00074 0.00307 -0.00041
O22 0.00120 0.00055 -0.00050
O23 -0.00074 -0.00172 -0.00189
O24 0.00082 0.00229 -0.00178
Na1 0.00002 -0.00174 0.00110
Na2 -0.00111 0.00025 0.00063
Na3 0.00114 -0.00050 0.00191
P1 -0.00295 -0.00385 -0.00063
V1 0.00182 -0.00430 0.00041
V2 -0.00185 0.00147 0.00033
As1 -0.00118 0.00539 -0.00319
Nb1 -0.00005 -0.00194 -0.00176
Nb2 0.04040 0.06369 0.00249
Cs1 0.00049 -0.00055 -0.00145
Cs2 0.00053 0.00013 0.00008
Cs3 -0.00081 0.00057 0.00164
Cs4 -0.00019 0.00051 -0.00120
Cs5 0.00018 -0.00026 0.00065
Cs6 -0.00119 0.00071 -0.00044
Cs7 0.00050 0.00141 -0.00074
Cs8 0.00099 -0.00022 0.00104
Cs9 -0.00093 0.00257 -0.00083
Cs10 -0.00105 0.00478 0.00310
Cs11 -0.00047 0.00029 0.00147
Cs12 0.00142 -0.00078 0.00354
Cs13 0.00246 -0.00334 0.00024
Cs14 -0.00040 -0.00027 -0.00049
Cs15 -0.00040 -0.00117 0.00106

O1 moved by -0.00041 -0.01499 0.00001
O1 0.05192 0.05084 0.01641
O2 0.00086 0.00066 -0.00127
O3 0.00041 0.00206 -0.00144
O4 -0.02102 0.00063 -0.00300
O5 0.00024 -0.00105 -0.00050
O6 -0.00068 0.00196 -0.00154
O7 0.00067 -0.00068 0.00175
O8 -0.00017 0.00094 0.00045
O9 0.00483 0.00798 -0.00863
O10 -0.00164 0.00062 0.00255
O11 -0.00049 0.00067 -0.00116
O12 0.00535 0.01383 0.01257
O13 -0.00165 -0.00096 0.00102
O14 -0.00068 -0.00169 0.00148
O15 0.00203 -0.00199 -0.00160
O16 -0.00322 -0.00593 0.00063
O17 -0.00156 -0.00001 0.00041
O18 0.00054 -0.00063 -0.00182
O19 0.00043 -0.00045 -0.00017
O20 -0.00074 0.00160 -0.00116
O21 0.00097 -0.00281 0.00150
O22 0.00108 0.00027 -0.00097
O23 -0.00023 0.00090 -0.00060
O24 -0.00071 -0.00187 -0.00136
Na1 0.00132 -0.00227 0.00101
Na2 -0.00119 0.00006 0.00051
Na3 0.00108 -0.00049 0.00214
P1 0.00243 0.00595 -0.00183
V1 0.00030 -0.00237 0.00125
V2 -0.00066 -0.00222 0.00145
As1 -0.00082 0.00198 -0.00184
Nb1 -0.00053 -0.00013 -0.00016
Nb2 -0.04170 -0.06193 -0.00782
Cs1 0.00124 -0.00089 -0.00158
Cs2 0.00061 0.00011 -0.00006
Cs3 -0.00019 0.00137 0.00018
Cs4 0.00036 0.00089 -0.00003
Cs5 0.00020 -0.00035 0.00148
Cs6 0.00215 -0.00218 -0.00084
Cs7 0.00033 0.00032 -0.00008
Cs8 0.00044 -0.00131 0.00076
Cs9 -0.00011 -0.00085 -0.00260
Cs10 -0.00048 -0.00497 -0.00230
Cs11 0.00044 -0.00090 -0.00256
Cs12 -0.00123 0.00161 -0.00160
Cs13 -0.00012 0.00327 -0.00050
Cs14 -0.00045 0.00062 -0.00002
Cs15 0.00004 -0.00025 0.00148

O1 moved by 0.00404 0.00004 0.01445
O1 -0.16867 -0.02364 -0.06628
O2 0.00089 0.00029 0.00075
O3 0.00363 0.00072 0.00115
O4 -0.00063 0.02006 -0.00628
O5 0.00049 -0.00099 0.00167
O6 0.00176 -0.00039 0.00249
O7 0.00118 -0.00168 0.00271
O8 -0.00088 0.00257 0.00122
O9 0.01977 -0.00238 0.01081
O10 -0.00333 -0.00163 0.00503
O11 -0.00104 -0.00026 0.00094
O12 -0.00189 -0.01572 -0.02621
O13 0.00074 0.00015 -0.00114
O14 0.00142 0.00069 0.00492
O15 -0.00226 0.00093 0.00246
O16 -0.00191 0.00000 -0.00439
O17 -0.00100 0.00006 0.00202
O18 -0.00136 -0.00010 -0.00268
O19 -0.00003 0.00043 0.00134
O20 0.00075 0.00231 0.00263
O21 0.00163 0.00056 -0.00221
O22 0.00081 -0.00005 0.00101
O23 0.00061 -0.00144 -0.00029
O24 0.00207 0.00056 -0.00491
Na1 -0.00146 -0.00147 0.00213
Na2 -0.00126 0.00022 -0.00077
Na3 0.00089 -0.00041 0.00077
P1 -0.00111 0.00068 0.00408
V1 0.00488 -0.00317 -0.00011
V2 -0.00471 0.00032 -0.00389
As1 -0.00076 0.00344 -0.00560
Nb1 -0.00067 -0.00079 -0.00459
Nb2 0.14882 0.01287 0.07637
Cs1 -0.00030 0.00018 -0.00214
Cs2 0.00071 0.00011 -0.00185
Cs3 -0.00195 0.00095 0.00250
Cs4 -0.00116 0.00005 -0.00115
Cs5 0.00027 -0.00033 -0.00084
Cs6 -0.00076 -0.00117 0.00066
Cs7 0.00044 0.00062 -0.00294
Cs8 0.00193 -0.00091 0.00057
Cs9 0.00039 0.00234 0.00210
Cs10 0.00005 0.00248 0.00517
Cs11 0.00234 0.00129 0.00118
Cs12 0.00027 0.00275 0.00123
Cs13 0.00157 -0.00045 0.00182
Cs14 -0.00027 0.00011 -0.00156
Cs15 -0.00089 -0.00081 0.00005

O1 moved by -0.00404 -0.00004 -0.01445
O1 0.16785 0.02378 0.06948
O2 0.00119 0.00015 -0.00252
O3 -0.00163 0.00106 -0.00268
O4 -0.00061 -0.02671 0.00781
O5 -0.00014 -0.00174 -0.00235
O6 -0.00202 0.00066 -0.00436
O7 0.00202 -0.00209 -0.00082
O8 0.00016 0.00099 -0.00049
O9 -0.02011 0.00286 -0.01031
O10 -0.00088 -0.00099 0.00160
O11 -0.00007 0.00139 -0.00276
O12 0.00035 0.01890 0.02936
O13 -0.00176 0.00051 0.00344
O14 -0.00128 0.00058 -0.00040
O15 0.00477 -0.00017 -0.00416
O16 -0.00138 -0.00182 0.00458
O17 -0.00216 0.00028 -0.00072
O18 0.00122 0.00041 -0.00030
O19 -0.00016 -0.00013 -0.00191
O20 -0.00195 0.00070 -0.00426
O21 0.00011 -0.00030 0.00331
O22 0.00147 0.00088 -0.00249
O23 -0.00159 0.00064 -0.00221
O24 -0.00195 -0.00014 0.00181
Na1 0.00279 -0.00252 -0.00004
Na2 -0.00103 0.00010 0.00192
Na3 0.00133 -0.00059 0.00328
P1 0.00051 0.00142 -0.00660
V1 -0.00275 -0.00350 0.00177
V2 0.00222 -0.00108 0.00573
As1 -0.00125 0.00394 0.00058
Nb1 0.00010 -0.00128 0.00270
Nb2 -0.14507 -0.00974 -0.08267
Cs1 0.00202 -0.00160 -0.00089
Cs2 0.00043 0.00013 0.00188
Cs3 0.00096 0.00097 -0.00070
Cs4 0.00132 0.00133 -0.00008
Cs5 0.00011 -0.00028 0.00298
Cs6 0.00162 -0.00028 -0.00193
Cs7 0.00040 0.00112 0.00210
Cs8 -0.00050 -0.00061 0.00125
Cs9 -0.00142 -0.00068 -0.00560
Cs10 -0.00157 -0.00270 -0.00435
Cs11 -0.00237 -0.00190 -0.00219
Cs12 -0.00009 -0.00198 0.00069
Cs13 0.00081 0.00035 -0.00209
Cs14 -0.00058 0.00025 0.00105
Cs15 0.00054 -0.00061 0.00250

O2 moved by 0.01500 0.00000 0.00000
O1 0.00329 0.00020 0.00011
O2 -0.47855 0.07241 0.01433
O3 0.00145 0.00100 -0.00143
O4 0.00006 -0.00384 0.00093
O5 0.02699 0.00215 0.01690
O6 0.00086 0.00001 -0.00207
O7 0.01442 -0.02543 -0.00056
O8 -0.00129 0.00319 0.00154
O9 0.00192 0.00077 0.00545
O10 0.02573 0.00349 -0.01828
O11 -0.00168 -0.00077 0.00128
O12 -0.00119 0.00196 0.00248
O13 -0.00150 0.00027 0.00174
O14 0.00221 0.00016 0.00401
O15 -0.00173 0.00047 -0.00239
O16 -0.00267 -0.00081 -0.00105
O17 -0.00155 -0.00094 0.00083
O18 -0.00008 0.00009 -0.00122
O19 0.00330 0.00128 -0.00044
O20 0.00270 0.00132 -0.00067
O21 -0.00053 -0.00005 0.00113
O22 0.00411 -0.00134 -0.00155
O23 0.00013 -0.00021 -0.00147
O24 -0.00016 0.00020 -0.00179
Na1 0.00063 -0.00190 0.00101
Na2 -0.00499 0.00207 -0.00151
Na3 -0.00234 -0.00227 0.00040
P1 0.00128 0.00124 -0.00088
V1 0.00409 -0.00331 -0.00039
V2 -0.00313 -0.00076 0.00143
As1 0.39840 -0.05399 -0.01272
Nb1 -0.00369 0.00079 -0.00228
Nb2 -0.00170 0.00197 -0.00531
Cs1 0.00488 -0.00131 -0.00160
Cs2 0.00340 0.00012 0.00016
Cs3 -0.00054 0.00089 0.00075
Cs4 0.00347 0.00016 -0.00137
Cs5 0.00339 0.00006 0.00044
Cs6 0.00125 -0.00053 0.00038
Cs7 0.00331 0.00143 0.00092
Cs8 0.00129 -0.00032 -0.00067
Cs9 -0.00237 -0.00099 -0.00031
Cs10 -0.00073 0.00003 0.00089
Cs11 -0.00243 0.00114 0.00146
Cs12 0.00009 0.00039 0.00148
Cs13 0.00063 0.00001 -0.00036
Cs14 0.00038 0.00018 -0.00123
Cs15 -0.00081 -0.00069 0.00149

O2 moved by -0.01500 0.00000 0.00000
O1 -0.00094 -0.00002 0.00161
O2 0.44159 -0.06452 -0.01476
O3 0.00060 0.00078 -0.00009
O4 -0.00116 -0.00260 0.00058
O5 -0.02587 -0.00476 -0.01693
O6 -0.00105 0.00025 0.00021
O7 -0.01104 0.02103 0.00244
O8 0.00054 0.00040 -0.00080
O9 -0.00268 -0.00036 -0.00481
O10 -0.02926 -0.00595 0.02417
O11 0.00056 0.00189 -0.00307
O12 -0.00024 0.00133 0.00065
O13 0.00047 0.00038 0.00055
O14 -0.00204 0.00111 0.00052
O15 0.00416 0.00030 0.00069
O16 -0.00063 -0.00102 0.00119
O17 -0.00154 0.00127 0.00049
O18 -0.00008 0.00021 -0.00178
O19 -0.00345 -0.00103 -0.00010
O20 -0.00386 0.00169 -0.00086
O21 0.00226 0.00032 -0.00004
O22 -0.00180 0.00225 0.00008
O23 -0.00109 -0.00059 -0.00101
O24 0.00030 0.00023 -0.00135
Na1 0.00069 -0.00207 0.00110
Na2 0.00270 -0.00171 0.00263
Na3 0.00455 0.00124 0.00361
P1 -0.00187 0.00085 -0.00158
V1 -0.00188 -0.00337 0.00205
V2 0.00055 -0.00001 0.00032
As1 -0.36230 0.05427 0.00660
Nb1 0.00302 -0.00289 0.00040
Nb2 0.00255 0.00066 0.00021
Cs1 -0.00319 -0.00011 -0.00147
Cs2 -0.00226 0.00013 -0.00014
Cs3 -0.00047 0.00103 0.00108
Cs4 -0.00335 0.00122 0.00010
Cs5 -0.00299 -0.00067 0.00170
Cs6 -0.00050 -0.00092 -0.00164
Cs7 -0.00329 0.00031 -0.00181
Cs8 0.00017 -0.00120 0.00248
Cs9 0.00137 0.00249 -0.00325
Cs10 -0.00077 0.00003 0.00019
Cs11 0.00243 -0.00161 -0.00259
Cs12 0.00011 0.00033 0.00055
Cs13 0.00173 -0.00010 0.00009
Cs14 -0.00119 0.00018 0.00072
Cs15 0.00044 -0.00073 0.00104

O2 moved by 0.00041 0.01499 -0.00001
O1 0.00121 -0.00034 0.00093
O2 0.05764 -0.07500 0.00297
O3 0.00099 0.00071 -0.00074
O4 -0.00159 -0.00448 -0.00029
O5 0.00921 -0.01304 0.00217
O6 0.00018 -0.00164 -0.00123
O7 -0.02851 0.00872 0.00224
O8 -0.00017 0.00349 0.00110
O9 0.00020 -0.00223 0.00166
O10 0.00848 -0.01368 -0.00140
O11 -0.00080 0.00212 -0.00283
O12 -0.00071 0.00146 0.00158
O13 -0.00150 0.00144 0.00298
O14 -0.00033 0.00268 0.00262
O15 0.00111 0.00312 -0.00146
O16 -0.00154 0.00004 0.00022
O17 -0.00296 0.00593 0.00069
O18 -0.00015 0.00015 -0.00183
O19 -0.00105 0.00323 0.00038
O20 -0.00006 0.00045 -0.00109
O21 0.00203 0.00178 -0.00085
O22 0.00051 0.00186 -0.00132
O23 -0.00110 -0.00137 -0.00067
O24 0.00000 0.00094 -0.00155
Na1 0.00065 -0.00188 0.00098
Na2 0.00021 0.00132 0.00256
Na3 0.00091 -0.00091 0.00171
P1 -0.00015 -0.00216 -0.00134
V1 0.00112 -0.00539 0.00156
V2 -0.00144 0.00106 0.00090
As1 -0.04629 0.07542 -0.00100
Nb1 0.00194 -0.00712 -0.00140
Nb2 0.00074 0.00315 -0.00329
Cs1 -0.00080 0.00119 -0.00341
Cs2 0.00077 0.00242 0.00204
Cs3 -0.00049 0.00084 0.00112
Cs4 0.00058 0.00452 -0.00261
Cs5 0.00062 0.00458 -0.00143
Cs6 0.00038 0.00012 -0.00049
Cs7 0.00076 0.00314 -0.00031
Cs8 0.00086 -0.00011 0.00097
Cs9 -0.00101 0.00010 -0.00123
Cs10 -0.00075 0.00011 0.00075
Cs11 0.00084 -0.00012 -0.00218
Cs12 0.00010 0.00022 0.00071
Cs13 0.00114 -0.00090 -0.00016
Cs14 -0.00155 -0.00458 -0.00026
Cs15 -0.00024 -0.00139 0.00152

O2 moved by -0.00041 -0.01499 0.00001
O1 0.00113 0.00053 0.00081
O2 -0.05373 0.07499 -0.00485
O3 0.00105 0.00108 -0.00078
O4 0.00046 -0.00199 0.00178
O5 -0.00905 0.01022 -0.00290
O6 -0.00043 0.00191 -0.00059
O7 0.03232 -0.01272 -0.00034
O8 -0.00056 0.00006 -0.00038
O9 -0.00101 0.00266 -0.00096
O10 -0.01289 0.01096 0.00814
O11 -0.00031 -0.00098 0.00103
O12 -0.00073 0.00183 0.00155
O13 0.00052 -0.00080 -0.00072
O14 0.00044 -0.00141 0.00191
O15 0.00139 -0.00235 -0.00020
O16 -0.00173 -0.00187 -0.00005
O17 -0.00025 -0.00556 0.00063
O18 0.00000 0.00016 -0.00117
O19 0.00085 -0.00291 -0.00093
O20 -0.00116 0.00257 -0.00054
O21 -0.00026 -0.00152 0.00192
O22 0.00174 -0.00106 -0.00014
O23 0.00012 0.00054 -0.00182
O24 0.00014 -0.00051 -0.00159
Na1 0.00067 -0.00210 0.00114
Na2 -0.00248 -0.00104 -0.00140
Na3 0.00133 -0.00006 0.00236
P1 -0.00049 0.00426 -0.00111
V1 0.00103 -0.00128 0.00011
V2 -0.00106 -0.00180 0.00091
As1 0.04237 -0.06698 -0.00398
Nb1 -0.00243 0.00505 -0.00052
Nb2 0.00014 -0.00049 -0.00184
Cs1 0.00248 -0.00282 0.00022
Cs2 0.00034 -0.00207 -0.00185
Cs3 -0.00052 0.00108 0.00072
Cs4 -0.00047 -0.00295 0.00113
Cs5 -0.00032 -0.00542 0.00383
Cs6 0.00035 -0.00158 -0.00078
Cs7 0.00010 -0.00143 -0.00054
Cs8 0.00058 -0.00143 0.00087
Cs9 0.00002 0.00145 -0.00237
Cs10 -0.00074 -0.00005 0.00032
Cs11 -0.00084 -0.00040 0.00102
Cs12 0.00010 0.00050 0.00130
Cs13 0.00125 0.00080 -0.00009
Cs14 0.00066 0.00493 -0.00026
Cs15 -0.00011 -0.00003 0.00101

O2 moved by 0.00404 0.00004 0.01445
O1 0.00236 0.00047 0.00213
O2 -0.10829 0.02152 -0.06608
O3 0.00019 0.00001 0.00233
O4 0.00006 -0.00345 0.00286
O5 0.03187 0.00018 0.00043
O6 -0.00144 -0.00005 0.00111
O7 0.00414 -0.00786 -0.01186
O8 0.00007 0.00298 0.00177
O9 0.00290 0.00041 0.00530
O10 -0.02329 -0.00182 -0.00290
O11 -0.00006 -0.00030 -0.00056
O12 -0.00166 0.00287 0.00479
O13 -0.00149 0.00071 0.00324
O14 0.00122 -0.00044 -0.00201
O15 0.00295 0.00090 0.00153
O16 -0.00221 -0.00142 0.00139
O17 -0.00216 -0.00008 -0.00379
O18 0.00081 0.00069 0.00189
O19 0.00041 -0.00047 -0.00250
O20 0.00064 0.00143 0.00030
O21 -0.00065 -0.00099 0.00345
O22 0.00235 0.00160 -0.00360
O23 -0.00111 -0.00027 0.00007
O24 0.00004 0.00002 0.00153
Na1 0.00058 -0.00197 -0.00043
Na2 -0.00284 0.00205 0.00097
Na3 -0.00076 -0.00198 0.00122
P1 0.00118 0.00186 -0.00517
V1 -0.00072 -0.00426 -0.00183
V2 0.00032 -0.00010 -0.00231
As1 0.09174 -0.00898 0.05883
Nb1 -0.00127 -0.00061 0.00566
Nb2 -0.00076 0.00089 -0.00819
Cs1 0.00153 -0.00111 0.00064
Cs2 0.00164 0.00228 0.00566
Cs3 -0.00046 0.00097 -0.00114
Cs4 0.00011 -0.00207 0.00394
Cs5 -0.00004 -0.00377 0.00593
Cs6 0.00091 -0.00107 -0.00272
Cs7 0.00133 0.00118 0.00360
Cs8 0.00035 -0.00033 -0.00172
Cs9 -0.00014 0.00153 -0.00214
Cs10 -0.00065 0.00006 -0.00125
Cs11 -0.00006 -0.00092 0.00003
Cs12 0.00007 0.00033 -0.00103
Cs13 0.00065 0.00031 -0.00167
Cs14 -0.00056 -0.00030 0.00165
Cs15 0.00020 -0.00071 0.00062

O2 moved by -0.00404 -0.00004 -0.01445
O1 -0.00003 -0.00029 -0.00038
O2 0.11063 -0.02155 0.06542
O3 0.00185 0.00178 -0.00386
O4 -0.00119 -0.00300 -0.00137
O5 -0.03085 -0.00281 -0.00106
O6 0.00121 0.00031 -0.00294
O7 -0.00110 0.00421 0.01368
O8 -0.00080 0.00059 -0.00105
O9 -0.00374 0.00000 -0.00465
O10 0.01900 -0.00076 0.00970
O11 -0.00104 0.00143 -0.00127
O12 0.00022 0.00041 -0.00167
O13 0.00050 -0.00006 -0.00096
O14 -0.00111 0.00171 0.00657
O15 -0.00045 -0.00012 -0.00319
O16 -0.00106 -0.00041 -0.00123
O17 -0.00100 0.00041 0.00510
O18 -0.00097 -0.00039 -0.00490
O19 -0.00062 0.00078 0.00194
O20 -0.00184 0.00158 -0.00192
O21 0.00242 0.00126 -0.00237
O22 -0.00008 -0.00076 0.00213
O23 0.00013 -0.00056 -0.00256
O24 0.00011 0.00041 -0.00467
Na1 0.00073 -0.00201 0.00255
Na2 0.00057 -0.00173 0.00020
Na3 0.00299 0.00099 0.00283
P1 -0.00182 0.00022 0.00271
V1 0.00287 -0.00242 0.00351
V2 -0.00284 -0.00064 0.00410
As1 -0.09414 0.01636 -0.06503
Nb1 0.00072 -0.00148 -0.00759
Nb2 0.00165 0.00176 0.00310
Cs1 0.00014 -0.00042 -0.00379
Cs2 -0.00057 -0.00180 -0.00537
Cs3 -0.00055 0.00095 0.00298
Cs4 -0.00001 0.00376 -0.00549
Cs5 0.00033 0.00297 -0.00368
Cs6 -0.00019 -0.00038 0.00146
Cs7 -0.00057 0.00054 -0.00443
Cs8 0.00109 -0.00120 0.00354
Cs9 -0.00084 0.00002 -0.00146
Cs10 -0.00085 -0.00001 0.00231
Cs11 0.00008 0.00040 -0.00121
Cs12 0.00013 0.00039 0.00305
Cs13 0.00174 -0.00041 0.00142
Cs14 -0.00029 0.00063 -0.00215
Cs15 -0.00056 -0.00071 0.00192

O3 moved by 0.01500 0.00000 0.00000
O1 0.00418 0.00061 0.00275
O2 0.00146 0.00018 -0.00186
O3 -0.12797 -0.07051 0.13632
O4 -0.00015 -0.00509 0.00068
O5 -0.00042 -0.00154 -0.00043
O6 0.02416 0.00522 -0.01997
O7 0.00168 -0.00189 0.00033
O8 -0.00067 0.00175 0.00157
O9 -0.00056 0.00078 -0.00234
O10 -0.00198 -0.00110 0.00220
O11 -0.00060 0.00156 0.00042
O12 0.00853 0.00017 -0.00644
O13 -0.00155 0.00157 0.00019
O14 -0.00013 0.00053 0.00043
O15 0.00433 0.00023 -0.00070
O16 -0.00320 -0.00118 0.00059
O17 -0.00143 0.00023 -0.00022
O18 0.00328 0.00188 0.00138
O19 -0.00004 -0.00076 -0.00128
O20 -0.02415 -0.01485 -0.00982
O21 0.00014 -0.00002 0.00012
O22 0.00111 0.00136 -0.00189
O23 -0.01150 0.02243 0.00458
O24 -0.00252 0.00108 -0.00150
Na1 0.00618 -0.00024 -0.00032
Na2 0.00050 0.00073 0.00066
Na3 0.00341 -0.00091 0.00212
P1 0.00245 0.00035 -0.00102
V1 -0.00221 -0.00478 -0.00199
V2 0.12546 0.05126 -0.10655
As1 -0.00173 0.00352 -0.00117
Nb1 -0.00050 -0.00103 0.00106
Nb2 -0.00484 0.00463 0.00213
Cs1 0.00088 -0.00088 -0.00050
Cs2 -0.00131 -0.00082 0.00115
Cs3 0.00122 0.00376 0.00000
Cs4 0.00000 0.00082 0.00030
Cs5 -0.00138 0.00086 0.00213
Cs6 0.00322 -0.00004 0.00180
Cs7 0.00031 0.00082 0.00119
Cs8 -0.00282 -0.00060 -0.00122
Cs9 -0.00040 0.00095 -0.00134
Cs10 -0.00023 0.00306 -0.00269
Cs11 0.00009 -0.00041 -0.00001
Cs12 -0.00155 -0.00139 -0.00101
Cs13 0.00031 -0.00026 0.00028
Cs14 -0.00047 0.00008 -0.00015
Cs15 0.00140 -0.00216 0.00002

O3 moved by -0.01500 0.00000 0.00000
O1 -0.00188 -0.00042 -0.00102
O2 0.00061 0.00026 0.00010
O3 0.13010 0.07091 -0.13412
O4 -0.00096 -0.00133 0.00081
O5 0.00078 -0.00120 -0.00026
O6 -0.02427 -0.00468 0.01751
O7 0.00152 -0.00188 0.00158
O8 -0.00006 0.00183 -0.00085
O9 -0.00023 -0.00036 0.00306
O10 -0.00223 -0.00151 0.00444
O11 -0.00050 -0.00047 -0.00223
O12 -0.01006 0.00312 0.00969
O13 0.00055 -0.00092 0.00209
O14 0.00027 0.00074 0.00412
O15 -0.00189 0.00054 -0.00097
O16 -0.00008 -0.00064 -0.00044
O17 -0.00174 0.00011 0.00153
O18 -0.00345 -0.00160 -0.00440
O19 -0.00014 0.00107 0.00074
O20 0.02288 0.01770 0.00838
O21 0.00161 0.00028 0.00096
O22 0.00116 -0.00054 0.00043
O23 0.01051 -0.02337 -0.00692
O24 0.00267 -0.00063 -0.00166
Na1 -0.00508 -0.00411 0.00265
Na2 -0.00282 -0.00043 0.00049
Na3 -0.00123 -0.00009 0.00192
P1 -0.00307 0.00175 -0.00141
V1 0.00440 -0.00186 0.00367
V2 -0.12772 -0.05018 0.10471
As1 -0.00028 0.00387 -0.00385
Nb1 -0.00006 -0.00104 -0.00299
Nb2 0.00574 -0.00203 -0.00730
Cs1 0.00083 -0.00054 -0.00255
Cs2 0.00247 0.00106 -0.00113
Cs3 -0.00230 -0.00180 0.00187
Cs4 0.00015 0.00056 -0.00155
Cs5 0.00178 -0.00147 0.00000
Cs6 -0.00251 -0.00141 -0.00306
Cs7 0.00053 0.00091 -0.00205
Cs8 0.00402 -0.00091 0.00294
Cs9 -0.00059 0.00058 -0.00225
Cs10 -0.00103 -0.00310 0.00379
Cs11 -0.00009 -0.00009 -0.00115
Cs12 0.00177 0.00211 0.00304
Cs13 0.00207 0.00017 -0.00054
Cs14 -0.00038 0.00027 -0.00036
Cs15 -0.00178 0.00073 0.00251

O3 moved by 0.00041 0.01499 -0.00001
O1 0.00135 -0.00106 0.00071
O2 0.00116 0.00003 -0.00186
O3 -0.07383 -0.12021 0.13585
O4 -0.00122 -0.00485 0.00182
O5 -0.00050 -0.00151 -0.00152
O6 0.02250 -0.01245 0.00559
O7 0.00161 -0.00223 0.00018
O8 -0.00146 0.00470 0.00082
O9 -0.00058 0.00042 -0.00134
O10 -0.00191 -0.00111 0.00216
O11 -0.00025 -0.00027 0.00031
O12 0.00242 -0.00165 -0.00113
O13 -0.00082 0.00158 -0.00169
O14 -0.00014 0.00062 0.00062
O15 0.00121 0.00141 0.00026
O16 -0.00293 0.00013 -0.00120
O17 -0.00163 0.00030 -0.00005
O18 0.00197 0.00409 0.00162
O19 -0.00005 -0.00075 -0.00077
O20 -0.01931 -0.01906 -0.00920
O21 0.00163 0.00258 -0.00064
O22 0.00118 0.00169 -0.00150
O23 0.00710 0.01932 -0.02090
O24 -0.00087 0.00698 -0.00519
Na1 0.00263 0.00560 -0.00106
Na2 -0.00021 0.00134 0.00096
Na3 0.00292 -0.00190 0.00360
P1 0.00102 -0.00267 0.00428
V1 0.00034 -0.00596 -0.00306
V2 0.05542 0.12289 -0.10501
As1 -0.00113 0.00415 -0.00058
Nb1 -0.00031 -0.00125 0.00049
Nb2 -0.00020 0.00419 -0.00038
Cs1 0.00083 -0.00064 -0.00051
Cs2 -0.00086 -0.00132 0.00130
Cs3 0.00280 -0.00220 -0.00280
Cs4 0.00001 0.00058 0.00008
Cs5 -0.00036 0.00100 0.00132
Cs6 0.00071 0.00248 0.00239
Cs7 0.00029 0.00085 0.00110
Cs8 -0.00140 0.00178 -0.00134
Cs9 -0.00038 0.00057 -0.00126
Cs10 0.00208 0.00175 0.00002
Cs11 0.00011 -0.00010 0.00040
Cs12 -0.00158 -0.00233 -0.00112
Cs13 0.00091 -0.00103 0.00045
Cs14 -0.00052 -0.00001 -0.00012
Cs15 0.00025 -0.00646 -0.00212

O3 moved by -0.00041 -0.01499 0.00001
O1 0.00098 0.00125 0.00102
O2 0.00092 0.00041 0.00010
O3 0.07473 0.12274 -0.13442
O4 0.00010 -0.00160 -0.00032
O5 0.00086 -0.00123 0.00086
O6 -0.02284 0.01272 -0.00727
O7 0.00159 -0.00153 0.00173
O8 0.00073 -0.00116 -0.00011
O9 -0.00022 0.00001 0.00203
O10 -0.00230 -0.00150 0.00449
O11 -0.00088 0.00142 -0.00212
O12 -0.00383 0.00496 0.00425
O13 -0.00019 -0.00093 0.00401
O14 0.00028 0.00065 0.00393
O15 0.00128 -0.00064 -0.00194
O16 -0.00033 -0.00196 0.00137
O17 -0.00153 0.00004 0.00137
O18 -0.00216 -0.00381 -0.00466
O19 -0.00014 0.00107 0.00022
O20 0.01796 0.02203 0.00777
O21 0.00011 -0.00235 0.00176
O22 0.00109 -0.00087 0.00002
O23 -0.00778 -0.02003 0.01778
O24 0.00103 -0.00663 0.00212
Na1 -0.00188 -0.01029 0.00365
Na2 -0.00210 -0.00105 0.00018
Na3 -0.00071 0.00093 0.00044
P1 -0.00165 0.00479 -0.00683
V1 0.00185 -0.00069 0.00477
V2 -0.05626 -0.12372 0.10356
As1 -0.00089 0.00323 -0.00447
Nb1 -0.00026 -0.00083 -0.00239
Nb2 0.00107 -0.00154 -0.00474
Cs1 0.00088 -0.00078 -0.00255
Cs2 0.00201 0.00158 -0.00129
Cs3 -0.00384 0.00427 0.00465
Cs4 0.00015 0.00080 -0.00133
Cs5 0.00074 -0.00163 0.00080
Cs6 0.00002 -0.00396 -0.00362
Cs7 0.00055 0.00089 -0.00196
Cs8 0.00284 -0.00333 0.00318
Cs9 -0.00062 0.00097 -0.00233
Cs10 -0.00353 -0.00178 0.00108
Cs11 -0.00012 -0.00041 -0.00156
Cs12 0.00177 0.00308 0.00315
Cs13 0.00147 0.00094 -0.00072
Cs14 -0.00033 0.00037 -0.00039
Cs15 -0.00062 0.00507 0.00470

O3 moved by 0.00404 0.00004 0.01445
O1 0.00619 0.00078 0.00212
O2 0.00051 0.00025 0.00214
O3 0.09270 0.10495 -0.26554
O4 -0.00086 -0.00023 -0.00007
O5 0.00177 -0.00112 0.00376
O6 -0.03614 0.01290 -0.01746
O7 0.00156 -0.00168 0.00360
O8 0.00088 -0.00073 -0.00130
O9 -0.00075 -0.00072 0.00499
O10 -0.00229 -0.00188 0.00856
O11 0.00082 0.00333 -0.00238
O12 -0.00708 0.00226 0.00193
O13 -0.00007 -0.00368 0.00294
O14 0.00074 0.00097 0.00727
O15 0.00062 -0.00011 -0.00303
O16 0.00035 -0.00168 0.00009
O17 -0.00189 0.00009 0.00290
O18 -0.00158 -0.00123 -0.00823
O19 -0.00036 0.00230 0.00242
O20 0.00235 0.00243 0.03353
O21 0.00113 0.00040 0.00091
O22 0.00070 -0.00175 0.00215
O23 0.00529 -0.03651 -0.01138
O24 0.00093 -0.00362 -0.00355
Na1 0.00302 -0.00059 0.00605
Na2 -0.00346 -0.00164 -0.00211
Na3 -0.00190 0.00214 -0.00061
P1 -0.00382 0.00445 -0.00040
V1 0.00119 -0.00218 0.00726
V2 -0.06508 -0.07788 0.23940
As1 -0.00047 0.00369 -0.00940
Nb1 0.00063 -0.00111 -0.00684
Nb2 0.00051 -0.00154 -0.00619
Cs1 0.00110 -0.00016 -0.00451
Cs2 0.00290 0.00233 -0.00226
Cs3 -0.00055 -0.00065 0.00739
Cs4 0.00073 0.00012 -0.00327
Cs5 0.00204 -0.00258 -0.00132
Cs6 -0.00091 -0.00095 0.00056
Cs7 0.00074 0.00091 -0.00418
Cs8 0.00239 -0.00146 0.00714
Cs9 -0.00139 0.00023 -0.00363
Cs10 -0.00319 0.00084 0.00603
Cs11 -0.00066 0.00033 -0.00313
Cs12 -0.00046 -0.00037 0.00565
Cs13 0.00171 0.00056 -0.00051
Cs14 -0.00048 0.00025 -0.00142
Cs15 -0.00014 -0.00050 0.00387

O3 moved by -0.00404 -0.00004 -0.01445
O1 -0.00378 -0.00060 -0.00038
O2 0.00157 0.00019 -0.00388
O3 -0.09800 -0.10940 0.27352
O4 -0.00026 -0.00620 0.00154
O5 -0.00142 -0.00162 -0.00440
O6 0.03628 -0.01299 0.01605
O7 0.00163 -0.00209 -0.00167
O8 -0.00162 0.00430 0.00204
O9 -0.00006 0.00114 -0.00431
O10 -0.00192 -0.00073 -0.00188
O11 -0.00192 -0.00219 0.00060
O12 0.00567 0.00099 0.00110
O13 -0.00094 0.00428 -0.00068
O14 -0.00060 0.00030 -0.00272
O15 0.00188 0.00088 0.00136
O16 -0.00363 -0.00015 0.00004
O17 -0.00127 0.00025 -0.00156
O18 0.00145 0.00155 0.00523
O19 0.00017 -0.00200 -0.00296
O20 -0.00340 0.00069 -0.03587
O21 0.00062 -0.00011 0.00014
O22 0.00156 0.00257 -0.00359
O23 -0.00644 0.03599 0.00917
O24 -0.00081 0.00406 0.00032
Na1 -0.00182 -0.00353 -0.00383
Na2 0.00117 0.00197 0.00324
Na3 0.00413 -0.00314 0.00463
P1 0.00319 -0.00233 -0.00195
V1 0.00095 -0.00450 -0.00561
V2 0.06978 0.08338 -0.24757
As1 -0.00155 0.00370 0.00431
Nb1 -0.00120 -0.00096 0.00490
Nb2 0.00032 0.00420 0.00112
Cs1 0.00062 -0.00125 0.00145
Cs2 -0.00178 -0.00210 0.00226
Cs3 -0.00049 0.00263 -0.00550
Cs4 -0.00057 0.00125 0.00201
Cs5 -0.00167 0.00198 0.00343
Cs6 0.00163 -0.00041 -0.00136
Cs7 0.00010 0.00082 0.00334
Cs8 -0.00117 -0.00005 -0.00541
Cs9 0.00039 0.00129 0.00004
Cs10 0.00179 -0.00084 -0.00489
Cs11 0.00064 -0.00081 0.00196
Cs12 0.00066 0.00109 -0.00360
Cs13 0.00067 -0.00065 0.00027
Cs14 -0.00037 0.00010 0.00089
Cs15 -0.00021 -0.00099 -0.00138

O4 moved by 0.01500 0.00000 0.00000
O1 0.00844 0.02031 -0.00115
O2 0.00165 -0.00083 -0.00040
O3 0.00142 0.00021 -0.00119
O4 -0.07075 -0.09507 0.01849
O5 0.00035 -0.00145 -0.00057
O6 0.00118 0.00009 -0.00029
O7 0.00190 -0.00197 0.00049
O8 -0.00156 0.00277 -0.00069
O9 -0.00949 -0.00171 -0.01410
O10 -0.00005 -0.00070 0.00248
O11 -0.00051 0.00091 -0.00130
O12 -0.01693 -0.00023 0.01668
O13 0.00006 0.00099 0.00128
O14 -0.00194 0.00058 0.00155
O15 -0.00014 0.00013 -0.00021
O16 0.00208 -0.00116 0.00076
O17 -0.00252 0.00109 0.00124
O18 -0.00111 0.00142 -0.00232
O19 -0.00022 0.00048 -0.00051
O20 -0.00076 0.00144 -0.00128
O21 0.00681 0.00350 0.00077
O22 0.00099 0.00024 -0.00099
O23 0.00232 -0.00198 -0.00239
O24 0.00243 0.00154 -0.00148
Na1 0.00128 -0.00276 0.00095
Na2 -0.00114 0.00007 0.00076
Na3 0.00110 -0.00035 0.00251
P1 -0.00578 -0.00319 -0.00092
V1 0.00280 -0.00428 0.00140
V2 -0.00260 0.00084 0.00102
As1 -0.00228 0.00413 -0.00193
Nb1 0.00111 -0.00155 -0.00045
Nb2 0.07631 0.07452 -0.00974
Cs1 0.00130 -0.00127 -0.00145
Cs2 0.00061 0.00017 -0.00024
Cs3 0.00444 0.00175 -0.00272
Cs4 0.00129 0.00108 -0.00281
Cs5 0.00018 -0.00037 0.00113
Cs6 -0.00476 0.00181 -0.00077
Cs7 0.00075 0.00100 0.00031
Cs8 0.00123 -0.00040 0.00056
Cs9 0.00140 0.00058 -0.00234
Cs10 -0.00122 -0.00064 -0.00028
Cs11 -0.00063 -0.00079 -0.00003
Cs12 -0.00057 0.00170 -0.00139
Cs13 0.00293 -0.00182 -0.00010
Cs14 -0.00076 0.00017 0.00002
Cs15 -0.00066 -0.00104 0.00160

O4 moved by -0.01500 0.00000 0.00000
O1 -0.00581 -0.02058 0.00296
O2 0.00043 0.00126 -0.00136
O3 0.00061 0.00156 -0.00033
O4 0.06847 0.08817 -0.01675
O5 0.00000 -0.00128 -0.00009
O6 -0.00139 0.00017 -0.00154
O7 0.00130 -0.00180 0.00142
O8 0.00081 0.00081 0.00140
O9 0.00856 0.00223 0.01446
O10 -0.00416 -0.00194 0.00419
O11 -0.00060 0.00022 -0.00050
O12 0.01529 0.00363 -0.01343
O13 -0.00109 -0.00031 0.00101
O14 0.00208 0.00071 0.00298
O15 0.00262 0.00065 -0.00146
O16 -0.00534 -0.00063 -0.00061
O17 -0.00066 -0.00074 0.00007
O18 0.00094 -0.00109 -0.00066
O19 0.00003 -0.00017 -0.00005
O20 -0.00043 0.00157 -0.00033
O21 -0.00500 -0.00317 0.00031
O22 0.00129 0.00059 -0.00049
O23 -0.00328 0.00112 -0.00011
O24 -0.00228 -0.00109 -0.00167
Na1 0.00006 -0.00123 0.00116
Na2 -0.00115 0.00025 0.00038
Na3 0.00112 -0.00064 0.00154
P1 0.00515 0.00520 -0.00152
V1 -0.00063 -0.00241 0.00025
V2 0.00006 -0.00156 0.00077
As1 0.00027 0.00327 -0.00312
Nb1 -0.00167 -0.00053 -0.00145
Nb2 -0.07423 -0.07127 0.00466
Cs1 0.00043 -0.00016 -0.00158
Cs2 0.00053 0.00008 0.00026
Cs3 -0.00526 0.00024 0.00428
Cs4 -0.00105 0.00032 0.00162
Cs5 0.00019 -0.00024 0.00100
Cs6 0.00547 -0.00322 -0.00049
Cs7 0.00008 0.00075 -0.00114
Cs8 0.00022 -0.00112 0.00124
Cs9 -0.00260 0.00100 -0.00110
Cs10 -0.00029 0.00068 0.00134
Cs11 0.00060 0.00027 -0.00112
Cs12 0.00067 -0.00094 0.00333
Cs13 -0.00056 0.00158 -0.00016
Cs14 -0.00010 0.00017 -0.00053
Cs15 0.00030 -0.00039 0.00095

O4 moved by 0.00041 0.01499 -0.00001
O1 0.05619 -0.00467 0.00949
O2 0.00044 -0.00102 -0.00092
O3 -0.00084 -0.00068 0.00284
O4 -0.09036 -0.40427 0.03432
O5 0.00028 -0.00180 -0.00032
O6 0.00064 -0.00062 -0.00043
O7 0.00167 -0.00248 0.00033
O8 -0.00085 0.00213 -0.00083
O9 -0.01331 0.01156 -0.05138
O10 -0.00191 -0.00372 0.00382
O11 -0.00028 0.00202 -0.00176
O12 -0.02629 0.03179 0.03768
O13 -0.00055 0.00556 0.00205
O14 -0.00080 0.00272 0.00761
O15 0.00036 0.00135 -0.00087
O16 -0.00422 0.00270 0.00034
O17 -0.00088 0.00106 0.00073
O18 -0.00024 0.00350 -0.00452
O19 -0.00055 0.00226 -0.00036
O20 -0.00093 0.00145 -0.00126
O21 0.00424 0.00191 0.00024
O22 0.00079 -0.00090 -0.00045
O23 0.00079 -0.00505 -0.00373
O24 0.00053 0.00301 -0.00253
Na1 0.00251 -0.00669 0.00045
Na2 -0.00115 -0.00032 0.00074
Na3 0.00112 0.00007 0.00247
P1 0.00098 -0.00522 -0.00023
V1 0.00203 -0.00475 0.00314
V2 -0.00103 0.00449 -0.00112
As1 -0.00110 0.00447 -0.00295
Nb1 -0.00038 -0.00245 -0.00408
Nb2 0.07045 0.34795 -0.03136
Cs1 0.00265 -0.00448 -0.00031
Cs2 0.00057 0.00061 0.00030
Cs3 -0.00074 0.00396 0.00274
Cs4 0.00011 0.00637 -0.00324
Cs5 0.00020 -0.00074 0.00125
Cs6 -0.00095 0.00148 -0.00045
Cs7 -0.00021 0.00207 0.00198
Cs8 0.00084 -0.00007 -0.00196
Cs9 0.00156 0.00638 -0.00279
Cs10 -0.00192 -0.00455 -0.00140
Cs11 -0.00132 -0.00430 0.00078
Cs12 0.00184 0.00394 0.00220
Cs13 0.00080 0.00559 0.00220
Cs14 -0.00043 -0.00020 -0.00023
Cs15 -0.00035 -0.00147 0.00176

O4 moved by -0.00041 -0.01499 0.00001
O1 -0.05509 0.00532 -0.00801
O2 0.00165 0.00149 -0.00084
O3 0.00289 0.00250 -0.00439
O4 0.09692 0.42464 -0.03598
O5 0.00007 -0.00093 -0.00035
O6 -0.00088 0.00091 -0.00141
O7 0.00153 -0.00126 0.00159
O8 0.00014 0.00140 0.00158
O9 0.01287 -0.01100 0.05316
O10 -0.00231 0.00115 0.00281
O11 -0.00083 -0.00090 -0.00005
O12 0.02544 -0.02880 -0.03536
O13 -0.00039 -0.00496 0.00020
O14 0.00093 -0.00151 -0.00303
O15 0.00211 -0.00059 -0.00079
O16 0.00088 -0.00459 -0.00019
O17 -0.00227 -0.00075 0.00058
O18 0.00009 -0.00326 0.00145
O19 0.00037 -0.00197 -0.00018
O20 -0.00026 0.00157 -0.00033
O21 -0.00251 -0.00174 0.00086
O22 0.00148 0.00173 -0.00101
O23 -0.00178 0.00430 0.00129
O24 -0.00040 -0.00266 -0.00064
Na1 -0.00124 0.00273 0.00170
Na2 -0.00114 0.00064 0.00040
Na3 0.00109 -0.00107 0.00156
P1 -0.00158 0.00746 -0.00218
V1 0.00014 -0.00187 -0.00145
V2 -0.00149 -0.00531 0.00292
As1 -0.00092 0.00288 -0.00206
Nb1 -0.00020 0.00041 0.00216
Nb2 -0.07713 -0.37356 0.02928
Cs1 -0.00098 0.00309 -0.00279
Cs2 0.00057 -0.00037 -0.00030
Cs3 -0.00019 -0.00201 -0.00101
Cs4 0.00009 -0.00496 0.00211
Cs5 0.00017 0.00013 0.00087
Cs6 0.00178 -0.00301 -0.00081
Cs7 0.00105 -0.00036 -0.00284
Cs8 0.00061 -0.00149 0.00380
Cs9 -0.00261 -0.00483 -0.00076
Cs10 0.00047 0.00463 0.00253
Cs11 0.00137 0.00382 -0.00198
Cs12 -0.00171 -0.00318 -0.00025
Cs13 0.00164 -0.00452 -0.00238
Cs14 -0.00042 0.00056 -0.00028
Cs15 -0.00001 0.00006 0.00077

O4 moved by 0.00404 0.00004 0.01445
O1 -0.00246 0.00936 -0.00498
O2 0.00138 -0.00107 0.00132
O3 0.00105 0.00173 -0.00164
O4 -0.00299 0.00320 -0.04637
O5 0.00069 -0.00118 0.00176
O6 -0.00014 0.00087 0.00015
O7 0.00179 -0.00253 0.00194
O8 -0.00013 0.00117 0.00219
O9 -0.00836 -0.01807 -0.01069
O10 -0.00149 -0.00311 0.00519
O11 -0.00098 -0.00018 0.00117
O12 0.00504 0.00929 -0.00957
O13 0.00012 -0.00014 -0.00076
O14 -0.00049 0.00276 0.00521
O15 0.00118 -0.00039 0.00046
O16 -0.00108 -0.00068 -0.00276
O17 -0.00179 0.00116 0.00256
O18 0.00016 -0.00114 -0.00054
O19 -0.00046 0.00125 0.00108
O20 0.00009 0.00225 0.00154
O21 0.00237 0.00223 -0.00406
O22 0.00055 -0.00044 0.00114
O23 -0.00103 0.00257 0.00177
O24 0.00006 -0.00140 -0.00567
Na1 0.00067 -0.00166 0.00186
Na2 -0.00113 0.00018 -0.00060
Na3 0.00104 -0.00044 0.00059
P1 -0.00170 -0.00073 0.00507
V1 0.00127 -0.00186 -0.00174
V2 -0.00177 -0.00358 -0.00043
As1 -0.00195 0.00475 -0.00588
Nb1 0.00077 -0.00190 -0.00515
Nb2 0.01461 -0.00528 0.05898
Cs1 0.00065 -0.00070 -0.00158
Cs2 0.00059 0.00010 -0.00199
Cs3 -0.00422 0.00070 0.00717
Cs4 -0.00048 0.00049 -0.00015
Cs5 0.00011 -0.00034 -0.00033
Cs6 -0.00077 -0.00011 0.00178
Cs7 0.00073 0.00130 -0.00188
Cs8 0.00087 -0.00183 -0.00061
Cs9 -0.00105 0.00109 0.00159
Cs10 -0.00092 0.00006 0.00113
Cs11 0.00017 -0.00014 -0.00010
Cs12 -0.00138 0.00158 0.00075
Cs13 0.00161 0.00111 0.00265
Cs14 -0.00063 -0.00020 -0.00164
Cs15 -0.00014 -0.00014 0.00003

O4 moved by -0.00404 -0.00004 -0.01445
O1 0.00525 -0.00923 0.00688
O2 0.00071 0.00149 -0.00307
O3 0.00097 0.00004 0.00015
O4 0.00102 -0.01204 0.04807
O5 -0.00033 -0.00156 -0.00243
O6 -0.00009 -0.00062 -0.00199
O7 0.00141 -0.00124 -0.00004
O8 -0.00060 0.00241 -0.00147
O9 0.00741 0.01825 0.01107
O10 -0.00270 0.00047 0.00145
O11 -0.00013 0.00132 -0.00298
O12 -0.00665 -0.00594 0.01311
O13 -0.00114 0.00082 0.00305
O14 0.00060 -0.00146 -0.00066
O15 0.00131 0.00118 -0.00213
O16 -0.00219 -0.00112 0.00293
O17 -0.00139 -0.00080 -0.00124
O18 -0.00031 0.00148 -0.00244
O19 0.00028 -0.00093 -0.00164
O20 -0.00129 0.00076 -0.00314
O21 -0.00061 -0.00195 0.00514
O22 0.00173 0.00127 -0.00261
O23 0.00005 -0.00343 -0.00429
O24 0.00008 0.00187 0.00256
Na1 0.00067 -0.00234 0.00024
Na2 -0.00116 0.00013 0.00174
Na3 0.00118 -0.00056 0.00346
P1 0.00108 0.00277 -0.00757
V1 0.00089 -0.00483 0.00340
V2 -0.00075 0.00288 0.00220
As1 -0.00009 0.00265 0.00085
Nb1 -0.00131 -0.00019 0.00323
Nb2 -0.01323 0.01053 -0.06462
Cs1 0.00108 -0.00073 -0.00145
Cs2 0.00055 0.00015 0.00201
Cs3 0.00343 0.00127 -0.00548
Cs4 0.00082 0.00093 -0.00082
Cs5 0.00026 -0.00028 0.00245
Cs6 0.00150 -0.00133 -0.00304
Cs7 0.00011 0.00044 0.00105
Cs8 0.00057 0.00032 0.00242
Cs9 0.00001 0.00047 -0.00513
Cs10 -0.00059 -0.00003 -0.00010
Cs11 -0.00019 -0.00038 -0.00103
Cs12 0.00148 -0.00084 0.00115
Cs13 0.00076 -0.00137 -0.00293
Cs14 -0.00023 0.00054 0.00113
Cs15 -0.00022 -0.00129 0.00251

O5 moved by 0.01500 0.00000 0.00000
O1 0.00117 0.00003 0.00120
O2 0.02707 0.00853 0.02390
O3 0.00041 0.00023 0.00108
O4 -0.00038 -0.00312 0.00123
O5 -0.14691 -0.07331 -0.15646
O6 0.00361 -0.00003 -0.00196
O7 -0.01001 0.00485 0.00427
O8 -0.00245 0.00393 0.00158
O9 0.00070 -0.00021 0.00037
O10 -0.01439 -0.00327 0.00218
O11 -0.00162 0.00017 -0.00098
O12 -0.00093 0.00185 0.00235
O13 -0.00079 0.00051 0.00191
O14 0.00023 0.00062 0.00038
O15 -0.00053 0.00000 -0.00182
O16 -0.00174 -0.00088 0.00042
O17 0.00147 -0.00054 0.00122
O18 -0.00012 0.00013 -0.00117
O19 0.00095 -0.00118 -0.00082
O20 0.00781 0.00050 0.00797
O21 0.00055 0.00002 0.00121
O22 0.00608 0.00570 -0.00259
O23 0.00079 0.00166 -0.00102
O24 0.00011 0.00020 -0.00073
Na1 0.00073 -0.00181 0.00062
Na2 0.00219 0.00328 0.00038
Na3 0.01087 0.00449 0.00730
P1 0.00002 0.00097 -0.00230
V1 0.00300 -0.00427 0.00062
V2 -0.00613 -0.00290 -0.00449
As1 0.12521 0.05621 0.11465
Nb1 -0.00465 -0.00263 0.00192
Nb2 0.00046 0.00113 -0.00352
Cs1 -0.00006 -0.00201 -0.00296
Cs2 0.00079 0.00149 0.00240
Cs3 -0.00037 0.00076 0.00022
Cs4 -0.00066 0.00208 -0.00250
Cs5 -0.00196 -0.00284 0.00315
Cs6 0.00041 -0.00074 -0.00134
Cs7 -0.00527 0.00206 0.00158
Cs8 0.00256 -0.00051 0.00030
Cs9 -0.00022 0.00071 -0.00138
Cs10 -0.00083 0.00023 0.00022
Cs11 0.00057 -0.00021 -0.00056
Cs12 -0.00005 0.00023 0.00091
Cs13 0.00106 -0.00004 -0.00047
Cs14 0.00206 -0.00154 0.00047
Cs15 -0.00081 -0.00056 0.00106

O5 moved by -0.01500 0.00000 0.00000
O1 0.00116 0.00016 0.00055
O2 -0.02580 -0.00831 -0.02642
O3 0.00162 0.00155 -0.00257
O4 -0.00074 -0.00333 0.00027
O5 0.14775 0.07249 0.16083
O6 -0.00382 0.00029 0.00013
O7 0.01340 -0.00846 -0.00220
O8 0.00170 -0.00037 -0.00087
O9 -0.00150 0.00062 0.00027
O10 0.01026 0.00067 0.00470
O11 0.00051 0.00098 -0.00085
O12 -0.00050 0.00144 0.00077
O13 -0.00021 0.00013 0.00037
O14 -0.00011 0.00065 0.00413
O15 0.00303 0.00078 0.00016
O16 -0.00154 -0.00094 -0.00026
O17 -0.00460 0.00088 0.00008
O18 -0.00004 0.00017 -0.00183
O19 -0.00115 0.00146 0.00026
O20 -0.00894 0.00249 -0.00948
O21 0.00121 0.00025 -0.00012
O22 -0.00378 -0.00480 0.00111
O23 -0.00176 -0.00247 -0.00145
O24 0.00003 0.00023 -0.00240
Na1 0.00059 -0.00216 0.00149
Na2 -0.00435 -0.00314 0.00081
Na3 -0.00809 -0.00496 -0.00265
P1 -0.00063 0.00113 -0.00017
V1 -0.00085 -0.00241 0.00106
V2 0.00358 0.00214 0.00623
As1 -0.12789 -0.05114 -0.12500
Nb1 0.00407 0.00053 -0.00378
Nb2 0.00042 0.00151 -0.00158
Cs1 0.00174 0.00061 -0.00008
Cs2 0.00018 -0.00118 -0.00234
Cs3 -0.00064 0.00116 0.00161
Cs4 0.00078 -0.00070 0.00127
Cs5 0.00230 0.00226 -0.00103
Cs6 0.00032 -0.00071 0.00006
Cs7 0.00627 -0.00033 -0.00247
Cs8 -0.00110 -0.00102 0.00153
Cs9 -0.00075 0.00084 -0.00222
Cs10 -0.00067 -0.00017 0.00084
Cs11 -0.00055 -0.00030 -0.00061
Cs12 0.00025 0.00049 0.00110
Cs13 0.00132 -0.00006 0.00021
Cs14 -0.00291 0.00188 -0.00097
Cs15 0.00046 -0.00086 0.00147

O5 moved by 0.00041 0.01499 -0.00001
O1 0.00134 -0.00023 0.00122
O2 0.00528 -0.01122 0.00049
O3 0.00084 0.00074 -0.00040
O4 -0.00064 -0.00366 0.00099
O5 -0.07615 -0.12752 -0.13469
O6 -0.00005 -0.00072 -0.00080
O7 0.01338 0.02681 0.03182
O8 -0.00171 0.00790 0.00526
O9 -0.00005 -0.00076 0.00119
O10 -0.00467 -0.01453 -0.00177
O11 0.00082 0.00544 -0.00408
O12 -0.00086 0.00183 0.00182
O13 -0.00071 0.00077 0.00198
O14 0.00013 0.00115 0.00043
O15 0.00076 0.00128 -0.00059
O16 -0.00156 -0.00046 0.00057
O17 -0.00214 0.00181 -0.00030
O18 0.00022 0.00065 -0.00035
O19 -0.00205 0.00387 0.00063
O20 -0.00228 -0.00047 -0.00276
O21 0.00084 0.00040 0.00079
O22 0.00602 0.00476 -0.00352
O23 -0.00031 -0.00230 0.00007
O24 0.00014 0.00039 -0.00082
Na1 0.00063 -0.00209 0.00077
Na2 0.00175 0.00233 0.00325
Na3 0.00661 0.00663 0.00583
P1 -0.00026 0.00030 -0.00219
V1 0.00135 -0.00957 0.00071
V2 -0.00102 0.00201 0.00122
As1 0.05444 0.11356 0.09591
Nb1 -0.00151 -0.00649 0.00202
Nb2 0.00038 0.00197 -0.00359
Cs1 -0.00071 -0.00128 -0.00292
Cs2 0.00229 0.00130 -0.00072
Cs3 -0.00057 0.00106 0.00023
Cs4 0.00043 0.00098 -0.00016
Cs5 -0.00248 -0.00160 0.00272
Cs6 0.00040 -0.00049 -0.00097
Cs7 -0.00053 0.00353 0.00052
Cs8 0.00077 0.00063 0.00154
Cs9 -0.00070 0.00061 -0.00101
Cs10 -0.00072 -0.00008 0.00023
Cs11 0.00112 -0.00067 -0.00233
Cs12 0.00013 0.00039 0.00045
Cs13 0.00115 -0.00027 -0.00048
Cs14 0.00070 -0.00719 0.00065
Cs15 -0.00022 -0.00155 0.00111

O5 moved by -0.00041 -0.01499 0.00001
O1 0.00100 0.00042 0.00052
O2 -0.00304 0.01178 -0.00214
O3 0.00121 0.00105 -0.00111
O4 -0.00048 -0.00280 0.00052
O5 0.07755 0.12523 0.13719
O6 -0.00018 0.00099 -0.00103
O7 -0.01047 -0.03143 -0.03080
O8 0.00097 -0.00430 -0.00448
O9 -0.00074 0.00119 -0.00049
O10 0.00051 0.01194 0.00864
O11 -0.00193 -0.00432 0.00231
O12 -0.00058 0.00146 0.00132
O13 -0.00030 -0.00012 0.00030
O14 0.00001 0.00011 0.00408
O15 0.00169 -0.00051 -0.00108
O16 -0.00172 -0.00137 -0.00041
O17 -0.00105 -0.00147 0.00160
O18 -0.00037 -0.00034 -0.00262
O19 0.00189 -0.00355 -0.00119
O20 0.00106 0.00349 0.00112
O21 0.00090 -0.00014 0.00031
O22 -0.00369 -0.00393 0.00203
O23 -0.00065 0.00145 -0.00254
O24 0.00001 0.00003 -0.00230
Na1 0.00068 -0.00189 0.00134
Na2 -0.00377 -0.00266 -0.00203
Na3 -0.00399 -0.00745 -0.00144
P1 -0.00035 0.00181 -0.00028
V1 0.00084 0.00289 0.00090
V2 -0.00150 -0.00274 0.00058
As1 -0.05810 -0.10560 -0.10403
Nb1 0.00092 0.00441 -0.00389
Nb2 0.00048 0.00068 -0.00154
Cs1 0.00242 -0.00016 -0.00012
Cs2 -0.00118 -0.00101 0.00076
Cs3 -0.00044 0.00087 0.00159
Cs4 -0.00029 0.00043 -0.00109
Cs5 0.00288 0.00096 -0.00059
Cs6 0.00034 -0.00097 -0.00031
Cs7 0.00136 -0.00180 -0.00135
Cs8 0.00068 -0.00217 0.00029
Cs9 -0.00028 0.00095 -0.00258
Cs10 -0.00077 0.00013 0.00083
Cs11 -0.00112 0.00014 0.00118
Cs12 0.00007 0.00034 0.00156
Cs13 0.00123 0.00018 0.00022
Cs14 -0.00155 0.00765 -0.00119
Cs15 -0.00015 0.00013 0.00142

O5 moved by 0.00404 0.00004 0.01445
O1 0.00019 0.00026 0.00324
O2 0.02413 0.00439 0.00205
O3 0.00079 -0.00043 0.00383
O4 -0.00074 -0.00318 0.00303
O5 -0.18554 -0.14198 -0.35170
O6 0.00076 -0.00061 -0.00062
O7 0.00313 0.02015 0.00162
O8 -0.00226 0.00996 0.00468
O9 0.00070 -0.00075 0.00417
O10 -0.00004 0.00035 0.03507
O11 -0.00092 -0.00156 -0.00326
O12 -0.00195 0.00319 0.00756
O13 -0.00075 0.00113 0.00357
O14 -0.00055 0.00017 -0.00140
O15 -0.00167 0.00069 -0.00100
O16 -0.00124 -0.00121 0.00286
O17 -0.00029 0.00035 -0.00183
O18 0.00068 0.00018 0.00193
O19 -0.00018 -0.00005 -0.00294
O20 0.00959 -0.00024 0.00527
O21 0.00085 -0.00080 0.00332
O22 0.00361 0.00378 -0.00585
O23 0.00042 0.00157 0.00011
O24 0.00042 0.00016 0.00230
Na1 0.00017 -0.00152 -0.00115
Na2 -0.00127 0.00437 0.00732
Na3 0.00914 0.00456 0.01227
P1 -0.00026 0.00120 -0.00638
V1 0.00378 -0.00755 -0.00134
V2 -0.00440 -0.00196 -0.00556
As1 0.13999 0.10662 0.29060
Nb1 -0.00198 -0.00255 0.00490
Nb2 0.00196 0.00016 -0.00898
Cs1 -0.00118 -0.00263 -0.00331
Cs2 0.00285 -0.00029 0.00396
Cs3 -0.00074 0.00052 -0.00196
Cs4 -0.00222 0.00325 -0.00279
Cs5 0.00070 0.00004 0.00577
Cs6 -0.00012 -0.00121 -0.00402
Cs7 -0.00168 0.00142 0.00439
Cs8 0.00160 0.00103 -0.00317
Cs9 0.00156 0.00348 -0.00440
Cs10 -0.00031 0.00050 -0.00168
Cs11 0.00199 -0.00231 -0.00274
Cs12 0.00018 0.00001 -0.00121
Cs13 0.00128 0.00012 -0.00200
Cs14 0.00058 -0.00207 0.00424
Cs15 -0.00075 -0.00074 0.00123

O5 moved by -0.00404 -0.00004 -0.01445
O1 0.00217 -0.00008 -0.00151
O2 -0.02269 -0.00407 -0.00386
O3 0.00128 0.00222 -0.00537
O4 -0.00038 -0.00328 -0.00154
O5 0.20025 0.15222 0.37623
O6 -0.00098 0.00088 -0.00123
O7 0.00012 -0.02434 0.00044
O8 0.00152 -0.00634 -0.00394
O9 -0.00150 0.00116 -0.00345
O10 -0.00420 -0.00302 -0.02974
O11 -0.00018 0.00270 0.00141
O12 0.00051 0.00010 -0.00441
O13 -0.00026 -0.00049 -0.00128
O14 0.00070 0.00111 0.00601
O15 0.00413 0.00007 -0.00069
O16 -0.00204 -0.00061 -0.00270
O17 -0.00287 -0.00002 0.00316
O18 -0.00084 0.00012 -0.00495
O19 -0.00002 0.00037 0.00239
O20 -0.01073 0.00322 -0.00689
O21 0.00090 0.00107 -0.00224
O22 -0.00139 -0.00300 0.00438
O23 -0.00137 -0.00237 -0.00261
O24 -0.00028 0.00027 -0.00545
Na1 0.00114 -0.00245 0.00327
Na2 -0.00095 -0.00419 -0.00612
Na3 -0.00606 -0.00488 -0.00764
P1 -0.00036 0.00089 0.00394
V1 -0.00160 0.00087 0.00305
V2 0.00185 0.00120 0.00738
As1 -0.15671 -0.11212 -0.32041
Nb1 0.00143 0.00050 -0.00688
Nb2 -0.00109 0.00249 0.00384
Cs1 0.00290 0.00124 0.00026
Cs2 -0.00173 0.00054 -0.00391
Cs3 -0.00028 0.00140 0.00380
Cs4 0.00240 -0.00189 0.00153
Cs5 -0.00036 -0.00067 -0.00362
Cs6 0.00086 -0.00023 0.00277
Cs7 0.00257 0.00030 -0.00526
Cs8 -0.00016 -0.00258 0.00514
Cs9 -0.00258 -0.00198 0.00082
Cs10 -0.00118 -0.00044 0.00276
Cs11 -0.00201 0.00183 0.00156
Cs12 0.00002 0.00070 0.00324
Cs13 0.00109 -0.00023 0.00173
Cs14 -0.00144 0.00247 -0.00475
Cs15 0.00039 -0.00068 0.00133

O6 moved by 0.01500 0.00000 0.00000
O1 0.00104 0.00065 0.00283
O2 0.00198 0.00049 -0.00250
O3 0.02516 0.02260 -0.04464
O4 0.00072 -0.00250 0.00037
O5 0.00386 -0.00141 -0.00050
O6 -0.41718 0.07108 0.00193
O7 0.00280 -0.00156 0.00061
O8 0.00413 0.00094 0.00021
O9 -0.00028 0.00034 0.00136
O10 -0.00161 -0.00111 0.00259
O11 0.00229 -0.00121 -0.00166
O12 0.00256 0.00179 0.00337
O13 -0.00099 0.00114 0.00020
O14 0.00000 0.00057 0.00279
O15 0.00271 -0.00113 -0.00057
O16 -0.00451 -0.00183 0.00170
O17 -0.00545 0.00016 -0.00231
O18 0.00250 -0.00117 -0.00010
O19 -0.00171 0.00281 0.00198
O20 0.02316 0.01988 0.04284
O21 -0.00011 -0.00045 -0.00020
O22 0.00002 -0.00160 0.00183
O23 -0.00026 -0.05465 -0.00087
O24 -0.00256 0.00066 -0.00356
Na1 -0.00303 -0.00477 0.00259
Na2 -0.00587 -0.00194 -0.00155
Na3 -0.00411 0.00225 -0.00149
P1 0.00380 0.00103 0.00056
V1 -0.00349 -0.00074 0.00006
V2 0.36223 -0.05423 -0.00196
As1 -0.00342 0.00299 -0.00156
Nb1 0.00446 -0.00123 -0.00210
Nb2 -0.00176 0.00042 -0.00510
Cs1 0.00093 -0.00081 -0.00080
Cs2 0.00490 -0.00077 0.00000
Cs3 -0.00463 0.00321 0.00393
Cs4 0.00008 0.00083 -0.00019
Cs5 0.00452 -0.00035 0.00161
Cs6 0.00132 -0.00041 0.00242
Cs7 0.00163 0.00111 -0.00290
Cs8 -0.00488 -0.00023 0.00068
Cs9 -0.00039 0.00099 -0.00206
Cs10 0.00531 -0.00069 -0.00029
Cs11 0.00003 -0.00043 -0.00087
Cs12 0.00472 -0.00144 0.00096
Cs13 0.00037 0.00030 -0.00039
Cs14 -0.00163 0.00041 -0.00002
Cs15 0.00065 -0.00004 0.00076

O6 moved by -0.01500 0.00000 0.00000
O1 0.00126 -0.00049 -0.00115
O2 0.00007 -0.00006 0.00078
O3 -0.02326 -0.02139 0.04420
O4 -0.00186 -0.00395 0.00114
O5 -0.00357 -0.00133 -0.00023
O6 0.44923 -0.07755 -0.00389
O7 0.00037 -0.00222 0.00131
O8 -0.00492 0.00269 0.00051
O9 -0.00052 0.00008 -0.00067
O10 -0.00262 -0.00151 0.00406
O11 -0.00346 0.00227 -0.00015
O12 -0.00406 0.00150 -0.00017
O13 0.00000 -0.00051 0.00210
O14 0.00014 0.00070 0.00175
O15 -0.00034 0.00193 -0.00110
O16 0.00128 0.00003 -0.00158
O17 0.00235 0.00018 0.00368
O18 -0.00269 0.00146 -0.00290
O19 0.00155 -0.00254 -0.00255
O20 -0.02454 -0.01739 -0.04555
O21 0.00189 0.00073 0.00130
O22 0.00228 0.00245 -0.00332
O23 -0.00016 0.05512 -0.00163
O24 0.00276 -0.00022 0.00043
Na1 0.00436 0.00084 -0.00052
Na2 0.00361 0.00230 0.00275
Na3 0.00635 -0.00330 0.00560
P1 -0.00450 0.00106 -0.00303
V1 0.00579 -0.00592 0.00160
V2 -0.39792 0.06008 0.00394
As1 0.00148 0.00442 -0.00345
Nb1 -0.00510 -0.00084 0.00019
Nb2 0.00271 0.00222 -0.00004
Cs1 0.00078 -0.00060 -0.00227
Cs2 -0.00375 0.00110 -0.00006
Cs3 0.00364 -0.00134 -0.00215
Cs4 0.00007 0.00055 -0.00106
Cs5 -0.00412 -0.00034 0.00042
Cs6 -0.00062 -0.00105 -0.00372
Cs7 -0.00081 0.00061 0.00207
Cs8 0.00704 -0.00131 0.00117
Cs9 -0.00060 0.00053 -0.00152
Cs10 -0.00681 0.00066 0.00145
Cs11 -0.00003 -0.00007 -0.00028
Cs12 -0.00451 0.00225 0.00112
Cs13 0.00203 -0.00041 0.00013
Cs14 0.00080 -0.00007 -0.00049
Cs15 -0.00106 -0.00142 0.00178

O6 moved by 0.00041 0.01499 -0.00001
O1 0.00089 -0.00170 0.00046
O2 0.00095 -0.00154 -0.00108
O3 0.00670 -0.01109 0.00998
O4 -0.00056 -0.00397 0.00152
O5 0.00014 -0.00222 -0.00105
O6 0.06138 -0.07815 0.00764
O7 0.00083 -0.00274 0.00139
O8 -0.00081 0.00505 0.00104
O9 -0.00043 0.00004 0.00012
O10 -0.00215 -0.00154 0.00323
O11 -0.00149 0.00137 -0.00130
O12 -0.00153 0.00073 0.00118
O13 -0.00028 0.00030 0.00117
O14 0.00003 0.00076 0.00183
O15 -0.00038 0.00461 -0.00043
O16 -0.00031 0.00139 -0.00107
O17 -0.00164 0.00308 0.00012
O18 -0.00083 0.00122 -0.00110
O19 0.00060 0.00085 0.00032
O20 0.00532 -0.00978 -0.01181
O21 0.00134 0.00103 0.00063
O22 0.00093 0.00158 -0.00186
O23 -0.03083 0.00179 -0.00164
O24 0.00080 0.00176 -0.00156
Na1 0.00080 -0.00144 0.00086
Na2 -0.00052 0.00068 0.00083
Na3 0.00207 -0.00083 0.00289
P1 -0.00196 -0.00001 -0.00127
V1 0.00336 -0.00752 0.00014
V2 -0.04325 0.08019 0.00149
As1 -0.00056 0.00544 -0.00199
Nb1 -0.00042 -0.00290 -0.00053
Nb2 0.00100 0.00296 -0.00230
Cs1 0.00085 -0.00068 -0.00196
Cs2 0.00042 0.00445 -0.00161
Cs3 0.00019 0.00026 -0.00001
Cs4 0.00008 0.00063 -0.00044
Cs5 0.00040 0.00313 0.00460
Cs6 0.00016 -0.00027 -0.00101
Cs7 0.00025 0.00140 0.00007
Cs8 0.00207 0.00092 0.00088
Cs9 -0.00049 0.00063 -0.00184
Cs10 -0.00199 0.00677 -0.00544
Cs11 -0.00001 -0.00015 -0.00024
Cs12 -0.00069 -0.00155 -0.00197
Cs13 0.00157 -0.00068 0.00013
Cs14 -0.00045 -0.00061 -0.00017
Cs15 -0.00156 -0.00371 0.00111

O6 moved by -0.00041 -0.01499 0.00001
O1 0.00146 0.00190 0.00128
O2 0.00114 0.00198 -0.00069
O3 -0.00454 0.01315 -0.01176
O4 -0.00055 -0.00249 -0.00003
O5 0.00025 -0.00052 0.00041
O6 -0.06321 0.07926 -0.00940
O7 0.00238 -0.00101 0.00052
O8 0.00010 -0.00151 -0.00031
O9 -0.00037 0.00038 0.00056
O10 -0.00206 -0.00107 0.00342
O11 0.00041 -0.00022 -0.00052
O12 0.00012 0.00256 0.00193
O13 -0.00073 0.00035 0.00111
O14 0.00010 0.00051 0.00272
O15 0.00291 -0.00387 -0.00124
O16 -0.00301 -0.00323 0.00125
O17 -0.00156 -0.00274 0.00117
O18 0.00069 -0.00091 -0.00189
O19 -0.00080 -0.00052 -0.00086
O20 -0.00639 0.01305 0.01048
O21 0.00040 -0.00077 0.00045
O22 0.00133 -0.00077 0.00041
O23 0.02921 -0.00274 -0.00085
O24 -0.00069 -0.00133 -0.00159
Na1 0.00049 -0.00257 0.00128
Na2 -0.00180 -0.00039 0.00028
Na3 0.00012 -0.00013 0.00113
P1 0.00140 0.00211 -0.00117
V1 -0.00127 0.00086 0.00153
V2 0.04260 -0.08213 0.00026
As1 -0.00148 0.00193 -0.00306
Nb1 -0.00011 0.00083 -0.00139
Nb2 -0.00015 -0.00031 -0.00281
Cs1 0.00086 -0.00073 -0.00108
Cs2 0.00081 -0.00396 0.00136
Cs3 -0.00122 0.00169 0.00186
Cs4 0.00007 0.00075 -0.00080
Cs5 0.00004 -0.00388 -0.00270
Cs6 0.00058 -0.00118 -0.00023
Cs7 0.00060 0.00033 -0.00094
Cs8 -0.00074 -0.00245 0.00094
Cs9 -0.00050 0.00090 -0.00175
Cs10 0.00058 -0.00700 0.00688
Cs11 0.00001 -0.00036 -0.00092
Cs12 0.00091 0.00237 0.00406
Cs13 0.00080 0.00058 -0.00040
Cs14 -0.00041 0.00096 -0.00034
Cs15 0.00123 0.00231 0.00143

O6 moved by 0.00404 0.00004 0.01445
O1 0.00280 0.00079 0.00438
O2 0.00020 0.00002 0.00102
O3 -0.01048 0.01344 -0.02450
O4 0.00040 -0.00257 0.00155
O5 0.00017 -0.00124 0.00022
O6 -0.11362 0.02832 -0.06853
O7 0.00091 -0.00185 0.00220
O8 0.00034 0.00099 -0.00129
O9 0.00032 -0.00045 0.00360
O10 -0.00275 -0.00179 0.00499
O11 -0.00023 0.00128 -0.00329
O12 0.00096 0.00195 0.00272
O13 -0.00146 0.00106 0.00201
O14 0.00066 0.00080 0.00538
O15 0.00129 -0.00030 -0.00446
O16 -0.00415 -0.00204 0.00321
O17 -0.00044 0.00072 0.00296
O18 0.00062 -0.00122 -0.00434
O19 0.00047 0.00105 0.00088
O20 0.02299 -0.00074 -0.00203
O21 -0.00025 -0.00073 0.00135
O22 0.00148 -0.00025 0.00008
O23 -0.00132 -0.01481 -0.00561
O24 -0.00244 0.00006 -0.00162
Na1 -0.00005 -0.00251 0.00177
Na2 -0.00223 -0.00050 0.00040
Na3 -0.00054 0.00042 0.00175
P1 0.00349 0.00133 -0.00230
V1 0.00020 -0.00238 0.00497
V2 0.10098 -0.01511 0.07384
As1 0.00056 0.00389 -0.00489
Nb1 -0.00158 -0.00125 -0.00412
Nb2 -0.00276 0.00065 -0.00715
Cs1 0.00072 -0.00064 -0.00318
Cs2 0.00116 -0.00318 0.00390
Cs3 -0.00131 0.00118 0.00220
Cs4 0.00003 0.00074 -0.00199
Cs5 0.00198 0.00257 0.00841
Cs6 0.00139 -0.00078 -0.00104
Cs7 0.00006 0.00098 -0.00246
Cs8 -0.00074 -0.00055 0.00349
Cs9 -0.00055 0.00102 -0.00329
Cs10 0.00127 -0.00573 0.00854
Cs11 0.00007 -0.00033 -0.00226
Cs12 0.00121 -0.00201 0.00113
Cs13 0.00035 0.00027 -0.00118
Cs14 0.00005 0.00017 -0.00049
Cs15 -0.00022 -0.00076 0.00304

O6 moved by -0.00404 -0.00004 -0.01445
O1 -0.00044 -0.00060 -0.00260
O2 0.00188 0.00043 -0.00277
O3 0.01256 -0.01169 0.02280
O4 -0.00150 -0.00387 -0.00005
O5 0.00019 -0.00149 -0.00087
O6 0.11328 -0.02739 0.06552
O7 0.00230 -0.00191 -0.00028
O8 -0.00104 0.00255 0.00201
O9 -0.00111 0.00086 -0.00289
O10 -0.00147 -0.00083 0.00166
O11 -0.00087 -0.00015 0.00148
O12 -0.00235 0.00134 0.00040
O13 0.00045 -0.00041 0.00027
O14 -0.00052 0.00047 -0.00082
O15 0.00120 0.00107 0.00277
O16 0.00083 0.00020 -0.00302
O17 -0.00275 -0.00039 -0.00165
O18 -0.00076 0.00151 0.00132
O19 -0.00067 -0.00074 -0.00142
O20 -0.02465 0.00387 0.00074
O21 0.00198 0.00099 -0.00026
O22 0.00079 0.00107 -0.00152
O23 0.00043 0.01361 0.00314
O24 0.00254 0.00036 -0.00154
Na1 0.00135 -0.00149 0.00037
Na2 -0.00009 0.00080 0.00073
Na3 0.00272 -0.00141 0.00226
P1 -0.00405 0.00078 -0.00015
V1 0.00194 -0.00428 -0.00328
V2 -0.10322 0.01452 -0.07106
As1 -0.00259 0.00349 -0.00017
Nb1 0.00103 -0.00082 0.00218
Nb2 0.00357 0.00199 0.00199
Cs1 0.00098 -0.00077 0.00013
Cs2 0.00005 0.00361 -0.00399
Cs3 0.00027 0.00076 -0.00032
Cs4 0.00012 0.00064 0.00074
Cs5 -0.00151 -0.00349 -0.00663
Cs6 -0.00064 -0.00067 -0.00020
Cs7 0.00079 0.00076 0.00160
Cs8 0.00215 -0.00098 -0.00167
Cs9 -0.00045 0.00052 -0.00031
Cs10 -0.00270 0.00536 -0.00712
Cs11 -0.00007 -0.00017 0.00109
Cs12 -0.00097 0.00278 0.00096
Cs13 0.00202 -0.00036 0.00092
Cs14 -0.00091 0.00018 -0.00003
Cs15 -0.00014 -0.00066 -0.00050

O7 moved by 0.01500 0.00000 0.00000
O1 0.00232 0.00098 0.00010
O2 0.01363 -0.03022 -0.00162
O3 0.00110 0.00091 -0.00082
O4 -0.00026 -0.00316 0.00086
O5 -0.01159 0.01078 0.00444
O6 0.00110 -0.00067 -0.00197
O7 -0.08470 0.06475 -0.01209
O8 -0.00064 0.00216 0.00084
O9 0.00252 -0.00081 0.00173
O10 -0.01426 0.00758 -0.00011
O11 -0.00259 -0.00049 0.00101
O12 -0.00069 0.00164 0.00173
O13 -0.00218 0.00090 0.00238
O14 0.00213 0.00044 0.00123
O15 -0.00038 0.00085 -0.00170
O16 -0.00306 -0.00183 -0.00122
O17 0.00259 0.00129 0.00051
O18 -0.00005 0.00019 -0.00123
O19 0.00902 -0.00578 0.00022
O20 0.00138 0.00204 0.00069
O21 0.00007 0.00011 0.00088
O22 0.00167 -0.00001 -0.00026
O23 -0.00025 -0.00042 -0.00125
O24 -0.00033 0.00041 -0.00150
Na1 0.00063 -0.00198 0.00092
Na2 0.00748 0.00121 0.00613
Na3 0.00040 -0.00080 0.00142
P1 0.00212 0.00038 -0.00129
V1 0.00279 -0.00311 0.00012
V2 -0.00295 -0.00042 0.00037
As1 0.07233 -0.05231 -0.00139
Nb1 -0.00702 0.00334 0.00074
Nb2 -0.00124 0.00112 -0.00340
Cs1 0.00791 0.00068 0.00235
Cs2 0.00085 0.00113 0.00118
Cs3 -0.00052 0.00096 0.00083
Cs4 0.00003 0.00145 -0.00202
Cs5 0.00135 -0.00144 0.00246
Cs6 0.00106 -0.00064 -0.00061
Cs7 -0.00617 -0.00111 -0.00041
Cs8 0.00120 -0.00072 0.00055
Cs9 -0.00074 0.00058 -0.00124
Cs10 -0.00074 0.00000 0.00103
Cs11 0.00302 0.00014 -0.00214
Cs12 0.00010 0.00040 0.00121
Cs13 0.00037 -0.00014 -0.00036
Cs14 0.00195 0.00031 -0.00029
Cs15 -0.00077 -0.00068 0.00101

O7 moved by -0.01500 0.00000 0.00000
O1 0.00001 -0.00079 0.00163
O2 -0.01183 0.03133 -0.00011
O3 0.00095 0.00088 -0.00070
O4 -0.00086 -0.00329 0.00064
O5 0.01182 -0.01371 -0.00516
O6 -0.00133 0.00095 0.00014
O7 0.08718 -0.06729 0.01364
O8 -0.00009 0.00139 -0.00013
O9 -0.00332 0.00126 -0.00107
O10 0.00997 -0.01043 0.00686
O11 0.00148 0.00164 -0.00284
O12 -0.00074 0.00165 0.00139
O13 0.00119 -0.00026 -0.00011
O14 -0.00200 0.00081 0.00331
O15 0.00288 -0.00009 0.00003
O16 -0.00023 -0.00002 0.00137
O17 -0.00573 -0.00096 0.00081
O18 -0.00011 0.00012 -0.00179
O19 -0.00914 0.00601 -0.00076
O20 -0.00259 0.00099 -0.00229
O21 0.00168 0.00015 0.00021
O22 0.00058 0.00082 -0.00119
O23 -0.00072 -0.00039 -0.00124
O24 0.00047 0.00001 -0.00164
Na1 0.00068 -0.00200 0.00120
Na2 -0.00928 -0.00089 -0.00428
Na3 0.00186 -0.00018 0.00264
P1 -0.00273 0.00174 -0.00116
V1 -0.00064 -0.00356 0.00156
V2 0.00043 -0.00033 0.00142
As1 -0.07328 0.05842 -0.00366
Nb1 0.00645 -0.00534 -0.00264
Nb2 0.00211 0.00151 -0.00169
Cs1 -0.00654 -0.00221 -0.00575
Cs2 0.00027 -0.00088 -0.00116
Cs3 -0.00049 0.00096 0.00101
Cs4 0.00010 -0.00006 0.00077
Cs5 -0.00114 0.00082 -0.00022
Cs6 -0.00033 -0.00082 -0.00066
Cs7 0.00701 0.00280 -0.00044
Cs8 0.00024 -0.00082 0.00129
Cs9 -0.00024 0.00097 -0.00236
Cs10 -0.00076 0.00006 0.00004
Cs11 -0.00292 -0.00067 0.00081
Cs12 0.00010 0.00033 0.00081
Cs13 0.00201 0.00005 0.00011
Cs14 -0.00281 0.00004 -0.00021
Cs15 0.00041 -0.00074 0.00153

O7 moved by 0.00041 0.01499 -0.00001
O1 0.00145 -0.00109 0.00099
O2 -0.02210 0.01080 -0.00069
O3 0.00102 0.00055 -0.00056
O4 -0.00063 -0.00384 0.00010
O5 0.00662 0.02828 0.02133
O6 0.00025 -0.00077 -0.00101
O7 0.06910 -0.45973 -0.00211
O8 -0.00103 0.00561 0.00112
O9 0.00004 -0.00340 0.00073
O10 0.00111 0.02556 -0.01752
O11 0.00042 0.00273 -0.00815
O12 -0.00099 0.00137 0.00201
O13 -0.00099 0.00116 0.00278
O14 -0.00023 0.00322 0.00435
O15 0.00251 0.00100 -0.00096
O16 -0.00168 0.00062 0.00025
O17 0.00142 0.00330 0.00036
O18 -0.00033 -0.00006 -0.00252
O19 -0.00539 0.00121 -0.00079
O20 0.00089 0.00019 0.00054
O21 0.00110 0.00177 -0.00030
O22 0.00076 0.00495 -0.00235
O23 -0.00059 -0.00005 -0.00084
O24 0.00000 0.00076 -0.00149
Na1 0.00074 -0.00158 0.00094
Na2 -0.00014 0.00720 0.00249
Na3 -0.00130 -0.00338 0.00028
P1 -0.00021 -0.00158 -0.00165
V1 -0.00020 -0.00731 0.00403
V2 -0.00203 -0.00040 -0.00020
As1 -0.05417 0.38267 0.00074
Nb1 0.00040 -0.00691 -0.00148
Nb2 0.00072 0.00283 -0.00333
Cs1 0.00187 0.00388 -0.00087
Cs2 0.00188 -0.00269 -0.00179
Cs3 -0.00039 0.00057 0.00097
Cs4 0.00192 -0.00252 0.00146
Cs5 -0.00094 0.00373 0.00188
Cs6 0.00057 0.00040 0.00029
Cs7 -0.00027 0.00254 -0.00013
Cs8 0.00088 0.00045 -0.00043
Cs9 -0.00185 -0.00229 -0.00038
Cs10 -0.00081 0.00036 0.00043
Cs11 -0.00055 0.00288 -0.00091
Cs12 0.00003 0.00005 0.00102
Cs13 0.00110 -0.00085 -0.00049
Cs14 -0.00008 -0.00115 -0.00006
Cs15 0.00012 -0.00108 0.00189

O7 moved by -0.00041 -0.01499 0.00001
O1 0.00090 0.00126 0.00074
O2 0.02364 -0.01021 -0.00105
O3 0.00102 0.00124 -0.00097
O4 -0.00049 -0.00263 0.00139
O5 -0.00606 -0.03026 -0.02124
O6 -0.00048 0.00102 -0.00083
O7 -0.05842 0.41898 0.00376
O8 0.00028 -0.00200 -0.00034
O9 -0.00084 0.00380 -0.00003
O10 -0.00520 -0.02741 0.02346
O11 -0.00152 -0.00153 0.00633
O12 -0.00045 0.00192 0.00112
O13 -0.00002 -0.00050 -0.00047
O14 0.00038 -0.00192 0.00018
O15 -0.00005 -0.00021 -0.00071
O16 -0.00159 -0.00242 -0.00009
O17 -0.00465 -0.00294 0.00094
O18 0.00017 0.00037 -0.00047
O19 0.00518 -0.00080 0.00026
O20 -0.00209 0.00280 -0.00216
O21 0.00065 -0.00148 0.00137
O22 0.00158 -0.00411 0.00086
O23 -0.00038 -0.00079 -0.00164
O24 0.00014 -0.00032 -0.00164
Na1 0.00057 -0.00239 0.00117
Na2 -0.00219 -0.00692 -0.00140
Na3 0.00350 0.00240 0.00374
P1 -0.00041 0.00364 -0.00081
V1 0.00237 0.00059 -0.00238
V2 -0.00051 -0.00033 0.00200
As1 0.04494 -0.33953 -0.00563
Nb1 -0.00098 0.00475 -0.00041
Nb2 0.00015 -0.00015 -0.00180
Cs1 -0.00017 -0.00529 -0.00220
Cs2 -0.00071 0.00293 0.00178
Cs3 -0.00062 0.00135 0.00086
Cs4 -0.00174 0.00389 -0.00269
Cs5 0.00130 -0.00436 0.00027
Cs6 0.00016 -0.00184 -0.00155
Cs7 0.00114 -0.00076 -0.00071
Cs8 0.00057 -0.00197 0.00226
Cs9 0.00083 0.00381 -0.00318
Cs10 -0.00068 -0.00030 0.00064
Cs11 0.00055 -0.00340 -0.00027
Cs12 0.00018 0.00067 0.00100
Cs13 0.00127 0.00074 0.00022
Cs14 -0.00075 0.00095 -0.00036
Cs15 -0.00048 -0.00035 0.00064

O7 moved by 0.00404 0.00004 0.01445
O1 0.00097 -0.00041 0.00257
O2 0.00304 -0.00682 -0.01341
O3 0.00044 0.00017 0.00203
O4 -0.00093 -0.00380 0.00190
O5 0.00018 0.03229 0.00064
O6 -0.00012 0.00034 0.00012
O7 -0.03461 0.01338 -0.08561
O8 -0.00014 0.00152 0.00140
O9 0.00051 -0.00291 0.00270
O10 -0.00625 -0.02580 -0.00045
O11 -0.00215 -0.00560 0.00707
O12 -0.00149 0.00255 0.00450
O13 -0.00106 0.00167 0.00405
O14 -0.00018 0.00198 -0.00343
O15 -0.00099 0.00010 -0.00002
O16 -0.00116 -0.00017 0.00230
O17 -0.00106 0.00064 -0.00213
O18 0.00091 0.00082 0.00282
O19 0.00423 -0.00373 -0.00364
O20 0.00179 0.00296 0.00191
O21 0.00107 0.00049 0.00189
O22 0.00272 0.00151 -0.00242
O23 -0.00037 0.00020 -0.00043
O24 0.00034 0.00050 0.00170
Na1 0.00042 -0.00199 -0.00058
Na2 0.00646 0.00231 0.01413
Na3 -0.00091 -0.00146 0.00106
P1 -0.00028 -0.00075 -0.00542
V1 0.00323 -0.00076 -0.00467
V2 -0.00166 -0.00095 -0.00258
As1 0.02057 -0.01406 0.06368
Nb1 -0.00279 0.00058 0.00665
Nb2 0.00123 0.00197 -0.00688
Cs1 0.00782 0.00136 0.00588
Cs2 0.00183 -0.00018 0.00036
Cs3 -0.00060 0.00103 -0.00089
Cs4 -0.00074 0.00126 -0.00028
Cs5 0.00209 -0.00034 0.00295
Cs6 0.00018 -0.00026 -0.00262
Cs7 -0.00154 0.00064 0.00268
Cs8 0.00087 -0.00112 -0.00208
Cs9 0.00002 0.00140 -0.00193
Cs10 -0.00053 0.00003 -0.00141
Cs11 -0.00240 -0.00060 0.00517
Cs12 0.00013 0.00038 -0.00060
Cs13 0.00120 -0.00056 -0.00171
Cs14 0.00032 0.00043 0.00273
Cs15 -0.00061 -0.00023 0.00030

O7 moved by -0.00404 -0.00004 -0.01445
O1 0.00137 0.00061 -0.00084
O2 -0.00079 0.00712 0.01174
O3 0.00161 0.00162 -0.00356
O4 -0.00019 -0.00264 -0.00039
O5 0.00021 -0.03461 -0.00132
O6 -0.00010 -0.00008 -0.00197
O7 0.03613 -0.01480 0.08635
O8 -0.00059 0.00202 -0.00069
O9 -0.00132 0.00338 -0.00202
O10 0.00216 0.02338 0.00723
O11 0.00103 0.00667 -0.00880
O12 0.00006 0.00074 -0.00137
O13 0.00006 -0.00104 -0.00179
O14 0.00031 -0.00074 0.00801
O15 0.00345 0.00067 -0.00166
O16 -0.00212 -0.00167 -0.00214
O17 -0.00210 -0.00033 0.00346
O18 -0.00107 -0.00051 -0.00582
O19 -0.00442 0.00405 0.00308
O20 -0.00298 0.00007 -0.00352
O21 0.00068 -0.00024 -0.00079
O22 -0.00045 -0.00070 0.00095
O23 -0.00060 -0.00102 -0.00206
O24 -0.00019 -0.00007 -0.00485
Na1 0.00089 -0.00198 0.00270
Na2 -0.00759 -0.00196 -0.01172
Na3 0.00315 0.00047 0.00300
P1 -0.00034 0.00288 0.00298
V1 -0.00104 -0.00588 0.00632
V2 -0.00088 0.00020 0.00438
As1 -0.02209 0.01888 -0.06854
Nb1 0.00223 -0.00262 -0.00860
Nb2 -0.00036 0.00066 0.00178
Cs1 -0.00659 -0.00294 -0.00925
Cs2 -0.00070 0.00044 -0.00032
Cs3 -0.00041 0.00089 0.00273
Cs4 0.00087 0.00014 -0.00100
Cs5 -0.00175 -0.00029 -0.00079
Cs6 0.00056 -0.00121 0.00136
Cs7 0.00238 0.00108 -0.00352
Cs8 0.00058 -0.00043 0.00390
Cs9 -0.00100 0.00015 -0.00167
Cs10 -0.00096 0.00003 0.00248
Cs11 0.00261 0.00005 -0.00656
Cs12 0.00007 0.00034 0.00262
Cs13 0.00118 0.00048 0.00145
Cs14 -0.00117 -0.00011 -0.00324
Cs15 0.00024 -0.00119 0.00224

O8 moved by 0.01500 0.00000 0.00000
O1 0.00100 -0.00009 0.00037
O2 0.00013 0.00044 -0.00017
O3 0.00071 -0.00020 0.00064
O4 -0.00175 -0.00369 0.00133
O5 -0.00190 -0.00266 -0.00171
O6 0.00444 -0.00046 -0.00146
O7 0.00133 -0.00254 0.00127
O8 -0.10791 0.12291 0.03078
O9 -0.00043 0.00014 0.00017
O10 -0.00240 -0.00150 0.00324
O11 -0.01764 -0.00132 0.01691
O12 -0.00096 0.00066 0.00109
O13 -0.00065 0.00052 0.00121
O14 0.00011 0.00072 0.00149
O15 0.01667 -0.02419 -0.00550
O16 -0.00080 -0.00071 -0.00016
O17 0.00007 -0.00030 0.00190
O18 -0.01585 0.00488 -0.01868
O19 -0.00018 0.00073 -0.00034
O20 -0.00033 0.00041 -0.00172
O21 0.00173 0.00099 0.00128
O22 0.00466 0.00178 -0.00430
O23 0.00759 -0.00757 0.00056
O24 0.00078 0.00091 -0.00087
Na1 0.00198 -0.00128 0.00131
Na2 0.00004 0.00102 0.00024
Na3 0.00858 -0.00296 -0.00041
P1 -0.00131 0.00002 -0.00136
V1 0.10853 -0.09347 -0.02298
V2 -0.00553 0.00623 0.00052
As1 0.00058 0.00444 -0.00183
Nb1 -0.00276 -0.00274 0.00028
Nb2 0.00097 0.00220 -0.00216
Cs1 0.00085 -0.00075 -0.00160
Cs2 0.00200 -0.00188 -0.00151
Cs3 0.00232 -0.00026 -0.00023
Cs4 0.00009 0.00071 -0.00085
Cs5 -0.00121 0.00084 0.00001
Cs6 0.00007 -0.00037 -0.00088
Cs7 -0.00016 0.00111 -0.00014
Cs8 0.00265 0.00170 0.00093
Cs9 -0.00056 0.00075 -0.00162
Cs10 -0.00206 0.00121 0.00130
Cs11 -0.00002 -0.00025 -0.00047
Cs12 -0.00202 -0.00068 0.00297
Cs13 0.00134 -0.00047 0.00067
Cs14 0.00208 -0.00131 0.00005
Cs15 -0.00485 -0.00373 0.00040

O8 moved by -0.01500 0.00000 0.00000
O1 0.00134 0.00028 0.00136
O2 0.00196 0.00000 -0.00159
O3 0.00132 0.00197 -0.00213
O4 0.00062 -0.00276 0.00017
O5 0.00225 -0.00008 0.00105
O6 -0.00462 0.00071 -0.00037
O7 0.00187 -0.00124 0.00065
O8 0.10619 -0.12048 -0.02997
O9 -0.00037 0.00028 0.00051
O10 -0.00182 -0.00112 0.00341
O11 0.01646 0.00220 -0.01865
O12 -0.00048 0.00261 0.00202
O13 -0.00036 0.00012 0.00108
O14 0.00003 0.00055 0.00303
O15 -0.01423 0.02569 0.00400
O16 -0.00247 -0.00112 0.00032
O17 -0.00322 0.00064 -0.00059
O18 0.01560 -0.00473 0.01554
O19 -0.00001 -0.00041 -0.00022
O20 -0.00088 0.00259 0.00010
O21 0.00002 -0.00073 -0.00020
O22 -0.00236 -0.00093 0.00277
O23 -0.00845 0.00663 -0.00300
O24 -0.00064 -0.00048 -0.00226
Na1 -0.00064 -0.00269 0.00081
Na2 -0.00231 -0.00069 0.00089
Na3 -0.00586 0.00152 0.00401
P1 0.00070 0.00208 -0.00110
V1 -0.10555 0.08823 0.02500
V2 0.00298 -0.00689 0.00125
As1 -0.00261 0.00296 -0.00321
Nb1 0.00218 0.00064 -0.00215
Nb2 -0.00011 0.00046 -0.00294
Cs1 0.00085 -0.00067 -0.00144
Cs2 -0.00116 0.00204 0.00138
Cs3 -0.00327 0.00212 0.00213
Cs4 0.00006 0.00067 -0.00039
Cs5 0.00155 -0.00143 0.00211
Cs6 0.00066 -0.00108 -0.00039
Cs7 0.00100 0.00063 -0.00069
Cs8 -0.00119 -0.00321 0.00090
Cs9 -0.00043 0.00078 -0.00196
Cs10 0.00054 -0.00114 -0.00023
Cs11 0.00002 -0.00025 -0.00068
Cs12 0.00220 0.00139 -0.00096
Cs13 0.00104 0.00036 -0.00091
Cs14 -0.00292 0.00164 -0.00060
Cs15 0.00452 0.00229 0.00212

O8 moved by 0.00041 0.01499 -0.00001
O1 0.00145 0.00092 0.00160
O2 0.00241 0.00191 -0.00001
O3 0.00099 0.00381 -0.00334
O4 0.00040 -0.00288 -0.00016
O5 0.00227 0.00466 0.00745
O6 -0.00089 0.00344 -0.00151
O7 0.00198 0.00189 0.00058
O8 0.12333 -0.38260 -0.08960
O9 -0.00023 0.00035 0.00116
O10 -0.00196 -0.00106 0.00549
O11 0.01150 0.04039 -0.02881
O12 -0.00059 0.00456 0.00174
O13 -0.00024 0.00035 0.00205
O14 0.00002 0.00036 0.00359
O15 -0.04832 -0.01243 -0.00454
O16 -0.00221 -0.00170 0.00120
O17 -0.00187 -0.00133 0.00037
O18 0.01645 0.00768 0.04337
O19 0.00062 -0.00116 -0.00224
O20 -0.00148 0.00503 -0.00009
O21 -0.00030 -0.00196 0.00026
O22 -0.00060 -0.00335 0.00238
O23 -0.00660 0.00320 -0.00347
O24 0.00043 -0.00190 0.00054
Na1 -0.00191 -0.00528 -0.00058
Na2 -0.00319 -0.00408 0.00289
Na3 0.00249 0.00269 0.00115
P1 0.00055 0.00323 -0.00391
V1 -0.09382 0.33692 0.07076
V2 0.00086 -0.00757 0.00269
As1 -0.00428 -0.00101 -0.00802
Nb1 0.00039 0.00292 -0.00162
Nb2 -0.00018 -0.00029 -0.00314
Cs1 0.00069 -0.00089 -0.00176
Cs2 -0.00225 0.00441 0.00013
Cs3 -0.00113 0.00770 0.00339
Cs4 -0.00010 0.00099 -0.00109
Cs5 0.00264 -0.00423 0.00406
Cs6 0.00067 -0.00147 -0.00054
Cs7 0.00085 -0.00010 -0.00126
Cs8 -0.00006 -0.01248 0.00170
Cs9 -0.00029 0.00113 -0.00227
Cs10 0.00141 -0.00339 -0.00153
Cs11 0.00018 -0.00054 -0.00110
Cs12 -0.00072 0.00366 0.00162
Cs13 0.00131 0.00100 -0.00273
Cs14 -0.00064 0.00587 0.00152
Cs15 -0.00005 0.00258 0.00162

O8 moved by -0.00041 -0.01499 0.00001
O1 0.00088 -0.00073 0.00015
O2 -0.00033 -0.00145 -0.00175
O3 0.00109 -0.00200 0.00179
O4 -0.00150 -0.00354 0.00165
O5 -0.00192 -0.00736 -0.00816
O6 0.00060 -0.00314 -0.00033
O7 0.00122 -0.00567 0.00132
O8 -0.11425 0.36237 0.08342
O9 -0.00057 0.00006 -0.00045
O10 -0.00225 -0.00154 0.00115
O11 -0.01230 -0.03852 0.02633
O12 -0.00086 -0.00124 0.00144
O13 -0.00076 0.00029 0.00025
O14 0.00012 0.00091 0.00099
O15 0.04976 0.01249 0.00265
O16 -0.00108 -0.00014 -0.00103
O17 -0.00127 0.00165 0.00094
O18 -0.01615 -0.00750 -0.04547
O19 -0.00081 0.00143 0.00167
O20 0.00032 -0.00200 -0.00150
O21 0.00204 0.00220 0.00082
O22 0.00280 0.00416 -0.00378
O23 0.00558 -0.00390 0.00096
O24 -0.00028 0.00231 -0.00368
Na1 0.00319 0.00129 0.00267
Na2 0.00086 0.00439 -0.00170
Na3 0.00018 -0.00405 0.00256
P1 -0.00115 -0.00110 0.00144
V1 0.08603 -0.31932 -0.06180
V2 -0.00338 0.00672 -0.00088
As1 0.00226 0.00838 0.00297
Nb1 -0.00093 -0.00493 -0.00033
Nb2 0.00105 0.00290 -0.00202
Cs1 0.00101 -0.00051 -0.00130
Cs2 0.00328 -0.00423 -0.00016
Cs3 0.00016 -0.00580 -0.00144
Cs4 0.00025 0.00038 -0.00017
Cs5 -0.00223 0.00361 -0.00189
Cs6 0.00006 0.00001 -0.00073
Cs7 -0.00001 0.00181 0.00041
Cs8 0.00148 0.01079 0.00012
Cs9 -0.00070 0.00040 -0.00133
Cs10 -0.00287 0.00343 0.00257
Cs11 -0.00018 0.00004 -0.00007
Cs12 0.00090 -0.00293 0.00041
Cs13 0.00107 -0.00108 0.00243
Cs14 -0.00023 -0.00544 -0.00215
Cs15 -0.00018 -0.00391 0.00094

O8 moved by 0.00404 0.00004 0.01445
O1 0.00088 -0.00004 0.00165
O2 0.00192 0.00096 0.00041
O3 0.00211 0.00101 -0.00240
O4 -0.00189 -0.00449 0.00302
O5 0.00080 0.00293 0.00327
O6 0.00096 0.00063 -0.00268
O7 0.00199 -0.00136 0.00195
O8 0.00002 -0.04971 -0.07085
O9 0.00004 -0.00047 0.00308
O10 -0.00230 -0.00146 0.00577
O11 0.00913 -0.00681 -0.01862
O12 -0.00123 0.00202 0.00263
O13 -0.00073 0.00111 0.00248
O14 0.00011 0.00074 0.00513
O15 -0.00726 -0.00755 -0.00816
O16 -0.00077 -0.00062 0.00136
O17 0.00020 -0.00082 0.00159
O18 -0.01013 0.02131 -0.00272
O19 -0.00026 -0.00121 -0.00124
O20 -0.00153 0.00160 -0.00363
O21 0.00197 0.00104 0.00309
O22 -0.00124 -0.00107 0.00099
O23 0.00221 -0.00244 -0.00420
O24 0.00117 0.00148 0.00000
Na1 0.00016 -0.00263 0.00066
Na2 -0.00083 -0.00019 0.00193
Na3 0.00086 0.00035 0.00823
P1 -0.00129 -0.00049 -0.00371
V1 0.00628 0.03629 0.08286
V2 -0.00256 0.00104 0.00459
As1 -0.00276 0.00235 -0.00681
Nb1 0.00006 0.00155 -0.00337
Nb2 0.00127 0.00264 -0.00566
Cs1 0.00044 -0.00044 -0.00295
Cs2 -0.00045 -0.00042 0.00264
Cs3 0.00033 0.00177 0.00534
Cs4 -0.00015 0.00067 -0.00243
Cs5 -0.00018 -0.00031 0.00238
Cs6 0.00000 -0.00021 -0.00162
Cs7 0.00064 0.00023 -0.00113
Cs8 0.00122 -0.00148 0.00350
Cs9 -0.00050 0.00089 -0.00340
Cs10 -0.00030 -0.00063 0.00028
Cs11 0.00021 -0.00015 -0.00206
Cs12 0.00121 0.00086 0.00068
Cs13 0.00156 -0.00039 -0.00185
Cs14 -0.00071 0.00263 -0.00389
Cs15 -0.00069 -0.00074 0.00386

O8 moved by -0.00404 -0.00004 -0.01445
O1 0.00145 0.00022 0.00007
O2 0.00015 -0.00053 -0.00217
O3 -0.00006 0.00076 0.00087
O4 0.00075 -0.00198 -0.00152
O5 -0.00045 -0.00573 -0.00396
O6 -0.00118 -0.00038 0.00085
O7 0.00120 -0.00241 -0.00003
O8 -0.00146 0.05494 0.07205
O9 -0.00084 0.00089 -0.00241
O10 -0.00192 -0.00116 0.00087
O11 -0.01028 0.00778 0.01713
O12 -0.00021 0.00125 0.00047
O13 -0.00027 -0.00046 -0.00021
O14 0.00003 0.00054 -0.00060
O15 0.01015 0.00831 0.00660
O16 -0.00250 -0.00120 -0.00122
O17 -0.00339 0.00118 -0.00027
O18 0.00974 -0.02055 -0.00045
O19 0.00007 0.00154 0.00072
O20 0.00033 0.00139 0.00203
O21 -0.00020 -0.00074 -0.00200
O22 0.00354 0.00191 -0.00246
O23 -0.00317 0.00162 0.00171
O24 -0.00102 -0.00102 -0.00317
Na1 0.00117 -0.00133 0.00148
Na2 -0.00145 0.00053 -0.00083
Na3 0.00144 -0.00140 -0.00421
P1 0.00066 0.00256 0.00129
V1 -0.00375 -0.04469 -0.08223
V2 0.00002 -0.00177 -0.00280
As1 0.00077 0.00506 0.00179
Nb1 -0.00063 -0.00366 0.00145
Nb2 -0.00039 0.00003 0.00057
Cs1 0.00127 -0.00097 -0.00009
Cs2 0.00146 0.00060 -0.00273
Cs3 -0.00109 0.00003 -0.00297
Cs4 0.00030 0.00071 0.00119
Cs5 0.00053 -0.00028 -0.00030
Cs6 0.00073 -0.00123 0.00037
Cs7 0.00020 0.00151 0.00028
Cs8 0.00023 -0.00001 -0.00166
Cs9 -0.00050 0.00064 -0.00018
Cs10 -0.00121 0.00071 0.00082
Cs11 -0.00022 -0.00035 0.00091
Cs12 -0.00102 -0.00015 0.00137
Cs13 0.00082 0.00028 0.00161
Cs14 -0.00014 -0.00229 0.00326
Cs15 0.00034 -0.00069 -0.00132

O9 moved by 0.01500 0.00000 0.00000
O1 0.00698 -0.00524 0.01981
O2 0.00334 0.00077 0.00195
O3 0.00086 0.00072 -0.00107
O4 -0.00966 -0.01623 -0.00486
O5 0.00128 -0.00105 0.00051
O6 0.00001 0.00010 -0.00020
O7 0.00453 -0.00151 0.00110
O8 -0.00040 0.00196 0.00084
O9 -0.06670 0.03319 -0.07947
O10 0.00134 -0.00128 0.00249
O11 -0.00067 0.00032 -0.00010
O12 -0.01594 0.01619 0.00221
O13 0.00177 -0.00139 -0.00118
O14 -0.00284 0.00084 0.00089
O15 0.00123 0.00039 -0.00017
O16 0.00070 -0.00068 0.00118
O17 -0.00487 -0.00079 0.00313
O18 0.00006 0.00060 -0.00053
O19 -0.00095 0.00122 -0.00013
O20 -0.00047 0.00174 -0.00074
O21 0.00260 0.00046 -0.00070
O22 0.00076 -0.00068 -0.00025
O23 -0.00053 -0.00039 -0.00084
O24 0.00084 -0.00005 -0.00253
Na1 0.00135 -0.00217 0.00137
Na2 -0.00139 0.00007 0.00035
Na3 0.00094 -0.00036 0.00176
P1 -0.00456 0.00206 0.00026
V1 0.00113 -0.00338 -0.00037
V2 -0.00144 -0.00043 0.00053
As1 -0.00567 0.00312 -0.00298
Nb1 0.00409 -0.00100 -0.00123
Nb2 0.07367 -0.01835 0.05789
Cs1 0.00886 -0.00881 0.00189
Cs2 0.00070 0.00015 -0.00078
Cs3 -0.00004 0.00101 0.00087
Cs4 0.00101 -0.00108 -0.00095
Cs5 0.00037 -0.00041 -0.00012
Cs6 -0.00495 -0.00105 0.00174
Cs7 0.00318 0.00055 -0.00208
Cs8 0.00074 -0.00073 -0.00003
Cs9 -0.00191 0.00272 -0.00153
Cs10 -0.00129 -0.00057 -0.00046
Cs11 0.00090 -0.00161 0.00127
Cs12 -0.00045 0.00085 0.00020
Cs13 0.00301 0.00050 0.00093
Cs14 -0.00134 0.00036 -0.00078
Cs15 -0.00017 -0.00071 0.00088

O9 moved by -0.01500 0.00000 0.00000
O1 -0.00432 0.00556 -0.01847
O2 -0.00125 -0.00032 -0.00367
O3 0.00118 0.00106 -0.00045
O4 0.00839 0.00944 0.00638
O5 -0.00092 -0.00168 -0.00115
O6 -0.00023 0.00016 -0.00162
O7 -0.00132 -0.00224 0.00084
O8 -0.00034 0.00161 -0.00009
O9 0.06483 -0.03208 0.07925
O10 -0.00555 -0.00132 0.00418
O11 -0.00045 0.00080 -0.00167
O12 0.01430 -0.01278 0.00109
O13 -0.00278 0.00201 0.00341
O14 0.00297 0.00042 0.00364
O15 0.00125 0.00038 -0.00148
O16 -0.00397 -0.00116 -0.00106
O17 0.00167 0.00111 -0.00178
O18 -0.00021 -0.00028 -0.00243
O19 0.00076 -0.00092 -0.00041
O20 -0.00072 0.00128 -0.00084
O21 -0.00085 -0.00020 0.00176
O22 0.00151 0.00150 -0.00120
O23 -0.00044 -0.00043 -0.00163
O24 -0.00070 0.00048 -0.00064
Na1 -0.00001 -0.00183 0.00074
Na2 -0.00091 0.00024 0.00077
Na3 0.00128 -0.00064 0.00227
P1 0.00393 0.00006 -0.00266
V1 0.00104 -0.00330 0.00199
V2 -0.00109 -0.00033 0.00124
As1 0.00363 0.00424 -0.00210
Nb1 -0.00462 -0.00106 -0.00069
Nb2 -0.07171 0.02084 -0.06224
Cs1 -0.00691 0.00704 -0.00474
Cs2 0.00044 0.00010 0.00077
Cs3 -0.00095 0.00092 0.00095
Cs4 -0.00078 0.00251 -0.00026
Cs5 0.00001 -0.00020 0.00222
Cs6 0.00567 -0.00041 -0.00296
Cs7 -0.00232 0.00119 0.00126
Cs8 0.00071 -0.00080 0.00182
Cs9 0.00089 -0.00119 -0.00203
Cs10 -0.00022 0.00062 0.00152
Cs11 -0.00116 0.00097 -0.00237
Cs12 0.00063 -0.00012 0.00180
Cs13 -0.00062 -0.00060 -0.00117
Cs14 0.00048 -0.00001 0.00025
Cs15 -0.00019 -0.00071 0.00164

O9 moved by 0.00041 0.01499 -0.00001
O1 -0.01622 -0.00720 0.00366
O2 0.00166 -0.00222 -0.00073
O3 0.00158 0.00108 -0.00188
O4 -0.00284 0.00765 -0.01795
O5 -0.00020 -0.00232 -0.00118
O6 0.00002 -0.00004 -0.00161
O7 0.00065 -0.00543 -0.00199
O8 -0.00043 0.00193 -0.00031
O9 0.03036 -0.07721 0.10496
O10 -0.00214 -0.00407 0.00452
O11 -0.00036 0.00088 -0.00198
O12 0.01449 -0.01905 -0.00076
O13 -0.00179 0.00207 0.00490
O14 0.00055 0.00528 0.00183
O15 0.00135 0.00047 -0.00148
O16 -0.00120 0.00137 0.00131
O17 -0.00104 0.00255 -0.00038
O18 -0.00033 -0.00024 -0.00193
O19 0.00000 0.00060 -0.00172
O20 -0.00088 0.00106 -0.00162
O21 0.00130 0.00280 -0.00026
O22 0.00152 0.00144 -0.00153
O23 -0.00041 -0.00040 -0.00192
O24 0.00002 0.00128 -0.00020
Na1 0.00019 -0.00100 0.00079
Na2 -0.00093 0.00044 0.00141
Na3 0.00120 -0.00070 0.00256
P1 -0.00008 -0.00389 -0.00328
V1 0.00092 -0.00364 0.00201
V2 -0.00144 -0.00036 0.00232
As1 -0.00118 0.00880 -0.00246
Nb1 -0.00110 -0.00431 0.00079
Nb2 -0.01730 0.08627 -0.08270
Cs1 -0.00646 0.00894 -0.00462
Cs2 0.00052 -0.00002 0.00058
Cs3 -0.00109 0.00010 0.00191
Cs4 -0.00227 0.00007 -0.00362
Cs5 0.00008 -0.00004 0.00242
Cs6 0.00069 0.00126 -0.00158
Cs7 0.00004 0.00346 0.00109
Cs8 0.00077 -0.00069 0.00222
Cs9 0.00133 -0.00153 -0.00232
Cs10 -0.00057 0.00091 0.00048
Cs11 0.00012 0.00172 -0.00112
Cs12 0.00066 -0.00058 0.00197
Cs13 0.00063 -0.00598 -0.00290
Cs14 -0.00018 -0.00075 0.00042
Cs15 -0.00018 -0.00079 0.00186

O9 moved by -0.00041 -0.01499 0.00001
O1 0.01887 0.00746 -0.00187
O2 0.00042 0.00267 -0.00102
O3 0.00045 0.00071 0.00038
O4 0.00158 -0.01435 0.01901
O5 0.00056 -0.00040 0.00053
O6 -0.00025 0.00031 -0.00021
O7 0.00257 0.00170 0.00394
O8 -0.00030 0.00163 0.00105
O9 -0.03140 0.07888 -0.10395
O10 -0.00207 0.00146 0.00212
O11 -0.00075 0.00025 0.00020
O12 -0.01594 0.02248 0.00403
O13 0.00080 -0.00143 -0.00266
O14 -0.00042 -0.00403 0.00274
O15 0.00112 0.00030 -0.00018
O16 -0.00209 -0.00320 -0.00117
O17 -0.00213 -0.00222 0.00172
O18 0.00018 0.00056 -0.00106
O19 -0.00019 -0.00028 0.00119
O20 -0.00031 0.00196 0.00003
O21 0.00045 -0.00255 0.00132
O22 0.00075 -0.00063 0.00008
O23 -0.00056 -0.00043 -0.00056
O24 0.00012 -0.00085 -0.00297
Na1 0.00114 -0.00301 0.00132
Na2 -0.00136 -0.00013 -0.00029
Na3 0.00102 -0.00030 0.00147
P1 -0.00054 0.00600 0.00086
V1 0.00126 -0.00303 -0.00037
V2 -0.00110 -0.00038 -0.00056
As1 -0.00085 -0.00147 -0.00259
Nb1 0.00056 0.00226 -0.00275
Nb2 0.01790 -0.08464 0.07719
Cs1 0.00852 -0.01064 0.00179
Cs2 0.00062 0.00027 -0.00058
Cs3 0.00009 0.00184 -0.00008
Cs4 0.00251 0.00148 0.00242
Cs5 0.00030 -0.00057 -0.00031
Cs6 0.00005 -0.00272 0.00033
Cs7 0.00080 -0.00174 -0.00193
Cs8 0.00068 -0.00084 -0.00042
Cs9 -0.00233 0.00310 -0.00124
Cs10 -0.00093 -0.00088 0.00058
Cs11 -0.00022 -0.00231 0.00001
Cs12 -0.00047 0.00133 0.00004
Cs13 0.00175 0.00591 0.00268
Cs14 -0.00068 0.00111 -0.00094
Cs15 -0.00019 -0.00063 0.00066

O9 moved by 0.00404 0.00004 0.01445
O1 0.05327 0.00559 0.00234
O2 0.00663 0.00149 0.00347
O3 -0.00161 -0.00070 0.00452
O4 -0.01653 -0.05608 -0.00748
O5 0.00051 -0.00048 0.00367
O6 0.00090 -0.00011 0.00224
O7 0.00373 -0.00148 0.00294
O8 -0.00053 0.00261 0.00327
O9 -0.09190 0.10699 -0.36471
O10 -0.00082 0.00029 0.00081
O11 -0.00147 -0.00080 0.00350
O12 -0.02555 0.02875 0.03192
O13 0.00014 -0.00015 -0.00493
O14 -0.00239 -0.00087 -0.00169
O15 0.00169 0.00046 0.00202
O16 -0.00056 -0.00111 -0.00298
O17 -0.00260 -0.00107 0.00388
O18 0.00104 0.00224 0.00413
O19 -0.00061 -0.00269 0.00248
O20 0.00109 0.00267 0.00763
O21 0.00123 -0.00011 -0.00327
O22 0.00076 0.00313 0.00193
O23 -0.00092 -0.00006 0.00147
O24 0.00038 -0.00020 -0.00415
Na1 0.00369 -0.00471 -0.00052
Na2 -0.00034 0.00097 -0.00271
Na3 0.00170 -0.00091 -0.00156
P1 -0.00201 0.00214 0.00289
V1 0.00091 -0.00360 -0.00582
V2 -0.00237 -0.00086 -0.00754
As1 -0.00662 0.00228 -0.00415
Nb1 0.00138 0.00034 -0.00128
Nb2 0.07458 -0.07889 0.32067
Cs1 0.00500 -0.00501 0.00317
Cs2 0.00013 -0.00032 -0.00369
Cs3 0.00201 0.00287 -0.00227
Cs4 -0.00006 -0.00206 0.00619
Cs5 -0.00045 0.00023 -0.00319
Cs6 -0.00185 -0.00105 0.00365
Cs7 0.00146 0.00024 -0.00034
Cs8 0.00078 -0.00071 -0.00437
Cs9 -0.00083 0.00072 0.00473
Cs10 -0.00280 -0.00280 -0.00260
Cs11 0.00111 -0.00043 0.00723
Cs12 -0.00205 0.00276 -0.00222
Cs13 0.00182 0.00073 0.00433
Cs14 -0.00090 0.00034 -0.00222
Cs15 -0.00015 -0.00061 -0.00138

O9 moved by -0.00404 -0.00004 -0.01445
O1 -0.05202 -0.00557 -0.00046
O2 -0.00450 -0.00105 -0.00523
O3 0.00367 0.00249 -0.00605
O4 0.01586 0.05075 0.00946
O5 -0.00017 -0.00227 -0.00437
O6 -0.00113 0.00038 -0.00408
O7 -0.00053 -0.00231 -0.00108
O8 -0.00020 0.00096 -0.00256
O9 0.09646 -0.11552 0.38964
O10 -0.00338 -0.00292 0.00580
O11 0.00036 0.00193 -0.00533
O12 0.02468 -0.02609 -0.02927
O13 -0.00116 0.00082 0.00727
O14 0.00252 0.00216 0.00617
O15 0.00079 0.00031 -0.00370
O16 -0.00271 -0.00071 0.00320
O17 -0.00056 0.00142 -0.00260
O18 -0.00121 -0.00195 -0.00714
O19 0.00043 0.00298 -0.00306
O20 -0.00228 0.00033 -0.00925
O21 0.00053 0.00038 0.00439
O22 0.00153 -0.00226 -0.00342
O23 -0.00005 -0.00075 -0.00396
O24 -0.00023 0.00064 0.00107
Na1 -0.00240 0.00076 0.00262
Na2 -0.00194 -0.00065 0.00386
Na3 0.00052 -0.00010 0.00560
P1 0.00139 -0.00007 -0.00542
V1 0.00126 -0.00307 0.00751
V2 -0.00016 0.00011 0.00936
As1 0.00457 0.00514 -0.00081
Nb1 -0.00196 -0.00242 -0.00055
Nb2 -0.07923 0.09033 -0.35074
Cs1 -0.00301 0.00330 -0.00608
Cs2 0.00100 0.00056 0.00372
Cs3 -0.00305 -0.00097 0.00412
Cs4 0.00029 0.00354 -0.00739
Cs5 0.00082 -0.00083 0.00533
Cs6 0.00267 -0.00039 -0.00497
Cs7 -0.00074 0.00159 -0.00008
Cs8 0.00066 -0.00082 0.00623
Cs9 -0.00020 0.00085 -0.00836
Cs10 0.00132 0.00289 0.00367
Cs11 -0.00120 -0.00012 -0.00837
Cs12 0.00228 -0.00208 0.00426
Cs13 0.00055 -0.00091 -0.00464
Cs14 0.00005 0.00001 0.00173
Cs15 -0.00022 -0.00081 0.00393

O10 moved by 0.01500 0.00000 0.00000
O1 0.00249 -0.00042 -0.00078
O2 0.02817 0.01003 -0.03014
O3 0.00115 0.00109 -0.00100
O4 0.00150 -0.00308 0.00080
O5 -0.01215 -0.00358 0.00516
O6 0.00039 0.00008 -0.00173
O7 -0.01046 0.00169 -0.00010
O8 -0.00066 0.00193 0.00024
O9 0.00305 0.00007 0.00069
O10 -0.12346 -0.06594 0.14213
O11 -0.00073 0.00095 -0.00134
O12 -0.00025 0.00130 0.00092
O13 -0.00181 0.00093 0.00167
O14 0.00393 0.00044 0.00394
O15 0.00068 0.00040 -0.00170
O16 -0.00412 0.00029 -0.00263
O17 0.00103 -0.00059 0.00042
O18 -0.00030 -0.00003 -0.00235
O19 0.00032 -0.00051 0.00036
O20 -0.00046 0.00137 -0.00036
O21 -0.00144 -0.00019 0.00082
O22 0.00238 0.00190 -0.00008
O23 -0.00029 -0.00046 -0.00154
O24 -0.00068 0.00021 -0.00242
Na1 0.00064 -0.00204 0.00128
Na2 -0.00039 0.00067 0.00022
Na3 0.00118 -0.00057 0.00138
P1 0.00355 0.00101 -0.00024
V1 0.00170 -0.00345 0.00163
V2 -0.00197 -0.00041 0.00122
As1 0.10832 0.05189 -0.10608
Nb1 -0.00425 -0.00150 -0.00176
Nb2 -0.00288 0.00180 -0.00169
Cs1 -0.00064 -0.00338 -0.00328
Cs2 0.00021 0.00131 0.00174
Cs3 -0.00051 0.00100 0.00117
Cs4 0.00187 0.00158 -0.00276
Cs5 -0.00038 -0.00144 0.00244
Cs6 0.00203 -0.00087 -0.00128
Cs7 -0.00551 0.00153 -0.00159
Cs8 0.00086 -0.00073 0.00137
Cs9 0.00633 0.00700 -0.00822
Cs10 -0.00077 -0.00006 0.00123
Cs11 0.00120 -0.00005 -0.00035
Cs12 0.00014 0.00042 0.00198
Cs13 0.00013 -0.00006 -0.00012
Cs14 0.00118 -0.00079 -0.00080
Cs15 -0.00033 -0.00076 0.00149

O10 moved by -0.01500 0.00000 0.00000
O1 -0.00015 0.00060 0.00250
O2 -0.02682 -0.00981 0.02919
O3 0.00089 0.00070 -0.00053
O4 -0.00261 -0.00337 0.00068
O5 0.01250 0.00091 -0.00604
O6 -0.00062 0.00019 -0.00011
O7 0.01376 -0.00529 0.00189
O8 -0.00007 0.00162 0.00047
O9 -0.00384 0.00033 -0.00004
O10 0.11915 0.06455 -0.13889
O11 -0.00038 0.00019 -0.00049
O12 -0.00118 0.00198 0.00219
O13 0.00080 -0.00028 0.00061
O14 -0.00379 0.00085 0.00063
O15 0.00182 0.00037 0.00003
O16 0.00082 -0.00210 0.00277
O17 -0.00417 0.00094 0.00091
O18 0.00014 0.00033 -0.00067
O19 -0.00053 0.00081 -0.00090
O20 -0.00076 0.00164 -0.00124
O21 0.00318 0.00046 0.00026
O22 -0.00012 -0.00105 -0.00136
O23 -0.00068 -0.00036 -0.00095
O24 0.00082 0.00023 -0.00073
Na1 0.00067 -0.00194 0.00084
Na2 -0.00186 -0.00037 0.00093
Na3 0.00108 -0.00041 0.00267
P1 -0.00415 0.00107 -0.00220
V1 0.00045 -0.00322 0.00006
V2 -0.00056 -0.00034 0.00057
As1 -0.10967 -0.04608 0.10428
Nb1 0.00367 -0.00058 -0.00018
Nb2 0.00374 0.00086 -0.00338
Cs1 0.00231 0.00199 0.00022
Cs2 0.00091 -0.00107 -0.00173
Cs3 -0.00050 0.00092 0.00068
Cs4 -0.00198 -0.00005 0.00144
Cs5 0.00072 0.00084 -0.00032
Cs6 -0.00129 -0.00059 0.00001
Cs7 0.00651 0.00019 0.00078
Cs8 0.00059 -0.00081 0.00048
Cs9 -0.00719 -0.00523 0.00440
Cs10 -0.00073 0.00011 -0.00015
Cs11 -0.00115 -0.00052 -0.00085
Cs12 0.00006 0.00030 0.00005
Cs13 0.00224 -0.00005 -0.00013
Cs14 -0.00202 0.00114 0.00030
Cs15 -0.00003 -0.00066 0.00105

O10 moved by 0.00041 0.01499 -0.00001
O1 0.00106 -0.00185 0.00053
O2 0.00659 -0.01188 -0.00359
O3 0.00123 0.00109 -0.00143
O4 0.00012 -0.00569 -0.00129
O5 -0.00211 -0.01458 0.00203
O6 0.00010 -0.00011 -0.00150
O7 0.01017 0.02405 -0.02676
O8 -0.00057 0.00202 0.00025
O9 -0.00028 -0.00256 0.00203
O10 -0.06992 -0.13071 0.15729
O11 -0.00044 0.00223 -0.00234
O12 -0.00042 0.00119 0.00091
O13 -0.00090 0.00211 0.00242
O14 0.00053 0.00492 0.00472
O15 0.00136 0.00056 -0.00134
O16 -0.00195 0.00251 -0.00046
O17 -0.00156 0.00186 0.00140
O18 -0.00033 0.00002 -0.00252
O19 -0.00183 0.00282 0.00002
O20 -0.00080 0.00104 -0.00153
O21 0.00049 0.00239 -0.00177
O22 0.00221 0.00087 -0.00008
O23 -0.00039 -0.00078 -0.00155
O24 -0.00006 0.00098 -0.00253
Na1 0.00066 -0.00199 0.00131
Na2 0.00102 0.00040 0.00315
Na3 0.00125 -0.00024 0.00172
P1 0.00014 -0.00300 0.00008
V1 0.00100 -0.00402 0.00205
V2 -0.00147 -0.00001 0.00186
As1 0.04990 0.12114 -0.11492
Nb1 -0.00067 -0.00464 -0.00338
Nb2 -0.00002 0.00537 -0.00276
Cs1 -0.00278 -0.00297 -0.00389
Cs2 0.00059 0.00062 -0.00009
Cs3 -0.00049 0.00095 0.00165
Cs4 -0.00029 0.00236 -0.00099
Cs5 -0.00123 -0.00075 0.00265
Cs6 0.00044 0.00106 -0.00096
Cs7 -0.00021 0.00350 -0.00116
Cs8 0.00079 -0.00062 0.00162
Cs9 0.00731 0.00800 -0.00948
Cs10 -0.00076 -0.00004 0.00087
Cs11 0.00146 0.00024 -0.00351
Cs12 0.00013 0.00036 0.00203
Cs13 0.00096 -0.00132 0.00012
Cs14 0.00017 -0.00600 -0.00249
Cs15 -0.00020 -0.00092 0.00159

O10 moved by -0.00041 -0.01499 0.00001
O1 0.00128 0.00203 0.00120
O2 -0.00437 0.01246 0.00171
O3 0.00082 0.00070 -0.00010
O4 -0.00123 -0.00079 0.00276
O5 0.00250 0.01191 -0.00291
O6 -0.00033 0.00038 -0.00034
O7 -0.00717 -0.02861 0.02950
O8 -0.00016 0.00152 0.00047
O9 -0.00051 0.00298 -0.00132
O10 0.06729 0.12836 -0.15497
O11 -0.00068 -0.00109 0.00057
O12 -0.00101 0.00210 0.00221
O13 -0.00011 -0.00146 -0.00014
O14 -0.00036 -0.00364 -0.00014
O15 0.00110 0.00021 -0.00034
O16 -0.00134 -0.00432 0.00059
O17 -0.00161 -0.00153 -0.00007
O18 0.00017 0.00028 -0.00049
O19 0.00165 -0.00248 -0.00056
O20 -0.00041 0.00198 -0.00010
O21 0.00125 -0.00211 0.00283
O22 0.00007 -0.00007 -0.00137
O23 -0.00057 -0.00005 -0.00095
O24 0.00020 -0.00054 -0.00063
Na1 0.00065 -0.00199 0.00081
Na2 -0.00332 -0.00013 -0.00202
Na3 0.00099 -0.00072 0.00233
P1 -0.00074 0.00508 -0.00251
V1 0.00117 -0.00263 -0.00039
V2 -0.00106 -0.00074 -0.00004
As1 -0.05382 -0.11352 0.11421
Nb1 0.00009 0.00258 0.00142
Nb2 0.00087 -0.00269 -0.00235
Cs1 0.00452 0.00153 0.00084
Cs2 0.00054 -0.00035 0.00011
Cs3 -0.00052 0.00097 0.00020
Cs4 0.00033 -0.00091 -0.00031
Cs5 0.00162 0.00011 -0.00052
Cs6 0.00030 -0.00251 -0.00031
Cs7 0.00105 -0.00177 0.00030
Cs8 0.00066 -0.00092 0.00022
Cs9 -0.00800 -0.00623 0.00556
Cs10 -0.00073 0.00009 0.00021
Cs11 -0.00137 -0.00095 0.00229
Cs12 0.00007 0.00037 0.00000
Cs13 0.00140 0.00122 -0.00037
Cs14 -0.00102 0.00638 0.00194
Cs15 -0.00016 -0.00050 0.00095

O10 moved by 0.00404 0.00004 0.01445
O1 -0.00204 0.00080 0.00314
O2 -0.01199 -0.00116 -0.00957
O3 -0.00001 -0.00014 0.00468
O4 -0.00083 -0.00268 0.00286
O5 -0.00441 -0.00703 0.03461
O6 -0.00068 0.00005 0.00072
O7 -0.00504 -0.02063 -0.00232
O8 -0.00053 0.00394 0.00280
O9 -0.00029 0.00134 -0.00181
O10 0.10505 0.13171 -0.30615
O11 -0.00097 -0.00144 0.00159
O12 -0.00064 0.00288 0.00493
O13 0.00003 0.00109 0.00173
O14 -0.00129 -0.00133 -0.00600
O15 0.00040 0.00042 0.00056
O16 -0.00124 -0.00225 0.00252
O17 -0.00272 -0.00016 -0.00181
O18 0.00089 0.00063 0.00241
O19 0.00123 -0.00247 -0.00181
O20 0.00238 0.00189 0.00330
O21 0.00110 -0.00193 0.00302
O22 0.00372 0.00383 -0.00257
O23 -0.00051 -0.00001 0.00028
O24 0.00037 -0.00017 0.00200
Na1 0.00019 -0.00230 -0.00085
Na2 -0.00390 0.00325 -0.00093
Na3 -0.00220 -0.00287 -0.00059
P1 -0.00020 0.00265 -0.00577
V1 0.00184 -0.00396 -0.00338
V2 -0.00120 -0.00045 -0.00473
As1 -0.07742 -0.09458 0.27106
Nb1 -0.00141 -0.00101 0.00790
Nb2 0.00260 -0.00079 -0.00436
Cs1 0.00033 -0.00202 0.00252
Cs2 0.00255 -0.00154 -0.00147
Cs3 -0.00076 0.00122 -0.00159
Cs4 0.00010 0.00092 0.00324
Cs5 0.00182 0.00107 -0.00014
Cs6 -0.00031 -0.00233 -0.00491
Cs7 -0.00121 0.00104 0.00340
Cs8 0.00076 -0.00019 -0.00259
Cs9 -0.00519 -0.00386 0.00414
Cs10 -0.00037 -0.00005 -0.00160
Cs11 0.00078 -0.00093 0.00309
Cs12 0.00024 0.00043 -0.00136
Cs13 0.00151 0.00059 -0.00117
Cs14 -0.00018 -0.00088 0.00083
Cs15 -0.00036 -0.00059 0.00006

O10 moved by -0.00404 -0.00004 -0.01445
O1 0.00442 -0.00062 -0.00140
O2 0.01407 0.00164 0.00755
O3 0.00207 0.00193 -0.00624
O4 -0.00029 -0.00376 -0.00136
O5 0.00464 0.00417 -0.03393
O6 0.00046 0.00022 -0.00256
O7 0.00815 0.01666 0.00406
O8 -0.00021 -0.00034 -0.00207
O9 -0.00052 -0.00093 0.00253
O10 -0.10010 -0.12576 0.29781
O11 -0.00014 0.00257 -0.00343
O12 -0.00082 0.00041 -0.00179
O13 -0.00103 -0.00046 0.00056
O14 0.00142 0.00261 0.01056
O15 0.00206 0.00035 -0.00224
O16 -0.00203 0.00043 -0.00235
O17 -0.00044 0.00049 0.00313
O18 -0.00105 -0.00033 -0.00542
O19 -0.00143 0.00278 0.00125
O20 -0.00355 0.00112 -0.00491
O21 0.00066 0.00221 -0.00193
O22 -0.00145 -0.00301 0.00108
O23 -0.00046 -0.00080 -0.00277
O24 -0.00022 0.00060 -0.00514
Na1 0.00112 -0.00166 0.00296
Na2 0.00161 -0.00290 0.00209
Na3 0.00439 0.00185 0.00463
P1 -0.00045 -0.00055 0.00331
V1 0.00033 -0.00273 0.00506
V2 -0.00135 -0.00031 0.00654
As1 0.06642 0.09354 -0.26186
Nb1 0.00085 -0.00106 -0.00982
Nb2 -0.00173 0.00344 -0.00080
Cs1 0.00136 0.00060 -0.00561
Cs2 -0.00140 0.00178 0.00150
Cs3 -0.00025 0.00069 0.00343
Cs4 -0.00006 0.00053 -0.00455
Cs5 -0.00144 -0.00168 0.00228
Cs6 0.00102 0.00088 0.00358
Cs7 0.00209 0.00068 -0.00421
Cs8 0.00069 -0.00133 0.00440
Cs9 0.00434 0.00553 -0.00779
Cs10 -0.00113 0.00012 0.00267
Cs11 -0.00077 0.00040 -0.00430
Cs12 -0.00004 0.00029 0.00337
Cs13 0.00087 -0.00069 0.00090
Cs14 -0.00067 0.00124 -0.00131
Cs15 -0.00001 -0.00083 0.00248

O11 moved by 0.01500 0.00000 0.00000
O1 0.00117 0.00003 0.00036
O2 -0.00007 0.00001 -0.00005
O3 0.00097 0.00121 0.00069
O4 -0.00051 -0.00295 0.00029
O5 -0.00089 0.00004 -0.00042
O6 0.00278 -0.00090 -0.00138
O7 -0.00044 -0.00086 -0.00012
O8 -0.01744 0.01428 0.01512
O9 -0.00051 0.00041 -0.00059
O10 -0.00228 -0.00118 0.00294
O11 -0.11524 -0.09262 0.09433
O12 -0.00072 0.00073 0.00121
O13 -0.00062 0.00032 0.00106
O14 0.00005 0.00051 0.00060
O15 0.02076 0.01631 -0.01681
O16 -0.00128 -0.00087 -0.00027
O17 0.00031 0.00063 0.00192
O18 -0.01712 -0.01431 -0.01266
O19 0.00466 -0.00104 -0.00350
O20 0.00411 0.00576 0.00165
O21 0.00078 0.00000 0.00035
O22 0.00179 -0.00048 -0.00160
O23 -0.00067 -0.00070 -0.00059
O24 0.00002 0.00001 -0.00019
Na1 0.00196 -0.00141 0.00002
Na2 0.00763 0.00521 -0.00490
Na3 0.00243 -0.00049 0.00126
P1 -0.00061 0.00110 -0.00152
V1 0.11156 0.06649 -0.07139
V2 -0.00511 -0.00203 -0.00258
As1 0.00109 0.00268 -0.00214
Nb1 -0.00387 0.00119 0.00147
Nb2 0.00043 0.00126 -0.00154
Cs1 0.00093 -0.00083 -0.00140
Cs2 -0.00089 -0.00099 -0.00115
Cs3 0.00069 0.00041 0.00114
Cs4 0.00013 0.00076 -0.00023
Cs5 0.00338 0.00082 -0.00055
Cs6 0.00034 -0.00078 -0.00051
Cs7 -0.00033 0.00074 -0.00014
Cs8 0.00293 -0.00243 -0.00095
Cs9 -0.00051 0.00076 -0.00126
Cs10 -0.00225 0.00105 0.00154
Cs11 -0.00002 -0.00031 0.00013
Cs12 -0.00089 -0.00028 0.00145
Cs13 0.00109 -0.00020 0.00109
Cs14 0.00220 0.00196 0.00036
Cs15 -0.00188 0.00092 -0.00057

O11 moved by -0.01500 0.00000 0.00000
O1 0.00117 0.00016 0.00137
O2 0.00217 0.00044 -0.00170
O3 0.00107 0.00058 -0.00219
O4 -0.00060 -0.00349 0.00120
O5 0.00124 -0.00277 -0.00025
O6 -0.00297 0.00116 -0.00044
O7 0.00364 -0.00291 0.00204
O8 0.01666 -0.01049 -0.01451
O9 -0.00029 0.00001 0.00126
O10 -0.00193 -0.00144 0.00371
O11 0.11357 0.09494 -0.09732
O12 -0.00072 0.00254 0.00190
O13 -0.00039 0.00033 0.00122
O14 0.00009 0.00076 0.00391
O15 -0.01832 -0.01605 0.01566
O16 -0.00199 -0.00095 0.00042
O17 -0.00343 -0.00030 -0.00061
O18 0.01692 0.01473 0.00943
O19 -0.00482 0.00131 0.00288
O20 -0.00527 -0.00267 -0.00322
O21 0.00096 0.00026 0.00073
O22 0.00048 0.00130 0.00012
O23 -0.00031 -0.00014 -0.00189
O24 0.00012 0.00041 -0.00292
Na1 -0.00061 -0.00256 0.00209
Na2 -0.00963 -0.00445 0.00559
Na3 -0.00018 -0.00050 0.00277
P1 0.00000 0.00100 -0.00095
V1 -0.10888 -0.07473 0.07465
V2 0.00254 0.00125 0.00431
As1 -0.00312 0.00471 -0.00290
Nb1 0.00328 -0.00321 -0.00332
Nb2 0.00043 0.00139 -0.00355
Cs1 0.00078 -0.00059 -0.00164
Cs2 0.00199 0.00123 0.00116
Cs3 -0.00166 0.00149 0.00071
Cs4 0.00002 0.00062 -0.00101
Cs5 -0.00345 -0.00128 0.00253
Cs6 0.00039 -0.00068 -0.00075
Cs7 0.00117 0.00098 -0.00069
Cs8 -0.00145 0.00087 0.00274
Cs9 -0.00048 0.00077 -0.00232
Cs10 0.00073 -0.00099 -0.00048
Cs11 0.00002 -0.00019 -0.00128
Cs12 0.00107 0.00100 0.00056
Cs13 0.00129 0.00010 -0.00133
Cs14 -0.00303 -0.00158 -0.00087
Cs15 0.00177 -0.00239 0.00314

O11 moved by 0.00041 0.01499 -0.00001
O1 0.00073 -0.00001 0.00013
O2 -0.00032 0.00180 -0.00139
O3 0.00205 0.00003 0.00186
O4 -0.00021 -0.00176 -0.00014
O5 -0.00026 0.00357 -0.00249
O6 -0.00179 0.00095 0.00029
O7 0.00048 0.00028 -0.00515
O8 -0.00265 0.04129 -0.00622
O9 -0.00064 0.00053 -0.00102
O10 -0.00173 0.00034 0.00112
O11 -0.09511 -0.23352 0.16853
O12 -0.00093 0.00000 0.00372
O13 -0.00043 -0.00040 0.00002
O14 -0.00013 0.00044 0.00066
O15 0.03822 -0.00829 0.00346
O16 -0.00174 -0.00108 -0.00106
O17 -0.00043 -0.00103 0.00104
O18 -0.01808 -0.02298 -0.02773
O19 0.00154 -0.00393 -0.00304
O20 0.00510 0.00590 0.00319
O21 0.00083 0.00040 -0.00055
O22 0.00009 -0.00013 0.00093
O23 -0.00142 0.00495 -0.00089
O24 -0.00060 0.00016 -0.00303
Na1 0.00198 0.00083 0.00065
Na2 0.00329 0.00872 -0.00441
Na3 0.00281 -0.00431 0.00054
P1 -0.00032 0.00137 0.00110
V1 0.07282 0.19834 -0.13176
V2 -0.00323 -0.00571 -0.00416
As1 0.00105 -0.00128 0.00193
Nb1 -0.00098 0.00314 -0.00014
Nb2 0.00113 -0.00007 -0.00209
Cs1 0.00116 -0.00032 -0.00025
Cs2 -0.00128 -0.00370 -0.00227
Cs3 0.00120 -0.00223 0.00278
Cs4 0.00011 0.00029 0.00009
Cs5 0.00124 0.00365 -0.00049
Cs6 0.00030 -0.00085 -0.00038
Cs7 0.00003 -0.00006 0.00040
Cs8 0.00107 0.00355 0.00093
Cs9 -0.00050 0.00030 -0.00108
Cs10 -0.00133 0.00297 0.00054
Cs11 -0.00021 0.00019 0.00064
Cs12 -0.00103 -0.00194 0.00231
Cs13 0.00094 -0.00018 0.00218
Cs14 -0.00026 0.00679 0.00192
Cs15 -0.00257 0.00296 -0.00128

O11 moved by -0.00041 -0.01499 0.00001
O1 0.00160 0.00019 0.00162
O2 0.00240 -0.00136 -0.00037
O3 0.00003 0.00176 -0.00339
O4 -0.00091 -0.00467 0.00165
O5 0.00060 -0.00629 0.00174
O6 0.00153 -0.00069 -0.00214
O7 0.00272 -0.00410 0.00706
O8 0.00183 -0.03841 0.00731
O9 -0.00015 -0.00012 0.00174
O10 -0.00248 -0.00296 0.00552
O11 0.09883 0.24108 -0.18007
O12 -0.00051 0.00329 -0.00053
O13 -0.00058 0.00104 0.00227
O14 0.00027 0.00084 0.00392
O15 -0.03607 0.00930 -0.00537
O16 -0.00154 -0.00075 0.00123
O17 -0.00270 0.00137 0.00028
O18 0.01831 0.02375 0.02478
O19 -0.00176 0.00423 0.00251
O20 -0.00625 -0.00289 -0.00482
O21 0.00092 -0.00013 0.00165
O22 0.00216 0.00098 -0.00239
O23 0.00046 -0.00573 -0.00161
O24 0.00075 0.00028 -0.00012
Na1 -0.00067 -0.00479 0.00146
Na2 -0.00503 -0.00794 0.00498
Na3 -0.00062 0.00326 0.00353
P1 -0.00030 0.00072 -0.00356
V1 -0.07599 -0.21227 0.14355
V2 0.00069 0.00494 0.00597
As1 -0.00306 0.00871 -0.00691
Nb1 0.00043 -0.00522 -0.00181
Nb2 -0.00024 0.00270 -0.00309
Cs1 0.00054 -0.00109 -0.00282
Cs2 0.00243 0.00391 0.00231
Cs3 -0.00223 0.00413 -0.00096
Cs4 0.00003 0.00108 -0.00135
Cs5 -0.00095 -0.00419 0.00258
Cs6 0.00043 -0.00060 -0.00090
Cs7 0.00080 0.00179 -0.00125
Cs8 0.00036 -0.00457 0.00118
Cs9 -0.00049 0.00123 -0.00252
Cs10 -0.00016 -0.00289 0.00053
Cs11 0.00021 -0.00068 -0.00182
Cs12 0.00125 0.00265 -0.00030
Cs13 0.00144 0.00009 -0.00246
Cs14 -0.00061 -0.00660 -0.00271
Cs15 0.00229 -0.00438 0.00387

O11 moved by 0.00404 0.00004 0.01445
O1 0.00098 0.00033 0.00262
O2 0.00282 -0.00175 -0.00088
O3 0.00228 0.00211 -0.00223
O4 -0.00093 -0.00396 0.00280
O5 -0.00017 -0.00406 -0.00265
O6 -0.00007 -0.00050 -0.00322
O7 0.00291 -0.00858 0.00805
O8 0.01226 -0.02179 -0.01838
O9 0.00033 -0.00081 0.00429
O10 -0.00256 -0.00266 0.00584
O11 0.06268 0.14296 -0.21354
O12 -0.00150 0.00376 0.00436
O13 -0.00066 0.00112 0.00350
O14 -0.00012 0.00085 0.00598
O15 -0.02917 0.00866 -0.01628
O16 -0.00133 -0.00099 0.00253
O17 0.00121 0.00113 0.00071
O18 -0.00358 -0.01094 0.03091
O19 -0.00288 0.00182 0.00112
O20 -0.00188 -0.00071 -0.00625
O21 0.00096 -0.00048 0.00301
O22 -0.00074 0.00210 -0.00348
O23 0.00062 -0.00318 -0.00220
O24 0.00091 0.00019 0.00163
Na1 -0.00128 -0.00372 -0.00115
Na2 -0.00235 -0.00218 0.00860
Na3 0.00027 0.00016 0.00591
P1 -0.00038 0.00098 -0.00595
V1 -0.04100 -0.11635 0.18767
V2 -0.00141 0.00197 0.00558
As1 -0.00280 0.01133 -0.00356
Nb1 0.00085 -0.00387 -0.00280
Nb2 0.00110 0.00126 -0.00749
Cs1 -0.00015 -0.00039 -0.00421
Cs2 0.00083 0.00097 0.00421
Cs3 -0.00229 0.00305 -0.00154
Cs4 -0.00052 0.00061 -0.00272
Cs5 -0.00039 -0.00076 0.00608
Cs6 0.00021 -0.00074 -0.00208
Cs7 0.00081 0.00137 -0.00080
Cs8 0.00100 0.00351 0.00762
Cs9 -0.00019 0.00098 -0.00413
Cs10 0.00089 -0.00185 -0.00102
Cs11 0.00058 -0.00021 -0.00323
Cs12 0.00126 0.00184 -0.00059
Cs13 0.00153 0.00021 -0.00345
Cs14 -0.00067 -0.00053 0.00511
Cs15 0.00178 -0.00231 0.00566

O11 moved by -0.00404 -0.00004 -0.01445
O1 0.00135 -0.00015 -0.00090
O2 -0.00075 0.00220 -0.00087
O3 -0.00025 -0.00033 0.00068
O4 -0.00018 -0.00249 -0.00132
O5 0.00053 0.00131 0.00202
O6 -0.00016 0.00076 0.00140
O7 0.00029 0.00490 -0.00621
O8 -0.01280 0.02543 0.01887
O9 -0.00113 0.00123 -0.00363
O10 -0.00165 0.00005 0.00080
O11 -0.05986 -0.13582 0.20810
O12 0.00008 -0.00048 -0.00128
O13 -0.00034 -0.00048 -0.00124
O14 0.00027 0.00042 -0.00145
O15 0.03152 -0.00760 0.01438
O16 -0.00195 -0.00083 -0.00240
O17 -0.00440 -0.00079 0.00061
O18 0.00317 0.01078 -0.03328
O19 0.00270 -0.00150 -0.00165
O20 0.00066 0.00371 0.00467
O21 0.00079 0.00075 -0.00195
O22 0.00304 -0.00129 0.00204
O23 -0.00159 0.00235 -0.00028
O24 -0.00077 0.00024 -0.00481
Na1 0.00260 -0.00026 0.00330
Na2 0.00031 0.00274 -0.00763
Na3 0.00195 -0.00116 -0.00191
P1 -0.00023 0.00111 0.00355
V1 0.03926 0.10347 -0.18192
V2 -0.00111 -0.00271 -0.00380
As1 0.00078 -0.00400 -0.00152
Nb1 -0.00142 0.00179 0.00088
Nb2 -0.00023 0.00140 0.00242
Cs1 0.00187 -0.00103 0.00118
Cs2 0.00031 -0.00072 -0.00424
Cs3 0.00127 -0.00112 0.00339
Cs4 0.00067 0.00078 0.00148
Cs5 0.00059 0.00024 -0.00406
Cs6 0.00052 -0.00071 0.00083
Cs7 0.00003 0.00036 -0.00005
Cs8 0.00041 -0.00479 -0.00572
Cs9 -0.00081 0.00055 0.00056
Cs10 -0.00238 0.00191 0.00212
Cs11 -0.00058 -0.00030 0.00210
Cs12 -0.00106 -0.00111 0.00262
Cs13 0.00085 -0.00031 0.00320
Cs14 -0.00017 0.00063 -0.00603
Cs15 -0.00201 0.00083 -0.00312

O12 moved by 0.01500 0.00000 0.00000
O1 0.02874 -0.00662 -0.00779
O2 0.00056 0.00024 -0.00172
O3 0.01036 0.00377 -0.01005
O4 -0.01663 -0.02864 0.01131
O5 -0.00004 -0.00150 -0.00154
O6 0.00322 -0.00079 -0.00012
O7 0.00163 -0.00215 0.00014
O8 -0.00061 0.00193 -0.00010
O9 -0.01549 0.01575 -0.02156
O10 -0.00164 -0.00102 0.00330
O11 -0.00056 0.00036 -0.00172
O12 -0.15045 0.11684 0.13576
O13 0.00413 -0.00568 0.00356
O14 -0.00027 0.00047 0.00100
O15 -0.00038 0.00065 -0.00025
O16 0.00223 -0.00139 0.00044
O17 -0.00178 0.00014 0.00000
O18 -0.00289 -0.00147 -0.00326
O19 -0.00001 0.00001 -0.00116
O20 -0.00135 0.00079 -0.00341
O21 0.00147 -0.00094 0.00152
O22 0.00136 0.00059 -0.00169
O23 -0.00019 0.00208 -0.00123
O24 0.00323 -0.00113 -0.00155
Na1 0.01357 -0.01006 -0.00386
Na2 -0.00116 0.00026 0.00145
Na3 0.00117 -0.00072 0.00286
P1 -0.00626 0.00622 -0.00052
V1 0.00290 -0.00312 0.00230
V2 -0.00567 -0.00328 0.00698
As1 -0.00033 0.00417 -0.00136
Nb1 -0.00023 -0.00108 0.00086
Nb2 0.13368 -0.08240 -0.10851
Cs1 0.00187 -0.00097 -0.00264
Cs2 0.00054 -0.00007 0.00065
Cs3 0.00036 -0.00206 0.00078
Cs4 0.00143 0.00085 -0.00044
Cs5 0.00024 -0.00014 0.00176
Cs6 -0.00482 -0.00191 -0.00161
Cs7 0.00006 0.00111 0.00135
Cs8 0.00340 -0.00114 0.00383
Cs9 -0.00246 0.00196 -0.00116
Cs10 -0.00261 -0.00275 -0.00267
Cs11 -0.00172 -0.00118 0.00016
Cs12 -0.00145 0.00145 -0.00069
Cs13 0.00402 0.00284 -0.00165
Cs14 -0.00043 0.00021 0.00036
Cs15 -0.00072 -0.00049 0.00185

O12 moved by -0.01500 0.00000 0.00000
O1 -0.02640 0.00710 0.00990
O2 0.00152 0.00020 -0.00003
O3 -0.00823 -0.00196 0.00840
O4 0.01559 0.02222 -0.00997
O5 0.00039 -0.00123 0.00089
O6 -0.00341 0.00105 -0.00171
O7 0.00157 -0.00161 0.00177
O8 -0.00013 0.00164 0.00083
O9 0.01476 -0.01549 0.02223
O10 -0.00257 -0.00159 0.00338
O11 -0.00056 0.00078 -0.00008
O12 0.14894 -0.11615 -0.13657
O13 -0.00510 0.00625 -0.00126
O14 0.00041 0.00080 0.00354
O15 0.00288 0.00013 -0.00142
O16 -0.00548 -0.00044 -0.00029
O17 -0.00138 0.00019 0.00132
O18 0.00273 0.00181 0.00030
O19 -0.00017 0.00029 0.00060
O20 0.00013 0.00222 0.00178
O21 0.00028 0.00121 -0.00043
O22 0.00091 0.00024 0.00022
O23 -0.00078 -0.00288 -0.00126
O24 -0.00308 0.00155 -0.00160
Na1 -0.01149 0.00521 0.00548
Na2 -0.00112 0.00006 -0.00031
Na3 0.00106 -0.00028 0.00118
P1 0.00561 -0.00409 -0.00191
V1 -0.00074 -0.00356 -0.00066
V2 0.00311 0.00249 -0.00513
As1 -0.00168 0.00322 -0.00370
Nb1 -0.00033 -0.00098 -0.00276
Nb2 -0.13382 0.08837 0.10760
Cs1 -0.00015 -0.00044 -0.00041
Cs2 0.00060 0.00032 -0.00064
Cs3 -0.00132 0.00399 0.00104
Cs4 -0.00126 0.00053 -0.00081
Cs5 0.00013 -0.00047 0.00036
Cs6 0.00572 0.00050 0.00043
Cs7 0.00078 0.00063 -0.00219
Cs8 -0.00193 -0.00039 -0.00202
Cs9 0.00144 -0.00044 -0.00243
Cs10 0.00097 0.00279 0.00371
Cs11 0.00170 0.00068 -0.00132
Cs12 0.00163 -0.00072 0.00270
Cs13 -0.00163 -0.00297 0.00140
Cs14 -0.00043 0.00014 -0.00087
Cs15 0.00035 -0.00093 0.00069

O12 moved by 0.00041 0.01499 -0.00001
O1 -0.02698 -0.01138 -0.00931
O2 0.00135 0.00003 0.00029
O3 -0.00022 -0.00230 0.00008
O4 -0.00307 0.02644 0.00959
O5 0.00037 -0.00119 0.00118
O6 0.00012 -0.00081 -0.00061
O7 0.00159 -0.00216 0.00187
O8 -0.00135 0.00470 0.00101
O9 0.01378 -0.02059 0.02423
O10 -0.00243 -0.00175 0.00470
O11 -0.00146 -0.00105 0.00153
O12 0.11314 -0.16270 -0.14863
O13 -0.00546 0.00324 -0.00150
O14 0.00071 0.00131 0.00160
O15 0.00363 0.00110 -0.00048
O16 -0.00201 0.00094 -0.00128
O17 -0.00177 0.00031 0.00154
O18 0.00194 0.00863 0.00820
O19 -0.00010 -0.00010 0.00055
O20 -0.00046 0.00150 0.00038
O21 0.00117 0.00384 -0.00073
O22 0.00101 0.00067 0.00006
O23 -0.00030 -0.00146 -0.00188
O24 -0.00068 0.00358 -0.00237
Na1 -0.00607 0.00833 0.00485
Na2 -0.00096 0.00044 -0.00030
Na3 0.00136 -0.00063 0.00135
P1 0.00173 -0.00502 -0.00021
V1 -0.00097 -0.00599 -0.00653
V2 -0.00126 0.00103 -0.00040
As1 -0.00130 0.00412 -0.00466
Nb1 0.00000 -0.00104 -0.00201
Nb2 -0.08393 0.15386 0.11659
Cs1 0.00050 0.00043 -0.00043
Cs2 0.00036 -0.00011 -0.00071
Cs3 -0.00342 -0.00361 0.00475
Cs4 -0.00079 -0.00085 -0.00161
Cs5 -0.00003 -0.00003 0.00001
Cs6 0.00364 0.00275 0.00124
Cs7 0.00076 0.00063 -0.00225
Cs8 0.00055 0.00212 -0.00210
Cs9 0.00056 -0.00172 -0.00249
Cs10 -0.00363 0.00222 0.00081
Cs11 0.00028 0.00152 -0.00021
Cs12 0.00126 -0.00197 0.00286
Cs13 -0.00074 -0.00605 0.00209
Cs14 -0.00045 -0.00001 -0.00118
Cs15 0.00005 -0.00127 0.00052

O12 moved by -0.00041 -0.01499 0.00001
O1 0.02923 0.01147 0.01089
O2 0.00074 0.00041 -0.00204
O3 0.00222 0.00408 -0.00157
O4 0.00169 -0.03283 -0.00774
O5 -0.00002 -0.00154 -0.00184
O6 -0.00035 0.00108 -0.00122
O7 0.00161 -0.00160 0.00004
O8 0.00062 -0.00117 -0.00029
O9 -0.01436 0.02085 -0.02347
O10 -0.00178 -0.00087 0.00195
O11 0.00035 0.00220 -0.00334
O12 -0.11133 0.16488 0.14654
O13 0.00449 -0.00259 0.00380
O14 -0.00058 -0.00004 0.00298
O15 -0.00117 -0.00033 -0.00119
O16 -0.00129 -0.00278 0.00143
O17 -0.00139 0.00003 -0.00022
O18 -0.00211 -0.00840 -0.01132
O19 -0.00008 0.00041 -0.00109
O20 -0.00074 0.00152 -0.00197
O21 0.00059 -0.00359 0.00181
O22 0.00127 0.00016 -0.00152
O23 -0.00067 0.00061 -0.00061
O24 0.00083 -0.00316 -0.00079
Na1 0.00813 -0.01281 -0.00311
Na2 -0.00133 -0.00013 0.00143
Na3 0.00086 -0.00036 0.00269
P1 -0.00234 0.00714 -0.00223
V1 0.00316 -0.00067 0.00825
V2 -0.00126 -0.00176 0.00217
As1 -0.00073 0.00325 -0.00038
Nb1 -0.00057 -0.00103 0.00008
Nb2 0.08094 -0.14911 -0.11640
Cs1 0.00121 -0.00187 -0.00262
Cs2 0.00079 0.00036 0.00072
Cs3 0.00239 0.00557 -0.00289
Cs4 0.00094 0.00224 0.00036
Cs5 0.00041 -0.00058 0.00211
Cs6 -0.00284 -0.00421 -0.00247
Cs7 0.00008 0.00110 0.00140
Cs8 0.00090 -0.00367 0.00387
Cs9 -0.00155 0.00327 -0.00110
Cs10 0.00210 -0.00223 0.00023
Cs11 -0.00028 -0.00204 -0.00095
Cs12 -0.00105 0.00271 -0.00084
Cs13 0.00310 0.00578 -0.00228
Cs14 -0.00041 0.00036 0.00067
Cs15 -0.00042 -0.00015 0.00202

O12 moved by 0.00404 0.00004 0.01445
O1 -0.02741 -0.01142 -0.01938
O2 0.00179 0.00021 0.00187
O3 -0.00425 -0.00073 -0.00061
O4 0.00966 0.02480 -0.01191
O5 0.00088 -0.00118 0.00509
O6 0.00246 -0.00052 -0.00002
O7 0.00177 -0.00153 0.00362
O8 -0.00088 0.00200 0.00145
O9 -0.00402 0.00218 0.02502
O10 -0.00259 -0.00184 0.00683
O11 -0.00089 0.00254 0.00179
O12 0.09275 -0.11561 -0.18601
O13 0.00126 -0.00258 -0.00174
O14 0.00051 0.00094 0.00575
O15 0.00383 0.00111 -0.00047
O16 -0.00153 -0.00047 -0.00321
O17 -0.00119 0.00008 0.00279
O18 0.00074 0.00705 0.00158
O19 -0.00036 0.00073 0.00182
O20 -0.00164 0.00193 0.00213
O21 0.00138 0.00143 -0.00230
O22 0.00045 -0.00024 0.00150
O23 -0.00078 -0.00312 -0.00159
O24 -0.00006 0.00125 -0.00715
Na1 0.00180 -0.00221 0.00674
Na2 -0.00040 -0.00030 -0.00214
Na3 0.00191 0.00027 -0.00002
P1 -0.00137 0.00167 0.00731
V1 -0.00120 -0.00562 -0.00285
V2 -0.00108 0.00217 -0.00146
As1 -0.00230 0.00296 -0.00859
Nb1 0.00006 -0.00095 -0.00570
Nb2 -0.07022 0.09592 0.17761
Cs1 -0.00105 0.00132 -0.00497
Cs2 -0.00005 0.00061 -0.00199
Cs3 0.00032 0.00281 0.00522
Cs4 -0.00111 -0.00056 -0.00282
Cs5 -0.00050 -0.00064 -0.00151
Cs6 0.00267 0.00039 0.00390
Cs7 0.00093 0.00057 -0.00353
Cs8 0.00105 -0.00129 0.00200
Cs9 0.00102 -0.00128 -0.00320
Cs10 -0.00410 -0.00134 0.00448
Cs11 0.00114 0.00122 -0.00201
Cs12 -0.00040 0.00081 0.00428
Cs13 0.00123 -0.00229 0.00388
Cs14 -0.00046 0.00004 -0.00213
Cs15 0.00027 -0.00131 0.00062

O12 moved by -0.00404 -0.00004 -0.01445
O1 0.02962 0.01138 0.02092
O2 0.00029 0.00023 -0.00365
O3 0.00629 0.00250 -0.00084
O4 -0.01066 -0.03123 0.01330
O5 -0.00053 -0.00155 -0.00581
O6 -0.00274 0.00079 -0.00181
O7 0.00143 -0.00224 -0.00173
O8 0.00015 0.00159 -0.00072
O9 0.00295 -0.00150 -0.02421
O10 -0.00162 -0.00077 -0.00022
O11 -0.00022 -0.00146 -0.00360
O12 -0.08950 0.11442 0.18642
O13 -0.00229 0.00324 0.00402
O14 -0.00038 0.00033 -0.00125
O15 -0.00137 -0.00034 -0.00120
O16 -0.00176 -0.00135 0.00339
O17 -0.00198 0.00026 -0.00150
O18 -0.00087 -0.00678 -0.00453
O19 0.00018 -0.00044 -0.00239
O20 0.00048 0.00109 -0.00373
O21 0.00037 -0.00116 0.00339
O22 0.00183 0.00108 -0.00299
O23 -0.00019 0.00231 -0.00089
O24 0.00018 -0.00082 0.00404
Na1 -0.00048 -0.00176 -0.00461
Na2 -0.00190 0.00062 0.00330
Na3 0.00030 -0.00128 0.00408
P1 0.00078 0.00040 -0.00981
V1 0.00338 -0.00103 0.00448
V2 -0.00144 -0.00293 0.00321
As1 0.00030 0.00444 0.00362
Nb1 -0.00062 -0.00112 0.00384
Nb2 0.06667 -0.08888 -0.17932
Cs1 0.00275 -0.00272 0.00193
Cs2 0.00120 -0.00037 0.00202
Cs3 -0.00131 -0.00086 -0.00344
Cs4 0.00126 0.00193 0.00159
Cs5 0.00088 0.00004 0.00365
Cs6 -0.00178 -0.00178 -0.00512
Cs7 -0.00009 0.00117 0.00270
Cs8 0.00037 -0.00015 -0.00066
Cs9 -0.00201 0.00281 -0.00038
Cs10 0.00254 0.00137 -0.00349
Cs11 -0.00115 -0.00172 0.00087
Cs12 0.00060 -0.00010 -0.00229
Cs13 0.00113 0.00211 -0.00414
Cs14 -0.00039 0.00031 0.00163
Cs15 -0.00063 -0.00010 0.00191

O13 moved by 0.01500 0.00000 0.00000
O1 0.00465 0.00112 0.00118
O2 0.00006 -0.00076 -0.00163
O3 -0.00003 0.00060 -0.00001
O4 0.00003 -0.00334 0.00124
O5 -0.00011 -0.00156 -0.00051
O6 -0.00061 0.00037 -0.00177
O7 -0.00008 -0.00232 0.00085
O8 -0.00051 0.00205 0.00017
O9 0.00188 -0.00114 0.00039
O10 -0.00342 -0.00167 0.00424
O11 -0.00067 0.00064 -0.00104
O12 0.00388 -0.00342 0.00212
O13 -0.21177 0.19442 0.10181
O14 0.00224 0.00113 0.00192
O15 0.00242 0.00036 -0.00155
O16 0.05420 -0.04620 -0.01408
O17 -0.00065 0.00117 -0.00032
O18 0.00070 0.00089 0.00067
O19 0.00057 -0.00010 -0.00060
O20 -0.00082 0.00139 -0.00132
O21 -0.01764 0.00187 0.00066
O22 0.00140 0.00073 -0.00118
O23 -0.00071 -0.00102 -0.00167
O24 -0.01525 -0.00941 -0.01318
Na1 0.00410 -0.00154 -0.00255
Na2 -0.00105 0.00013 0.00072
Na3 0.00120 -0.00048 0.00225
P1 0.18313 -0.13837 -0.07051
V1 -0.00002 -0.00384 0.00014
V2 -0.00044 0.00022 0.00101
As1 0.00076 0.00448 -0.00287
Nb1 -0.00214 -0.00159 -0.00031
Nb2 -0.00520 0.00491 -0.00129
Cs1 0.00423 -0.00112 -0.00439
Cs2 0.00050 0.00014 0.00051
Cs3 0.00062 0.00096 0.00033
Cs4 0.00034 -0.00015 -0.00024
Cs5 0.00010 -0.00027 0.00194
Cs6 0.00265 0.00177 -0.00076
Cs7 -0.00020 0.00107 -0.00035
Cs8 0.00046 -0.00060 0.00067
Cs9 -0.00131 0.00358 -0.00408
Cs10 -0.00336 -0.00224 0.00369
Cs11 -0.00135 -0.00266 -0.00431
Cs12 -0.00084 0.00221 0.00236
Cs13 -0.00200 -0.00158 -0.00046
Cs14 -0.00006 0.00002 -0.00020
Cs15 0.00011 -0.00090 0.00228

O13 moved by -0.01500 0.00000 0.00000
O1 -0.00236 -0.00093 0.00055
O2 0.00203 0.00121 -0.00012
O3 0.00207 0.00117 -0.00149
O4 -0.00112 -0.00315 0.00025
O5 0.00047 -0.00117 -0.00016
O6 0.00037 -0.00010 -0.00006
O7 0.00328 -0.00144 0.00107
O8 -0.00021 0.00151 0.00056
O9 -0.00268 0.00158 0.00030
O10 -0.00080 -0.00094 0.00240
O11 -0.00044 0.00049 -0.00076
O12 -0.00534 0.00678 0.00098
O13 0.20733 -0.18409 -0.09506
O14 -0.00211 0.00013 0.00267
O15 0.00004 0.00041 -0.00012
O16 -0.05575 0.04302 0.01388
O17 -0.00250 -0.00084 0.00164
O18 -0.00085 -0.00059 -0.00372
O19 -0.00076 0.00040 0.00006
O20 -0.00037 0.00163 -0.00027
O21 0.01919 -0.00100 0.00050
O22 0.00087 0.00009 -0.00028
O23 -0.00027 0.00021 -0.00081
O24 0.01502 0.01008 0.01037
Na1 -0.00291 -0.00238 0.00453
Na2 -0.00124 0.00019 0.00041
Na3 0.00102 -0.00052 0.00178
P1 -0.18103 0.13134 0.06356
V1 0.00220 -0.00282 0.00154
V2 -0.00208 -0.00097 0.00076
As1 -0.00279 0.00289 -0.00217
Nb1 0.00157 -0.00048 -0.00164
Nb2 0.00610 -0.00230 -0.00383
Cs1 -0.00256 -0.00026 0.00145
Cs2 0.00065 0.00010 -0.00050
Cs3 -0.00168 0.00095 0.00150
Cs4 -0.00022 0.00153 -0.00099
Cs5 0.00027 -0.00034 0.00017
Cs6 -0.00194 -0.00329 -0.00050
Cs7 0.00104 0.00066 -0.00051
Cs8 0.00098 -0.00094 0.00116
Cs9 0.00036 -0.00202 0.00049
Cs10 0.00190 0.00229 -0.00258
Cs11 0.00144 0.00215 0.00317
Cs12 0.00107 -0.00149 -0.00033
Cs13 0.00400 0.00140 0.00017
Cs14 -0.00080 0.00033 -0.00031
Cs15 -0.00048 -0.00051 0.00022

O13 moved by 0.00041 0.01499 -0.00001
O1 0.00352 0.00134 0.00006
O2 0.00095 0.00131 -0.00048
O3 0.00225 0.00210 -0.00526
O4 0.00009 0.00204 0.00006
O5 0.00036 -0.00093 0.00045
O6 0.00071 0.00009 -0.00041
O7 0.00213 -0.00109 0.00219
O8 -0.00017 0.00183 0.00111
O9 -0.00205 0.00195 0.00033
O10 -0.00154 0.00044 0.00400
O11 -0.00056 -0.00016 -0.00007
O12 -0.00658 0.00457 0.00020
O13 0.17469 -0.37853 -0.14114
O14 -0.00051 -0.00119 0.00132
O15 0.00071 0.00006 -0.00016
O16 -0.02526 -0.00384 0.00458
O17 -0.00219 -0.00116 0.00144
O18 0.00030 -0.00075 -0.00109
O19 -0.00021 -0.00051 0.00058
O20 -0.00059 0.00140 -0.00069
O21 -0.01502 0.07294 0.00896
O22 0.00093 0.00033 -0.00017
O23 -0.00074 0.00202 -0.00044
O24 -0.01217 0.00180 0.02734
Na1 0.00102 0.00355 0.00463
Na2 -0.00123 0.00038 0.00008
Na3 0.00110 -0.00076 0.00160
P1 -0.12190 0.29138 0.09745
V1 0.00134 -0.00286 -0.00014
V2 -0.00267 -0.00283 0.00262
As1 -0.00103 0.00232 -0.00375
Nb1 0.00085 0.00042 -0.00126
Nb2 0.00337 -0.00489 -0.00329
Cs1 0.00001 0.00086 -0.00111
Cs2 0.00058 -0.00013 -0.00056
Cs3 -0.00293 -0.00204 -0.00127
Cs4 -0.00135 -0.00185 0.00187
Cs5 0.00022 -0.00013 0.00016
Cs6 -0.00078 0.00686 -0.00055
Cs7 0.00058 0.00021 -0.00079
Cs8 0.00092 -0.00097 0.00121
Cs9 0.00177 -0.00224 0.00113
Cs10 -0.00129 0.00304 0.00157
Cs11 -0.00166 0.00204 -0.00107
Cs12 0.00184 -0.00229 -0.00051
Cs13 0.00325 0.00362 0.00047
Cs14 -0.00059 0.00052 -0.00048
Cs15 -0.00045 -0.00028 -0.00076

O13 moved by -0.00041 -0.01499 0.00001
O1 -0.00110 -0.00118 0.00167
O2 0.00112 -0.00088 -0.00127
O3 -0.00019 -0.00032 0.00367
O4 -0.00124 -0.00844 0.00143
O5 -0.00001 -0.00180 -0.00111
O6 -0.00092 0.00017 -0.00142
O7 0.00107 -0.00269 -0.00029
O8 -0.00057 0.00176 -0.00039
O9 0.00123 -0.00156 0.00039
O10 -0.00268 -0.00307 0.00269
O11 -0.00055 0.00127 -0.00173
O12 0.00509 -0.00131 0.00289
O13 -0.19228 0.40033 0.15622
O14 0.00065 0.00248 0.00321
O15 0.00177 0.00071 -0.00151
O16 0.02187 0.00247 -0.00444
O17 -0.00098 0.00150 -0.00012
O18 -0.00044 0.00107 -0.00187
O19 0.00002 0.00081 -0.00113
O20 -0.00060 0.00161 -0.00092
O21 0.01726 -0.07524 -0.00808
O22 0.00135 0.00050 -0.00130
O23 -0.00023 -0.00282 -0.00205
O24 0.01238 -0.00090 -0.03052
Na1 0.00024 -0.00742 -0.00262
Na2 -0.00106 -0.00006 0.00107
Na3 0.00112 -0.00024 0.00244
P1 0.13741 -0.30975 -0.11227
V1 0.00082 -0.00382 0.00177
V2 0.00012 0.00206 -0.00080
As1 -0.00097 0.00510 -0.00131
Nb1 -0.00140 -0.00250 -0.00065
Nb2 -0.00249 0.00753 -0.00184
Cs1 0.00168 -0.00225 -0.00191
Cs2 0.00056 0.00037 0.00057
Cs3 0.00193 0.00391 0.00315
Cs4 0.00153 0.00320 -0.00316
Cs5 0.00015 -0.00047 0.00196
Cs6 0.00159 -0.00737 -0.00077
Cs7 0.00026 0.00153 -0.00006
Cs8 0.00053 -0.00056 0.00062
Cs9 -0.00280 0.00372 -0.00472
Cs10 -0.00019 -0.00293 -0.00052
Cs11 0.00169 -0.00248 -0.00005
Cs12 -0.00165 0.00298 0.00254
Cs13 -0.00092 -0.00373 -0.00073
Cs14 -0.00026 -0.00017 -0.00003
Cs15 0.00008 -0.00114 0.00328

O13 moved by 0.00404 0.00004 0.01445
O1 0.00181 0.00050 -0.00126
O2 0.00136 0.00174 0.00086
O3 -0.00017 -0.00189 0.00150
O4 -0.00027 -0.00233 -0.00107
O5 0.00084 -0.00062 0.00184
O6 -0.00116 0.00025 -0.00001
O7 0.00235 -0.00045 0.00352
O8 -0.00034 0.00272 0.00165
O9 -0.00201 0.00357 -0.00518
O10 -0.00194 -0.00017 0.00400
O11 -0.00067 -0.00050 0.00146
O12 0.00283 -0.00234 -0.00180
O13 0.03815 -0.09549 -0.14156
O14 -0.00006 -0.00088 0.00302
O15 0.00105 0.00036 0.00034
O16 0.01014 -0.01053 -0.02302
O17 -0.00246 -0.00116 0.00267
O18 0.00243 0.00115 0.00135
O19 -0.00040 0.00006 0.00188
O20 0.00023 0.00196 0.00182
O21 -0.00321 -0.00476 -0.02100
O22 0.00066 -0.00035 0.00125
O23 -0.00066 0.00047 -0.00016
O24 -0.02970 0.04533 0.04200
Na1 -0.00256 0.00207 0.00169
Na2 -0.00139 0.00029 -0.00102
Na3 0.00091 -0.00055 0.00067
P1 -0.01342 0.06390 0.13081
V1 0.00080 -0.00365 -0.00281
V2 -0.00032 -0.00062 -0.00238
As1 -0.00198 0.00119 -0.00526
Nb1 0.00144 0.00054 -0.00424
Nb2 -0.00080 0.00127 0.00507
Cs1 -0.00216 0.00006 0.00593
Cs2 0.00072 -0.00001 -0.00161
Cs3 -0.00250 -0.00170 0.00119
Cs4 0.00072 0.00161 -0.00024
Cs5 0.00032 -0.00026 -0.00119
Cs6 0.00083 -0.00093 0.00190
Cs7 0.00069 0.00019 -0.00151
Cs8 0.00039 -0.00052 -0.00002
Cs9 -0.00122 0.00178 -0.00112
Cs10 0.00198 0.00152 0.00094
Cs11 -0.00273 -0.00179 -0.00109
Cs12 0.00161 -0.00120 0.00173
Cs13 0.00102 0.00013 0.00314
Cs14 -0.00077 0.00054 -0.00196
Cs15 -0.00038 -0.00056 -0.00274

O13 moved by -0.00404 -0.00004 -0.01445
O1 0.00050 -0.00031 0.00299
O2 0.00074 -0.00127 -0.00261
O3 0.00222 0.00369 -0.00302
O4 -0.00084 -0.00408 0.00256
O5 -0.00049 -0.00210 -0.00250
O6 0.00094 0.00001 -0.00181
O7 0.00086 -0.00328 -0.00159
O8 -0.00039 0.00085 -0.00091
O9 0.00119 -0.00310 0.00579
O10 -0.00226 -0.00242 0.00263
O11 -0.00045 0.00162 -0.00325
O12 -0.00426 0.00563 0.00494
O13 -0.03952 0.09630 0.14391
O14 0.00018 0.00211 0.00149
O15 0.00143 0.00041 -0.00199
O16 -0.01383 0.00901 0.02314
O17 -0.00072 0.00147 -0.00134
O18 -0.00259 -0.00085 -0.00433
O19 0.00021 0.00023 -0.00242
O20 -0.00142 0.00106 -0.00341
O21 0.00483 0.00560 0.02213
O22 0.00162 0.00118 -0.00271
O23 -0.00031 -0.00128 -0.00231
O24 0.03059 -0.04591 -0.04632
Na1 0.00360 -0.00589 -0.00027
Na2 -0.00090 0.00002 0.00215
Na3 0.00131 -0.00045 0.00337
P1 0.01341 -0.06208 -0.13193
V1 0.00137 -0.00302 0.00445
V2 -0.00222 -0.00013 0.00415
As1 -0.00006 0.00615 0.00023
Nb1 -0.00198 -0.00258 0.00233
Nb2 0.00169 0.00133 -0.01013
Cs1 0.00363 -0.00137 -0.00860
Cs2 0.00042 0.00026 0.00161
Cs3 0.00148 0.00362 0.00061
Cs4 -0.00058 -0.00023 -0.00096
Cs5 0.00005 -0.00035 0.00329
Cs6 -0.00011 -0.00062 -0.00316
Cs7 0.00015 0.00152 0.00066
Cs8 0.00106 -0.00101 0.00184
Cs9 0.00024 -0.00027 -0.00241
Cs10 -0.00347 -0.00144 0.00009
Cs11 0.00278 0.00131 0.00003
Cs12 -0.00140 0.00191 0.00024
Cs13 0.00137 -0.00021 -0.00337
Cs14 -0.00009 -0.00018 0.00144
Cs15 0.00002 -0.00086 0.00528

O14 moved by 0.01500 0.00000 0.00000
O1 -0.00179 0.00093 0.00308
O2 0.00316 -0.00022 -0.00024
O3 0.00083 0.00069 -0.00004
O4 -0.00256 -0.00403 0.00074
O5 0.00036 -0.00131 -0.00101
O6 -0.00019 0.00010 -0.00029
O7 0.00367 -0.00225 0.00015
O8 -0.00032 0.00173 0.00039
O9 -0.00330 0.00077 -0.00139
O10 0.00175 -0.00098 0.00088
O11 -0.00057 0.00037 -0.00110
O12 -0.00105 0.00230 0.00211
O13 0.00167 -0.00032 0.00041
O14 -0.06312 -0.00611 -0.06787
O15 0.00148 0.00039 -0.00020
O16 0.00065 -0.00154 0.00297
O17 -0.00007 0.00164 0.02311
O18 0.00005 0.00021 -0.00165
O19 -0.00990 0.01091 -0.00469
O20 -0.00050 0.00177 -0.00015
O21 0.00394 -0.00012 0.00058
O22 -0.01096 -0.01212 -0.00418
O23 -0.00050 -0.00042 -0.00082
O24 0.00101 0.00007 -0.00041
Na1 0.00048 -0.00207 0.00089
Na2 -0.00061 0.00009 0.00062
Na3 0.00149 -0.00038 0.00172
P1 -0.00480 0.00177 -0.00274
V1 0.00082 -0.00329 0.00069
V2 -0.00119 -0.00035 -0.00006
As1 -0.00436 0.00354 -0.00057
Nb1 0.06777 0.00303 0.04813
Nb2 0.00493 0.00076 -0.00242
Cs1 -0.00022 -0.00321 -0.00085
Cs2 0.00018 0.00054 -0.00088
Cs3 -0.00063 0.00103 0.00067
Cs4 0.00264 0.00063 0.00002
Cs5 -0.00031 -0.00082 0.00017
Cs6 -0.00109 -0.00090 -0.00089
Cs7 0.00179 0.00049 0.00045
Cs8 0.00071 -0.00079 0.00059
Cs9 0.00693 0.00771 0.00277
Cs10 -0.00060 0.00003 -0.00019
Cs11 0.00247 -0.00082 -0.00005
Cs12 0.00016 0.00037 0.00002
Cs13 0.00359 0.00032 -0.00091
Cs14 -0.00380 0.00052 0.00190
Cs15 -0.00006 -0.00071 0.00053

O14 moved by -0.01500 0.00000 0.00000
O1 0.00416 -0.00077 -0.00138
O2 -0.00109 0.00066 -0.00148
O3 0.00123 0.00111 -0.00153
O4 0.00145 -0.00242 0.00074
O5 0.00001 -0.00141 0.00038
O6 -0.00004 0.00017 -0.00156
O7 -0.00046 -0.00152 0.00180
O8 -0.00041 0.00183 0.00033
O9 0.00251 -0.00036 0.00209
O10 -0.00597 -0.00165 0.00584
O11 -0.00053 0.00077 -0.00071
O12 -0.00038 0.00098 0.00100
O13 -0.00268 0.00096 0.00186
O14 0.06419 0.00784 0.07404
O15 0.00099 0.00039 -0.00148
O16 -0.00394 -0.00028 -0.00284
O17 -0.00339 -0.00126 -0.02135
O18 -0.00021 0.00009 -0.00138
O19 0.00994 -0.01093 0.00405
O20 -0.00070 0.00123 -0.00149
O21 -0.00220 0.00041 0.00048
O22 0.01348 0.01318 0.00258
O23 -0.00048 -0.00039 -0.00169
O24 -0.00087 0.00036 -0.00278
Na1 0.00083 -0.00191 0.00125
Na2 -0.00172 0.00024 0.00053
Na3 0.00070 -0.00064 0.00235
P1 0.00421 0.00031 0.00034
V1 0.00135 -0.00338 0.00100
V2 -0.00134 -0.00041 0.00189
As1 0.00235 0.00386 -0.00455
Nb1 -0.06941 -0.00516 -0.05149
Nb2 -0.00410 0.00191 -0.00268
Cs1 0.00202 0.00185 -0.00223
Cs2 0.00098 -0.00031 0.00091
Cs3 -0.00038 0.00089 0.00119
Cs4 -0.00226 0.00055 -0.00135
Cs5 0.00071 0.00022 0.00197
Cs6 0.00184 -0.00054 -0.00035
Cs7 -0.00095 0.00123 -0.00133
Cs8 0.00073 -0.00074 0.00124
Cs9 -0.00817 -0.00652 -0.00660
Cs10 -0.00090 0.00003 0.00128
Cs11 -0.00258 0.00047 -0.00118
Cs12 0.00004 0.00035 0.00202
Cs13 -0.00122 -0.00042 0.00064
Cs14 0.00295 -0.00018 -0.00245
Cs15 -0.00031 -0.00071 0.00204

O14 moved by 0.00041 0.01499 -0.00001
O1 0.00089 0.00244 0.00102
O2 0.00062 0.00226 -0.00183
O3 0.00092 0.00088 -0.00039
O4 -0.00068 -0.00113 0.00294
O5 0.00017 -0.00084 -0.00081
O6 -0.00018 0.00026 -0.00072
O7 0.00148 0.00067 0.00242
O8 -0.00028 0.00151 0.00043
O9 -0.00027 0.00488 -0.00135
O10 -0.00222 0.00298 0.00130
O11 -0.00068 0.00036 -0.00066
O12 -0.00088 0.00233 0.00192
O13 0.00005 -0.00155 -0.00057
O14 -0.00819 -0.05220 -0.02890
O15 0.00114 0.00026 -0.00064
O16 -0.00224 -0.00385 0.00008
O17 0.00237 -0.00369 0.00023
O18 -0.00004 0.00015 -0.00187
O19 0.00500 -0.00738 0.01762
O20 -0.00050 0.00194 -0.00053
O21 0.00130 -0.00329 0.00324
O22 -0.00859 -0.01414 -0.00988
O23 -0.00049 -0.00026 -0.00111
O24 0.00006 -0.00074 -0.00106
Na1 0.00055 -0.00218 0.00112
Na2 -0.00086 -0.00039 0.00024
Na3 0.00105 -0.00049 0.00197
P1 0.00009 0.00616 -0.00190
V1 0.00121 -0.00299 0.00074
V2 -0.00122 -0.00058 0.00044
As1 -0.00083 -0.00036 -0.00082
Nb1 0.00541 0.06219 0.01542
Nb2 0.00086 -0.00338 -0.00219
Cs1 -0.00035 -0.00148 -0.00172
Cs2 0.00070 0.00019 0.00029
Cs3 -0.00061 0.00113 0.00044
Cs4 -0.00141 0.00237 0.00013
Cs5 -0.00011 -0.00072 0.00043
Cs6 0.00030 -0.00234 -0.00076
Cs7 0.00035 -0.00403 0.00066
Cs8 0.00071 -0.00087 0.00073
Cs9 0.00682 0.00936 0.00246
Cs10 -0.00068 -0.00008 0.00062
Cs11 -0.00130 0.00249 -0.00023
Cs12 0.00014 0.00050 0.00033
Cs13 0.00143 0.00258 -0.00036
Cs14 -0.00084 0.00150 0.00021
Cs15 -0.00019 -0.00052 0.00086

O14 moved by -0.00041 -0.01499 0.00001
O1 0.00146 -0.00226 0.00069
O2 0.00146 -0.00182 0.00011
O3 0.00113 0.00091 -0.00118
O4 -0.00044 -0.00532 -0.00147
O5 0.00019 -0.00188 0.00018
O6 -0.00004 0.00001 -0.00113
O7 0.00173 -0.00446 -0.00046
O8 -0.00045 0.00206 0.00027
O9 -0.00052 -0.00445 0.00202
O10 -0.00201 -0.00561 0.00542
O11 -0.00043 0.00077 -0.00116
O12 -0.00054 0.00094 0.00118
O13 -0.00107 0.00219 0.00284
O14 0.00920 0.05392 0.03593
O15 0.00133 0.00051 -0.00105
O16 -0.00105 0.00203 0.00005
O17 -0.00603 0.00408 0.00109
O18 -0.00012 0.00015 -0.00116
O19 -0.00509 0.00730 -0.01794
O20 -0.00069 0.00106 -0.00110
O21 0.00043 0.00359 -0.00219
O22 0.01100 0.01531 0.00842
O23 -0.00048 -0.00055 -0.00140
O24 0.00008 0.00117 -0.00212
Na1 0.00076 -0.00179 0.00101
Na2 -0.00145 0.00072 0.00091
Na3 0.00115 -0.00053 0.00209
P1 -0.00071 -0.00408 -0.00050
V1 0.00096 -0.00368 0.00096
V2 -0.00132 -0.00019 0.00139
As1 -0.00118 0.00775 -0.00431
Nb1 -0.00624 -0.06473 -0.01963
Nb2 -0.00001 0.00604 -0.00287
Cs1 0.00210 0.00013 -0.00138
Cs2 0.00045 0.00002 -0.00026
Cs3 -0.00041 0.00078 0.00142
Cs4 0.00171 -0.00111 -0.00144
Cs5 0.00050 0.00014 0.00171
Cs6 0.00045 0.00089 -0.00048
Cs7 0.00050 0.00579 -0.00158
Cs8 0.00074 -0.00066 0.00111
Cs9 -0.00816 -0.00807 -0.00629
Cs10 -0.00081 0.00014 0.00047
Cs11 0.00109 -0.00274 -0.00104
Cs12 0.00006 0.00022 0.00171
Cs13 0.00095 -0.00269 0.00012
Cs14 -0.00002 -0.00114 -0.00072
Cs15 -0.00017 -0.00089 0.00171

O14 moved by 0.00404 0.00004 0.01445
O1 0.00035 0.00110 0.00415
O2 0.00329 0.00040 -0.00551
O3 -0.00081 -0.00071 0.00496
O4 -0.00179 0.00170 0.00389
O5 -0.00160 -0.00307 -0.00375
O6 0.00037 -0.00031 0.00223
O7 0.00114 0.00006 -0.00474
O8 -0.00110 0.00304 0.00345
O9 -0.00249 -0.00004 -0.00367
O10 0.00052 0.00110 -0.00612
O11 -0.00216 -0.00102 0.00322
O12 -0.00204 0.00121 0.00558
O13 -0.00028 -0.00075 0.00183
O14 -0.08769 -0.03198 -0.42576
O15 0.00286 0.00048 0.00233
O16 0.00302 -0.00189 0.00495
O17 0.05284 -0.00307 0.00202
O18 0.00126 0.00147 0.00829
O19 -0.02032 0.05079 0.00869
O20 0.00051 0.00380 0.00452
O21 0.00272 -0.00049 0.00335
O22 -0.02558 -0.04093 0.01920
O23 -0.00061 -0.00137 0.00245
O24 0.00135 -0.00016 0.00508
Na1 0.00159 -0.00135 -0.00222
Na2 0.00248 -0.00235 -0.00150
Na3 0.00365 0.00207 -0.00166
P1 -0.00478 0.00199 -0.00873
V1 -0.00008 -0.00426 -0.00763
V2 -0.00162 0.00050 -0.00633
As1 -0.00289 0.00210 0.00820
Nb1 0.07049 0.01983 0.37855
Nb2 0.00283 -0.00208 -0.00425
Cs1 0.00208 -0.00163 0.00647
Cs2 -0.00160 0.00275 -0.00366
Cs3 0.00028 0.00055 -0.00307
Cs4 0.00189 0.00013 0.00710
Cs5 -0.00265 -0.00310 -0.00181
Cs6 -0.00064 -0.00116 -0.00227
Cs7 0.00029 0.00159 0.00510
Cs8 0.00074 -0.00082 -0.00174
Cs9 0.00354 0.00433 0.00474
Cs10 -0.00127 0.00066 -0.00340
Cs11 0.00015 0.00154 0.00617
Cs12 -0.00050 -0.00004 -0.00317
Cs13 0.00282 0.00034 -0.00276
Cs14 -0.00044 -0.00008 0.00190
Cs15 -0.00010 -0.00090 -0.00469

O14 moved by -0.00404 -0.00004 -0.01445
O1 0.00199 -0.00091 -0.00238
O2 -0.00121 0.00004 0.00368
O3 0.00284 0.00249 -0.00644
O4 0.00067 -0.00817 -0.00235
O5 0.00192 0.00032 0.00303
O6 -0.00059 0.00058 -0.00404
O7 0.00204 -0.00383 0.00658
O8 0.00036 0.00053 -0.00271
O9 0.00171 0.00044 0.00440
O10 -0.00474 -0.00369 0.01269
O11 0.00104 0.00214 -0.00501
O12 0.00058 0.00211 -0.00240
O13 -0.00073 0.00141 0.00049
O14 0.08354 0.03126 0.40168
O15 -0.00037 0.00029 -0.00398
O16 -0.00632 0.00005 -0.00476
O17 -0.05481 0.00331 -0.00090
O18 -0.00141 -0.00116 -0.01126
O19 0.01959 -0.04932 -0.00935
O20 -0.00170 -0.00077 -0.00609
O21 -0.00097 0.00072 -0.00221
O22 0.02718 0.04077 -0.02046
O23 -0.00035 0.00054 -0.00491
O24 -0.00120 0.00058 -0.00816
Na1 -0.00029 -0.00263 0.00432
Na2 -0.00473 0.00264 0.00264
Na3 -0.00141 -0.00304 0.00567
P1 0.00419 0.00013 0.00620
V1 0.00225 -0.00241 0.00926
V2 -0.00092 -0.00124 0.00807
As1 0.00089 0.00529 -0.01311
Nb1 -0.06643 -0.01983 -0.35125
Nb2 -0.00195 0.00471 -0.00096
Cs1 -0.00031 0.00028 -0.00948
Cs2 0.00271 -0.00247 0.00365
Cs3 -0.00129 0.00138 0.00487
Cs4 -0.00166 0.00118 -0.00833
Cs5 0.00298 0.00245 0.00392
Cs6 0.00138 -0.00029 0.00098
Cs7 0.00053 0.00011 -0.00588
Cs8 0.00071 -0.00071 0.00355
Cs9 -0.00485 -0.00312 -0.00849
Cs10 -0.00023 -0.00061 0.00444
Cs11 -0.00025 -0.00189 -0.00738
Cs12 0.00070 0.00077 0.00517
Cs13 -0.00036 -0.00037 0.00214
Cs14 -0.00046 0.00044 -0.00235
Cs15 -0.00026 -0.00053 0.00717

O15 moved by 0.01500 0.00000 0.00000
O1 -0.00188 -0.00061 -0.00196
O2 -0.00193 0.00016 0.00173
O3 0.00415 0.00078 -0.00229
O4 -0.00195 -0.00407 0.00107
O5 -0.00162 -0.00178 -0.00287
O6 0.00147 -0.00157 -0.00129
O7 -0.00004 -0.00055 -0.00091
O8 0.01503 -0.04836 -0.01303
O9 -0.00041 0.00033 0.00081
O10 -0.00268 -0.00116 0.00262
O11 0.01897 0.03763 -0.03843
O12 -0.00236 0.00410 0.00473
O13 0.00069 -0.00024 0.00062
O14 0.00032 0.00053 0.00389
O15 -0.46544 0.00585 -0.01042
O16 -0.00081 -0.00072 -0.00136
O17 -0.00104 0.00033 0.00378
O18 0.01433 0.01461 0.04980
O19 0.00204 -0.00013 0.00049
O20 0.00281 0.00144 0.00058
O21 0.00221 0.00093 0.00030
O22 0.00382 0.00103 -0.00026
O23 0.00425 0.00161 -0.00149
O24 0.00439 0.00036 -0.00412
Na1 -0.00382 -0.00434 -0.00088
Na2 -0.00500 -0.00213 0.00312
Na3 -0.00354 0.00166 0.00444
P1 -0.00260 0.00085 0.00104
V1 0.41316 -0.00876 0.00923
V2 -0.00665 -0.00043 0.00101
As1 0.00408 0.00246 -0.00086
Nb1 -0.00398 -0.00131 -0.00407
Nb2 0.00486 0.00070 -0.00369
Cs1 0.00104 -0.00086 -0.00204
Cs2 0.00594 -0.00089 -0.00069
Cs3 -0.00439 0.00363 -0.00247
Cs4 0.00018 0.00082 -0.00104
Cs5 0.00610 0.00008 0.00004
Cs6 -0.00056 -0.00057 -0.00048
Cs7 -0.00053 0.00097 -0.00075
Cs8 0.00234 -0.00289 -0.00040
Cs9 -0.00050 0.00079 -0.00127
Cs10 0.00315 0.00085 0.00214
Cs11 -0.00010 -0.00033 -0.00019
Cs12 0.00257 -0.00175 0.00385
Cs13 0.00243 0.00040 -0.00271
Cs14 0.00098 0.00137 0.00360
Cs15 -0.00947 -0.00086 0.00104

O15 moved by -0.01500 0.00000 0.00000
O1 0.00417 0.00078 0.00365
O2 0.00396 0.00028 -0.00344
O3 -0.00207 0.00103 0.00076
O4 0.00081 -0.00239 0.00043
O5 0.00193 -0.00096 0.00215
O6 -0.00159 0.00181 -0.00055
O7 0.00322 -0.00320 0.00280
O8 -0.01585 0.05063 0.01342
O9 -0.00039 0.00010 -0.00012
O10 -0.00154 -0.00145 0.00403
O11 -0.02009 -0.03559 0.03570
O12 0.00090 -0.00079 -0.00157
O13 -0.00168 0.00089 0.00168
O14 -0.00018 0.00073 0.00067
O15 0.43339 -0.00475 0.00789
O16 -0.00243 -0.00110 0.00150
O17 -0.00205 0.00001 -0.00241
O18 -0.01460 -0.01394 -0.05149
O19 -0.00218 0.00043 -0.00107
O20 -0.00395 0.00161 -0.00217
O21 -0.00044 -0.00067 0.00080
O22 -0.00151 -0.00020 -0.00125
O23 -0.00516 -0.00251 -0.00098
O24 -0.00419 0.00006 0.00103
Na1 0.00510 0.00032 0.00295
Na2 0.00268 0.00241 -0.00193
Na3 0.00572 -0.00261 -0.00035
P1 0.00193 0.00125 -0.00354
V1 -0.37572 0.00174 -0.00671
V2 0.00398 -0.00030 0.00077
As1 -0.00602 0.00491 -0.00416
Nb1 0.00333 -0.00076 0.00219
Nb2 -0.00393 0.00194 -0.00144
Cs1 0.00066 -0.00056 -0.00102
Cs2 -0.00482 0.00102 0.00062
Cs3 0.00337 -0.00167 0.00425
Cs4 -0.00003 0.00056 -0.00022
Cs5 -0.00576 -0.00058 0.00197
Cs6 0.00128 -0.00088 -0.00078
Cs7 0.00135 0.00076 -0.00010
Cs8 -0.00083 0.00137 0.00221
Cs9 -0.00049 0.00074 -0.00231
Cs10 -0.00468 -0.00071 -0.00097
Cs11 0.00010 -0.00017 -0.00096
Cs12 -0.00242 0.00241 -0.00175
Cs13 -0.00003 -0.00049 0.00242
Cs14 -0.00176 -0.00101 -0.00410
Cs15 0.00854 -0.00053 0.00147

O15 moved by 0.00041 0.01499 -0.00001
O1 0.00142 0.00244 0.00128
O2 0.00107 0.00295 -0.00033
O3 0.00094 0.00191 -0.00126
O4 -0.00085 -0.00227 0.00001
O5 -0.00025 -0.00047 0.00003
O6 -0.00163 0.00438 -0.00121
O7 0.00203 -0.00126 0.00048
O8 -0.02470 -0.01121 -0.00124
O9 -0.00039 0.00030 0.00042
O10 -0.00210 -0.00113 0.00333
O11 0.01624 -0.00786 0.00212
O12 -0.00050 0.00241 0.00232
O13 -0.00050 -0.00002 0.00111
O14 0.00008 0.00051 0.00241
O15 -0.00449 -0.06434 -0.00217
O16 -0.00192 -0.00230 0.00028
O17 -0.00120 -0.00149 0.00118
O18 0.00593 -0.00468 -0.00305
O19 -0.00049 -0.00102 -0.00113
O20 -0.00066 0.00248 -0.00048
O21 0.00089 -0.00046 0.00040
O22 0.00144 -0.00035 0.00014
O23 0.00063 0.00309 -0.00141
O24 0.00011 -0.00116 -0.00154
Na1 0.00066 -0.00196 0.00091
Na2 -0.00131 -0.00010 0.00086
Na3 0.00100 -0.00088 0.00193
P1 0.00006 0.00217 -0.00121
V1 0.00802 0.07247 0.00120
V2 -0.00011 -0.00500 0.00121
As1 -0.00101 0.00232 -0.00272
Nb1 -0.00067 0.00101 -0.00123
Nb2 0.00032 -0.00031 -0.00280
Cs1 0.00084 -0.00064 -0.00117
Cs2 -0.00030 0.00353 -0.00002
Cs3 -0.00025 0.00084 0.00133
Cs4 0.00007 0.00068 -0.00076
Cs5 0.00138 0.00240 0.00008
Cs6 0.00041 -0.00122 -0.00069
Cs7 0.00045 0.00028 -0.00048
Cs8 -0.00058 -0.00344 0.00070
Cs9 -0.00050 0.00076 -0.00151
Cs10 0.00002 0.00212 0.00211
Cs11 0.00000 -0.00023 -0.00073
Cs12 -0.00003 0.00189 0.00105
Cs13 0.00112 0.00050 -0.00030
Cs14 -0.00008 0.00105 -0.00058
Cs15 -0.00059 0.00128 0.00111

O15 moved by -0.00041 -0.01499 0.00001
O1 0.00096 -0.00225 0.00048
O2 0.00106 -0.00252 -0.00147
O3 0.00108 -0.00014 -0.00024
O4 -0.00025 -0.00418 0.00148
O5 0.00063 -0.00226 -0.00069
O6 0.00135 -0.00409 -0.00061
O7 0.00119 -0.00252 0.00144
O8 0.02431 0.01505 0.00195
O9 -0.00041 0.00012 0.00025
O10 -0.00210 -0.00149 0.00332
O11 -0.01720 0.00861 -0.00376
O12 -0.00093 0.00085 0.00079
O13 -0.00052 0.00066 0.00117
O14 0.00006 0.00076 0.00213
O15 0.00955 0.06546 0.00092
O16 -0.00138 0.00047 -0.00012
O17 -0.00196 0.00183 0.00012
O18 -0.00614 0.00477 -0.00039
O19 0.00029 0.00131 0.00059
O20 -0.00057 0.00052 -0.00113
O21 0.00085 0.00073 0.00068
O22 0.00081 0.00119 -0.00160
O23 -0.00164 -0.00389 -0.00107
O24 0.00000 0.00160 -0.00162
Na1 0.00069 -0.00199 0.00123
Na2 -0.00096 0.00044 0.00025
Na3 0.00125 -0.00014 0.00209
P1 -0.00064 -0.00008 -0.00123
V1 -0.00871 -0.07902 0.00052
V2 -0.00234 0.00425 0.00057
As1 -0.00106 0.00508 -0.00231
Nb1 0.00012 -0.00309 -0.00068
Nb2 0.00051 0.00297 -0.00230
Cs1 0.00087 -0.00076 -0.00187
Cs2 0.00136 -0.00364 -0.00021
Cs3 -0.00073 0.00105 0.00053
Cs4 0.00008 0.00069 -0.00048
Cs5 -0.00107 -0.00279 0.00183
Cs6 0.00034 -0.00023 -0.00057
Cs7 0.00041 0.00145 -0.00036
Cs8 0.00199 0.00191 0.00112
Cs9 -0.00050 0.00076 -0.00208
Cs10 -0.00157 -0.00194 -0.00088
Cs11 -0.00001 -0.00026 -0.00043
Cs12 0.00018 -0.00127 0.00109
Cs13 0.00124 -0.00060 0.00007
Cs14 -0.00078 -0.00071 0.00003
Cs15 0.00032 -0.00271 0.00142

O15 moved by 0.00404 0.00004 0.01445
O1 0.00208 0.00059 0.00295
O2 -0.00122 -0.00035 0.00257
O3 0.00198 0.00192 -0.00341
O4 -0.00032 -0.00350 0.00195
O5 -0.00125 -0.00121 -0.00089
O6 0.00054 0.00007 -0.00470
O7 0.00034 -0.00162 0.00151
O8 -0.00092 -0.01476 -0.00923
O9 0.00023 -0.00040 0.00315
O10 -0.00308 -0.00172 0.00477
O11 -0.01095 0.01505 -0.02174
O12 -0.00058 0.00262 0.00261
O13 -0.00087 0.00084 0.00235
O14 0.00075 0.00079 0.00568
O15 -0.12861 0.00021 -0.06504
O16 -0.00213 -0.00105 0.00166
O17 0.00087 0.00037 0.00485
O18 0.02765 0.00261 0.00005
O19 0.00132 -0.00015 0.00041
O20 0.00015 0.00055 -0.00279
O21 0.00054 -0.00024 0.00176
O22 0.00248 0.00086 -0.00057
O23 0.00077 -0.00005 -0.00330
O24 -0.00023 0.00027 -0.00094
Na1 -0.00041 -0.00297 0.00069
Na2 -0.00210 -0.00027 0.00169
Na3 -0.00019 -0.00005 0.00347
P1 0.00075 0.00101 -0.00334
V1 0.11350 -0.00444 0.07718
V2 -0.00289 -0.00026 0.00490
As1 0.00284 0.00362 -0.00393
Nb1 -0.00442 -0.00117 -0.00519
Nb2 -0.00064 0.00140 -0.00566
Cs1 0.00077 -0.00063 -0.00330
Cs2 0.00148 0.00152 0.00296
Cs3 -0.00189 0.00217 0.00034
Cs4 0.00006 0.00071 -0.00219
Cs5 0.00068 -0.00115 0.00421
Cs6 0.00065 -0.00074 -0.00133
Cs7 -0.00036 0.00091 -0.00135
Cs8 0.00102 -0.00153 0.00235
Cs9 -0.00059 0.00092 -0.00311
Cs10 0.00102 0.00087 0.00501
Cs11 0.00002 -0.00027 -0.00194
Cs12 0.00090 -0.00063 0.00405
Cs13 0.00103 0.00009 -0.00225
Cs14 0.00184 0.00013 -0.00086
Cs15 -0.00259 -0.00096 0.00392

O15 moved by -0.00404 -0.00004 -0.01445
O1 0.00027 -0.00041 -0.00120
O2 0.00333 0.00080 -0.00437
O3 0.00005 -0.00013 0.00189
O4 -0.00079 -0.00295 -0.00046
O5 0.00162 -0.00152 0.00024
O6 -0.00078 0.00019 0.00289
O7 0.00288 -0.00215 0.00041
O8 0.00004 0.01860 0.01008
O9 -0.00103 0.00082 -0.00248
O10 -0.00112 -0.00089 0.00188
O11 0.00972 -0.01395 0.02013
O12 -0.00084 0.00065 0.00050
O13 -0.00014 -0.00019 -0.00008
O14 -0.00062 0.00048 -0.00116
O15 0.13057 0.00025 0.06460
O16 -0.00115 -0.00078 -0.00151
O17 -0.00407 -0.00004 -0.00360
O18 -0.02716 -0.00228 -0.00328
O19 -0.00153 0.00047 -0.00096
O20 -0.00136 0.00247 0.00121
O21 0.00121 0.00051 -0.00069
O22 -0.00023 -0.00004 -0.00089
O23 -0.00176 -0.00076 0.00082
O24 0.00037 0.00016 -0.00222
Na1 0.00175 -0.00100 0.00143
Na2 -0.00018 0.00060 -0.00058
Na3 0.00244 -0.00097 0.00054
P1 -0.00136 0.00109 0.00090
V1 -0.11098 -0.00234 -0.07677
V2 0.00039 -0.00051 -0.00313
As1 -0.00491 0.00377 -0.00111
Nb1 0.00393 -0.00090 0.00332
Nb2 0.00149 0.00126 0.00057
Cs1 0.00093 -0.00078 0.00027
Cs2 -0.00040 -0.00144 -0.00307
Cs3 0.00090 -0.00026 0.00152
Cs4 0.00009 0.00067 0.00095
Cs5 -0.00036 0.00077 -0.00231
Cs6 0.00009 -0.00071 0.00007
Cs7 0.00122 0.00082 0.00051
Cs8 0.00042 0.00002 -0.00053
Cs9 -0.00041 0.00060 -0.00047
Cs10 -0.00259 -0.00060 -0.00373
Cs11 -0.00002 -0.00023 0.00079
Cs12 -0.00076 0.00121 -0.00192
Cs13 0.00134 -0.00020 0.00200
Cs14 -0.00273 0.00022 0.00034
Cs15 0.00226 -0.00045 -0.00139

O16 moved by 0.01500 0.00000 0.00000
O1 0.00105 0.00165 0.00062
O2 0.00003 0.00035 -0.00119
O3 -0.00053 -0.00036 0.00174
O4 0.00313 -0.00592 0.00030
O5 0.00008 -0.00128 0.00010
O6 -0.00300 0.00156 -0.00269
O7 0.00020 -0.00189 0.00185
O8 0.00047 0.00119 0.00102
O9 0.00192 0.00060 0.00082
O10 -0.00456 -0.00154 0.00442
O11 -0.00020 0.00046 -0.00069
O12 0.00312 0.00120 0.00061
O13 0.05376 -0.02433 -0.00164
O14 0.00235 -0.00003 0.00650
O15 0.00203 0.00009 -0.00156
O16 -0.54010 -0.03487 -0.10085
O17 0.00002 0.00021 0.00026
O18 0.00310 -0.00014 -0.00199
O19 0.00008 0.00055 0.00061
O20 -0.00051 0.00141 -0.00023
O21 0.04407 0.03327 -0.00140
O22 0.00090 0.00006 0.00024
O23 -0.00161 0.00075 -0.00077
O24 0.02299 0.00244 0.03414
Na1 -0.00313 0.00077 -0.00172
Na2 -0.00121 0.00026 0.00007
Na3 0.00107 -0.00062 0.00156
P1 0.40896 0.02453 0.06638
V1 -0.00062 -0.00275 0.00081
V2 0.00207 -0.00070 -0.00083
As1 0.00035 0.00331 -0.00356
Nb1 -0.00207 -0.00108 -0.00386
Nb2 -0.00401 0.00164 -0.00157
Cs1 -0.00074 0.00016 0.00139
Cs2 0.00061 0.00005 0.00001
Cs3 -0.00399 -0.00116 -0.00173
Cs4 -0.00201 -0.00017 0.00191
Cs5 0.00024 -0.00022 0.00116
Cs6 0.00276 0.00014 -0.00077
Cs7 -0.00020 0.00086 -0.00088
Cs8 -0.00005 -0.00092 0.00082
Cs9 0.00492 -0.00039 0.00056
Cs10 0.00342 0.00128 -0.00021
Cs11 0.00335 -0.00026 -0.00030
Cs12 0.00418 0.00016 0.00198
Cs13 -0.00273 -0.00002 0.00049
Cs14 -0.00007 0.00013 -0.00046
Cs15 0.00010 -0.00046 -0.00150

O16 moved by -0.01500 0.00000 0.00000
O1 0.00123 -0.00147 0.00112
O2 0.00207 0.00010 -0.00056
O3 0.00259 0.00215 -0.00328
O4 -0.00428 -0.00061 0.00120
O5 0.00027 -0.00145 -0.00078
O6 0.00280 -0.00130 0.00087
O7 0.00302 -0.00187 0.00006
O8 -0.00121 0.00237 -0.00030
O9 -0.00275 -0.00016 -0.00011
O10 0.00038 -0.00107 0.00222
O11 -0.00091 0.00067 -0.00112
O12 -0.00459 0.00213 0.00252
O13 -0.05619 0.02586 0.00403
O14 -0.00225 0.00129 -0.00191
O15 0.00042 0.00068 -0.00010
O16 0.58692 0.03696 0.11313
O17 -0.00319 0.00013 0.00107
O18 -0.00327 0.00045 -0.00107
O19 -0.00028 -0.00023 -0.00117
O20 -0.00068 0.00160 -0.00137
O21 -0.04324 -0.03399 0.00251
O22 0.00137 0.00076 -0.00171
O23 0.00065 -0.00158 -0.00172
O24 -0.02293 -0.00208 -0.03790
Na1 0.00442 -0.00475 0.00387
Na2 -0.00108 0.00005 0.00107
Na3 0.00115 -0.00038 0.00249
P1 -0.45769 -0.02623 -0.08047
V1 0.00281 -0.00391 0.00088
V2 -0.00463 -0.00005 0.00263
As1 -0.00239 0.00408 -0.00145
Nb1 0.00152 -0.00099 0.00194
Nb2 0.00497 0.00100 -0.00358
Cs1 0.00243 -0.00158 -0.00448
Cs2 0.00053 0.00019 0.00000
Cs3 0.00298 0.00310 0.00361
Cs4 0.00216 0.00157 -0.00319
Cs5 0.00014 -0.00039 0.00096
Cs6 -0.00207 -0.00159 -0.00049
Cs7 0.00105 0.00087 0.00004
Cs8 0.00151 -0.00061 0.00101
Cs9 -0.00593 0.00194 -0.00416
Cs10 -0.00493 -0.00118 0.00124
Cs11 -0.00334 -0.00023 -0.00084
Cs12 -0.00395 0.00053 0.00001
Cs13 0.00565 -0.00005 -0.00072
Cs14 -0.00079 0.00022 -0.00005
Cs15 -0.00047 -0.00096 0.00403

O16 moved by 0.00041 0.01499 -0.00001
O1 0.00257 0.00512 0.00140
O2 0.00111 0.00117 -0.00144
O3 0.00070 0.00191 -0.00141
O4 -0.00072 0.00036 0.00102
O5 0.00020 -0.00091 -0.00063
O6 -0.00114 0.00251 -0.00188
O7 0.00065 -0.00034 0.00201
O8 -0.00013 0.00099 0.00063
O9 -0.00008 0.00250 0.00007
O10 -0.00099 0.00206 0.00163
O11 -0.00051 0.00039 -0.00098
O12 -0.00107 0.00349 0.00212
O13 -0.04366 -0.00242 0.00345
O14 -0.00049 -0.00230 0.00157
O15 0.00145 -0.00101 -0.00105
O16 -0.05398 -0.11161 -0.00104
O17 -0.00156 -0.00043 0.00054
O18 0.00048 -0.00090 -0.00206
O19 0.00044 -0.00076 0.00009
O20 -0.00066 0.00157 -0.00101
O21 0.05358 0.01073 -0.00231
O22 0.00097 0.00026 -0.00090
O23 -0.00037 0.00116 -0.00052
O24 0.00246 -0.01868 0.00015
Na1 0.00116 -0.00197 0.00268
Na2 -0.00118 0.00013 0.00040
Na3 0.00110 -0.00058 0.00206
P1 0.03790 0.10233 0.00731
V1 0.00074 -0.00220 0.00129
V2 -0.00046 -0.00221 0.00122
As1 -0.00076 0.00117 -0.00136
Nb1 -0.00042 0.00050 -0.00025
Nb2 -0.00059 -0.00533 -0.00348
Cs1 0.00135 -0.00078 -0.00291
Cs2 0.00059 0.00006 -0.00013
Cs3 -0.00138 0.00057 -0.00095
Cs4 -0.00082 0.00011 0.00106
Cs5 0.00020 -0.00030 0.00125
Cs6 0.00093 -0.00667 -0.00076
Cs7 0.00045 -0.00014 -0.00025
Cs8 0.00042 -0.00128 0.00111
Cs9 -0.00091 0.01035 -0.00795
Cs10 0.00069 0.00299 -0.00272
Cs11 0.00055 0.00397 0.00244
Cs12 0.00069 0.00069 -0.00052
Cs13 0.00101 0.00325 -0.00020
Cs14 -0.00049 0.00077 -0.00001
Cs15 -0.00006 -0.00030 0.00118

O16 moved by -0.00041 -0.01499 0.00001
O1 -0.00020 -0.00491 0.00033
O2 0.00096 -0.00073 -0.00031
O3 0.00133 -0.00013 -0.00010
O4 -0.00038 -0.00680 0.00046
O5 0.00015 -0.00182 -0.00002
O6 0.00088 -0.00223 0.00004
O7 0.00253 -0.00343 -0.00008
O8 -0.00059 0.00259 0.00010
O9 -0.00069 -0.00208 0.00061
O10 -0.00325 -0.00469 0.00504
O11 -0.00060 0.00073 -0.00081
O12 -0.00033 -0.00023 0.00100
O13 0.04248 0.00283 -0.00106
O14 0.00064 0.00358 0.00299
O15 0.00103 0.00178 -0.00063
O16 0.04843 0.10948 -0.00029
O17 -0.00160 0.00077 0.00077
O18 -0.00060 0.00120 -0.00092
O19 -0.00062 0.00106 -0.00063
O20 -0.00053 0.00145 -0.00059
O21 -0.05265 -0.01052 0.00357
O22 0.00130 0.00057 -0.00056
O23 -0.00061 -0.00196 -0.00196
O24 -0.00191 0.01917 -0.00297
Na1 0.00011 -0.00196 -0.00059
Na2 -0.00111 0.00019 0.00073
Na3 0.00112 -0.00042 0.00198
P1 -0.03601 -0.09941 -0.00934
V1 0.00141 -0.00447 0.00035
V2 -0.00204 0.00145 0.00055
As1 -0.00124 0.00622 -0.00370
Nb1 -0.00016 -0.00257 -0.00168
Nb2 0.00139 0.00798 -0.00161
Cs1 0.00035 -0.00062 -0.00011
Cs2 0.00056 0.00018 0.00014
Cs3 0.00034 0.00132 0.00277
Cs4 0.00096 0.00126 -0.00229
Cs5 0.00017 -0.00031 0.00087
Cs6 -0.00016 0.00521 -0.00049
Cs7 0.00038 0.00187 -0.00060
Cs8 0.00102 -0.00025 0.00071
Cs9 0.00006 -0.00931 0.00489
Cs10 -0.00207 -0.00280 0.00357
Cs11 -0.00048 -0.00430 -0.00333
Cs12 -0.00044 -0.00007 0.00243
Cs13 0.00136 -0.00336 -0.00005
Cs14 -0.00036 -0.00042 -0.00050
Cs15 -0.00030 -0.00112 0.00131

O16 moved by 0.00404 0.00004 0.01445
O1 0.00128 -0.00001 -0.00374
O2 -0.00032 0.00042 0.00064
O3 0.00110 -0.00069 -0.00019
O4 0.00110 -0.00368 -0.00240
O5 0.00048 -0.00088 0.00248
O6 0.00068 -0.00064 0.00128
O7 -0.00004 -0.00168 0.00378
O8 -0.00037 0.00270 0.00190
O9 0.00132 0.00149 -0.00295
O10 -0.00539 -0.00179 0.00679
O11 -0.00079 -0.00056 0.00173
O12 0.00068 0.00020 -0.00208
O13 0.00100 -0.00182 -0.01890
O14 0.00350 0.00038 0.00748
O15 0.00008 0.00054 0.00094
O16 -0.25126 -0.00814 -0.15571
O17 -0.00010 0.00007 0.00190
O18 0.00196 0.00047 -0.00016
O19 0.00020 0.00073 0.00227
O20 0.00046 0.00202 0.00234
O21 0.00263 0.00282 -0.01984
O22 0.00067 -0.00046 0.00194
O23 -0.00041 0.00054 0.00005
O24 0.06018 0.00301 0.03607
Na1 -0.00240 0.00120 0.00223
Na2 -0.00131 0.00034 -0.00134
Na3 0.00092 -0.00056 0.00035
P1 0.18038 0.01384 0.13152
V1 0.00194 -0.00345 -0.00263
V2 -0.00246 -0.00098 -0.00190
As1 0.00075 0.00298 -0.00744
Nb1 -0.00178 -0.00076 -0.00706
Nb2 -0.00193 0.00174 0.00435
Cs1 0.00117 -0.00076 -0.00123
Cs2 0.00070 -0.00001 -0.00196
Cs3 -0.00306 -0.00165 0.00135
Cs4 -0.00010 0.00065 0.00002
Cs5 0.00028 -0.00021 -0.00093
Cs6 0.00133 -0.00049 0.00176
Cs7 -0.00040 0.00077 -0.00226
Cs8 0.00087 -0.00061 0.00020
Cs9 0.00251 -0.00695 0.00612
Cs10 0.00025 -0.00124 0.00708
Cs11 0.00166 0.00359 0.00517
Cs12 0.00275 -0.00194 0.00294
Cs13 -0.00009 -0.00006 0.00349
Cs14 -0.00004 0.00007 -0.00225
Cs15 -0.00055 -0.00055 -0.00323

O16 moved by -0.00404 -0.00004 -0.01445
O1 0.00105 0.00019 0.00544
O2 0.00238 0.00003 -0.00241
O3 0.00095 0.00248 -0.00131
O4 -0.00220 -0.00275 0.00389
O5 -0.00013 -0.00185 -0.00313
O6 -0.00091 0.00090 -0.00311
O7 0.00322 -0.00208 -0.00185
O8 -0.00036 0.00086 -0.00116
O9 -0.00209 -0.00106 0.00359
O10 0.00114 -0.00081 -0.00013
O11 -0.00032 0.00168 -0.00352
O12 -0.00209 0.00307 0.00522
O13 -0.00142 0.00228 0.02128
O14 -0.00333 0.00088 -0.00292
O15 0.00239 0.00023 -0.00260
O16 0.25756 0.00695 0.15600
O17 -0.00304 0.00027 -0.00059
O18 -0.00213 -0.00016 -0.00283
O19 -0.00038 -0.00043 -0.00282
O20 -0.00164 0.00100 -0.00393
O21 -0.00032 -0.00226 0.02104
O22 0.00161 0.00128 -0.00340
O23 -0.00056 -0.00136 -0.00253
O24 -0.06191 -0.00267 -0.04063
Na1 0.00370 -0.00518 -0.00017
Na2 -0.00098 -0.00003 0.00247
Na3 0.00130 -0.00044 0.00369
P1 -0.19015 -0.01245 -0.13324
V1 0.00024 -0.00321 0.00428
V2 -0.00008 0.00023 0.00367
As1 -0.00273 0.00440 0.00238
Nb1 0.00118 -0.00130 0.00513
Nb2 0.00277 0.00090 -0.00940
Cs1 0.00053 -0.00064 -0.00177
Cs2 0.00044 0.00026 0.00196
Cs3 0.00205 0.00359 0.00045
Cs4 0.00023 0.00071 -0.00123
Cs5 0.00009 -0.00040 0.00305
Cs6 -0.00058 -0.00094 -0.00301
Cs7 0.00123 0.00096 0.00140
Cs8 0.00058 -0.00092 0.00161
Cs9 -0.00340 0.00804 -0.00943
Cs10 -0.00164 0.00154 -0.00625
Cs11 -0.00157 -0.00374 -0.00596
Cs12 -0.00254 0.00258 -0.00102
Cs13 0.00252 -0.00004 -0.00376
Cs14 -0.00081 0.00028 0.00173
Cs15 0.00019 -0.00087 0.00578

O17 moved by 0.01500 0.00000 0.00000
O1 0.00072 0.00009 0.00159
O2 0.00100 -0.00112 -0.00147
O3 0.00118 0.00084 -0.00113
O4 -0.00148 -0.00251 0.00080
O5 0.00318 -0.00201 0.00017
O6 -0.00397 0.00020 0.00134
O7 0.00572 0.00107 0.00032
O8 0.00126 0.00144 0.00179
O9 -0.00365 0.00084 0.00019
O10 0.00047 -0.00136 0.00141
O11 0.00129 0.00165 0.00152
O12 -0.00092 0.00146 0.00203
O13 0.00041 -0.00030 0.00000
O14 0.00192 0.00477 0.05707
O15 0.00170 0.00075 0.00157
O16 -0.00005 -0.00094 0.00115
O17 -0.41428 0.02155 -0.05011
O18 0.00089 0.00064 0.00113
O19 0.01198 -0.04916 -0.01979
O20 -0.00173 -0.00006 -0.00463
O21 0.00199 0.00026 -0.00002
O22 0.02729 0.03903 -0.03001
O23 -0.00140 0.00061 -0.00220
O24 0.00043 0.00024 -0.00200
Na1 0.00055 -0.00187 0.00097
Na2 -0.00600 0.00132 0.00249
Na3 -0.00259 -0.00155 0.00422
P1 -0.00254 0.00121 -0.00092
V1 -0.00144 -0.00359 -0.00324
V2 0.00287 -0.00069 0.00303
As1 -0.00475 0.00343 -0.00185
Nb1 0.35864 -0.01674 0.04043
Nb2 0.00158 0.00118 -0.00245
Cs1 0.00556 -0.00165 0.00041
Cs2 0.00576 0.00117 -0.00112
Cs3 -0.00075 0.00091 0.00075
Cs4 0.00476 0.00015 0.00187
Cs5 0.00586 -0.00125 0.00085
Cs6 -0.00026 -0.00076 -0.00037
Cs7 0.00214 0.00053 -0.00160
Cs8 0.00003 -0.00073 0.00043
Cs9 -0.00390 -0.00119 -0.00313
Cs10 -0.00054 0.00009 -0.00009
Cs11 -0.00307 0.00180 -0.00199
Cs12 0.00031 0.00029 0.00027
Cs13 0.00247 0.00037 -0.00223
Cs14 0.00111 0.00020 -0.00139
Cs15 0.00024 -0.00064 0.00392

O17 moved by -0.01500 0.00000 0.00000
O1 0.00163 0.00009 0.00013
O2 0.00101 0.00159 -0.00027
O3 0.00087 0.00095 -0.00040
O4 0.00038 -0.00395 0.00070
O5 -0.00289 -0.00075 -0.00082
O6 0.00382 0.00006 -0.00323
O7 -0.00260 -0.00477 0.00158
O8 -0.00203 0.00213 -0.00103
O9 0.00290 -0.00043 0.00050
O10 -0.00473 -0.00127 0.00523
O11 -0.00245 -0.00052 -0.00325
O12 -0.00051 0.00183 0.00109
O13 -0.00144 0.00096 0.00231
O14 -0.00140 -0.00361 -0.05375
O15 0.00069 0.00002 -0.00328
O16 -0.00326 -0.00089 -0.00101
O17 0.44021 -0.02324 0.05569
O18 -0.00105 -0.00033 -0.00414
O19 -0.01210 0.05063 0.01972
O20 0.00057 0.00310 0.00308
O21 -0.00027 0.00000 0.00111
O22 -0.02512 -0.03909 0.02921
O23 0.00045 -0.00144 -0.00028
O24 -0.00029 0.00019 -0.00114
Na1 0.00076 -0.00211 0.00115
Na2 0.00374 -0.00105 -0.00139
Na3 0.00482 0.00059 -0.00023
P1 0.00196 0.00088 -0.00153
V1 0.00370 -0.00307 0.00486
V2 -0.00549 -0.00006 -0.00126
As1 0.00288 0.00394 -0.00318
Nb1 -0.38961 0.01658 -0.04662
Nb2 -0.00074 0.00147 -0.00268
Cs1 -0.00384 0.00030 -0.00352
Cs2 -0.00460 -0.00101 0.00122
Cs3 -0.00027 0.00101 0.00108
Cs4 -0.00460 0.00117 -0.00322
Cs5 -0.00548 0.00071 0.00133
Cs6 0.00100 -0.00069 -0.00089
Cs7 -0.00136 0.00119 0.00077
Cs8 0.00143 -0.00080 0.00139
Cs9 0.00293 0.00275 -0.00041
Cs10 -0.00095 -0.00003 0.00117
Cs11 0.00309 -0.00234 0.00088
Cs12 -0.00011 0.00044 0.00177
Cs13 -0.00011 -0.00048 0.00199
Cs14 -0.00087 0.00008 0.00093
Cs15 -0.00065 -0.00078 -0.00139

O17 moved by 0.00041 0.01499 -0.00001
O1 0.00111 0.00027 0.00079
O2 -0.00005 0.00594 -0.00086
O3 0.00109 0.00102 -0.00087
O4 0.00032 -0.00232 0.00151
O5 -0.00043 0.00028 0.00007
O6 -0.00025 0.00305 -0.00027
O7 0.00287 0.00129 0.00112
O8 -0.00078 0.00030 -0.00051
O9 -0.00146 0.00264 -0.00070
O10 -0.00278 0.00041 0.00314
O11 -0.00003 -0.00063 0.00003
O12 -0.00075 0.00178 0.00150
O13 0.00054 -0.00106 -0.00055
O14 0.00157 -0.00314 0.00034
O15 0.00141 -0.00127 -0.00059
O16 -0.00155 -0.00151 0.00000
O17 0.00788 -0.05157 0.00657
O18 -0.00012 0.00004 -0.00161
O19 -0.01623 -0.01005 -0.00484
O20 -0.00082 0.00227 -0.00043
O21 0.00017 -0.00124 0.00147
O22 0.01290 -0.01112 0.00623
O23 0.00005 0.00051 -0.00186
O24 0.00018 -0.00041 -0.00179
Na1 0.00069 -0.00205 0.00122
Na2 -0.00133 -0.00014 0.00039
Na3 0.00115 -0.00068 0.00224
P1 -0.00077 0.00366 -0.00097
V1 0.00094 -0.00129 0.00059
V2 -0.00128 -0.00169 0.00103
As1 0.00077 -0.00203 -0.00265
Nb1 -0.00749 0.05995 -0.00292
Nb2 0.00026 -0.00015 -0.00183
Cs1 0.00217 0.00217 -0.00364
Cs2 0.00086 0.00291 -0.00052
Cs3 -0.00048 0.00103 0.00086
Cs4 0.00020 0.00128 -0.00233
Cs5 -0.00063 0.00278 0.00063
Cs6 0.00031 -0.00146 -0.00053
Cs7 -0.00027 -0.00183 -0.00055
Cs8 0.00067 -0.00131 0.00082
Cs9 -0.00048 0.00082 -0.00216
Cs10 -0.00076 0.00001 0.00039
Cs11 -0.00007 -0.00045 -0.00022
Cs12 0.00005 0.00048 0.00139
Cs13 0.00136 0.00063 0.00003
Cs14 -0.00072 0.00185 -0.00019
Cs15 0.00003 0.00000 0.00098

O17 moved by -0.00041 -0.01499 0.00001
O1 0.00123 -0.00008 0.00095
O2 0.00217 -0.00553 -0.00091
O3 0.00095 0.00077 -0.00065
O4 -0.00145 -0.00412 -0.00001
O5 0.00082 -0.00300 -0.00073
O6 -0.00002 -0.00278 -0.00153
O7 0.00038 -0.00506 0.00079
O8 0.00006 0.00328 0.00123
O9 0.00063 -0.00221 0.00137
O10 -0.00140 -0.00302 0.00350
O11 -0.00106 0.00174 -0.00184
O12 -0.00069 0.00151 0.00164
O13 -0.00153 0.00169 0.00281
O14 -0.00140 0.00448 0.00471
O15 0.00107 0.00204 -0.00108
O16 -0.00172 -0.00032 0.00017
O17 -0.01346 0.05193 -0.00587
O18 -0.00003 0.00026 -0.00138
O19 0.01583 0.00998 0.00420
O20 -0.00039 0.00073 -0.00120
O21 0.00159 0.00152 -0.00039
O22 -0.01070 0.01231 -0.00784
O23 -0.00103 -0.00132 -0.00064
O24 -0.00003 0.00084 -0.00135
Na1 0.00063 -0.00192 0.00090
Na2 -0.00099 0.00047 0.00076
Na3 0.00105 -0.00034 0.00183
P1 0.00013 -0.00155 -0.00148
V1 0.00122 -0.00539 0.00107
V2 -0.00121 0.00094 0.00077
As1 -0.00287 0.00942 -0.00237
Nb1 0.00957 -0.06232 0.00120
Nb2 0.00062 0.00280 -0.00328
Cs1 -0.00039 -0.00341 0.00040
Cs2 0.00031 -0.00287 0.00074
Cs3 -0.00053 0.00089 0.00097
Cs4 -0.00002 0.00000 0.00102
Cs5 0.00105 -0.00310 0.00169
Cs6 0.00041 0.00001 -0.00073
Cs7 0.00115 0.00357 -0.00030
Cs8 0.00077 -0.00021 0.00100
Cs9 -0.00054 0.00068 -0.00145
Cs10 -0.00074 0.00005 0.00067
Cs11 0.00004 -0.00002 -0.00095
Cs12 0.00015 0.00024 0.00061
Cs13 0.00104 -0.00073 -0.00031
Cs14 -0.00030 -0.00148 -0.00032
Cs15 -0.00038 -0.00141 0.00158

O17 moved by 0.00404 0.00004 0.01445
O1 0.00174 0.00031 0.00224
O2 0.00120 -0.00010 -0.00554
O3 0.00022 0.00022 0.00161
O4 -0.00025 -0.00297 0.00251
O5 0.00155 -0.00247 -0.00286
O6 -0.00406 -0.00027 0.00283
O7 0.00258 -0.00137 -0.00197
O8 0.00128 0.00138 0.00133
O9 0.00108 -0.00069 0.00289
O10 -0.00165 -0.00060 0.00041
O11 0.00118 0.00119 -0.00056
O12 -0.00141 0.00246 0.00402
O13 -0.00119 0.00093 0.00310
O14 0.02166 0.00076 0.01273
O15 0.00438 0.00092 0.00324
O16 -0.00160 -0.00102 0.00173
O17 -0.16598 0.01333 -0.06964
O18 0.00106 0.00088 0.00241
O19 -0.00101 -0.02250 -0.01442
O20 -0.00182 0.00111 -0.00277
O21 0.00037 -0.00043 0.00258
O22 0.00283 0.02039 -0.02124
O23 -0.00155 -0.00025 -0.00049
O24 0.00013 0.00019 0.00129
Na1 0.00059 -0.00201 -0.00030
Na2 -0.00299 0.00046 0.00225
Na3 -0.00009 -0.00081 0.00352
P1 0.00033 0.00102 -0.00491
V1 -0.00374 -0.00406 -0.00321
V2 0.00323 0.00005 0.00003
As1 -0.00232 0.00414 0.00278
Nb1 0.13727 -0.00776 0.07759
Nb2 0.00000 0.00075 -0.00645
Cs1 0.00132 -0.00225 0.00330
Cs2 0.00201 -0.00126 0.00357
Cs3 -0.00052 0.00105 -0.00079
Cs4 0.00214 -0.00115 0.00115
Cs5 0.00161 0.00060 0.00392
Cs6 0.00060 -0.00075 -0.00191
Cs7 0.00092 0.00073 0.00111
Cs8 -0.00007 -0.00073 -0.00027
Cs9 -0.00167 -0.00006 -0.00251
Cs10 -0.00061 0.00001 -0.00131
Cs11 -0.00100 0.00069 -0.00101
Cs12 0.00015 0.00035 -0.00104
Cs13 0.00123 0.00020 -0.00251
Cs14 -0.00063 0.00025 0.00114
Cs15 0.00151 -0.00090 0.00041

O17 moved by -0.00404 -0.00004 -0.01445
O1 0.00060 -0.00013 -0.00050
O2 0.00088 0.00055 0.00376
O3 0.00182 0.00156 -0.00313
O4 -0.00088 -0.00348 -0.00101
O5 -0.00118 -0.00027 0.00217
O6 0.00380 0.00052 -0.00463
O7 0.00063 -0.00241 0.00387
O8 -0.00199 0.00218 -0.00061
O9 -0.00188 0.00110 -0.00219
O10 -0.00256 -0.00201 0.00624
O11 -0.00227 -0.00005 -0.00126
O12 -0.00003 0.00083 -0.00087
O13 0.00019 -0.00028 -0.00081
O14 -0.02206 0.00054 -0.00804
O15 -0.00185 -0.00014 -0.00485
O16 -0.00168 -0.00081 -0.00156
O17 0.16542 -0.01316 0.06964
O18 -0.00121 -0.00057 -0.00538
O19 0.00096 0.02268 0.01376
O20 0.00061 0.00190 0.00113
O21 0.00138 0.00070 -0.00148
O22 -0.00041 -0.01954 0.01967
O23 0.00057 -0.00057 -0.00200
O24 0.00001 0.00024 -0.00442
Na1 0.00073 -0.00197 0.00241
Na2 0.00068 -0.00014 -0.00108
Na3 0.00230 -0.00020 0.00056
P1 -0.00094 0.00108 0.00243
V1 0.00583 -0.00262 0.00484
V2 -0.00572 -0.00080 0.00177
As1 0.00029 0.00326 -0.00780
Nb1 -0.14033 0.00594 -0.07818
Nb2 0.00087 0.00190 0.00131
Cs1 0.00045 0.00103 -0.00650
Cs2 -0.00084 0.00127 -0.00332
Cs3 -0.00049 0.00087 0.00262
Cs4 -0.00197 0.00241 -0.00256
Cs5 -0.00120 -0.00106 -0.00167
Cs6 0.00013 -0.00070 0.00064
Cs7 -0.00007 0.00099 -0.00196
Cs8 0.00151 -0.00080 0.00208
Cs9 0.00067 0.00158 -0.00109
Cs10 -0.00089 0.00005 0.00237
Cs11 0.00099 -0.00119 -0.00017
Cs12 0.00005 0.00037 0.00304
Cs13 0.00115 -0.00030 0.00224
Cs14 -0.00022 0.00010 -0.00168
Cs15 -0.00185 -0.00052 0.00213

O18 moved by 0.01500 0.00000 0.00000
O1 -0.00003 -0.00048 -0.00013
O2 0.00104 0.00014 0.00005
O3 0.00440 0.00289 -0.00330
O4 -0.00159 -0.00336 0.00128
O5 0.00014 -0.00107 0.00047
O6 0.00249 -0.00070 -0.00093
O7 0.00163 -0.00214 0.00199
O8 -0.01614 0.01857 -0.00554
O9 -0.00026 -0.00005 0.00148
O10 -0.00233 -0.00156 0.00440
O11 -0.01761 -0.01718 0.00051
O12 -0.00354 0.00374 0.00317
O13 0.00027 0.00068 0.00355
O14 0.00021 0.00067 0.00362
O15 0.01570 0.00594 0.02322
O16 0.00156 -0.00046 0.00133
O17 -0.00060 0.00010 0.00156
O18 -0.10200 -0.03241 -0.11948
O19 -0.00025 0.00025 -0.00039
O20 -0.00118 0.00148 -0.00206
O21 0.00142 -0.00076 0.00250
O22 0.00073 0.00013 -0.00082
O23 0.00037 -0.00117 -0.00234
O24 0.00789 -0.00114 0.00384
Na1 0.00640 -0.00122 0.00218
Na2 -0.00002 0.00067 0.00027
Na3 0.00243 -0.00104 0.00183
P1 -0.00376 0.00142 -0.00859
V1 0.10737 0.02361 0.09064
V2 -0.00429 -0.00079 0.00396
As1 -0.00097 0.00402 -0.00407
Nb1 -0.00091 -0.00087 -0.00185
Nb2 0.00265 0.00126 -0.00386
Cs1 0.00076 -0.00071 -0.00247
Cs2 -0.00075 -0.00094 -0.00082
Cs3 0.00247 0.00072 0.00202
Cs4 0.00006 0.00076 -0.00147
Cs5 -0.00116 0.00079 -0.00006
Cs6 -0.00048 -0.00082 -0.00112
Cs7 0.00040 0.00082 -0.00081
Cs8 0.00308 -0.00149 0.00294
Cs9 -0.00058 0.00092 -0.00230
Cs10 -0.00130 0.00207 0.00292
Cs11 0.00000 -0.00034 -0.00114
Cs12 -0.00229 -0.00140 0.00275
Cs13 0.00328 0.00027 -0.00204
Cs14 -0.00012 -0.00011 -0.00171
Cs15 -0.00460 0.00023 0.00481

O18 moved by -0.01500 0.00000 0.00000
O1 0.00238 0.00067 0.00187
O2 0.00105 0.00030 -0.00180
O3 -0.00233 -0.00105 0.00173
O4 0.00046 -0.00309 0.00022
O5 0.00021 -0.00166 -0.00113
O6 -0.00270 0.00097 -0.00092
O7 0.00157 -0.00163 -0.00005
O8 0.01531 -0.01487 0.00641
O9 -0.00053 0.00047 -0.00078
O10 -0.00189 -0.00106 0.00227
O11 0.01642 0.01826 -0.00207
O12 0.00209 -0.00046 -0.00006
O13 -0.00128 -0.00003 -0.00123
O14 -0.00007 0.00060 0.00093
O15 -0.01323 -0.00536 -0.02558
O16 -0.00481 -0.00137 -0.00114
O17 -0.00255 0.00024 -0.00024
O18 0.10068 0.03274 0.11756
O19 0.00006 0.00005 -0.00017
O20 -0.00003 0.00153 0.00043
O21 0.00032 0.00101 -0.00139
O22 0.00154 0.00070 -0.00065
O23 -0.00135 0.00034 -0.00016
O24 -0.00763 0.00154 -0.00688
Na1 -0.00461 -0.00235 0.00027
Na2 -0.00225 -0.00034 0.00086
Na3 -0.00018 0.00003 0.00220
P1 0.00314 0.00069 0.00602
V1 -0.10431 -0.03065 -0.09022
V2 0.00174 0.00001 -0.00212
As1 -0.00105 0.00337 -0.00099
Nb1 0.00034 -0.00120 -0.00006
Nb2 -0.00178 0.00139 -0.00126
Cs1 0.00095 -0.00070 -0.00059
Cs2 0.00186 0.00117 0.00083
Cs3 -0.00342 0.00112 -0.00012
Cs4 0.00009 0.00062 0.00021
Cs5 0.00150 -0.00139 0.00218
Cs6 0.00121 -0.00064 -0.00015
Cs7 0.00045 0.00091 -0.00004
Cs8 -0.00163 -0.00001 -0.00109
Cs9 -0.00042 0.00062 -0.00130
Cs10 -0.00041 -0.00192 -0.00180
Cs11 0.00000 -0.00016 -0.00003
Cs12 0.00246 0.00213 -0.00072
Cs13 -0.00089 -0.00037 0.00178
Cs14 -0.00073 0.00045 0.00117
Cs15 0.00426 -0.00164 -0.00225

O18 moved by 0.00041 0.01499 -0.00001
O1 -0.00044 0.00090 0.00101
O2 0.00098 0.00022 -0.00028
O3 0.00288 0.00486 -0.00279
O4 0.00066 0.00013 -0.00095
O5 0.00015 -0.00086 -0.00028
O6 -0.00136 0.00121 -0.00198
O7 0.00164 -0.00211 0.00167
O8 0.00393 0.00978 0.02029
O9 0.00005 -0.00022 0.00245
O10 -0.00230 -0.00144 0.00391
O11 -0.01551 -0.02295 -0.00799
O12 -0.00245 0.01031 0.00928
O13 0.00026 -0.00061 0.00204
O14 0.00014 0.00064 0.00366
O15 0.01604 -0.00458 -0.00159
O16 -0.00185 -0.00194 0.00052
O17 -0.00107 0.00004 0.00131
O18 -0.03568 -0.09024 -0.10077
O19 -0.00025 0.00008 0.00003
O20 -0.00043 0.00129 -0.00182
O21 0.00013 -0.00132 0.00015
O22 0.00073 0.00023 -0.00020
O23 -0.00157 0.00296 -0.00065
O24 0.00035 -0.00295 -0.00135
Na1 0.00192 0.00307 0.00194
Na2 -0.00077 0.00087 0.00059
Na3 0.00193 -0.00179 0.00161
P1 -0.00010 0.00370 -0.00195
V1 0.03182 0.09265 0.08036
V2 -0.00145 -0.00417 0.00351
As1 -0.00085 0.00404 -0.00334
Nb1 -0.00045 -0.00081 -0.00230
Nb2 0.00263 -0.00393 -0.00675
Cs1 0.00066 -0.00057 -0.00227
Cs2 -0.00034 -0.00125 -0.00073
Cs3 -0.00145 0.00742 0.00255
Cs4 -0.00007 0.00063 -0.00102
Cs5 -0.00004 0.00049 0.00117
Cs6 0.00037 -0.00186 -0.00082
Cs7 0.00042 0.00077 -0.00081
Cs8 0.00104 -0.00722 0.00395
Cs9 -0.00034 0.00069 -0.00210
Cs10 0.00124 0.00137 0.00085
Cs11 0.00013 -0.00017 -0.00127
Cs12 -0.00161 -0.00105 0.00244
Cs13 0.00163 0.00241 -0.00200
Cs14 -0.00035 0.00007 -0.00175
Cs15 -0.00102 0.00118 0.00243

O18 moved by -0.00041 -0.01499 0.00001
O1 0.00275 -0.00072 0.00073
O2 0.00110 0.00022 -0.00147
O3 -0.00078 -0.00305 0.00122
O4 -0.00179 -0.00655 0.00246
O5 0.00019 -0.00187 -0.00039
O6 0.00113 -0.00095 0.00012
O7 0.00156 -0.00166 0.00026
O8 -0.00484 -0.00603 -0.02010
O9 -0.00084 0.00062 -0.00172
O10 -0.00192 -0.00118 0.00275
O11 0.01445 0.02394 0.00629
O12 0.00099 -0.00693 -0.00603
O13 -0.00126 0.00124 0.00025
O14 0.00000 0.00064 0.00090
O15 -0.01323 0.00534 -0.00007
O16 -0.00143 0.00011 -0.00037
O17 -0.00209 0.00029 0.00002
O18 0.03492 0.08961 0.09797
O19 0.00006 0.00022 -0.00058
O20 -0.00077 0.00171 0.00019
O21 0.00162 0.00159 0.00094
O22 0.00154 0.00060 -0.00126
O23 0.00061 -0.00375 -0.00186
O24 -0.00021 0.00338 -0.00182
Na1 -0.00026 -0.00681 0.00040
Na2 -0.00151 -0.00052 0.00055
Na3 0.00029 0.00077 0.00243
P1 -0.00053 -0.00160 -0.00049
V1 -0.02984 -0.09836 -0.07892
V2 -0.00111 0.00339 -0.00166
As1 -0.00116 0.00336 -0.00171
Nb1 -0.00012 -0.00126 0.00036
Nb2 -0.00172 0.00655 0.00156
Cs1 0.00104 -0.00084 -0.00079
Cs2 0.00147 0.00147 0.00074
Cs3 0.00068 -0.00600 -0.00058
Cs4 0.00022 0.00075 -0.00024
Cs5 0.00039 -0.00107 0.00094
Cs6 0.00036 0.00041 -0.00045
Cs7 0.00042 0.00097 -0.00005
Cs8 0.00042 0.00574 -0.00210
Cs9 -0.00065 0.00084 -0.00150
Cs10 -0.00278 -0.00124 0.00025
Cs11 -0.00013 -0.00033 0.00010
Cs12 0.00182 0.00175 -0.00041
Cs13 0.00075 -0.00250 0.00172
Cs14 -0.00050 0.00027 0.00122
Cs15 0.00067 -0.00259 0.00012

O18 moved by 0.00404 0.00004 0.01445
O1 -0.00219 0.00033 0.00024
O2 0.00131 -0.00012 0.00269
O3 0.00469 0.00435 -0.00894
O4 -0.00163 -0.00612 0.00205
O5 0.00048 -0.00021 0.00322
O6 0.00193 0.00025 -0.00410
O7 0.00187 -0.00293 0.00546
O8 -0.02073 0.04901 0.00232
O9 0.00055 -0.00029 0.00601
O10 -0.00297 -0.00233 0.00774
O11 -0.01556 -0.02885 0.03422
O12 -0.00318 0.01167 0.00548
O13 0.00184 0.00073 0.00401
O14 -0.00003 0.00031 0.01245
O15 0.05333 -0.00068 -0.00600
O16 -0.00124 -0.00133 0.00184
O17 0.00121 -0.00003 0.00408
O18 -0.13699 -0.09726 -0.38874
O19 -0.00117 0.00125 0.00224
O20 -0.00293 -0.00062 -0.00438
O21 0.00171 -0.00195 0.00252
O22 -0.00089 -0.00076 0.00206
O23 -0.00051 0.00149 -0.00530
O24 0.00765 -0.00184 -0.00063
Na1 -0.00005 -0.00401 0.00590
Na2 0.00187 0.00301 -0.00212
Na3 0.00460 -0.00321 0.00035
P1 -0.00303 0.00321 -0.00594
V1 0.11062 0.07175 0.33456
V2 -0.00348 -0.00238 0.00979
As1 -0.00146 0.00484 -0.00904
Nb1 -0.00089 -0.00098 -0.00985
Nb2 0.00511 -0.00036 -0.00857
Cs1 -0.00021 -0.00087 -0.00566
Cs2 -0.00255 -0.00304 -0.00220
Cs3 0.00047 0.00190 0.00955
Cs4 -0.00062 0.00129 -0.00415
Cs5 -0.00312 0.00299 -0.00192
Cs6 -0.00058 -0.00129 -0.00143
Cs7 0.00053 0.00070 -0.00264
Cs8 0.00165 -0.00013 0.00861
Cs9 0.00011 0.00167 -0.00447
Cs10 0.00127 0.00030 0.00736
Cs11 0.00079 -0.00080 -0.00392
Cs12 0.00070 0.00055 0.00671
Cs13 0.00298 0.00227 -0.00249
Cs14 -0.00022 -0.00105 -0.00599
Cs15 -0.00107 -0.00049 0.00695

O18 moved by -0.00404 -0.00004 -0.01445
O1 0.00453 -0.00016 0.00147
O2 0.00077 0.00056 -0.00446
O3 -0.00269 -0.00262 0.00747
O4 0.00051 -0.00036 -0.00059
O5 -0.00013 -0.00254 -0.00391
O6 -0.00216 0.00000 0.00231
O7 0.00132 -0.00081 -0.00358
O8 0.02067 -0.04655 -0.00127
O9 -0.00136 0.00073 -0.00537
O10 -0.00124 -0.00028 -0.00112
O11 0.01494 0.03079 -0.03671
O12 0.00177 -0.00841 -0.00244
O13 -0.00282 -0.00010 -0.00177
O14 0.00016 0.00095 -0.00791
O15 -0.05208 0.00157 0.00479
O16 -0.00206 -0.00049 -0.00174
O17 -0.00439 0.00036 -0.00278
O18 0.14644 0.10665 0.41309
O19 0.00099 -0.00094 -0.00279
O20 0.00176 0.00365 0.00285
O21 0.00005 0.00222 -0.00148
O22 0.00317 0.00159 -0.00353
O23 -0.00045 -0.00234 0.00285
O24 -0.00750 0.00229 -0.00260
Na1 0.00194 0.00051 -0.00341
Na2 -0.00420 -0.00273 0.00326
Na3 -0.00242 0.00224 0.00370
P1 0.00239 -0.00111 0.00359
V1 -0.11860 -0.08773 -0.36103
V2 0.00096 0.00167 -0.00810
As1 -0.00056 0.00252 0.00403
Nb1 0.00033 -0.00109 0.00795
Nb2 -0.00426 0.00302 0.00355
Cs1 0.00192 -0.00055 0.00262
Cs2 0.00373 0.00333 0.00222
Cs3 -0.00139 -0.00016 -0.00768
Cs4 0.00077 0.00009 0.00292
Cs5 0.00353 -0.00365 0.00405
Cs6 0.00131 -0.00016 0.00019
Cs7 0.00031 0.00103 0.00180
Cs8 -0.00022 -0.00125 -0.00689
Cs9 -0.00110 -0.00013 0.00090
Cs10 -0.00285 -0.00019 -0.00628
Cs11 -0.00079 0.00030 0.00279
Cs12 -0.00054 0.00014 -0.00471
Cs13 -0.00065 -0.00237 0.00266
Cs14 -0.00064 0.00142 0.00553
Cs15 0.00084 -0.00096 -0.00450

O19 moved by 0.01500 0.00000 0.00000
O1 0.00066 -0.00041 0.00108
O2 0.00440 -0.00080 -0.00129
O3 0.00107 0.00094 -0.00105
O4 -0.00069 -0.00368 0.00040
O5 0.00123 -0.00335 -0.00071
O6 -0.00175 0.00089 0.00013
O7 0.01063 -0.00737 0.00290
O8 -0.00045 0.00249 0.00022
O9 -0.00126 0.00033 0.00004
O10 -0.00168 -0.00305 0.00458
O11 0.00417 0.00207 -0.00509
O12 -0.00064 0.00163 0.00127
O13 0.00016 0.00018 0.00064
O14 -0.00982 0.00598 -0.01557
O15 0.00334 -0.00006 0.00005
O16 -0.00146 -0.00039 0.00033
O17 0.01036 -0.01642 -0.00376
O18 -0.00023 0.00000 -0.00256
O19 -0.09898 0.12443 0.05173
O20 -0.00347 -0.00062 -0.00348
O21 0.00110 0.00035 0.00013
O22 -0.01715 -0.00445 0.01648
O23 -0.00054 -0.00095 -0.00091
O24 0.00012 0.00019 -0.00217
Na1 0.00064 -0.00199 0.00133
Na2 0.01306 -0.00575 -0.00547
Na3 0.00208 0.00008 0.00173
P1 -0.00098 0.00101 -0.00076
V1 -0.00131 -0.00529 0.00305
V2 0.00080 0.00030 0.00221
As1 -0.00548 0.01062 -0.00325
Nb1 0.09176 -0.09908 -0.03782
Nb2 0.00103 0.00180 -0.00215
Cs1 -0.00128 -0.00192 0.00040
Cs2 -0.00034 0.00073 -0.00083
Cs3 -0.00051 0.00092 0.00119
Cs4 -0.00087 0.00180 -0.00005
Cs5 0.00243 -0.00111 0.00030
Cs6 0.00013 -0.00062 -0.00060
Cs7 0.00253 0.00427 -0.00093
Cs8 0.00007 -0.00056 0.00126
Cs9 0.00028 0.00123 -0.00175
Cs10 -0.00072 0.00007 0.00043
Cs11 0.00050 0.00004 -0.00501
Cs12 0.00013 0.00031 0.00111
Cs13 0.00123 -0.00022 0.00068
Cs14 -0.00601 -0.00297 -0.00071
Cs15 0.00166 -0.00160 0.00223

O19 moved by -0.01500 0.00000 0.00000
O1 0.00169 0.00060 0.00066
O2 -0.00235 0.00128 -0.00048
O3 0.00098 0.00085 -0.00048
O4 -0.00043 -0.00277 0.00110
O5 -0.00087 0.00065 0.00004
O6 0.00151 -0.00061 -0.00196
O7 -0.00754 0.00370 -0.00103
O8 -0.00028 0.00106 0.00051
O9 0.00045 0.00009 0.00065
O10 -0.00253 0.00045 0.00204
O11 -0.00530 -0.00097 0.00336
O12 -0.00080 0.00166 0.00188
O13 -0.00116 0.00046 0.00164
O14 0.01003 -0.00464 0.02034
O15 -0.00088 0.00083 -0.00172
O16 -0.00182 -0.00144 -0.00017
O17 -0.01373 0.01631 0.00491
O18 0.00008 0.00031 -0.00041
O19 0.10066 -0.12369 -0.05277
O20 0.00228 0.00361 0.00184
O21 0.00065 -0.00009 0.00096
O22 0.01951 0.00543 -0.01794
O23 -0.00043 0.00014 -0.00158
O24 0.00002 0.00023 -0.00097
Na1 0.00067 -0.00199 0.00078
Na2 -0.01633 0.00681 0.00737
Na3 0.00012 -0.00108 0.00232
P1 0.00036 0.00110 -0.00170
V1 0.00349 -0.00134 -0.00144
V2 -0.00331 -0.00106 -0.00041
As1 0.00347 -0.00333 -0.00176
Nb1 -0.09332 0.09598 0.03543
Nb2 -0.00017 0.00084 -0.00297
Cs1 0.00301 0.00052 -0.00343
Cs2 0.00150 -0.00050 0.00084
Cs3 -0.00050 0.00100 0.00064
Cs4 0.00105 -0.00044 -0.00120
Cs5 -0.00175 0.00057 0.00197
Cs6 0.00060 -0.00083 -0.00066
Cs7 -0.00171 -0.00258 0.00010
Cs8 0.00137 -0.00098 0.00054
Cs9 -0.00130 0.00029 -0.00184
Cs10 -0.00078 -0.00001 0.00063
Cs11 -0.00055 -0.00052 0.00386
Cs12 0.00007 0.00042 0.00090
Cs13 0.00116 0.00012 -0.00096
Cs14 0.00515 0.00335 0.00020
Cs15 -0.00203 0.00018 0.00032

O19 moved by 0.00041 0.01499 -0.00001
O1 0.00093 0.00068 0.00122
O2 0.00231 0.00321 -0.00186
O3 0.00012 0.00001 0.00171
O4 -0.00024 -0.00114 0.00176
O5 -0.00112 0.00231 -0.00019
O6 0.00252 0.00075 -0.00071
O7 -0.00402 -0.00092 -0.00137
O8 0.00020 0.00052 -0.00122
O9 0.00065 0.00062 -0.00294
O10 -0.00277 0.00130 0.00082
O11 -0.00156 -0.00342 0.00101
O12 -0.00085 0.00139 0.00219
O13 -0.00073 -0.00033 0.00111
O14 0.01057 -0.00664 0.05028
O15 0.00102 -0.00078 -0.00106
O16 -0.00125 -0.00181 0.00057
O17 -0.05065 -0.00872 -0.00879
O18 0.00002 0.00007 -0.00044
O19 0.11690 -0.35222 -0.11776
O20 0.00177 0.00925 0.01121
O21 0.00071 -0.00048 0.00169
O22 0.01831 0.04020 -0.02037
O23 -0.00079 0.00414 -0.00224
O24 0.00014 -0.00006 -0.00061
Na1 0.00087 -0.00154 0.00049
Na2 -0.00484 0.00629 0.00288
Na3 -0.00006 -0.00435 0.00412
P1 -0.00036 0.00228 -0.00256
V1 0.00150 -0.00048 -0.00001
V2 -0.00504 -0.00514 -0.00577
As1 0.00057 -0.00169 -0.00016
Nb1 -0.08583 0.31072 0.08992
Nb2 0.00063 -0.00070 -0.00172
Cs1 -0.00014 0.00289 -0.00020
Cs2 0.00163 -0.00330 0.00263
Cs3 -0.00027 0.00060 0.00029
Cs4 0.00165 -0.00301 -0.00226
Cs5 -0.00192 0.00479 0.00181
Cs6 0.00045 -0.00111 -0.00107
Cs7 0.00063 -0.00099 -0.00279
Cs8 0.00101 -0.00123 -0.00002
Cs9 -0.00243 -0.00195 -0.00306
Cs10 -0.00090 0.00053 -0.00022
Cs11 0.00005 0.00344 0.00293
Cs12 -0.00009 0.00004 0.00049
Cs13 0.00168 0.00065 -0.00244
Cs14 -0.00081 0.00288 0.00063
Cs15 -0.00012 0.00244 0.00203

O19 moved by -0.00041 -0.01499 0.00001
O1 0.00140 -0.00051 0.00051
O2 -0.00018 -0.00281 0.00012
O3 0.00193 0.00177 -0.00325
O4 -0.00088 -0.00532 -0.00029
O5 0.00145 -0.00507 -0.00046
O6 -0.00273 -0.00051 -0.00113
O7 0.00726 -0.00294 0.00331
O8 -0.00093 0.00309 0.00195
O9 -0.00144 -0.00021 0.00357
O10 -0.00147 -0.00394 0.00585
O11 0.00052 0.00458 -0.00288
O12 -0.00058 0.00189 0.00092
O13 -0.00027 0.00097 0.00117
O14 -0.01075 0.00832 -0.04656
O15 0.00146 0.00156 -0.00062
O16 -0.00204 0.00000 -0.00043
O17 0.04842 0.00948 0.01042
O18 -0.00018 0.00023 -0.00260
O19 -0.12572 0.37201 0.12590
O20 -0.00298 -0.00628 -0.01276
O21 0.00104 0.00076 -0.00063
O22 -0.01632 -0.03990 0.01927
O23 -0.00018 -0.00494 -0.00024
O24 0.00000 0.00050 -0.00259
Na1 0.00044 -0.00243 0.00165
Na2 0.00204 -0.00572 -0.00142
Na3 0.00230 0.00335 -0.00012
P1 -0.00024 -0.00020 0.00015
V1 0.00065 -0.00625 0.00172
V2 0.00250 0.00441 0.00757
As1 -0.00259 0.00918 -0.00491
Nb1 0.09397 -0.33331 -0.10061
Nb2 0.00025 0.00336 -0.00335
Cs1 0.00187 -0.00430 -0.00288
Cs2 -0.00051 0.00354 -0.00266
Cs3 -0.00075 0.00131 0.00157
Cs4 -0.00154 0.00441 0.00105
Cs5 0.00239 -0.00535 0.00036
Cs6 0.00029 -0.00034 -0.00018
Cs7 0.00026 0.00335 0.00177
Cs8 0.00043 -0.00029 0.00186
Cs9 0.00147 0.00348 -0.00050
Cs10 -0.00060 -0.00047 0.00131
Cs11 -0.00008 -0.00390 -0.00417
Cs12 0.00030 0.00068 0.00154
Cs13 0.00069 -0.00076 0.00221
Cs14 -0.00014 -0.00262 -0.00116
Cs15 -0.00023 -0.00391 0.00062

O19 moved by 0.00404 0.00004 0.01445
O1 0.00128 -0.00015 0.00249
O2 0.00179 0.00059 -0.00318
O3 0.00006 0.00046 0.00213
O4 -0.00082 -0.00342 0.00208
O5 -0.00006 -0.00100 -0.00296
O6 0.00165 0.00085 -0.00010
O7 0.00449 -0.00389 -0.00201
O8 -0.00045 0.00008 -0.00065
O9 -0.00048 -0.00116 0.00300
O10 -0.00139 -0.00150 0.00196
O11 -0.00236 -0.00163 0.00021
O12 -0.00155 0.00246 0.00383
O13 -0.00065 0.00112 0.00325
O14 -0.00667 0.01910 0.00782
O15 0.00257 -0.00059 -0.00012
O16 -0.00073 -0.00045 0.00246
O17 -0.01763 -0.00807 -0.00936
O18 -0.00023 0.00041 0.00077
O19 0.02356 -0.08644 -0.07484
O20 0.00007 0.00886 0.00504
O21 0.00096 -0.00025 0.00232
O22 0.01169 0.00299 -0.01837
O23 -0.00046 0.00058 -0.00107
O24 0.00052 0.00010 0.00287
Na1 0.00100 -0.00213 -0.00053
Na2 -0.00350 0.00202 0.00799
Na3 0.00126 -0.00105 0.00405
P1 -0.00101 0.00061 -0.00577
V1 0.00111 -0.00103 -0.00093
V2 -0.00338 -0.00262 -0.00393
As1 -0.00216 0.00542 0.00132
Nb1 -0.00901 0.06651 0.08453
Nb2 0.00089 0.00137 -0.00624
Cs1 0.00213 0.00008 -0.00185
Cs2 0.00029 -0.00013 0.00189
Cs3 -0.00002 0.00119 -0.00071
Cs4 0.00069 -0.00009 -0.00125
Cs5 -0.00018 0.00034 0.00446
Cs6 0.00017 -0.00062 -0.00193
Cs7 0.00059 -0.00247 0.00314
Cs8 0.00088 -0.00137 0.00007
Cs9 -0.00130 0.00008 -0.00293
Cs10 -0.00105 -0.00001 -0.00133
Cs11 -0.00293 0.00206 -0.00534
Cs12 -0.00031 0.00050 -0.00044
Cs13 0.00156 0.00000 -0.00208
Cs14 -0.00068 0.00063 0.00254
Cs15 -0.00018 0.00166 -0.00235

O19 moved by -0.00404 -0.00004 -0.01445
O1 0.00107 0.00034 -0.00075
O2 0.00029 -0.00013 0.00140
O3 0.00198 0.00133 -0.00364
O4 -0.00030 -0.00302 -0.00058
O5 0.00042 -0.00172 0.00228
O6 -0.00186 -0.00058 -0.00174
O7 -0.00130 0.00013 0.00392
O8 -0.00029 0.00347 0.00136
O9 -0.00030 0.00158 -0.00230
O10 -0.00283 -0.00110 0.00469
O11 0.00124 0.00275 -0.00202
O12 0.00010 0.00084 -0.00069
O13 -0.00037 -0.00047 -0.00095
O14 0.00703 -0.01822 -0.00307
O15 -0.00007 0.00135 -0.00155
O16 -0.00255 -0.00138 -0.00229
O17 0.01420 0.00845 0.01056
O18 0.00007 -0.00011 -0.00375
O19 -0.02395 0.08611 0.07297
O20 -0.00128 -0.00575 -0.00660
O21 0.00079 0.00051 -0.00122
O22 -0.00933 -0.00195 0.01670
O23 -0.00051 -0.00139 -0.00143
O24 -0.00037 0.00033 -0.00596
Na1 0.00032 -0.00185 0.00263
Na2 0.00116 -0.00168 -0.00689
Na3 0.00095 0.00004 0.00003
P1 0.00041 0.00149 0.00328
V1 0.00106 -0.00562 0.00259
V2 0.00083 0.00184 0.00569
As1 0.00014 0.00194 -0.00635
Nb1 0.00854 -0.06793 -0.08515
Nb2 -0.00003 0.00127 0.00110
Cs1 -0.00042 -0.00147 -0.00122
Cs2 0.00085 0.00036 -0.00184
Cs3 -0.00098 0.00074 0.00253
Cs4 -0.00052 0.00145 -0.00002
Cs5 0.00072 -0.00088 -0.00222
Cs6 0.00057 -0.00084 0.00066
Cs7 0.00027 0.00419 -0.00396
Cs8 0.00056 -0.00016 0.00175
Cs9 0.00029 0.00145 -0.00067
Cs10 -0.00045 0.00006 0.00239
Cs11 0.00292 -0.00256 0.00415
Cs12 0.00050 0.00023 0.00245
Cs13 0.00082 -0.00010 0.00180
Cs14 -0.00019 -0.00028 -0.00303
Cs15 -0.00018 -0.00308 0.00496

O20 moved by 0.01500 0.00000 0.00000
O1 0.00221 0.00021 0.00198
O2 0.00430 0.00068 -0.00052
O3 -0.02254 -0.01719 0.00875
O4 -0.00072 -0.00355 0.00151
O5 0.00851 -0.00324 0.00782
O6 0.02379 0.00548 0.01745
O7 0.00358 -0.00045 0.00286
O8 -0.00009 0.00089 -0.00068
O9 -0.00027 -0.00008 0.00206
O10 -0.00195 -0.00150 0.00635
O11 0.00411 0.00607 -0.00353
O12 -0.00145 0.00180 0.00069
O13 -0.00073 0.00033 0.00205
O14 0.00017 0.00073 0.00340
O15 0.00460 0.00025 -0.00100
O16 -0.00156 -0.00098 0.00114
O17 -0.00274 -0.00001 -0.00028
O18 -0.00064 0.00033 -0.00376
O19 -0.00296 0.00262 0.00123
O20 -0.13679 -0.06938 -0.15356
O21 0.00074 -0.00009 0.00140
O22 0.00001 -0.00031 -0.00122
O23 -0.01345 0.02263 -0.00734
O24 -0.00011 -0.00004 -0.00064
Na1 0.00220 -0.00109 0.00118
Na2 0.00777 0.00347 0.00509
Na3 0.00511 0.00503 0.00277
P1 -0.00025 0.00121 -0.00284
V1 -0.00239 -0.00556 0.00491
V2 0.13127 0.05133 0.11752
As1 -0.00590 0.00088 -0.00950
Nb1 0.00156 -0.00227 -0.00155
Nb2 -0.00046 0.00184 -0.00390
Cs1 0.00073 -0.00081 -0.00206
Cs2 -0.00221 -0.00176 0.00221
Cs3 0.00098 0.00049 0.00070
Cs4 0.00003 0.00087 -0.00137
Cs5 -0.00181 0.00277 0.00468
Cs6 0.00035 -0.00094 -0.00238
Cs7 0.00294 0.00119 -0.00257
Cs8 -0.00393 -0.00031 0.00417
Cs9 -0.00052 0.00102 -0.00269
Cs10 -0.00225 0.00151 -0.00076
Cs11 0.00005 -0.00043 -0.00164
Cs12 -0.00124 -0.00085 -0.00031
Cs13 0.00115 -0.00010 -0.00057
Cs14 -0.00115 0.00029 -0.00043
Cs15 0.00195 -0.00300 0.00312

O20 moved by -0.01500 0.00000 0.00000
O1 0.00012 -0.00002 -0.00024
O2 -0.00226 -0.00024 -0.00125
O3 0.02448 0.01879 -0.01044
O4 -0.00039 -0.00289 -0.00002
O5 -0.00824 0.00054 -0.00861
O6 -0.02390 -0.00495 -0.01866
O7 -0.00039 -0.00332 -0.00097
O8 -0.00064 0.00270 0.00141
O9 -0.00053 0.00050 -0.00136
O10 -0.00225 -0.00111 0.00027
O11 -0.00526 -0.00502 0.00175
O12 0.00002 0.00149 0.00248
O13 -0.00028 0.00031 0.00023
O14 -0.00003 0.00054 0.00116
O15 -0.00216 0.00052 -0.00067
O16 -0.00173 -0.00085 -0.00099
O17 -0.00043 0.00035 0.00159
O18 0.00050 -0.00004 0.00078
O19 0.00278 -0.00228 -0.00175
O20 0.13593 0.07100 0.14825
O21 0.00101 0.00035 -0.00032
O22 0.00227 0.00112 -0.00024
O23 0.01241 -0.02357 0.00465
O24 0.00025 0.00047 -0.00252
Na1 -0.00091 -0.00290 0.00093
Na2 -0.01063 -0.00368 -0.00453
Na3 -0.00305 -0.00587 0.00122
P1 -0.00036 0.00089 0.00040
V1 0.00460 -0.00108 -0.00328
V2 -0.13329 -0.05024 -0.11159
As1 0.00391 0.00652 0.00452
Nb1 -0.00211 0.00019 -0.00037
Nb2 0.00134 0.00080 -0.00124
Cs1 0.00099 -0.00060 -0.00098
Cs2 0.00338 0.00200 -0.00220
Cs3 -0.00202 0.00143 0.00114
Cs4 0.00012 0.00050 0.00012
Cs5 0.00234 -0.00343 -0.00258
Cs6 0.00038 -0.00051 0.00113
Cs7 -0.00211 0.00055 0.00169
Cs8 0.00525 -0.00120 -0.00231
Cs9 -0.00048 0.00051 -0.00090
Cs10 0.00077 -0.00145 0.00183
Cs11 -0.00006 -0.00007 0.00048
Cs12 0.00145 0.00157 0.00233
Cs13 0.00123 0.00000 0.00030
Cs14 0.00030 0.00006 -0.00008
Cs15 -0.00233 0.00158 -0.00059

O20 moved by 0.00041 0.01499 -0.00001
O1 0.00155 -0.00001 0.00163
O2 0.00094 -0.00082 -0.00089
O3 -0.01593 -0.01968 0.00489
O4 -0.00063 -0.00330 0.00155
O5 -0.00059 -0.00337 -0.00162
O6 0.01904 -0.01162 -0.00803
O7 0.00217 -0.00315 0.00236
O8 -0.00145 0.00529 0.00074
O9 -0.00016 -0.00025 0.00153
O10 -0.00224 -0.00178 0.00384
O11 0.00376 0.00498 -0.00444
O12 -0.00145 0.00166 0.00216
O13 -0.00063 0.00022 0.00167
O14 0.00034 0.00107 0.00458
O15 0.00126 0.00137 -0.00181
O16 -0.00173 -0.00085 0.00066
O17 -0.00318 0.00098 0.00066
O18 -0.00012 -0.00004 -0.00375
O19 -0.00228 0.00802 0.00786
O20 -0.07481 -0.12074 -0.13527
O21 0.00091 0.00032 0.00101
O22 0.00247 0.00431 -0.00340
O23 0.01063 0.02280 0.02413
O24 -0.00011 0.00050 -0.00218
Na1 0.00117 -0.00072 0.00158
Na2 0.00294 0.00754 0.00417
Na3 0.00392 0.00188 0.00503
P1 -0.00021 0.00092 -0.00155
V1 -0.00027 -0.00775 0.00470
V2 0.05210 0.11703 0.10035
As1 -0.00127 0.00628 -0.00268
Nb1 0.00120 -0.00800 -0.00311
Nb2 0.00032 0.00145 -0.00413
Cs1 0.00088 -0.00051 -0.00242
Cs2 -0.00152 -0.00168 0.00178
Cs3 0.00068 -0.00051 -0.00016
Cs4 0.00017 0.00050 -0.00122
Cs5 0.00324 0.00083 0.00080
Cs6 0.00031 -0.00078 -0.00196
Cs7 0.00059 0.00327 -0.00177
Cs8 -0.00088 0.00163 0.00270
Cs9 -0.00064 0.00066 -0.00242
Cs10 -0.00089 0.00127 0.00070
Cs11 -0.00012 -0.00005 -0.00153
Cs12 -0.00072 -0.00097 0.00001
Cs13 0.00118 -0.00014 -0.00057
Cs14 -0.00064 -0.00089 -0.00044
Cs15 0.00071 -0.00720 0.00425

O20 moved by -0.00041 -0.01499 0.00001
O1 0.00079 0.00019 0.00010
O2 0.00114 0.00127 -0.00087
O3 0.01788 0.02149 -0.00660
O4 -0.00049 -0.00316 -0.00006
O5 0.00095 0.00063 0.00096
O6 -0.01945 0.01193 0.00609
O7 0.00102 -0.00060 -0.00046
O8 0.00072 -0.00175 -0.00001
O9 -0.00064 0.00068 -0.00086
O10 -0.00197 -0.00083 0.00280
O11 -0.00493 -0.00388 0.00266
O12 0.00002 0.00162 0.00095
O13 -0.00038 0.00043 0.00062
O14 -0.00021 0.00020 -0.00007
O15 0.00123 -0.00060 0.00015
O16 -0.00154 -0.00097 -0.00051
O17 0.00004 -0.00064 0.00065
O18 -0.00004 0.00036 0.00078
O19 0.00210 -0.00776 -0.00851
O20 0.07289 0.12394 0.13139
O21 0.00084 -0.00006 0.00008
O22 -0.00019 -0.00349 0.00192
O23 -0.01129 -0.02341 -0.02591
O24 0.00026 -0.00006 -0.00094
Na1 0.00014 -0.00329 0.00053
Na2 -0.00561 -0.00740 -0.00335
Na3 -0.00197 -0.00227 -0.00111
P1 -0.00041 0.00117 -0.00091
V1 0.00246 0.00111 -0.00307
V2 -0.05328 -0.11850 -0.09612
As1 -0.00076 0.00108 -0.00236
Nb1 -0.00179 0.00597 0.00125
Nb2 0.00055 0.00121 -0.00097
Cs1 0.00083 -0.00091 -0.00062
Cs2 0.00265 0.00195 -0.00177
Cs3 -0.00169 0.00245 0.00199
Cs4 -0.00002 0.00088 -0.00003
Cs5 -0.00284 -0.00150 0.00129
Cs6 0.00042 -0.00067 0.00072
Cs7 0.00025 -0.00154 0.00090
Cs8 0.00232 -0.00318 -0.00089
Cs9 -0.00035 0.00088 -0.00116
Cs10 -0.00061 -0.00125 0.00037
Cs11 0.00012 -0.00046 0.00039
Cs12 0.00092 0.00171 0.00201
Cs13 0.00120 0.00004 0.00031
Cs14 -0.00020 0.00124 -0.00006
Cs15 -0.00108 0.00573 -0.00172

O20 moved by 0.00404 0.00004 0.01445
O1 0.00344 0.00041 0.00407
O2 0.00202 0.00007 0.00032
O3 -0.01432 -0.01210 0.03943
O4 -0.00106 -0.00375 0.00343
O5 0.01081 -0.00397 0.00563
O6 0.04943 -0.01059 -0.00954
O7 0.00357 -0.00024 0.00380
O8 -0.00117 0.00225 -0.00251
O9 -0.00031 -0.00067 0.00924
O10 -0.00165 -0.00206 0.00815
O11 0.00310 0.00590 -0.00776
O12 -0.00342 0.00289 0.00494
O13 -0.00107 0.00045 0.00415
O14 0.00075 0.00092 0.00772
O15 0.00348 0.00063 -0.00326
O16 -0.00107 -0.00115 0.00335
O17 -0.00561 0.00060 -0.00050
O18 -0.00144 -0.00074 -0.00543
O19 -0.00343 0.01245 0.00667
O20 -0.18888 -0.14802 -0.37420
O21 0.00075 -0.00046 0.00351
O22 0.00075 -0.00271 -0.00316
O23 -0.01186 0.04838 -0.01470
O24 0.00006 -0.00025 0.00168
Na1 0.00331 0.00104 -0.00078
Na2 0.00298 0.00205 0.00884
Na3 0.00184 0.00719 0.01105
P1 -0.00057 0.00138 -0.00648
V1 -0.00120 -0.00606 0.00793
V2 0.14831 0.11314 0.32726
As1 -0.00480 0.00152 -0.01054
Nb1 0.00437 -0.00630 -0.00499
Nb2 -0.00046 0.00155 -0.01093
Cs1 0.00112 -0.00103 -0.00414
Cs2 0.00009 0.00010 0.00631
Cs3 0.00255 -0.00168 -0.00159
Cs4 0.00058 0.00116 -0.00344
Cs5 0.00301 -0.00010 0.00735
Cs6 0.00017 -0.00118 -0.00535
Cs7 0.00319 0.00162 -0.00509
Cs8 -0.00149 -0.00006 0.00734
Cs9 -0.00102 0.00147 -0.00481
Cs10 -0.00318 0.00362 -0.00228
Cs11 -0.00044 -0.00078 -0.00400
Cs12 -0.00232 -0.00237 -0.00182
Cs13 0.00129 -0.00003 -0.00219
Cs14 -0.00131 0.00017 0.00035
Cs15 0.00116 -0.00468 0.00694

O20 moved by -0.00404 -0.00004 -0.01445
O1 -0.00109 -0.00023 -0.00232
O2 0.00007 0.00036 -0.00205
O3 0.01594 0.01352 -0.04009
O4 -0.00006 -0.00269 -0.00193
O5 -0.01049 0.00126 -0.00626
O6 -0.04862 0.01049 0.00728
O7 -0.00038 -0.00353 -0.00186
O8 0.00044 0.00132 0.00322
O9 -0.00048 0.00107 -0.00855
O10 -0.00258 -0.00056 -0.00147
O11 -0.00414 -0.00469 0.00593
O12 0.00197 0.00040 -0.00183
O13 0.00006 0.00019 -0.00185
O14 -0.00060 0.00035 -0.00314
O15 -0.00099 0.00015 0.00157
O16 -0.00221 -0.00068 -0.00319
O17 0.00245 -0.00025 0.00183
O18 0.00127 0.00104 0.00236
O19 0.00324 -0.01215 -0.00719
O20 0.17599 0.14000 0.35157
O21 0.00100 0.00073 -0.00242
O22 0.00152 0.00354 0.00171
O23 0.01039 -0.04828 0.01148
O24 0.00008 0.00067 -0.00484
Na1 -0.00196 -0.00498 0.00292
Na2 -0.00624 -0.00249 -0.00842
Na3 0.00026 -0.00791 -0.00709
P1 -0.00004 0.00072 0.00403
V1 0.00334 -0.00066 -0.00618
V2 -0.13813 -0.10248 -0.30316
As1 0.00278 0.00587 0.00543
Nb1 -0.00492 0.00419 0.00302
Nb2 0.00132 0.00109 0.00581
Cs1 0.00059 -0.00038 0.00108
Cs2 0.00107 0.00016 -0.00628
Cs3 -0.00353 0.00358 0.00344
Cs4 -0.00043 0.00021 0.00218
Cs5 -0.00255 -0.00055 -0.00526
Cs6 0.00056 -0.00027 0.00405
Cs7 -0.00234 0.00017 0.00398
Cs8 0.00278 -0.00144 -0.00545
Cs9 0.00003 0.00005 0.00122
Cs10 0.00166 -0.00351 0.00335
Cs11 0.00044 0.00029 0.00283
Cs12 0.00249 0.00305 0.00382
Cs13 0.00109 -0.00007 0.00193
Cs14 0.00046 0.00017 -0.00088
Cs15 -0.00150 0.00310 -0.00435

O21 moved by 0.01500 0.00000 0.00000
O1 0.00387 -0.00010 0.00089
O2 -0.00035 0.00140 -0.00208
O3 0.00029 0.00166 -0.00028
O4 0.00532 -0.00005 0.00063
O5 -0.00015 -0.00139 -0.00027
O6 -0.00112 0.00063 -0.00180
O7 0.00080 -0.00164 0.00138
O8 0.00049 0.00060 0.00125
O9 0.00133 0.00058 0.00022
O10 -0.00442 -0.00163 0.00420
O11 -0.00064 0.00052 -0.00078
O12 -0.00011 0.00191 0.00191
O13 -0.01889 -0.01562 0.00220
O14 0.00314 0.00100 0.00335
O15 0.00256 0.00037 -0.00155
O16 0.04263 0.05174 -0.01083
O17 -0.00045 -0.00057 -0.00018
O18 0.00048 -0.00061 -0.00080
O19 0.00013 -0.00002 -0.00024
O20 -0.00073 0.00154 -0.00089
O21 -0.16249 -0.16194 0.06186
O22 0.00133 0.00040 -0.00076
O23 -0.00179 0.00013 -0.00089
O24 -0.01709 0.00643 -0.00699
Na1 0.00136 -0.00200 0.00030
Na2 -0.00108 0.00011 0.00053
Na3 0.00121 -0.00051 0.00182
P1 0.14533 0.11517 -0.05033
V1 -0.00039 -0.00249 0.00081
V2 0.00005 -0.00101 0.00091
As1 0.00103 0.00322 -0.00305
Nb1 -0.00214 -0.00041 -0.00135
Nb2 -0.00477 -0.00103 -0.00225
Cs1 0.00082 0.00016 -0.00050
Cs2 0.00048 0.00016 0.00045
Cs3 0.00215 0.00223 0.00041
Cs4 0.00318 0.00127 -0.00177
Cs5 0.00012 -0.00033 0.00135
Cs6 0.00288 -0.00155 -0.00080
Cs7 -0.00033 0.00084 -0.00056
Cs8 0.00034 -0.00111 0.00082
Cs9 0.00543 0.00199 -0.00121
Cs10 -0.00154 -0.00193 0.00231
Cs11 -0.00017 -0.00213 -0.00271
Cs12 -0.00144 0.00238 0.00448
Cs13 -0.00689 0.00189 -0.00062
Cs14 0.00002 0.00018 -0.00039
Cs15 0.00020 -0.00051 0.00177

O21 moved by -0.01500 0.00000 0.00000
O1 -0.00156 0.00028 0.00083
O2 0.00244 -0.00097 0.00034
O3 0.00175 0.00010 -0.00122
O4 -0.00648 -0.00648 0.00085
O5 0.00051 -0.00135 -0.00039
O6 0.00088 -0.00037 -0.00003
O7 0.00240 -0.00213 0.00053
O8 -0.00122 0.00298 -0.00053
O9 -0.00212 -0.00017 0.00046
O10 0.00020 -0.00100 0.00245
O11 -0.00046 0.00061 -0.00101
O12 -0.00130 0.00136 0.00120
O13 0.01794 0.01567 0.00016
O14 -0.00300 0.00029 0.00123
O15 -0.00010 0.00040 -0.00011
O16 -0.04468 -0.05213 0.01077
O17 -0.00271 0.00092 0.00150
O18 -0.00062 0.00092 -0.00221
O19 -0.00032 0.00033 -0.00030
O20 -0.00046 0.00147 -0.00070
O21 0.16355 0.15758 -0.05940
O22 0.00094 0.00043 -0.00070
O23 0.00083 -0.00095 -0.00159
O24 0.01700 -0.00631 0.00421
Na1 -0.00010 -0.00195 0.00180
Na2 -0.00121 0.00020 0.00060
Na3 0.00101 -0.00049 0.00222
P1 -0.14645 -0.10869 0.04597
V1 0.00256 -0.00419 0.00085
V2 -0.00258 0.00026 0.00085
As1 -0.00305 0.00418 -0.00199
Nb1 0.00157 -0.00168 -0.00060
Nb2 0.00564 0.00373 -0.00284
Cs1 0.00086 -0.00157 -0.00252
Cs2 0.00066 0.00008 -0.00044
Cs3 -0.00326 -0.00039 0.00132
Cs4 -0.00313 0.00004 0.00067
Cs5 0.00026 -0.00027 0.00077
Cs6 -0.00213 0.00010 -0.00046
Cs7 0.00117 0.00090 -0.00029
Cs8 0.00111 -0.00042 0.00100
Cs9 -0.00603 -0.00059 -0.00209
Cs10 0.00008 0.00200 -0.00123
Cs11 0.00019 0.00163 0.00156
Cs12 0.00168 -0.00167 -0.00245
Cs13 0.00920 -0.00199 0.00037
Cs14 -0.00088 0.00017 -0.00013
Cs15 -0.00057 -0.00091 0.00073

O21 moved by 0.00041 0.01499 -0.00001
O1 -0.00041 0.00307 0.00178
O2 0.00082 0.00191 -0.00203
O3 0.00086 0.00338 -0.00048
O4 0.00293 -0.00138 0.00198
O5 0.00005 -0.00109 -0.00127
O6 -0.00073 0.00106 -0.00167
O7 0.00156 -0.00025 0.00135
O8 0.00051 -0.00035 0.00107
O9 -0.00003 0.00289 0.00000
O10 -0.00249 0.00095 0.00129
O11 -0.00069 0.00083 -0.00150
O12 -0.00180 0.00540 0.00320
O13 0.00037 0.07518 -0.00484
O14 -0.00011 -0.00279 0.00175
O15 0.00208 -0.00023 -0.00146
O16 0.03338 0.01011 -0.00705
O17 -0.00142 -0.00124 0.00001
O18 -0.00095 -0.00130 -0.00338
O19 0.00013 -0.00048 -0.00073
O20 -0.00082 0.00170 -0.00137
O21 -0.17158 -0.47642 0.16982
O22 0.00126 0.00022 -0.00153
O23 -0.00121 0.00004 -0.00070
O24 0.00857 0.00706 -0.03273
Na1 0.00367 -0.00509 0.00415
Na2 -0.00109 -0.00008 0.00090
Na3 0.00122 -0.00041 0.00225
P1 0.12442 0.37977 -0.12175
V1 0.00055 -0.00153 0.00273
V2 -0.00049 -0.00155 0.00126
As1 -0.00097 0.00110 -0.00044
Nb1 -0.00092 0.00068 0.00075
Nb2 0.00034 -0.00465 -0.00437
Cs1 0.00226 -0.00219 -0.00512
Cs2 0.00048 0.00025 0.00060
Cs3 0.00113 0.00548 -0.00031
Cs4 0.00115 0.00229 -0.00080
Cs5 0.00013 -0.00048 0.00148
Cs6 0.00035 -0.00797 -0.00145
Cs7 0.00027 0.00006 0.00008
Cs8 0.00052 -0.00144 0.00103
Cs9 -0.00133 0.00606 -0.00416
Cs10 -0.00288 -0.00307 0.00267
Cs11 -0.00145 -0.00266 -0.00364
Cs12 0.00064 0.00343 -0.00035
Cs13 0.00182 0.00326 -0.00073
Cs14 -0.00037 0.00077 0.00020
Cs15 0.00025 -0.00034 0.00352

O21 moved by -0.00041 -0.01499 0.00001
O1 0.00281 -0.00289 -0.00004
O2 0.00126 -0.00146 0.00027
O3 0.00120 -0.00160 -0.00110
O4 -0.00406 -0.00502 -0.00049
O5 0.00030 -0.00164 0.00061
O6 0.00051 -0.00080 -0.00016
O7 0.00164 -0.00351 0.00057
O8 -0.00125 0.00392 -0.00035
O9 -0.00078 -0.00246 0.00071
O10 -0.00172 -0.00355 0.00538
O11 -0.00042 0.00029 -0.00030
O12 0.00032 -0.00211 -0.00009
O13 -0.00149 -0.07204 0.00703
O14 0.00025 0.00406 0.00278
O15 0.00040 0.00100 -0.00021
O16 -0.03624 -0.01212 0.00707
O17 -0.00175 0.00157 0.00131
O18 0.00080 0.00160 0.00040
O19 -0.00032 0.00078 0.00018
O20 -0.00038 0.00131 -0.00024
O21 0.15731 0.44322 -0.15268
O22 0.00101 0.00061 0.00006
O23 0.00024 -0.00084 -0.00178
O24 -0.00832 -0.00692 0.02935
Na1 -0.00235 0.00116 -0.00200
Na2 -0.00120 0.00040 0.00024
Na3 0.00100 -0.00059 0.00180
P1 -0.10934 -0.34593 0.10368
V1 0.00162 -0.00514 -0.00107
V2 -0.00206 0.00078 0.00055
As1 -0.00104 0.00628 -0.00461
Nb1 0.00036 -0.00275 -0.00265
Nb2 0.00054 0.00726 -0.00076
Cs1 -0.00055 0.00082 0.00204
Cs2 0.00066 -0.00001 -0.00058
Cs3 -0.00219 -0.00360 0.00209
Cs4 -0.00107 -0.00096 -0.00036
Cs5 0.00025 -0.00013 0.00064
Cs6 0.00034 0.00621 0.00021
Cs7 0.00057 0.00167 -0.00093
Cs8 0.00093 -0.00009 0.00079
Cs9 0.00039 -0.00457 0.00062
Cs10 0.00137 0.00314 -0.00159
Cs11 0.00143 0.00218 0.00247
Cs12 -0.00041 -0.00274 0.00234
Cs13 0.00053 -0.00332 0.00047
Cs14 -0.00049 -0.00042 -0.00070
Cs15 -0.00061 -0.00108 -0.00100

O21 moved by 0.00404 0.00004 0.01445
O1 0.00140 -0.00087 -0.00175
O2 0.00123 -0.00081 0.00155
O3 0.00042 -0.00004 -0.00012
O4 0.00126 -0.00266 -0.00395
O5 0.00072 -0.00116 0.00229
O6 -0.00110 0.00037 -0.00014
O7 0.00171 -0.00263 0.00232
O8 0.00057 0.00118 0.00295
O9 -0.00112 -0.00043 -0.00321
O10 -0.00246 -0.00362 0.00596
O11 -0.00076 -0.00050 0.00167
O12 0.00039 0.00046 -0.00144
O13 -0.00540 0.00421 -0.02019
O14 0.00094 0.00336 0.00531
O15 0.00135 0.00025 0.00027
O16 0.00811 0.01011 -0.02278
O17 -0.00183 0.00089 0.00261
O18 0.00194 -0.00048 0.00018
O19 -0.00043 0.00124 0.00161
O20 0.00020 0.00194 0.00191
O21 0.01463 0.10924 -0.13878
O22 0.00066 -0.00026 0.00173
O23 -0.00162 0.00151 0.00059
O24 -0.01927 -0.04613 0.03603
Na1 -0.00163 0.00094 0.00237
Na2 -0.00127 0.00036 -0.00094
Na3 0.00099 -0.00059 0.00025
P1 -0.00580 -0.07186 0.12898
V1 0.00044 -0.00224 -0.00214
V2 -0.00045 -0.00201 -0.00187
As1 -0.00138 0.00484 -0.00677
Nb1 0.00063 -0.00210 -0.00599
Nb2 -0.00092 0.00230 0.00372
Cs1 0.00168 -0.00218 -0.00196
Cs2 0.00065 -0.00002 -0.00195
Cs3 -0.00036 0.00022 0.00506
Cs4 -0.00200 -0.00012 0.00319
Cs5 0.00025 -0.00020 -0.00068
Cs6 0.00096 -0.00047 0.00245
Cs7 0.00052 0.00149 -0.00190
Cs8 0.00036 -0.00105 0.00019
Cs9 0.00384 -0.00038 0.00266
Cs10 0.00092 0.00142 0.00149
Cs11 -0.00055 -0.00117 -0.00033
Cs12 0.00310 -0.00143 0.00152
Cs13 -0.00065 -0.00019 0.00315
Cs14 -0.00063 -0.00035 -0.00255
Cs15 -0.00025 -0.00041 -0.00260

O21 moved by -0.00404 -0.00004 -0.01445
O1 0.00091 0.00103 0.00347
O2 0.00086 0.00124 -0.00330
O3 0.00163 0.00182 -0.00138
O4 -0.00238 -0.00379 0.00543
O5 -0.00037 -0.00158 -0.00295
O6 0.00088 -0.00011 -0.00168
O7 0.00150 -0.00114 -0.00042
O8 -0.00132 0.00241 -0.00223
O9 0.00031 0.00082 0.00385
O10 -0.00175 0.00098 0.00069
O11 -0.00035 0.00163 -0.00346
O12 -0.00180 0.00280 0.00458
O13 0.00436 -0.00414 0.02251
O14 -0.00080 -0.00204 -0.00077
O15 0.00112 0.00052 -0.00193
O16 -0.01177 -0.01230 0.02288
O17 -0.00134 -0.00053 -0.00129
O18 -0.00210 0.00080 -0.00315
O19 0.00025 -0.00093 -0.00216
O20 -0.00139 0.00107 -0.00350
O21 -0.01357 -0.10930 0.13966
O22 0.00161 0.00109 -0.00319
O23 0.00067 -0.00234 -0.00308
O24 0.01993 0.04764 -0.04019
Na1 0.00292 -0.00490 -0.00030
Na2 -0.00102 -0.00005 0.00208
Na3 0.00123 -0.00040 0.00379
P1 0.00585 0.07455 -0.13010
V1 0.00174 -0.00445 0.00378
V2 -0.00209 0.00127 0.00364
As1 -0.00064 0.00257 0.00173
Nb1 -0.00119 0.00000 0.00407
Nb2 0.00179 0.00039 -0.00878
Cs1 0.00002 0.00076 -0.00105
Cs2 0.00050 0.00027 0.00196
Cs3 -0.00093 0.00153 -0.00365
Cs4 0.00200 0.00141 -0.00427
Cs5 0.00013 -0.00041 0.00280
Cs6 -0.00022 -0.00096 -0.00371
Cs7 0.00032 0.00025 0.00105
Cs8 0.00109 -0.00048 0.00163
Cs9 -0.00449 0.00174 -0.00602
Cs10 -0.00240 -0.00134 -0.00046
Cs11 0.00055 0.00068 -0.00077
Cs12 -0.00289 0.00214 0.00046
Cs13 0.00302 0.00007 -0.00341
Cs14 -0.00023 0.00069 0.00202
Cs15 -0.00012 -0.00101 0.00513

O22 moved by 0.01500 0.00000 0.00000
O1 0.00100 0.00016 0.00058
O2 0.00398 -0.00047 -0.00045
O3 0.00100 0.00094 -0.00121
O4 -0.00071 -0.00357 0.00018
O5 0.00509 0.00333 0.00087
O6 -0.00125 -0.00004 -0.00024
O7 0.00214 -0.00229 0.00244
O8 0.00314 -0.00001 -0.00307
O9 -0.00078 0.00061 0.00005
O10 -0.00086 -0.00027 0.00564
O11 0.00010 -0.00049 -0.00302
O12 -0.00049 0.00151 0.00079
O13 -0.00024 0.00011 0.00057
O14 -0.01216 -0.00890 -0.02165
O15 0.00389 0.00063 -0.00017
O16 -0.00187 -0.00107 -0.00034
O17 0.02457 0.01145 -0.00515
O18 -0.00048 -0.00024 -0.00348
O19 -0.01845 0.01795 0.01578
O20 -0.00172 0.00287 -0.00090
O21 0.00107 0.00025 -0.00001
O22 -0.12485 -0.12259 0.09417
O23 -0.00211 0.00065 -0.00204
O24 -0.00006 0.00021 -0.00254
Na1 0.00069 -0.00195 0.00155
Na2 0.00072 0.00006 0.00005
Na3 0.00862 0.00198 -0.00148
P1 -0.00031 0.00124 -0.00017
V1 -0.00196 -0.00120 0.00375
V2 0.00029 -0.00122 0.00126
As1 -0.00624 0.00121 -0.00652
Nb1 0.11588 0.09873 -0.07151
Nb2 0.00059 0.00152 -0.00162
Cs1 -0.00067 -0.00179 -0.00126
Cs2 -0.00137 0.00197 -0.00304
Cs3 -0.00045 0.00090 0.00181
Cs4 -0.00164 0.00188 0.00038
Cs5 -0.00161 -0.00097 -0.00003
Cs6 0.00031 -0.00078 -0.00037
Cs7 0.00288 -0.00323 -0.00225
Cs8 0.00028 -0.00082 0.00140
Cs9 0.00034 0.00134 -0.00385
Cs10 -0.00078 0.00010 0.00096
Cs11 0.00105 -0.00093 -0.00068
Cs12 0.00009 0.00029 0.00123
Cs13 0.00096 -0.00022 0.00127
Cs14 0.00058 0.00090 0.00057
Cs15 0.00183 0.00024 0.00171

O22 moved by -0.01500 0.00000 0.00000
O1 0.00135 0.00003 0.00116
O2 -0.00193 0.00092 -0.00132
O3 0.00105 0.00085 -0.00033
O4 -0.00041 -0.00288 0.00132
O5 -0.00476 -0.00612 -0.00154
O6 0.00101 0.00030 -0.00159
O7 0.00106 -0.00144 -0.00055
O8 -0.00388 0.00359 0.00384
O9 -0.00002 -0.00019 0.00065
O10 -0.00335 -0.00235 0.00098
O11 -0.00121 0.00163 0.00126
O12 -0.00094 0.00178 0.00235
O13 -0.00077 0.00054 0.00171
O14 0.01229 0.01005 0.02625
O15 -0.00144 0.00014 -0.00150
O16 -0.00141 -0.00075 0.00050
O17 -0.02785 -0.01072 0.00618
O18 0.00033 0.00055 0.00051
O19 0.01821 -0.01772 -0.01620
O20 0.00053 0.00015 -0.00072
O21 0.00068 0.00002 0.00109
O22 0.12756 0.12007 -0.09354
O23 0.00114 -0.00145 -0.00046
O24 0.00020 0.00022 -0.00060
Na1 0.00062 -0.00203 0.00056
Na2 -0.00305 0.00025 0.00109
Na3 -0.00662 -0.00330 0.00594
P1 -0.00031 0.00086 -0.00228
V1 0.00415 -0.00550 -0.00214
V2 -0.00281 0.00046 0.00054
As1 0.00426 0.00619 0.00153
Nb1 -0.11609 -0.09751 0.06719
Nb2 0.00028 0.00113 -0.00351
Cs1 0.00241 0.00037 -0.00178
Cs2 0.00268 -0.00175 0.00308
Cs3 -0.00056 0.00102 0.00003
Cs4 0.00182 -0.00051 -0.00161
Cs5 0.00202 0.00035 0.00215
Cs6 0.00043 -0.00067 -0.00089
Cs7 -0.00208 0.00498 0.00141
Cs8 0.00116 -0.00070 0.00042
Cs9 -0.00136 0.00018 0.00026
Cs10 -0.00071 -0.00004 0.00011
Cs11 -0.00107 0.00043 -0.00048
Cs12 0.00011 0.00044 0.00078
Cs13 0.00142 0.00012 -0.00154
Cs14 -0.00191 -0.00038 -0.00119
Cs15 -0.00220 -0.00165 0.00086

O22 moved by 0.00041 0.01499 -0.00001
O1 0.00166 0.00022 0.00023
O2 -0.00065 0.00171 0.00086
O3 0.00197 0.00214 -0.00329
O4 -0.00074 -0.00454 -0.00011
O5 0.00554 0.00298 0.00176
O6 -0.00217 0.00137 -0.00102
O7 0.00120 0.00263 0.00225
O8 0.00110 -0.00206 -0.00166
O9 -0.00150 0.00130 0.00339
O10 -0.00060 -0.00084 0.00653
O11 -0.00142 -0.00001 0.00105
O12 -0.00053 0.00188 0.00080
O13 -0.00017 0.00022 0.00023
O14 -0.01309 -0.01419 -0.03746
O15 0.00193 -0.00040 -0.00053
O16 -0.00200 -0.00107 -0.00075
O17 0.03845 -0.01247 0.01050
O18 -0.00038 -0.00004 -0.00271
O19 -0.00551 0.04106 0.00397
O20 -0.00134 0.00546 -0.00382
O21 0.00087 -0.00005 -0.00018
O22 -0.12736 -0.26031 0.15223
O23 -0.00129 0.00165 -0.00546
O24 0.00001 0.00006 -0.00244
Na1 0.00055 -0.00247 0.00165
Na2 0.00036 -0.00401 -0.00048
Na3 0.00297 0.00601 -0.00050
P1 -0.00024 0.00143 0.00029
V1 0.00054 0.00024 0.00078
V2 0.00058 -0.00392 0.00519
As1 -0.00334 -0.00217 -0.00790
Nb1 0.10586 0.22698 -0.12215
Nb2 -0.00007 0.00227 -0.00279
Cs1 -0.00046 -0.00416 -0.00021
Cs2 0.00332 0.00371 -0.00027
Cs3 -0.00073 0.00146 0.00205
Cs4 -0.00003 0.00360 -0.00140
Cs5 -0.00104 -0.00372 -0.00085
Cs6 0.00040 -0.00082 -0.00003
Cs7 0.00169 0.00366 0.00112
Cs8 0.00034 -0.00154 0.00160
Cs9 0.00034 0.00318 -0.00304
Cs10 -0.00068 -0.00044 0.00118
Cs11 0.00103 -0.00319 0.00004
Cs12 0.00025 0.00080 0.00198
Cs13 0.00076 -0.00032 0.00209
Cs14 -0.00626 0.00505 -0.00216
Cs15 -0.00010 0.00164 -0.00058

O22 moved by -0.00041 -0.01499 0.00001
O1 0.00068 -0.00003 0.00149
O2 0.00277 -0.00126 -0.00260
O3 0.00008 -0.00036 0.00175
O4 -0.00038 -0.00190 0.00159
O5 -0.00522 -0.00569 -0.00239
O6 0.00195 -0.00109 -0.00081
O7 0.00200 -0.00643 -0.00032
O8 -0.00181 0.00562 0.00235
O9 0.00071 -0.00087 -0.00279
O10 -0.00362 -0.00177 0.00013
O11 0.00033 0.00112 -0.00286
O12 -0.00090 0.00139 0.00231
O13 -0.00083 0.00042 0.00203
O14 0.01289 0.01512 0.04152
O15 0.00055 0.00116 -0.00115
O16 -0.00129 -0.00076 0.00089
O17 -0.04110 0.01249 -0.00891
O18 0.00022 0.00034 -0.00032
O19 0.00539 -0.04032 -0.00460
O20 0.00016 -0.00245 0.00229
O21 0.00088 0.00033 0.00125
O22 0.12233 0.25250 -0.14471
O23 0.00031 -0.00239 0.00294
O24 0.00013 0.00037 -0.00074
Na1 0.00076 -0.00150 0.00048
Na2 -0.00263 0.00437 0.00159
Na3 -0.00115 -0.00732 0.00505
P1 -0.00037 0.00067 -0.00270
V1 0.00161 -0.00688 0.00092
V2 -0.00313 0.00311 -0.00344
As1 0.00132 0.00956 0.00284
Nb1 -0.09891 -0.21929 0.11132
Nb2 0.00094 0.00037 -0.00227
Cs1 0.00213 0.00275 -0.00282
Cs2 -0.00212 -0.00352 0.00032
Cs3 -0.00028 0.00045 -0.00020
Cs4 0.00017 -0.00224 0.00015
Cs5 0.00139 0.00313 0.00294
Cs6 0.00034 -0.00063 -0.00122
Cs7 -0.00080 -0.00259 -0.00226
Cs8 0.00110 0.00001 0.00023
Cs9 -0.00134 -0.00167 -0.00057
Cs10 -0.00081 0.00051 -0.00009
Cs11 -0.00101 0.00270 -0.00118
Cs12 -0.00005 -0.00008 0.00005
Cs13 0.00161 0.00022 -0.00233
Cs14 0.00525 -0.00468 0.00161
Cs15 -0.00024 -0.00300 0.00321

O22 moved by 0.00404 0.00004 0.01445
O1 0.00147 0.00033 0.00245
O2 0.00105 -0.00052 -0.00341
O3 -0.00010 0.00020 0.00231
O4 -0.00084 -0.00304 0.00254
O5 -0.00026 -0.00271 -0.00462
O6 0.00207 -0.00108 -0.00063
O7 0.00219 -0.00355 -0.00044
O8 -0.00283 0.00435 0.00209
O9 -0.00004 -0.00047 0.00283
O10 -0.00115 -0.00043 0.00196
O11 -0.00121 0.00191 -0.00402
O12 -0.00158 0.00240 0.00387
O13 -0.00086 0.00083 0.00310
O14 -0.00636 -0.01048 0.01655
O15 0.00244 0.00128 -0.00063
O16 -0.00076 -0.00114 0.00238
O17 -0.02298 0.01060 -0.01335
O18 -0.00027 0.00056 0.00079
O19 0.01150 -0.01459 -0.01807
O20 -0.00138 -0.00068 -0.00316
O21 0.00090 -0.00060 0.00288
O22 0.05649 0.10666 -0.12238
O23 0.00069 -0.00756 0.00495
O24 0.00049 -0.00001 0.00289
Na1 0.00116 -0.00212 -0.00066
Na2 -0.00162 0.00068 0.00344
Na3 -0.00041 -0.00343 0.01172
P1 -0.00081 0.00114 -0.00606
V1 0.00152 -0.00704 0.00058
V2 -0.00209 0.00658 -0.00071
As1 -0.00162 0.00512 0.00210
Nb1 -0.03738 -0.08702 0.12208
Nb2 0.00068 0.00086 -0.00633
Cs1 0.00184 0.00066 -0.00264
Cs2 -0.00325 0.00073 0.00232
Cs3 0.00014 0.00102 -0.00138
Cs4 0.00134 -0.00050 -0.00189
Cs5 0.00008 0.00022 0.00406
Cs6 0.00025 -0.00082 -0.00208
Cs7 0.00031 0.00651 0.00474
Cs8 0.00109 -0.00039 0.00050
Cs9 -0.00269 -0.00055 -0.00593
Cs10 -0.00119 -0.00002 -0.00107
Cs11 -0.00085 0.00085 -0.00203
Cs12 -0.00041 0.00039 -0.00105
Cs13 0.00155 0.00016 -0.00243
Cs14 0.00409 -0.00171 0.00354
Cs15 -0.00037 -0.00361 -0.00171

O22 moved by -0.00404 -0.00004 -0.01445
O1 0.00088 -0.00014 -0.00070
O2 0.00103 0.00096 0.00164
O3 0.00214 0.00158 -0.00381
O4 -0.00028 -0.00341 -0.00103
O5 0.00063 -0.00002 0.00393
O6 -0.00227 0.00133 -0.00121
O7 0.00101 -0.00022 0.00235
O8 0.00209 -0.00078 -0.00137
O9 -0.00075 0.00088 -0.00212
O10 -0.00306 -0.00219 0.00469
O11 0.00010 -0.00077 0.00219
O12 0.00014 0.00090 -0.00071
O13 -0.00014 -0.00018 -0.00079
O14 0.00679 0.01212 -0.01190
O15 0.00005 -0.00050 -0.00104
O16 -0.00251 -0.00068 -0.00221
O17 0.01975 -0.01040 0.01466
O18 0.00011 -0.00025 -0.00377
O19 -0.01175 0.01473 0.01752
O20 0.00017 0.00368 0.00150
O21 0.00085 0.00086 -0.00177
O22 -0.05572 -0.10758 0.12031
O23 -0.00165 0.00664 -0.00736
O24 -0.00034 0.00043 -0.00598
Na1 0.00016 -0.00186 0.00276
Na2 -0.00069 -0.00036 -0.00227
Na3 0.00230 0.00212 -0.00737
P1 0.00020 0.00096 0.00355
V1 0.00064 0.00035 0.00109
V2 -0.00044 -0.00725 0.00251
As1 -0.00040 0.00228 -0.00713
Nb1 0.03845 0.08705 -0.12410
Nb2 0.00018 0.00178 0.00118
Cs1 -0.00013 -0.00206 -0.00042
Cs2 0.00444 -0.00051 -0.00221
Cs3 -0.00114 0.00091 0.00319
Cs4 -0.00118 0.00187 0.00063
Cs5 0.00029 -0.00083 -0.00190
Cs6 0.00048 -0.00064 0.00080
Cs7 0.00056 -0.00489 -0.00556
Cs8 0.00036 -0.00114 0.00133
Cs9 0.00171 0.00210 0.00237
Cs10 -0.00032 0.00008 0.00213
Cs11 0.00084 -0.00135 0.00086
Cs12 0.00060 0.00034 0.00305
Cs13 0.00083 -0.00026 0.00216
Cs14 -0.00503 0.00210 -0.00400
Cs15 0.00002 0.00220 0.00431

O23 moved by 0.01500 0.00000 0.00000
O1 0.00220 -0.00020 0.00172
O2 0.00165 -0.00041 -0.00169
O3 -0.00984 0.00869 0.00826
O4 0.00223 -0.00204 -0.00058
O5 0.00146 -0.00124 0.00024
O6 -0.00024 -0.03021 -0.00174
O7 0.00184 -0.00200 0.00101
O8 0.00759 -0.00447 0.00093
O9 -0.00044 0.00028 -0.00009
O10 -0.00191 -0.00123 0.00324
O11 -0.00072 -0.00035 0.00028
O12 -0.00041 0.00181 0.00117
O13 -0.00072 0.00008 0.00102
O14 0.00006 0.00063 0.00215
O15 0.00593 0.00141 -0.00084
O16 -0.00278 -0.00076 0.00047
O17 -0.00251 0.00074 -0.00019
O18 0.00079 -0.00095 -0.00175
O19 -0.00015 -0.00014 -0.00023
O20 -0.01339 0.01287 -0.00865
O21 -0.00042 -0.00055 -0.00028
O22 -0.00048 -0.00034 0.00094
O23 -0.07967 0.05398 -0.00241
O24 -0.00177 -0.00037 -0.00197
Na1 0.00109 -0.00135 0.00109
Na2 -0.00086 0.00041 0.00040
Na3 0.00695 -0.00021 0.00318
P1 0.00145 0.00202 -0.00086
V1 -0.00422 0.00159 0.00110
V2 0.07896 -0.03978 0.00338
As1 -0.00221 0.00397 -0.00244
Nb1 0.00108 -0.00063 -0.00096
Nb2 -0.00113 0.00053 -0.00242
Cs1 0.00089 -0.00064 -0.00131
Cs2 0.00186 -0.00113 0.00098
Cs3 0.00608 0.00017 -0.00385
Cs4 0.00011 0.00059 -0.00016
Cs5 -0.00018 0.00054 0.00147
Cs6 0.00093 -0.00109 -0.00063
Cs7 0.00076 0.00078 -0.00027
Cs8 -0.00256 -0.00263 0.00076
Cs9 -0.00048 0.00072 -0.00199
Cs10 -0.00114 0.00071 0.00003
Cs11 -0.00003 -0.00020 -0.00054
Cs12 0.00309 -0.00031 0.00117
Cs13 0.00056 0.00025 0.00025
Cs14 -0.00109 0.00018 -0.00066
Cs15 0.00178 0.00023 0.00126

O23 moved by -0.01500 0.00000 0.00000
O1 0.00013 0.00037 0.00001
O2 0.00043 0.00084 -0.00007
O3 0.01217 -0.00681 -0.01004
O4 -0.00337 -0.00446 0.00211
O5 -0.00109 -0.00151 -0.00091
O6 -0.00015 0.02985 -0.00010
O7 0.00136 -0.00177 0.00090
O8 -0.00845 0.00815 -0.00021
O9 -0.00036 0.00014 0.00079
O10 -0.00230 -0.00139 0.00341
O11 -0.00036 0.00152 -0.00212
O12 -0.00101 0.00147 0.00194
O13 -0.00028 0.00058 0.00126
O14 0.00008 0.00064 0.00241
O15 -0.00348 -0.00061 -0.00083
O16 -0.00051 -0.00106 -0.00031
O17 -0.00067 -0.00039 0.00150
O18 -0.00093 0.00128 -0.00122
O19 -0.00004 0.00047 -0.00030
O20 0.01248 -0.00974 0.00728
O21 0.00219 0.00083 0.00137
O22 0.00277 0.00117 -0.00241
O23 0.07958 -0.05669 0.00007
O24 0.00192 0.00083 -0.00118
Na1 0.00019 -0.00266 0.00105
Na2 -0.00147 -0.00011 0.00072
Na3 -0.00514 -0.00076 0.00034
P1 -0.00206 0.00005 -0.00158
V1 0.00640 -0.00837 0.00056
V2 -0.08246 0.04115 -0.00156
As1 0.00018 0.00342 -0.00260
Nb1 -0.00164 -0.00146 -0.00096
Nb2 0.00200 0.00217 -0.00270
Cs1 0.00082 -0.00077 -0.00174
Cs2 -0.00052 0.00141 -0.00111
Cs3 -0.00733 0.00187 0.00601
Cs4 0.00004 0.00079 -0.00109
Cs5 0.00058 -0.00117 0.00064
Cs6 -0.00020 -0.00035 -0.00060
Cs7 0.00008 0.00096 -0.00060
Cs8 0.00402 0.00114 0.00106
Cs9 -0.00052 0.00081 -0.00161
Cs10 -0.00034 -0.00069 0.00106
Cs11 0.00003 -0.00030 -0.00062
Cs12 -0.00270 0.00111 0.00104
Cs13 0.00182 -0.00037 -0.00052
Cs14 0.00024 0.00016 0.00016
Cs15 -0.00214 -0.00176 0.00129

O23 moved by 0.00041 0.01499 -0.00001
O1 -0.00008 -0.00118 0.00018
O2 0.00125 -0.00075 -0.00080
O3 0.02330 0.02009 -0.04403
O4 -0.00202 -0.00779 0.00424
O5 0.00227 -0.00327 0.00115
O6 -0.05432 0.00331 -0.00038
O7 0.00159 -0.00151 0.00158
O8 -0.00720 0.00527 0.00024
O9 -0.00038 0.00023 0.00068
O10 -0.00215 -0.00166 0.00375
O11 -0.00087 0.00586 -0.00366
O12 0.00175 0.00056 -0.00193
O13 -0.00112 0.00274 0.00222
O14 0.00005 0.00078 0.00128
O15 0.00345 0.00382 -0.00105
O16 -0.00051 0.00061 0.00075
O17 -0.00058 0.00106 0.00052
O18 -0.00081 0.00347 0.00069
O19 -0.00063 0.00467 0.00085
O20 0.02184 0.02427 0.04207
O21 0.00137 0.00053 0.00236
O22 0.00213 0.00234 -0.00832
O23 0.05016 -0.42899 -0.00049
O24 0.00075 0.00448 0.00310
Na1 -0.00152 -0.00720 0.00256
Na2 -0.00382 -0.00372 -0.00167
Na3 0.00362 0.01015 0.00587
P1 -0.00101 -0.00149 -0.00583
V1 0.00199 -0.01103 0.00076
V2 -0.03750 0.36723 -0.00113
As1 -0.00184 0.00349 -0.00387
Nb1 -0.00200 -0.00588 0.00232
Nb2 0.00048 0.00678 -0.00109
Cs1 0.00079 -0.00120 -0.00167
Cs2 -0.00129 0.00555 0.00060
Cs3 -0.00098 0.00532 -0.00078
Cs4 -0.00005 0.00119 -0.00078
Cs5 0.00223 -0.00445 -0.00162
Cs6 0.00053 0.00079 0.00208
Cs7 0.00089 0.00209 -0.00249
Cs8 -0.00023 -0.00026 0.00104
Cs9 -0.00032 0.00134 -0.00217
Cs10 0.00103 -0.00552 0.00348
Cs11 0.00011 -0.00077 -0.00057
Cs12 -0.00188 0.00427 -0.00123
Cs13 0.00136 -0.00119 -0.00061
Cs14 0.00014 -0.00041 0.00064
Cs15 0.00003 -0.00403 0.00112

O23 moved by -0.00041 -0.01499 0.00001
O1 0.00243 0.00139 0.00156
O2 0.00083 0.00121 -0.00095
O3 -0.02186 -0.01839 0.04360
O4 0.00092 0.00140 -0.00280
O5 -0.00194 0.00058 -0.00183
O6 0.05542 -0.00258 -0.00146
O7 0.00161 -0.00224 0.00032
O8 0.00655 -0.00187 0.00047
O9 -0.00042 0.00019 0.00000
O10 -0.00206 -0.00095 0.00290
O11 -0.00030 -0.00479 0.00189
O12 -0.00322 0.00276 0.00510
O13 0.00012 -0.00212 0.00008
O14 0.00008 0.00049 0.00326
O15 -0.00092 -0.00310 -0.00062
O16 -0.00277 -0.00246 -0.00058
O17 -0.00258 -0.00074 0.00080
O18 0.00064 -0.00322 -0.00368
O19 0.00046 -0.00443 -0.00147
O20 -0.02368 -0.02130 -0.04480
O21 0.00036 -0.00029 -0.00129
O22 0.00012 -0.00160 0.00693
O23 -0.05622 0.46078 -0.00257
O24 -0.00061 -0.00411 -0.00619
Na1 0.00287 0.00327 -0.00048
Na2 0.00158 0.00405 0.00286
Na3 -0.00153 -0.01114 -0.00200
P1 0.00040 0.00365 0.00335
V1 0.00016 0.00452 0.00089
V2 0.04005 -0.40153 0.00363
As1 -0.00018 0.00388 -0.00117
Nb1 0.00144 0.00391 -0.00422
Nb2 0.00038 -0.00421 -0.00404
Cs1 0.00092 -0.00021 -0.00137
Cs2 0.00253 -0.00530 -0.00066
Cs3 -0.00011 -0.00337 0.00274
Cs4 0.00020 0.00018 -0.00046
Cs5 -0.00190 0.00386 0.00380
Cs6 0.00019 -0.00227 -0.00336
Cs7 -0.00005 -0.00039 0.00165
Cs8 0.00163 -0.00134 0.00078
Cs9 -0.00067 0.00018 -0.00141
Cs10 -0.00257 0.00563 -0.00247
Cs11 -0.00011 0.00028 -0.00058
Cs12 0.00215 -0.00349 0.00333
Cs13 0.00101 0.00112 0.00036
Cs14 -0.00098 0.00078 -0.00116
Cs15 -0.00041 0.00332 0.00132

O23 moved by 0.00404 0.00004 0.01445
O1 0.00157 -0.00062 0.00202
O2 0.00098 0.00061 0.00028
O3 0.00369 -0.01586 -0.01039
O4 -0.00091 -0.00532 0.00375
O5 0.00073 -0.00009 0.00113
O6 -0.00013 -0.00833 -0.00565
O7 0.00166 -0.00153 0.00179
O8 0.00347 -0.00207 -0.00290
O9 -0.00003 -0.00044 0.00283
O10 -0.00234 -0.00157 0.00491
O11 0.00003 0.00068 -0.00173
O12 -0.00060 0.00107 0.00108
O13 -0.00098 0.00105 0.00230
O14 0.00049 0.00076 0.00579
O15 0.00226 0.00052 -0.00283
O16 -0.00149 -0.00018 0.00134
O17 -0.00274 -0.00024 0.00145
O18 -0.00090 0.00048 -0.00536
O19 0.00021 -0.00087 -0.00016
O20 -0.00976 0.02871 -0.01426
O21 0.00086 0.00046 0.00207
O22 -0.00005 -0.00377 0.00602
O23 -0.02226 0.01308 -0.07391
O24 -0.00021 0.00204 -0.00067
Na1 0.00102 -0.00202 0.00157
Na2 -0.00155 0.00014 0.00049
Na3 0.00395 0.00023 0.00929
P1 -0.00019 -0.00013 -0.00360
V1 -0.00044 -0.00049 0.00525
V2 0.02298 -0.01624 0.07579
As1 -0.00103 0.00314 -0.00500
Nb1 0.00159 0.00240 -0.00544
Nb2 -0.00004 0.00385 -0.00478
Cs1 0.00084 -0.00054 -0.00266
Cs2 0.00178 0.00007 0.00174
Cs3 -0.00572 0.00140 0.00877
Cs4 0.00014 0.00063 -0.00204
Cs5 0.00062 -0.00039 0.00131
Cs6 0.00057 -0.00006 -0.00194
Cs7 0.00054 0.00003 -0.00227
Cs8 -0.00016 -0.00103 0.00280
Cs9 -0.00068 0.00086 -0.00334
Cs10 -0.00118 0.00033 0.00099
Cs11 -0.00006 -0.00020 -0.00174
Cs12 0.00269 -0.00004 0.00344
Cs13 0.00115 -0.00068 -0.00103
Cs14 -0.00083 0.00078 -0.00084
Cs15 0.00047 -0.00065 0.00430

O23 moved by -0.00404 -0.00004 -0.01445
O1 0.00077 0.00079 -0.00029
O2 0.00110 -0.00017 -0.00203
O3 -0.00158 0.01746 0.00846
O4 -0.00021 -0.00118 -0.00223
O5 -0.00038 -0.00266 -0.00179
O6 -0.00055 0.00859 0.00374
O7 0.00154 -0.00224 0.00013
O8 -0.00424 0.00567 0.00364
O9 -0.00077 0.00086 -0.00215
O10 -0.00188 -0.00105 0.00174
O11 -0.00113 0.00048 -0.00009
O12 -0.00081 0.00221 0.00202
O13 -0.00003 -0.00039 -0.00001
O14 -0.00035 0.00051 -0.00126
O15 0.00021 0.00028 0.00115
O16 -0.00180 -0.00163 -0.00119
O17 -0.00040 0.00058 -0.00012
O18 0.00074 -0.00016 0.00235
O19 -0.00040 0.00121 -0.00037
O20 0.00863 -0.02601 0.01287
O21 0.00089 -0.00019 -0.00098
O22 0.00234 0.00467 -0.00761
O23 0.02273 -0.01636 0.07243
O24 0.00035 -0.00157 -0.00246
Na1 0.00028 -0.00199 0.00057
Na2 -0.00076 0.00016 0.00062
Na3 -0.00261 -0.00123 -0.00621
P1 -0.00042 0.00221 0.00113
V1 0.00261 -0.00623 -0.00357
V2 -0.02578 0.01832 -0.07404
As1 -0.00098 0.00425 -0.00004
Nb1 -0.00219 -0.00453 0.00355
Nb2 0.00090 -0.00115 -0.00032
Cs1 0.00087 -0.00088 -0.00039
Cs2 -0.00062 0.00021 -0.00177
Cs3 0.00447 0.00061 -0.00679
Cs4 0.00001 0.00075 0.00079
Cs5 -0.00023 -0.00024 0.00078
Cs6 0.00017 -0.00137 0.00069
Cs7 0.00030 0.00172 0.00142
Cs8 0.00160 -0.00050 -0.00098
Cs9 -0.00031 0.00068 -0.00025
Cs10 -0.00030 -0.00031 0.00011
Cs11 0.00006 -0.00030 0.00058
Cs12 -0.00223 0.00084 -0.00123
Cs13 0.00123 0.00057 0.00077
Cs14 -0.00001 -0.00044 0.00033
Cs15 -0.00083 -0.00088 -0.00174

O24 moved by 0.01500 0.00000 0.00000
O1 0.00286 0.00082 0.00250
O2 0.00081 0.00016 -0.00087
O3 -0.00157 0.00001 0.00088
O4 0.00179 -0.00283 0.00010
O5 0.00021 -0.00130 0.00001
O6 -0.00278 0.00095 -0.00277
O7 0.00119 -0.00194 0.00133
O8 0.00034 0.00211 0.00129
O9 0.00038 0.00014 0.00046
O10 -0.00286 -0.00142 0.00383
O11 -0.00060 -0.00011 -0.00003
O12 0.00244 0.00080 0.00059
O13 -0.01550 -0.01158 -0.02605
O14 0.00101 0.00060 0.00332
O15 0.00552 0.00032 -0.00235
O16 0.02155 0.00071 0.05759
O17 -0.00122 0.00027 0.00061
O18 0.00764 0.00022 0.00416
O19 -0.00004 0.00022 0.00016
O20 -0.00078 0.00133 -0.00077
O21 -0.01609 0.00912 -0.01526
O22 0.00101 0.00036 -0.00028
O23 -0.00232 0.00032 -0.00102
O24 -0.11987 0.00641 -0.05914
Na1 0.01012 -0.00868 0.00062
Na2 -0.00109 0.00030 0.00027
Na3 0.00124 -0.00069 0.00162
P1 0.10177 -0.00175 0.03730
V1 -0.00378 -0.00392 -0.00339
V2 0.00221 -0.00074 0.00009
As1 -0.00070 0.00370 -0.00312
Nb1 -0.00067 -0.00111 -0.00201
Nb2 -0.00357 0.00122 -0.00240
Cs1 0.00062 -0.00049 -0.00080
Cs2 0.00045 0.00002 0.00026
Cs3 0.00459 0.00509 0.00094
Cs4 -0.00035 0.00046 -0.00004
Cs5 0.00011 -0.00017 0.00123
Cs6 0.00198 -0.00047 -0.00046
Cs7 0.00024 0.00087 -0.00066
Cs8 -0.00050 -0.00077 0.00084
Cs9 -0.00010 0.00267 -0.00338
Cs10 0.00414 0.00116 0.00226
Cs11 0.00038 -0.00135 -0.00208
Cs12 0.00372 -0.00022 0.00236
Cs13 -0.00529 -0.00015 0.00167
Cs14 -0.00036 0.00012 -0.00059
Cs15 0.00171 -0.00079 0.00116

O24 moved by -0.01500 0.00000 0.00000
O1 -0.00054 -0.00063 -0.00073
O2 0.00127 0.00029 -0.00092
O3 0.00362 0.00176 -0.00238
O4 -0.00291 -0.00363 0.00144
O5 0.00013 -0.00143 -0.00070
O6 0.00254 -0.00068 0.00092
O7 0.00200 -0.00182 0.00056
O8 -0.00107 0.00144 -0.00058
O9 -0.00116 0.00027 0.00025
O10 -0.00136 -0.00119 0.00280
O11 -0.00050 0.00125 -0.00180
O12 -0.00387 0.00249 0.00259
O13 0.01477 0.01219 0.02804
O14 -0.00087 0.00067 0.00120
O15 -0.00307 0.00045 0.00067
O16 -0.02438 -0.00247 -0.05631
O17 -0.00194 0.00007 0.00068
O18 -0.00788 0.00008 -0.00724
O19 -0.00014 0.00008 -0.00073
O20 -0.00042 0.00168 -0.00085
O21 0.01800 -0.00871 0.01597
O22 0.00127 0.00047 -0.00121
O23 0.00136 -0.00115 -0.00147
O24 0.12045 -0.00669 0.05808
Na1 -0.00936 0.00549 0.00139
Na2 -0.00120 0.00001 0.00089
Na3 0.00098 -0.00031 0.00243
P1 -0.10338 0.00383 -0.04196
V1 0.00596 -0.00274 0.00512
V2 -0.00473 0.00000 0.00170
As1 -0.00131 0.00369 -0.00187
Nb1 0.00009 -0.00096 0.00015
Nb2 0.00443 0.00143 -0.00278
Cs1 0.00108 -0.00090 -0.00222
Cs2 0.00069 0.00022 -0.00023
Cs3 -0.00582 -0.00347 0.00079
Cs4 0.00048 0.00091 -0.00118
Cs5 0.00026 -0.00044 0.00092
Cs6 -0.00124 -0.00096 -0.00083
Cs7 0.00060 0.00086 -0.00018
Cs8 0.00194 -0.00076 0.00099
Cs9 -0.00086 -0.00116 -0.00019
Cs10 -0.00533 -0.00084 -0.00127
Cs11 -0.00036 0.00087 0.00094
Cs12 -0.00333 0.00073 -0.00040
Cs13 0.00768 0.00005 -0.00198
Cs14 -0.00050 0.00023 0.00010
Cs15 -0.00207 -0.00063 0.00136

O24 moved by 0.00041 0.01499 -0.00001
O1 0.00166 0.00218 0.00116
O2 0.00102 0.00094 -0.00109
O3 0.00181 0.00768 -0.00498
O4 0.00081 -0.00041 -0.00132
O5 0.00016 -0.00119 -0.00039
O6 0.00026 0.00168 -0.00125
O7 0.00179 -0.00135 0.00119
O8 0.00035 -0.00032 0.00149
O9 -0.00064 0.00128 -0.00001
O10 -0.00213 -0.00055 0.00293
O11 -0.00076 0.00049 -0.00086
O12 -0.00197 0.00503 0.00301
O13 -0.01076 0.00152 0.05061
O14 -0.00006 -0.00032 0.00194
O15 0.00152 -0.00100 -0.00086
O16 0.00109 -0.01988 0.00378
O17 -0.00155 -0.00045 0.00062
O18 -0.00120 -0.00297 -0.00308
O19 -0.00011 -0.00013 -0.00039
O20 -0.00087 0.00179 -0.00122
O21 0.00667 0.00720 -0.05003
O22 0.00113 0.00027 -0.00096
O23 -0.00113 0.00392 0.00079
O24 0.00428 -0.11766 0.00786
Na1 -0.00629 0.01033 0.00196
Na2 -0.00106 0.00010 0.00065
Na3 0.00121 -0.00055 0.00177
P1 -0.00068 0.10065 -0.01279
V1 0.00088 -0.00076 0.00202
V2 -0.00223 -0.00586 0.00396
As1 -0.00110 0.00281 -0.00219
Nb1 -0.00029 -0.00033 -0.00044
Nb2 0.00040 -0.00365 -0.00291
Cs1 0.00103 -0.00076 -0.00246
Cs2 0.00048 0.00007 -0.00029
Cs3 0.00489 0.00915 0.00006
Cs4 -0.00046 0.00034 0.00066
Cs5 0.00007 -0.00033 0.00121
Cs6 0.00018 -0.00668 -0.00121
Cs7 0.00042 0.00056 -0.00031
Cs8 0.00071 -0.00208 0.00102
Cs9 0.00088 0.00054 -0.00071
Cs10 0.00085 0.00231 0.00089
Cs11 -0.00071 -0.00063 -0.00143
Cs12 -0.00149 0.00296 0.00041
Cs13 0.00150 0.00232 -0.00022
Cs14 -0.00041 0.00042 -0.00016
Cs15 -0.00012 0.00127 0.00155

O24 moved by -0.00041 -0.01499 0.00001
O1 0.00068 -0.00200 0.00061
O2 0.00107 -0.00050 -0.00069
O3 0.00024 -0.00584 0.00342
O4 -0.00194 -0.00603 0.00285
O5 0.00019 -0.00155 -0.00030
O6 -0.00047 -0.00142 -0.00059
O7 0.00141 -0.00241 0.00070
O8 -0.00108 0.00391 -0.00078
O9 -0.00015 -0.00087 0.00071
O10 -0.00207 -0.00206 0.00370
O11 -0.00036 0.00064 -0.00096
O12 0.00053 -0.00174 0.00018
O13 0.00952 -0.00109 -0.04796
O14 0.00018 0.00159 0.00256
O15 0.00097 0.00177 -0.00082
O16 -0.00465 0.01801 -0.00405
O17 -0.00162 0.00079 0.00068
O18 0.00106 0.00328 0.00012
O19 -0.00007 0.00042 -0.00018
O20 -0.00034 0.00122 -0.00041
O21 -0.00512 -0.00691 0.05177
O22 0.00115 0.00057 -0.00053
O23 0.00017 -0.00474 -0.00329
O24 -0.00228 0.11768 -0.00828
Na1 0.00672 -0.01347 0.00003
Na2 -0.00123 0.00021 0.00050
Na3 0.00102 -0.00045 0.00229
P1 -0.00015 -0.09835 0.00736
V1 0.00128 -0.00594 -0.00036
V2 -0.00032 0.00511 -0.00212
As1 -0.00092 0.00458 -0.00280
Nb1 -0.00028 -0.00174 -0.00141
Nb2 0.00048 0.00630 -0.00227
Cs1 0.00066 -0.00064 -0.00056
Cs2 0.00065 0.00017 0.00032
Cs3 -0.00633 -0.00765 0.00164
Cs4 0.00060 0.00103 -0.00189
Cs5 0.00030 -0.00027 0.00093
Cs6 0.00056 0.00522 -0.00010
Cs7 0.00042 0.00117 -0.00052
Cs8 0.00074 0.00056 0.00082
Cs9 -0.00186 0.00095 -0.00285
Cs10 -0.00215 -0.00212 0.00009
Cs11 0.00073 0.00015 0.00031
Cs12 0.00189 -0.00239 0.00153
Cs13 0.00088 -0.00243 -0.00005
Cs14 -0.00044 -0.00007 -0.00034
Cs15 -0.00024 -0.00268 0.00097

O24 moved by 0.00404 0.00004 0.01445
O1 0.00275 0.00006 -0.00239
O2 0.00077 0.00024 0.00229
O3 0.00039 -0.00286 -0.00225
O4 0.00016 -0.00403 -0.00359
O5 0.00099 -0.00066 0.00341
O6 -0.00274 0.00042 -0.00090
O7 0.00156 -0.00182 0.00432
O8 0.00049 0.00388 0.00203
O9 -0.00111 0.00156 -0.00202
O10 -0.00313 -0.00223 0.00726
O11 0.00073 -0.00106 0.00221
O12 0.00015 0.00065 -0.00432
O13 -0.01618 0.02568 0.04162
O14 0.00147 0.00111 0.00885
O15 -0.00008 0.00047 0.00011
O16 0.03993 0.00006 0.04470
O17 -0.00189 -0.00001 0.00362
O18 0.00715 0.00026 -0.00040
O19 -0.00066 0.00115 0.00441
O20 0.00027 0.00085 0.00223
O21 -0.00925 -0.02752 0.03624
O22 0.00017 -0.00040 0.00408
O23 -0.00136 0.00426 -0.00017
O24 -0.09135 0.01134 -0.59069
Na1 0.00314 -0.00342 0.01021
Na2 -0.00181 0.00110 -0.00212
Na3 0.00058 -0.00125 -0.00023
P1 0.06457 -0.00592 0.44617
V1 -0.00051 -0.00409 -0.00347
V2 0.00090 -0.00230 -0.00118
As1 -0.00097 0.00333 -0.00874
Nb1 0.00135 -0.00124 -0.01046
Nb2 -0.00085 0.00147 0.00373
Cs1 0.00202 -0.00182 -0.00520
Cs2 0.00105 -0.00058 -0.00246
Cs3 0.00160 0.00238 0.00819
Cs4 0.00159 0.00195 -0.00347
Cs5 0.00075 0.00033 -0.00186
Cs6 0.00039 -0.00181 0.00307
Cs7 0.00044 0.00083 -0.00278
Cs8 -0.00005 -0.00032 0.00081
Cs9 -0.00305 0.00437 -0.00514
Cs10 0.00045 -0.00017 0.00754
Cs11 -0.00181 -0.00282 -0.00439
Cs12 0.00172 -0.00023 0.00769
Cs13 0.00004 0.00010 0.00361
Cs14 -0.00081 -0.00007 -0.00316
Cs15 0.00004 -0.00123 0.00299

O24 moved by -0.00404 -0.00004 -0.01445
O1 -0.00041 0.00013 0.00409
O2 0.00131 0.00021 -0.00404
O3 0.00164 0.00462 0.00079
O4 -0.00129 -0.00243 0.00506
O5 -0.00064 -0.00208 -0.00406
O6 0.00253 -0.00016 -0.00090
O7 0.00164 -0.00194 -0.00240
O8 -0.00123 -0.00033 -0.00128
O9 0.00030 -0.00113 0.00265
O10 -0.00109 -0.00039 -0.00061
O11 -0.00187 0.00218 -0.00398
O12 -0.00158 0.00261 0.00741
O13 0.01468 -0.02437 -0.03859
O14 -0.00132 0.00016 -0.00431
O15 0.00256 0.00029 -0.00175
O16 -0.04186 -0.00183 -0.04326
O17 -0.00126 0.00034 -0.00230
O18 -0.00734 0.00007 -0.00253
O19 0.00048 -0.00084 -0.00498
O20 -0.00145 0.00219 -0.00380
O21 0.01067 0.02713 -0.03448
O22 0.00211 0.00122 -0.00557
O23 0.00040 -0.00513 -0.00229
O24 0.08653 -0.00967 0.53714
Na1 -0.00190 -0.00046 -0.00805
Na2 -0.00047 -0.00080 0.00326
Na3 0.00164 0.00027 0.00427
P1 -0.06046 0.00669 -0.40039
V1 0.00271 -0.00256 0.00507
V2 -0.00345 0.00156 0.00290
As1 -0.00104 0.00405 0.00369
Nb1 -0.00194 -0.00082 0.00858
Nb2 0.00172 0.00118 -0.00877
Cs1 -0.00031 0.00040 0.00215
Cs2 0.00008 0.00083 0.00246
Cs3 -0.00267 -0.00054 -0.00635
Cs4 -0.00143 -0.00056 0.00223
Cs5 -0.00039 -0.00095 0.00397
Cs6 0.00034 0.00037 -0.00430
Cs7 0.00040 0.00091 0.00194
Cs8 0.00151 -0.00122 0.00099
Cs9 0.00205 -0.00280 0.00155
Cs10 -0.00196 0.00022 -0.00647
Cs11 0.00180 0.00230 0.00322
Cs12 -0.00154 0.00096 -0.00568
Cs13 0.00228 -0.00021 -0.00383
Cs14 -0.00004 0.00042 0.00265
Cs15 -0.00043 -0.00014 -0.00108

Na1 moved by 0.01500 0.00000 0.00000
O1 -0.00370 -0.00044 0.00002
O2 0.00101 0.00021 -0.00095
O3 0.00677 0.00319 0.00004
O4 0.00005 -0.00136 0.00057
O5 0.00025 -0.00139 -0.00085
O6 -0.00380 0.00038 -0.00061
O7 0.00157 -0.00180 0.00072
O8 0.00094 -0.00080 -0.00052
O9 0.00029 -0.00029 0.00331
O10 -0.00212 -0.00131 0.00285
O11 0.00073 0.00186 -0.00328
O12 0.01142 -0.00537 -0.00050
O13 0.00305 0.00059 -0.00301
O14 -0.00011 0.00054 0.00329
O15 -0.00323 0.00050 -0.00071
O16 -0.00540 -0.00028 -0.00204
O17 -0.00169 0.00020 0.00061
O18 0.00517 0.00087 -0.00425
O19 -0.00010 0.00037 0.00008
O20 0.00095 0.00198 0.00150
O21 0.00161 0.00312 -0.00203
O22 0.00118 0.00031 -0.00023
O23 -0.00003 -0.00261 -0.00098
O24 0.01009 -0.00693 -0.00159
Na1 -0.05769 0.01246 0.00437
Na2 -0.00179 -0.00001 0.00066
Na3 0.00030 -0.00032 0.00196
P1 0.00701 -0.00991 0.01204
V1 0.00502 -0.00027 0.00918
V2 0.00251 0.00342 -0.00576
As1 -0.00090 0.00363 -0.00197
Nb1 -0.00020 -0.00112 -0.00166
Nb2 0.00631 -0.00406 -0.00891
Cs1 0.00026 -0.00050 -0.00141
Cs2 0.00126 0.00039 -0.00004
Cs3 -0.00292 0.00122 0.00089
Cs4 -0.00046 0.00064 -0.00061
Cs5 0.00086 -0.00062 0.00104
Cs6 0.00041 0.00354 0.00279
Cs7 0.00048 0.00086 -0.00076
Cs8 0.00182 -0.00418 0.00529
Cs9 0.00026 0.00050 -0.00164
Cs10 0.00678 0.00033 0.00029
Cs11 0.00073 -0.00004 -0.00032
Cs12 0.00159 -0.00006 0.00102
Cs13 0.00459 0.00454 -0.00568
Cs14 -0.00047 0.00027 0.00014
Cs15 -0.00064 -0.00229 -0.00238

Na1 moved by -0.01500 0.00000 0.00000
O1 0.00604 0.00060 0.00170
O2 0.00108 0.00023 -0.00081
O3 -0.00450 -0.00101 -0.00182
O4 -0.00117 -0.00508 0.00092
O5 0.00011 -0.00134 0.00019
O6 0.00360 -0.00014 -0.00121
O7 0.00163 -0.00196 0.00119
O8 -0.00168 0.00438 0.00125
O9 -0.00108 0.00070 -0.00263
O10 -0.00209 -0.00131 0.00380
O11 -0.00184 -0.00073 0.00148
O12 -0.01364 0.00953 0.00411
O13 -0.00396 0.00001 0.00535
O14 0.00025 0.00073 0.00124
O15 0.00570 0.00028 -0.00096
O16 0.00216 -0.00153 0.00219
O17 -0.00148 0.00014 0.00070
O18 -0.00584 -0.00100 0.00090
O19 -0.00008 -0.00007 -0.00063
O20 -0.00215 0.00103 -0.00311
O21 0.00015 -0.00286 0.00312
O22 0.00110 0.00052 -0.00124
O23 -0.00094 0.00180 -0.00151
O24 -0.00940 0.00662 -0.00142
Na1 0.05948 -0.01636 -0.00245
Na2 -0.00050 0.00032 0.00048
Na3 0.00192 -0.00067 0.00208
P1 -0.00767 0.01187 -0.01444
V1 -0.00285 -0.00644 -0.00753
V2 -0.00507 -0.00416 0.00758
As1 -0.00112 0.00375 -0.00306
Nb1 -0.00037 -0.00095 -0.00024
Nb2 -0.00545 0.00674 0.00380
Cs1 0.00145 -0.00091 -0.00164
Cs2 -0.00013 -0.00015 0.00006
Cs3 0.00192 0.00072 0.00095
Cs4 0.00061 0.00074 -0.00064
Cs5 -0.00049 0.00001 0.00108
Cs6 0.00028 -0.00499 -0.00404
Cs7 0.00036 0.00087 -0.00009
Cs8 -0.00034 0.00268 -0.00350
Cs9 -0.00126 0.00102 -0.00195
Cs10 -0.00822 -0.00026 0.00077
Cs11 -0.00073 -0.00046 -0.00084
Cs12 -0.00140 0.00078 0.00100
Cs13 -0.00222 -0.00470 0.00551
Cs14 -0.00038 0.00008 -0.00066
Cs15 0.00025 0.00087 0.00492

Na1 moved by 0.00041 0.01499 -0.00001
O1 0.00243 0.00031 0.00100
O2 0.00113 0.00033 -0.00088
O3 0.00340 0.00922 -0.00002
O4 -0.00130 -0.00786 0.00131
O5 0.00035 -0.00147 0.00008
O6 -0.00302 0.00078 -0.00066
O7 0.00161 -0.00147 0.00094
O8 0.00038 -0.00159 -0.00052
O9 -0.00055 0.00120 -0.00237
O10 -0.00216 -0.00130 0.00299
O11 0.00006 0.00339 -0.00293
O12 -0.00837 0.01247 0.00356
O13 0.00003 0.00578 0.00503
O14 -0.00001 0.00044 0.00299
O15 -0.00121 0.00047 -0.00121
O16 0.00102 -0.00098 0.00256
O17 -0.00147 0.00010 0.00060
O18 0.00045 0.00496 -0.00422
O19 -0.00009 0.00060 -0.00042
O20 0.00035 0.00278 0.00213
O21 0.00086 -0.00292 0.00351
O22 0.00117 -0.00007 -0.00086
O23 0.00017 -0.00572 -0.00142
O24 -0.00632 0.01170 -0.00109
Na1 0.01321 -0.06579 0.00247
Na2 -0.00140 -0.00058 0.00037
Na3 0.00071 0.00040 0.00182
P1 -0.00972 0.00685 -0.01655
V1 0.00418 -0.00102 0.00879
V2 0.00334 0.00544 -0.00753
As1 -0.00130 0.00304 -0.00259
Nb1 -0.00044 -0.00101 -0.00099
Nb2 -0.00406 0.00716 0.00340
Cs1 0.00102 -0.00138 -0.00160
Cs2 0.00090 0.00095 -0.00009
Cs3 -0.00003 0.00790 0.00124
Cs4 0.00013 0.00137 -0.00063
Cs5 0.00043 -0.00110 0.00095
Cs6 0.00467 0.00390 0.00541
Cs7 0.00043 0.00092 -0.00050
Cs8 -0.00289 0.00053 -0.00404
Cs9 -0.00055 0.00174 -0.00194
Cs10 -0.00069 -0.00285 0.00065
Cs11 -0.00009 -0.00106 -0.00069
Cs12 -0.00019 0.00220 0.00116
Cs13 0.00553 0.00130 -0.00451
Cs14 -0.00038 0.00032 0.00009
Cs15 -0.00174 -0.00040 0.00517

Na1 moved by -0.00041 -0.01499 0.00001
O1 -0.00011 -0.00012 0.00074
O2 0.00096 0.00011 -0.00087
O3 -0.00078 -0.00668 -0.00199
O4 0.00019 0.00142 0.00017
O5 0.00000 -0.00126 -0.00075
O6 0.00279 -0.00051 -0.00118
O7 0.00159 -0.00229 0.00097
O8 -0.00110 0.00515 0.00125
O9 -0.00024 -0.00079 0.00306
O10 -0.00206 -0.00131 0.00365
O11 -0.00117 -0.00226 0.00112
O12 0.00620 -0.00867 -0.00005
O13 -0.00101 -0.00519 -0.00274
O14 0.00015 0.00083 0.00155
O15 0.00368 0.00031 -0.00047
O16 -0.00429 -0.00085 -0.00240
O17 -0.00170 0.00023 0.00071
O18 -0.00097 -0.00494 0.00096
O19 -0.00009 -0.00030 -0.00014
O20 -0.00155 0.00023 -0.00373
O21 0.00087 0.00316 -0.00243
O22 0.00110 0.00090 -0.00061
O23 -0.00115 0.00490 -0.00107
O24 0.00731 -0.01212 -0.00189
Na1 -0.01236 0.06169 -0.00026
Na2 -0.00089 0.00089 0.00077
Na3 0.00151 -0.00139 0.00222
P1 0.00925 -0.00471 0.01415
V1 -0.00203 -0.00565 -0.00710
V2 -0.00583 -0.00617 0.00931
As1 -0.00072 0.00434 -0.00244
Nb1 -0.00013 -0.00106 -0.00092
Nb2 0.00490 -0.00452 -0.00852
Cs1 0.00069 -0.00004 -0.00145
Cs2 0.00024 -0.00071 0.00010
Cs3 -0.00099 -0.00604 0.00059
Cs4 0.00002 0.00001 -0.00061
Cs5 -0.00006 0.00049 0.00117
Cs6 -0.00386 -0.00533 -0.00657
Cs7 0.00041 0.00081 -0.00035
Cs8 0.00430 -0.00208 0.00582
Cs9 -0.00045 -0.00021 -0.00164
Cs10 -0.00082 0.00290 0.00043
Cs11 0.00009 0.00056 -0.00047
Cs12 0.00039 -0.00147 0.00085
Cs13 -0.00318 -0.00136 0.00428
Cs14 -0.00047 0.00003 -0.00060
Cs15 0.00138 -0.00099 -0.00264

Na1 moved by 0.00404 0.00004 0.01445
O1 0.00037 -0.00002 0.00158
O2 0.00099 0.00014 -0.00238
O3 0.00116 -0.00069 0.00481
O4 -0.00050 -0.00333 0.00154
O5 -0.00023 -0.00164 -0.00256
O6 0.00040 -0.00004 -0.00055
O7 0.00145 -0.00197 -0.00071
O8 0.00023 -0.00050 -0.00036
O9 0.00010 -0.00019 -0.00051
O10 -0.00190 -0.00108 0.00123
O11 -0.00118 0.00058 -0.00349
O12 -0.00184 0.00361 0.00785
O13 -0.00280 0.00388 0.00229
O14 -0.00015 0.00067 -0.00066
O15 -0.00182 0.00031 -0.00066
O16 -0.00535 0.00091 0.00147
O17 -0.00169 0.00033 -0.00069
O18 0.00210 0.00095 0.00206
O19 0.00017 -0.00036 -0.00183
O20 -0.00008 0.00213 -0.00207
O21 0.00034 0.00392 0.00140
O22 0.00163 0.00094 -0.00244
O23 -0.00034 0.00046 -0.00069
O24 0.00228 -0.00060 0.00765
Na1 -0.01183 0.00320 -0.03834
Na2 -0.00125 -0.00008 0.00216
Na3 0.00092 -0.00047 0.00300
P1 0.01421 -0.01756 -0.00293
V1 0.00572 0.00034 0.00726
V2 -0.00344 -0.00269 0.00293
As1 -0.00076 0.00391 0.00068
Nb1 -0.00079 -0.00115 0.00268
Nb2 -0.00112 0.00294 -0.00212
Cs1 0.00058 -0.00054 0.00106
Cs2 0.00075 0.00025 0.00100
Cs3 -0.00102 0.00139 -0.00227
Cs4 -0.00018 0.00054 0.00065
Cs5 0.00038 -0.00047 0.00241
Cs6 0.00420 0.00684 0.00193
Cs7 0.00031 0.00095 0.00074
Cs8 0.00528 -0.00604 0.00468
Cs9 -0.00012 0.00045 -0.00090
Cs10 0.00106 0.00019 -0.00263
Cs11 0.00054 0.00000 0.00085
Cs12 0.00042 0.00017 -0.00102
Cs13 -0.00358 -0.00340 0.00053
Cs14 -0.00032 0.00032 0.00108
Cs15 -0.00328 0.00249 0.00427

Na1 moved by -0.00404 -0.00004 -0.01445
O1 0.00194 0.00020 0.00016
O2 0.00110 0.00030 0.00062
O3 0.00097 0.00258 -0.00638
O4 -0.00062 -0.00311 -0.00005
O5 0.00058 -0.00109 0.00190
O6 -0.00059 0.00030 -0.00129
O7 0.00175 -0.00180 0.00262
O8 -0.00096 0.00406 0.00108
O9 -0.00088 0.00060 0.00122
O10 -0.00231 -0.00154 0.00542
O11 0.00011 0.00060 0.00169
O12 0.00044 -0.00036 -0.00476
O13 0.00212 -0.00346 0.00068
O14 0.00029 0.00060 0.00522
O15 0.00429 0.00046 -0.00102
O16 0.00206 -0.00273 -0.00130
O17 -0.00147 0.00001 0.00200
O18 -0.00270 -0.00102 -0.00533
O19 -0.00036 0.00066 0.00128
O20 -0.00115 0.00086 0.00044
O21 0.00140 -0.00364 -0.00029
O22 0.00065 -0.00010 0.00097
O23 -0.00063 -0.00125 -0.00181
O24 -0.00218 0.00108 -0.01076
Na1 0.01308 -0.00663 0.04008
Na2 -0.00104 0.00040 -0.00103
Na3 0.00130 -0.00053 0.00104
P1 -0.01466 0.01945 0.00049
V1 -0.00360 -0.00707 -0.00553
V2 0.00089 0.00193 -0.00104
As1 -0.00126 0.00348 -0.00571
Nb1 0.00023 -0.00092 -0.00460
Nb2 0.00201 -0.00032 -0.00306
Cs1 0.00113 -0.00087 -0.00409
Cs2 0.00039 -0.00001 -0.00098
Cs3 0.00002 0.00054 0.00412
Cs4 0.00033 0.00084 -0.00190
Cs5 -0.00001 -0.00013 -0.00029
Cs6 -0.00342 -0.00818 -0.00319
Cs7 0.00053 0.00078 -0.00158
Cs8 -0.00391 0.00462 -0.00290
Cs9 -0.00088 0.00108 -0.00269
Cs10 -0.00257 -0.00013 0.00370
Cs11 -0.00054 -0.00050 -0.00201
Cs12 -0.00022 0.00055 0.00304
Cs13 0.00593 0.00329 -0.00083
Cs14 -0.00054 0.00004 -0.00160
Cs15 0.00297 -0.00395 -0.00175

Na2 moved by 0.01500 0.00000 0.00000
O1 0.00114 0.00014 0.00076
O2 -0.00281 0.00167 -0.00157
O3 0.00268 0.00179 -0.00363
O4 -0.00056 -0.00323 0.00076
O5 0.00339 0.00136 -0.00145
O6 -0.00484 0.00090 -0.00072
O7 0.00974 -0.00107 0.00557
O8 0.00081 -0.00027 0.00036
O9 -0.00064 0.00043 0.00124
O10 -0.00137 0.00084 0.00025
O11 0.00791 0.00424 -0.00447
O12 -0.00074 0.00183 0.00235
O13 -0.00040 0.00023 0.00086
O14 0.00062 0.00091 0.00586
O15 -0.00261 0.00032 -0.00076
O16 -0.00171 -0.00094 -0.00007
O17 -0.00645 0.00013 0.00012
O18 0.00104 0.00050 0.00134
O19 0.01510 -0.00407 -0.00718
O20 0.00890 0.00580 0.00170
O21 0.00094 0.00019 0.00039
O22 0.00302 0.00186 -0.00174
O23 -0.00018 -0.00312 -0.00173
O24 0.00013 0.00030 -0.00228
Na1 0.00001 -0.00222 0.00113
Na2 -0.06855 -0.00283 0.00072
Na3 -0.00125 0.00013 0.00187
P1 -0.00032 0.00108 -0.00068
V1 0.00457 0.00197 -0.00503
V2 0.00425 0.00332 0.00912
As1 0.00813 -0.00904 0.01041
Nb1 0.00457 -0.00912 -0.00518
Nb2 0.00054 0.00119 -0.00316
Cs1 0.00208 -0.00040 -0.00102
Cs2 0.00220 -0.00002 -0.00015
Cs3 -0.00119 0.00122 0.00097
Cs4 0.00077 0.00035 -0.00059
Cs5 0.00739 -0.00042 0.00087
Cs6 0.00039 -0.00068 -0.00019
Cs7 0.00340 0.00599 -0.00570
Cs8 0.00053 -0.00255 -0.00389
Cs9 -0.00101 0.00049 -0.00178
Cs10 -0.00012 -0.00033 0.00059
Cs11 -0.00106 0.00011 -0.00050
Cs12 0.00063 0.00063 0.00113
Cs13 0.00128 0.00004 -0.00047
Cs14 -0.00072 0.00400 0.00111
Cs15 0.00041 -0.00365 0.00444

Na2 moved by -0.01500 0.00000 0.00000
O1 0.00121 0.00005 0.00098
O2 0.00487 -0.00123 -0.00018
O3 -0.00064 -0.00001 0.00210
O4 -0.00057 -0.00322 0.00074
O5 -0.00315 -0.00398 0.00074
O6 0.00463 -0.00064 -0.00113
O7 -0.00703 -0.00266 -0.00431
O8 -0.00154 0.00384 0.00036
O9 -0.00016 -0.00001 -0.00055
O10 -0.00285 -0.00346 0.00640
O11 -0.00935 -0.00361 0.00315
O12 -0.00070 0.00146 0.00078
O13 -0.00060 0.00041 0.00142
O14 -0.00049 0.00036 -0.00131
O15 0.00506 0.00046 -0.00092
O16 -0.00158 -0.00089 0.00023
O17 0.00329 0.00021 0.00121
O18 -0.00119 -0.00019 -0.00433
O19 -0.01428 0.00363 0.00587
O20 -0.00950 -0.00226 -0.00271
O21 0.00081 0.00008 0.00069
O22 -0.00075 -0.00103 0.00028
O23 -0.00079 0.00230 -0.00076
O24 0.00002 0.00013 -0.00086
Na1 0.00131 -0.00175 0.00099
Na2 0.06557 0.00358 0.00099
Na3 0.00346 -0.00114 0.00216
P1 -0.00030 0.00102 -0.00177
V1 -0.00239 -0.00865 0.00669
V2 -0.00677 -0.00404 -0.00731
As1 -0.01012 0.01654 -0.01560
Nb1 -0.00512 0.00704 0.00323
Nb2 0.00033 0.00146 -0.00196
Cs1 -0.00037 -0.00102 -0.00203
Cs2 -0.00106 0.00027 0.00017
Cs3 0.00018 0.00070 0.00086
Cs4 -0.00061 0.00103 -0.00065
Cs5 -0.00704 -0.00020 0.00126
Cs6 0.00035 -0.00077 -0.00107
Cs7 -0.00256 -0.00418 0.00478
Cs8 0.00095 0.00103 0.00572
Cs9 0.00002 0.00104 -0.00181
Cs10 -0.00137 0.00039 0.00048
Cs11 0.00105 -0.00061 -0.00064
Cs12 -0.00043 0.00009 0.00089
Cs13 0.00110 -0.00014 0.00021
Cs14 -0.00010 -0.00366 -0.00163
Cs15 -0.00080 0.00221 -0.00189

Na2 moved by 0.00041 0.01499 -0.00001
O1 0.00132 0.00018 0.00088
O2 0.00283 0.00140 0.00053
O3 0.00164 0.00209 -0.00287
O4 -0.00065 -0.00371 0.00080
O5 0.00332 0.00146 0.00310
O6 -0.00235 0.00074 -0.00100
O7 0.00291 0.00520 0.00303
O8 0.00053 -0.00255 -0.00025
O9 -0.00049 0.00050 0.00123
O10 -0.00156 -0.00099 0.00629
O11 0.00424 0.00867 -0.00465
O12 -0.00062 0.00193 0.00108
O13 -0.00053 0.00054 0.00128
O14 0.00001 0.00009 -0.00020
O15 -0.00114 0.00017 -0.00065
O16 -0.00154 -0.00095 0.00024
O17 -0.00052 -0.00018 0.00062
O18 0.00046 0.00085 0.00142
O19 -0.00576 0.00614 0.00307
O20 0.00341 0.00909 0.00076
O21 0.00083 -0.00010 0.00077
O22 0.00107 -0.00374 -0.00017
O23 -0.00022 -0.00436 -0.00133
O24 0.00022 0.00016 -0.00065
Na1 0.00048 -0.00273 0.00086
Na2 -0.00617 -0.05305 0.00298
Na3 0.00188 0.00523 0.00340
P1 -0.00036 0.00110 -0.00189
V1 0.00460 0.00344 -0.00554
V2 0.00261 0.00321 0.00727
As1 -0.01326 0.00135 -0.01820
Nb1 -0.00440 0.00613 0.00271
Nb2 0.00019 0.00175 -0.00279
Cs1 0.00081 -0.00142 -0.00133
Cs2 0.00040 0.00176 0.00022
Cs3 -0.00074 0.00174 0.00078
Cs4 -0.00002 0.00143 -0.00074
Cs5 0.00063 -0.00252 0.00105
Cs6 0.00038 -0.00076 -0.00056
Cs7 0.00584 0.00315 -0.00547
Cs8 -0.00111 -0.00179 0.00487
Cs9 -0.00030 0.00144 -0.00188
Cs10 -0.00061 -0.00075 0.00043
Cs11 0.00018 -0.00117 -0.00017
Cs12 0.00025 0.00101 0.00093
Cs13 0.00118 -0.00005 -0.00021
Cs14 0.00332 0.00711 0.00278
Cs15 -0.00319 0.00172 -0.00288

Na2 moved by -0.00041 -0.01499 0.00001
O1 0.00102 0.00001 0.00085
O2 -0.00074 -0.00094 -0.00228
O3 0.00039 -0.00031 0.00136
O4 -0.00047 -0.00275 0.00069
O5 -0.00327 -0.00351 -0.00390
O6 0.00214 -0.00048 -0.00084
O7 0.00035 -0.00891 -0.00103
O8 -0.00125 0.00608 0.00095
O9 -0.00031 -0.00008 -0.00054
O10 -0.00264 -0.00161 0.00037
O11 -0.00590 -0.00796 0.00343
O12 -0.00082 0.00136 0.00205
O13 -0.00048 0.00010 0.00100
O14 0.00012 0.00118 0.00474
O15 0.00360 0.00060 -0.00102
O16 -0.00175 -0.00088 -0.00008
O17 -0.00262 0.00050 0.00069
O18 -0.00061 -0.00054 -0.00441
O19 0.00596 -0.00600 -0.00388
O20 -0.00423 -0.00587 -0.00203
O21 0.00092 0.00037 0.00032
O22 0.00115 0.00455 -0.00126
O23 -0.00075 0.00356 -0.00116
O24 -0.00007 0.00027 -0.00250
Na1 0.00084 -0.00125 0.00126
Na2 0.00391 0.05304 -0.00235
Na3 0.00036 -0.00614 0.00068
P1 -0.00025 0.00100 -0.00056
V1 -0.00245 -0.01008 0.00721
V2 -0.00513 -0.00397 -0.00549
As1 0.01115 0.00594 0.01308
Nb1 0.00387 -0.00812 -0.00466
Nb2 0.00068 0.00089 -0.00233
Cs1 0.00090 0.00001 -0.00172
Cs2 0.00074 -0.00152 -0.00020
Cs3 -0.00027 0.00018 0.00105
Cs4 0.00017 -0.00005 -0.00052
Cs5 -0.00025 0.00192 0.00107
Cs6 0.00035 -0.00070 -0.00070
Cs7 -0.00492 -0.00143 0.00456
Cs8 0.00256 0.00022 -0.00305
Cs9 -0.00070 0.00009 -0.00171
Cs10 -0.00089 0.00081 0.00063
Cs11 -0.00018 0.00067 -0.00098
Cs12 -0.00005 -0.00029 0.00109
Cs13 0.00120 -0.00005 -0.00005
Cs14 -0.00425 -0.00685 -0.00334
Cs15 0.00286 -0.00313 0.00547

Na2 moved by 0.00404 0.00004 0.01445
O1 0.00114 0.00016 -0.00050
O2 -0.00198 0.00257 -0.00013
O3 0.00154 0.00150 -0.00423
O4 -0.00038 -0.00307 -0.00047
O5 0.00085 0.00191 0.00614
O6 -0.00346 0.00067 -0.00044
O7 0.00830 0.00012 0.01317
O8 -0.00036 0.00343 0.00182
O9 -0.00067 0.00109 -0.00265
O10 -0.00224 0.00176 0.00108
O11 -0.00340 -0.00286 0.00768
O12 0.00013 0.00084 -0.00118
O13 -0.00033 -0.00018 -0.00056
O14 0.00025 0.00039 0.00114
O15 0.00262 0.00059 -0.00036
O16 -0.00214 -0.00106 -0.00173
O17 -0.00101 -0.00007 0.00165
O18 -0.00005 0.00028 -0.00333
O19 -0.00231 0.00136 0.00716
O20 0.00694 0.00644 0.00742
O21 0.00086 0.00047 -0.00100
O22 0.00114 -0.00020 0.00200
O23 -0.00056 -0.00332 -0.00139
O24 -0.00021 0.00032 -0.00437
Na1 0.00057 -0.00225 0.00265
Na2 -0.01899 0.00138 -0.06256
Na3 0.00033 0.00088 -0.00071
P1 0.00002 0.00123 0.00215
V1 -0.00154 -0.00743 0.00389
V2 0.00455 0.00398 0.00892
As1 0.01202 -0.01470 0.00470
Nb1 -0.00239 0.00243 -0.00118
Nb2 -0.00007 0.00151 0.00131
Cs1 0.00173 -0.00047 -0.00006
Cs2 0.00113 0.00008 -0.00237
Cs3 -0.00075 0.00116 0.00230
Cs4 0.00026 0.00041 0.00046
Cs5 0.00203 -0.00036 -0.00242
Cs6 0.00054 -0.00069 0.00086
Cs7 -0.00372 -0.00236 -0.00028
Cs8 -0.00363 0.00239 0.00591
Cs9 -0.00059 0.00043 -0.00059
Cs10 -0.00065 -0.00025 0.00187
Cs11 -0.00065 0.00033 0.00319
Cs12 0.00033 0.00051 0.00214
Cs13 0.00105 -0.00006 0.00114
Cs14 0.00084 0.00415 -0.00186
Cs15 0.00290 -0.00545 0.00359

Na2 moved by -0.00404 -0.00004 -0.01445
O1 0.00120 0.00003 0.00224
O2 0.00407 -0.00214 -0.00163
O3 0.00048 0.00026 0.00272
O4 -0.00074 -0.00339 0.00196
O5 -0.00052 -0.00464 -0.00685
O6 0.00324 -0.00040 -0.00139
O7 -0.00626 -0.00383 -0.01253
O8 -0.00037 0.00011 -0.00110
O9 -0.00013 -0.00067 0.00332
O10 -0.00196 -0.00439 0.00556
O11 0.00203 0.00374 -0.00934
O12 -0.00156 0.00245 0.00431
O13 -0.00067 0.00083 0.00284
O14 -0.00013 0.00088 0.00338
O15 -0.00017 0.00018 -0.00131
O16 -0.00114 -0.00076 0.00189
O17 -0.00214 0.00041 -0.00034
O18 -0.00008 0.00004 0.00036
O19 0.00218 -0.00110 -0.00768
O20 -0.00730 -0.00276 -0.00842
O21 0.00089 -0.00020 0.00208
O22 0.00113 0.00101 -0.00346
O23 -0.00041 0.00251 -0.00110
O24 0.00036 0.00012 0.00122
Na1 0.00074 -0.00173 -0.00053
Na2 0.01744 -0.00168 0.06427
Na3 0.00188 -0.00188 0.00474
P1 -0.00064 0.00086 -0.00460
V1 0.00371 0.00079 -0.00228
V2 -0.00704 -0.00470 -0.00715
As1 -0.01428 0.02227 -0.00981
Nb1 0.00181 -0.00445 -0.00071
Nb2 0.00094 0.00114 -0.00642
Cs1 -0.00003 -0.00095 -0.00298
Cs2 0.00001 0.00016 0.00238
Cs3 -0.00026 0.00076 -0.00046
Cs4 -0.00011 0.00097 -0.00170
Cs5 -0.00164 -0.00025 0.00454
Cs6 0.00020 -0.00076 -0.00212
Cs7 0.00459 0.00410 -0.00052
Cs8 0.00500 -0.00387 -0.00403
Cs9 -0.00040 0.00110 -0.00300
Cs10 -0.00084 0.00031 -0.00080
Cs11 0.00065 -0.00083 -0.00439
Cs12 -0.00013 0.00021 -0.00013
Cs13 0.00133 -0.00004 -0.00140
Cs14 -0.00169 -0.00381 0.00138
Cs15 -0.00322 0.00395 -0.00104

Na3 moved by 0.01500 0.00000 0.00000
O1 0.00101 0.00012 0.00069
O2 -0.00241 0.00011 -0.00186
O3 0.00334 0.00264 -0.00454
O4 -0.00058 -0.00321 0.00068
O5 0.00936 0.00343 0.00459
O6 -0.00533 0.00126 -0.00116
O7 0.00087 -0.00427 -0.00095
O8 0.00658 0.00297 -0.00173
O9 -0.00057 0.00031 0.00100
O10 -0.00205 -0.00118 -0.00011
O11 0.00075 0.00224 -0.00214
O12 -0.00067 0.00189 0.00239
O13 -0.00042 0.00031 0.00091
O14 0.00046 0.00057 0.00478
O15 -0.00340 0.00038 -0.00091
O16 -0.00169 -0.00092 -0.00011
O17 -0.00527 0.00031 0.00046
O18 0.00123 0.00094 0.00177
O19 0.00089 -0.00105 -0.00039
O20 0.00354 0.00430 -0.00110
O21 0.00098 0.00024 0.00039
O22 0.00888 0.00243 -0.00449
O23 0.00578 0.00198 0.00070
O24 0.00020 0.00031 -0.00216
Na1 -0.00016 -0.00237 0.00109
Na2 -0.00349 0.00099 0.00042
Na3 -0.05171 -0.00268 -0.00212
P1 -0.00034 0.00098 -0.00071
V1 0.00515 -0.01169 -0.00236
V2 0.00691 -0.01393 0.01400
As1 0.00453 0.00695 0.00462
Nb1 0.00345 0.00392 -0.00538
Nb2 0.00065 0.00119 -0.00303
Cs1 0.00144 -0.00054 -0.00134
Cs2 0.00784 0.00030 -0.00019
Cs3 -0.00199 0.00145 0.00056
Cs4 0.00063 0.00045 -0.00052
Cs5 0.00193 -0.00068 0.00087
Cs6 0.00038 -0.00066 -0.00010
Cs7 0.00064 -0.00151 -0.00474
Cs8 0.00175 0.00258 -0.00282
Cs9 -0.00094 0.00052 -0.00170
Cs10 0.00001 -0.00046 0.00063
Cs11 -0.00046 -0.00009 -0.00039
Cs12 0.00096 0.00079 0.00137
Cs13 0.00128 0.00002 -0.00046
Cs14 0.00061 -0.00375 0.00290
Cs15 -0.00054 0.00208 0.00267

Na3 moved by -0.01500 0.00000 0.00000
O1 0.00134 0.00006 0.00105
O2 0.00447 0.00034 0.00010
O3 -0.00130 -0.00086 0.00302
O4 -0.00055 -0.00324 0.00082
O5 -0.00959 -0.00666 -0.00585
O6 0.00514 -0.00098 -0.00069
O7 0.00233 0.00049 0.00285
O8 -0.00786 0.00107 0.00292
O9 -0.00023 0.00012 -0.00032
O10 -0.00216 -0.00143 0.00677
O11 -0.00186 -0.00112 0.00033
O12 -0.00077 0.00140 0.00074
O13 -0.00059 0.00034 0.00138
O14 -0.00033 0.00070 -0.00025
O15 0.00586 0.00038 -0.00077
O16 -0.00160 -0.00091 0.00026
O17 0.00213 0.00001 0.00087
O18 -0.00138 -0.00063 -0.00478
O19 -0.00108 0.00136 -0.00016
O20 -0.00462 -0.00136 -0.00044
O21 0.00077 0.00003 0.00070
O22 -0.00637 -0.00126 0.00260
O23 -0.00632 -0.00284 -0.00269
O24 -0.00006 0.00013 -0.00098
Na1 0.00147 -0.00161 0.00103
Na2 0.00121 -0.00065 0.00072
Na3 0.05430 0.00164 0.00603
P1 -0.00028 0.00112 -0.00175
V1 -0.00299 0.00503 0.00406
V2 -0.00947 0.01305 -0.01202
As1 -0.00656 0.00040 -0.00966
Nb1 -0.00403 -0.00600 0.00347
Nb2 0.00022 0.00146 -0.00209
Cs1 0.00027 -0.00087 -0.00171
Cs2 -0.00669 -0.00005 0.00020
Cs3 0.00099 0.00047 0.00125
Cs4 -0.00048 0.00093 -0.00073
Cs5 -0.00156 0.00006 0.00125
Cs6 0.00036 -0.00079 -0.00116
Cs7 0.00017 0.00323 0.00388
Cs8 -0.00028 -0.00415 0.00468
Cs9 -0.00005 0.00101 -0.00188
Cs10 -0.00151 0.00052 0.00044
Cs11 0.00046 -0.00041 -0.00077
Cs12 -0.00076 -0.00007 0.00065
Cs13 0.00110 -0.00012 0.00020
Cs14 -0.00142 0.00413 -0.00343
Cs15 0.00015 -0.00349 -0.00013

Na3 moved by 0.00041 0.01499 -0.00001
O1 0.00109 0.00009 0.00098
O2 -0.00081 -0.00016 -0.00196
O3 0.00067 -0.00047 0.00199
O4 -0.00041 -0.00267 0.00077
O5 0.00498 0.00559 0.00321
O6 0.00252 -0.00027 -0.00075
O7 0.00127 -0.00484 -0.00001
O8 -0.00258 0.00536 0.00195
O9 -0.00026 0.00001 -0.00010
O10 -0.00219 -0.00106 0.00080
O11 -0.00049 -0.00317 -0.00026
O12 -0.00094 0.00152 0.00246
O13 -0.00048 0.00006 0.00108
O14 0.00021 0.00065 0.00495
O15 0.00323 -0.00004 -0.00096
O16 -0.00177 -0.00099 0.00004
O17 -0.00274 0.00003 0.00064
O18 -0.00057 -0.00109 -0.00408
O19 0.00050 -0.00374 -0.00098
O20 0.00508 0.00319 0.00554
O21 0.00087 0.00023 0.00044
O22 0.00417 0.00718 -0.00471
O23 -0.00006 0.01025 -0.00058
O24 -0.00011 0.00018 -0.00232
Na1 0.00081 -0.00111 0.00104
Na2 -0.00059 0.00581 0.00179
Na3 -0.00247 -0.04756 0.00741
P1 -0.00022 0.00120 -0.00077
V1 -0.00245 0.00429 0.00377
V2 -0.01395 -0.00297 -0.01514
As1 0.00216 0.00756 0.00302
Nb1 0.00337 0.00525 -0.00578
Nb2 0.00067 0.00071 -0.00283
Cs1 0.00091 -0.00004 -0.00165
Cs2 0.00085 -0.00200 0.00012
Cs3 -0.00026 -0.00022 0.00184
Cs4 0.00023 0.00007 -0.00073
Cs5 -0.00012 0.00137 0.00131
Cs6 0.00036 -0.00078 -0.00087
Cs7 -0.00188 0.00117 0.00363
Cs8 0.00411 0.00214 -0.00295
Cs9 -0.00073 0.00022 -0.00202
Cs10 -0.00084 0.00093 0.00044
Cs11 -0.00013 0.00034 -0.00063
Cs12 -0.00010 -0.00034 0.00106
Cs13 0.00119 0.00001 -0.00014
Cs14 -0.00490 0.00355 -0.00458
Cs15 0.00279 0.00451 0.00454

Na3 moved by -0.00041 -0.01499 0.00001
O1 0.00126 0.00009 0.00075
O2 0.00288 0.00060 0.00019
O3 0.00136 0.00225 -0.00352
O4 -0.00071 -0.00379 0.00073
O5 -0.00498 -0.00852 -0.00419
O6 -0.00274 0.00053 -0.00109
O7 0.00193 0.00105 0.00191
O8 0.00150 -0.00156 -0.00096
O9 -0.00054 0.00041 0.00078
O10 -0.00203 -0.00156 0.00584
O11 -0.00057 0.00431 -0.00158
O12 -0.00050 0.00176 0.00067
O13 -0.00052 0.00058 0.00120
O14 -0.00008 0.00062 -0.00042
O15 -0.00078 0.00082 -0.00072
O16 -0.00152 -0.00084 0.00011
O17 -0.00040 0.00030 0.00068
O18 0.00042 0.00141 0.00109
O19 -0.00071 0.00406 0.00046
O20 -0.00602 -0.00082 -0.00703
O21 0.00088 0.00004 0.00064
O22 -0.00153 -0.00610 0.00277
O23 -0.00094 -0.01115 -0.00196
O24 0.00026 0.00026 -0.00083
Na1 0.00050 -0.00287 0.00108
Na2 -0.00172 -0.00558 -0.00069
Na3 0.00475 0.04697 -0.00298
P1 -0.00040 0.00090 -0.00168
V1 0.00458 -0.01104 -0.00207
V2 0.01153 0.00229 0.01705
As1 -0.00419 -0.00016 -0.00804
Nb1 -0.00392 -0.00736 0.00386
Nb2 0.00020 0.00195 -0.00228
Cs1 0.00080 -0.00137 -0.00139
Cs2 0.00028 0.00224 -0.00011
Cs3 -0.00075 0.00213 -0.00002
Cs4 -0.00008 0.00131 -0.00052
Cs5 0.00049 -0.00197 0.00081
Cs6 0.00038 -0.00067 -0.00039
Cs7 0.00273 0.00060 -0.00448
Cs8 -0.00271 -0.00367 0.00483
Cs9 -0.00027 0.00130 -0.00156
Cs10 -0.00066 -0.00087 0.00063
Cs11 0.00013 -0.00084 -0.00052
Cs12 0.00031 0.00106 0.00095
Cs13 0.00119 -0.00011 -0.00011
Cs14 0.00399 -0.00319 0.00401
Cs15 -0.00310 -0.00586 -0.00194

Na3 moved by 0.00404 0.00004 0.01445
O1 0.00092 -0.00001 -0.00038
O2 -0.00144 -0.00008 -0.00153
O3 0.00173 0.00288 -0.00442
O4 -0.00009 -0.00279 -0.00084
O5 0.00715 0.00309 0.00940
O6 -0.00493 0.00137 -0.00029
O7 0.00081 -0.00419 -0.00037
O8 -0.00061 0.00148 0.00658
O9 -0.00069 0.00077 -0.00299
O10 -0.00271 -0.00155 -0.00004
O11 -0.00093 -0.00041 0.00287
O12 0.00010 0.00104 -0.00048
O13 -0.00025 -0.00009 -0.00034
O14 -0.00013 0.00057 -0.00063
O15 0.00230 0.00025 -0.00004
O16 -0.00210 -0.00086 -0.00152
O17 -0.00042 0.00035 0.00148
O18 0.00010 -0.00003 -0.00224
O19 -0.00012 0.00187 0.00177
O20 0.00128 0.00523 0.00802
O21 0.00071 0.00038 -0.00122
O22 -0.00020 -0.00148 0.00869
O23 0.00297 0.00400 0.00707
O24 -0.00029 0.00000 -0.00387
Na1 0.00038 -0.00228 0.00206
Na2 -0.00192 0.00171 -0.00215
Na3 -0.01741 0.00409 -0.05700
P1 -0.00002 0.00123 0.00185
V1 -0.00062 0.00082 -0.00004
V2 0.01234 -0.01989 0.00899
As1 0.00450 0.00779 0.00450
Nb1 -0.00367 -0.00609 0.00227
Nb2 0.00018 0.00117 0.00112
Cs1 0.00104 -0.00070 -0.00037
Cs2 0.00257 0.00018 -0.00346
Cs3 -0.00146 0.00209 0.00584
Cs4 0.00017 0.00052 0.00078
Cs5 0.00082 -0.00044 -0.00142
Cs6 0.00053 -0.00071 0.00089
Cs7 -0.00370 0.00472 0.00325
Cs8 -0.00208 -0.00326 0.00088
Cs9 -0.00048 0.00041 -0.00008
Cs10 -0.00052 -0.00035 0.00158
Cs11 -0.00009 -0.00007 0.00085
Cs12 0.00064 0.00070 0.00228
Cs13 0.00103 -0.00003 0.00114
Cs14 0.00365 -0.00601 0.00110
Cs15 0.00095 0.00257 0.00042

Na3 moved by -0.00404 -0.00004 -0.01445
O1 0.00143 0.00019 0.00212
O2 0.00351 0.00052 -0.00025
O3 0.00030 -0.00109 0.00290
O4 -0.00102 -0.00366 0.00233
O5 -0.00756 -0.00641 -0.01064
O6 0.00470 -0.00111 -0.00155
O7 0.00239 0.00041 0.00226
O8 -0.00023 0.00218 -0.00581
O9 -0.00010 -0.00035 0.00368
O10 -0.00149 -0.00106 0.00669
O11 -0.00018 0.00155 -0.00470
O12 -0.00154 0.00225 0.00362
O13 -0.00075 0.00074 0.00262
O14 0.00026 0.00070 0.00516
O15 0.00016 0.00053 -0.00164
O16 -0.00119 -0.00096 0.00168
O17 -0.00271 -0.00001 -0.00017
O18 -0.00024 0.00034 -0.00074
O19 -0.00008 -0.00155 -0.00232
O20 -0.00243 -0.00220 -0.00955
O21 0.00104 -0.00012 0.00230
O22 0.00283 0.00264 -0.01049
O23 -0.00304 -0.00487 -0.00856
O24 0.00043 0.00043 0.00073
Na1 0.00093 -0.00170 0.00005
Na2 -0.00037 -0.00139 0.00330
Na3 0.01902 -0.00465 0.06074
P1 -0.00059 0.00087 -0.00431
V1 0.00279 -0.00755 0.00169
V2 -0.01459 0.01891 -0.00708
As1 -0.00659 -0.00045 -0.00949
Nb1 0.00311 0.00400 -0.00416
Nb2 0.00069 0.00147 -0.00624
Cs1 0.00067 -0.00071 -0.00268
Cs2 -0.00144 0.00007 0.00347
Cs3 0.00043 -0.00015 -0.00393
Cs4 -0.00002 0.00086 -0.00203
Cs5 -0.00045 -0.00016 0.00355
Cs6 0.00021 -0.00074 -0.00215
Cs7 0.00461 -0.00303 -0.00412
Cs8 0.00351 0.00172 0.00091
Cs9 -0.00051 0.00112 -0.00351
Cs10 -0.00098 0.00041 -0.00052
Cs11 0.00009 -0.00043 -0.00201
Cs12 -0.00043 0.00002 -0.00027
Cs13 0.00134 -0.00007 -0.00140
Cs14 -0.00455 0.00646 -0.00161
Cs15 -0.00132 -0.00398 0.00210

P1 moved by 0.01500 0.00000 0.00000
O1 -0.00050 -0.00256 0.00050
O2 0.00261 0.00035 0.00024
O3 0.00378 0.00216 -0.00518
O4 -0.00602 -0.00176 0.00082
O5 0.00050 -0.00133 -0.00036
O6 0.00405 -0.00167 0.00185
O7 0.00402 -0.00185 0.00032
O8 -0.00138 0.00267 -0.00036
O9 -0.00465 0.00055 -0.00026
O10 0.00174 -0.00097 0.00238
O11 -0.00087 0.00056 -0.00088
O12 -0.00665 0.00382 0.00209
O13 0.18036 -0.12991 -0.06115
O14 -0.00444 0.00116 -0.00114
O15 -0.00102 0.00080 0.00090
O16 0.45638 0.02625 0.07763
O17 -0.00383 -0.00022 0.00195
O18 -0.00352 0.00046 -0.00331
O19 -0.00076 0.00010 -0.00082
O20 -0.00054 0.00161 -0.00109
O21 0.14717 0.11091 -0.04574
O22 0.00113 0.00048 -0.00126
O23 0.00127 -0.00116 -0.00160
O24 0.10327 -0.00287 0.03605
Na1 0.00799 -0.01156 0.01393
Na2 -0.00116 0.00011 0.00091
Na3 0.00108 -0.00041 0.00232
P1 -0.93052 0.00308 -0.01363
V1 0.00424 -0.00385 0.00114
V2 -0.00619 -0.00045 0.00308
As1 -0.00339 0.00396 -0.00192
Nb1 0.00291 -0.00086 0.00099
Nb2 0.00933 -0.00001 -0.00362
Cs1 0.00317 -0.00299 -0.00818
Cs2 0.00059 0.00014 -0.00056
Cs3 0.00582 0.00775 0.01026
Cs4 0.00351 0.00313 -0.00562
Cs5 0.00019 -0.00037 0.00029
Cs6 -0.00452 -0.00179 0.00032
Cs7 0.00154 0.00081 -0.00003
Cs8 0.00194 -0.00055 0.00111
Cs9 -0.00117 -0.01339 0.00874
Cs10 0.00334 0.01155 -0.01192
Cs11 -0.00089 0.00732 0.00805
Cs12 0.00200 -0.00969 -0.00911
Cs13 0.02990 0.00106 -0.00071
Cs14 -0.00113 0.00025 -0.00020
Cs15 -0.00071 -0.00088 0.00277

P1 moved by -0.01500 0.00000 0.00000
O1 0.00288 0.00273 0.00122
O2 -0.00053 0.00009 -0.00200
O3 -0.00174 -0.00036 0.00364
O4 0.00491 -0.00463 0.00066
O5 -0.00015 -0.00140 -0.00029
O6 -0.00425 0.00192 -0.00366
O7 -0.00083 -0.00192 0.00160
O8 0.00064 0.00092 0.00110
O9 0.00384 -0.00013 0.00090
O10 -0.00596 -0.00164 0.00427
O11 -0.00025 0.00056 -0.00089
O12 0.00522 -0.00057 0.00103
O13 -0.18381 0.13932 0.06789
O14 0.00458 0.00011 0.00565
O15 0.00350 -0.00003 -0.00255
O16 -0.41033 -0.02418 -0.06561
O17 0.00067 0.00056 -0.00063
O18 0.00338 -0.00015 0.00039
O19 0.00058 0.00019 0.00027
O20 -0.00065 0.00141 -0.00051
O21 -0.14460 -0.11437 0.04854
O22 0.00114 0.00035 -0.00021
O23 -0.00224 0.00034 -0.00087
O24 -0.10189 0.00326 -0.03616
Na1 -0.00668 0.00780 -0.01199
Na2 -0.00113 0.00021 0.00023
Na3 0.00114 -0.00059 0.00171
P1 0.88111 -0.00996 -0.00964
V1 -0.00207 -0.00283 0.00046
V2 0.00363 -0.00031 -0.00130
As1 0.00138 0.00342 -0.00313
Nb1 -0.00348 -0.00120 -0.00288
Nb2 -0.00849 0.00263 -0.00144
Cs1 -0.00146 0.00160 0.00517
Cs2 0.00054 0.00010 0.00056
Cs3 -0.00686 -0.00596 -0.00854
Cs4 -0.00336 -0.00178 0.00441
Cs5 0.00018 -0.00024 0.00183
Cs6 0.00527 0.00035 -0.00158
Cs7 -0.00070 0.00092 -0.00082
Cs8 -0.00049 -0.00098 0.00071
Cs9 0.00019 0.01484 -0.01223
Cs10 -0.00480 -0.01135 0.01287
Cs11 0.00090 -0.00777 -0.00913
Cs12 -0.00178 0.01028 0.01102
Cs13 -0.02777 -0.00116 0.00050
Cs14 0.00028 0.00010 -0.00033
Cs15 0.00035 -0.00054 -0.00025

P1 moved by 0.00041 0.01499 -0.00001
O1 0.00067 -0.00487 0.00059
O2 0.00129 -0.00299 -0.00003
O3 0.00039 -0.00280 0.00288
O4 -0.00490 -0.00942 0.00011
O5 0.00011 -0.00211 -0.00014
O6 -0.00003 -0.00097 -0.00054
O7 0.00099 -0.00447 -0.00075
O8 -0.00142 0.00400 -0.00094
O9 0.00047 -0.00474 0.00117
O10 -0.00202 -0.00534 0.00496
O11 -0.00051 0.00088 -0.00097
O12 0.00429 -0.00452 0.00080
O13 -0.13852 0.31123 0.10796
O14 0.00066 0.00575 0.00293
O15 0.00097 0.00153 -0.00077
O16 0.03367 0.09951 0.00800
O17 -0.00148 0.00276 0.00062
O18 0.00019 0.00281 0.00059
O19 -0.00016 0.00139 -0.00073
O20 -0.00043 0.00139 -0.00049
O21 0.10908 0.34680 -0.10139
O22 0.00132 0.00079 -0.00070
O23 0.00054 -0.00303 -0.00272
O24 0.00019 0.09957 -0.00486
Na1 -0.01016 0.00384 -0.01487
Na2 -0.00111 0.00020 0.00076
Na3 0.00104 -0.00034 0.00223
P1 -0.00085 -0.89439 -0.00491
V1 0.00137 -0.00565 -0.00043
V2 -0.00097 0.00299 -0.00070
As1 -0.00085 0.00796 -0.00363
Nb1 -0.00057 -0.00429 -0.00178
Nb2 -0.00134 0.01248 -0.00060
Cs1 -0.00153 0.00003 0.00603
Cs2 0.00063 0.00022 -0.00002
Cs3 0.00763 0.00518 0.01325
Cs4 0.00425 0.00359 -0.00804
Cs5 0.00019 -0.00029 0.00155
Cs6 0.00228 0.02519 -0.00060
Cs7 0.00040 0.00236 -0.00056
Cs8 0.00085 0.00017 0.00057
Cs9 -0.01265 0.00511 -0.01131
Cs10 0.00841 0.00499 -0.00920
Cs11 0.00576 0.00283 0.00658
Cs12 -0.00848 0.00451 0.01004
Cs13 0.00107 -0.00771 -0.00007
Cs14 -0.00037 -0.00087 -0.00065
Cs15 -0.00036 -0.00129 0.00078

P1 moved by -0.00041 -0.01499 0.00001
O1 0.00158 0.00505 0.00113
O2 0.00081 0.00343 -0.00171
O3 0.00164 0.00455 -0.00432
O4 0.00378 0.00294 0.00136
O5 0.00025 -0.00061 -0.00051
O6 -0.00022 0.00124 -0.00128
O7 0.00222 0.00071 0.00266
O8 0.00070 -0.00044 0.00169
O9 -0.00129 0.00518 -0.00055
O10 -0.00218 0.00272 0.00166
O11 -0.00060 0.00024 -0.00081
O12 -0.00569 0.00781 0.00232
O13 0.12130 -0.28994 -0.09314
O14 -0.00055 -0.00448 0.00161
O15 0.00150 -0.00076 -0.00089
O16 -0.04057 -0.10222 -0.00838
O17 -0.00169 -0.00242 0.00071
O18 -0.00035 -0.00250 -0.00359
O19 -0.00003 -0.00109 0.00019
O20 -0.00076 0.00164 -0.00108
O21 -0.12328 -0.37897 0.11832
O22 0.00095 0.00004 -0.00076
O23 -0.00152 0.00220 0.00026
O24 0.00017 -0.09941 0.00564
Na1 0.01123 -0.00778 0.01677
Na2 -0.00118 0.00011 0.00037
Na3 0.00118 -0.00065 0.00180
P1 0.03588 0.90947 -0.02915
V1 0.00080 -0.00100 0.00208
V2 -0.00154 -0.00373 0.00242
As1 -0.00119 -0.00059 -0.00140
Nb1 0.00003 0.00222 -0.00015
Nb2 0.00226 -0.00982 -0.00444
Cs1 0.00320 -0.00144 -0.00901
Cs2 0.00051 0.00002 0.00001
Cs3 -0.00879 -0.00330 -0.01154
Cs4 -0.00417 -0.00223 0.00687
Cs5 0.00018 -0.00032 0.00055
Cs6 -0.00159 -0.02658 -0.00061
Cs7 0.00045 -0.00063 -0.00029
Cs8 0.00060 -0.00170 0.00124
Cs9 0.01178 -0.00363 0.00789
Cs10 -0.00976 -0.00491 0.01014
Cs11 -0.00570 -0.00333 -0.00763
Cs12 0.00882 -0.00382 -0.00815
Cs13 0.00134 0.00762 -0.00018
Cs14 -0.00049 0.00122 0.00012
Cs15 0.00000 -0.00013 0.00172

P1 moved by 0.00404 0.00004 0.01445
O1 -0.00079 -0.00001 0.00655
O2 0.00181 0.00013 -0.00461
O3 0.00195 0.00656 -0.00123
O4 -0.00176 -0.00193 0.00701
O5 -0.00076 -0.00225 -0.00522
O6 0.00272 -0.00045 -0.00174
O7 0.00219 -0.00229 -0.00341
O8 -0.00077 -0.00055 -0.00230
O9 -0.00014 -0.00175 0.00397
O10 -0.00012 0.00000 -0.00174
O11 -0.00091 0.00281 -0.00558
O12 -0.00163 0.00318 0.01007
O13 -0.01642 0.06746 0.13228
O14 -0.00264 0.00015 -0.00570
O15 0.00284 0.00045 -0.00311
O16 0.18976 0.01260 0.13153
O17 -0.00189 0.00031 -0.00276
O18 -0.00801 -0.00027 -0.00477
O19 0.00017 -0.00118 -0.00508
O20 -0.00214 0.00127 -0.00570
O21 -0.00609 -0.07558 0.12949
O22 0.00216 0.00184 -0.00598
O23 0.00033 -0.00504 -0.00379
O24 0.06354 -0.01027 0.39607
Na1 0.01522 -0.01956 -0.00079
Na2 -0.00062 -0.00051 0.00390
Na3 0.00161 -0.00005 0.00505
P1 -0.24750 0.01079 -0.81644
V1 0.00167 -0.00276 0.00757
V2 -0.00350 0.00185 0.00582
As1 -0.00166 0.00447 0.00540
Nb1 -0.00092 -0.00105 0.00979
Nb2 0.00241 0.00094 -0.01198
Cs1 -0.00247 0.00204 0.00481
Cs2 0.00018 0.00066 0.00341
Cs3 0.01112 0.01514 0.00015
Cs4 -0.00287 -0.00187 0.00365
Cs5 -0.00019 -0.00075 0.00471
Cs6 0.00014 -0.00031 -0.00616
Cs7 0.00071 0.00090 0.00256
Cs8 0.00139 -0.00111 0.00163
Cs9 0.00872 -0.01279 0.00803
Cs10 -0.01124 -0.00681 -0.00399
Cs11 0.00564 0.00771 0.00850
Cs12 -0.00989 0.00885 -0.00286
Cs13 0.00813 -0.00007 -0.00673
Cs14 -0.00029 0.00045 0.00359
Cs15 0.00084 -0.00140 0.01613

P1 moved by -0.00404 -0.00004 -0.01445
O1 0.00314 0.00019 -0.00478
O2 0.00028 0.00031 0.00285
O3 0.00009 -0.00479 -0.00029
O4 0.00063 -0.00454 -0.00550
O5 0.00111 -0.00048 0.00454
O6 -0.00297 0.00072 -0.00011
O7 0.00102 -0.00149 0.00531
O8 0.00003 0.00412 0.00302
O9 -0.00067 0.00216 -0.00325
O10 -0.00408 -0.00261 0.00837
O11 -0.00020 -0.00169 0.00377
O12 0.00019 0.00011 -0.00695
O13 0.01527 -0.06712 -0.13180
O14 0.00275 0.00112 0.01023
O15 -0.00035 0.00032 0.00144
O16 -0.18427 -0.01376 -0.13225
O17 -0.00127 0.00003 0.00406
O18 0.00792 0.00058 0.00181
O19 -0.00036 0.00148 0.00451
O20 0.00095 0.00175 0.00409
O21 0.00751 0.07594 -0.13015
O22 0.00012 -0.00101 0.00449
O23 -0.00131 0.00423 0.00131
O24 -0.06828 0.01198 -0.44867
Na1 -0.01417 0.01590 0.00279
Na2 -0.00166 0.00082 -0.00275
Na3 0.00062 -0.00095 -0.00100
P1 0.24355 -0.01049 0.86785
V1 0.00048 -0.00392 -0.00594
V2 0.00099 -0.00261 -0.00403
As1 -0.00036 0.00293 -0.01041
Nb1 0.00036 -0.00102 -0.01166
Nb2 -0.00153 0.00170 0.00681
Cs1 0.00413 -0.00342 -0.00784
Cs2 0.00095 -0.00042 -0.00338
Cs3 -0.01225 -0.01336 0.00163
Cs4 0.00299 0.00323 -0.00489
Cs5 0.00056 0.00014 -0.00257
Cs6 0.00059 -0.00113 0.00488
Cs7 0.00014 0.00083 -0.00340
Cs8 0.00004 -0.00042 0.00020
Cs9 -0.00953 0.01408 -0.01152
Cs10 0.00976 0.00688 0.00511
Cs11 -0.00553 -0.00808 -0.00957
Cs12 0.01012 -0.00814 0.00492
Cs13 -0.00571 -0.00003 0.00647
Cs14 -0.00056 -0.00010 -0.00408
Cs15 -0.00120 -0.00001 -0.01367

V1 moved by 0.01500 0.00000 0.00000
O1 0.00431 0.00076 0.00391
O2 0.00399 0.00019 -0.00355
O3 -0.00225 0.00022 0.00026
O4 0.00115 -0.00234 0.00046
O5 0.00209 -0.00117 0.00189
O6 -0.00476 0.00255 -0.00054
O7 0.00330 -0.00320 0.00267
O8 0.10591 -0.09266 -0.02459
O9 -0.00035 0.00004 0.00016
O10 -0.00149 -0.00141 0.00392
O11 0.10908 0.07331 -0.07500
O12 0.00109 -0.00044 -0.00127
O13 -0.00160 0.00060 0.00114
O14 -0.00019 0.00076 0.00117
O15 0.37765 -0.00191 0.00522
O16 -0.00336 -0.00120 0.00142
O17 -0.00415 0.00010 -0.00356
O18 0.10497 0.02861 0.08920
O19 -0.00248 0.00064 0.00045
O20 -0.00406 0.00022 -0.00216
O21 -0.00059 -0.00035 0.00027
O22 -0.00190 -0.00002 0.00061
O23 -0.00577 0.00071 -0.00136
O24 -0.00478 0.00015 -0.00195
Na1 0.00454 0.00102 0.00480
Na2 0.00228 0.00359 -0.00314
Na3 0.00512 -0.00414 -0.00088
P1 0.00283 0.00125 -0.00143
V1 -0.73799 -0.00171 -0.00548
V2 0.00677 -0.00082 0.00126
As1 -0.00598 0.00493 -0.00394
Nb1 0.00544 -0.00099 0.00017
Nb2 -0.00410 0.00183 -0.00188
Cs1 0.00070 -0.00054 -0.00100
Cs2 0.00301 0.01237 0.00890
Cs3 0.00524 -0.00807 0.01138
Cs4 0.00000 0.00054 -0.00020
Cs5 0.00291 -0.01159 0.01288
Cs6 0.00142 -0.00087 -0.00073
Cs7 0.00143 0.00077 -0.00021
Cs8 -0.00339 0.00164 0.00221
Cs9 -0.00050 0.00071 -0.00247
Cs10 0.00247 -0.00864 -0.01014
Cs11 0.00005 -0.00013 -0.00107
Cs12 0.00283 0.00721 -0.00716
Cs13 -0.00020 -0.00052 0.00192
Cs14 -0.00455 -0.00107 -0.00417
Cs15 0.03387 -0.00099 0.00160

V1 moved by -0.01500 0.00000 0.00000
O1 -0.00203 -0.00059 -0.00223
O2 -0.00197 0.00026 0.00184
O3 0.00436 0.00155 -0.00184
O4 -0.00228 -0.00413 0.00103
O5 -0.00176 -0.00158 -0.00263
O6 0.00452 -0.00233 -0.00130
O7 -0.00013 -0.00053 -0.00082
O8 -0.10814 0.09293 0.02437
O9 -0.00044 0.00038 0.00054
O10 -0.00274 -0.00120 0.00270
O11 -0.11132 -0.06935 0.07030
O12 -0.00255 0.00379 0.00449
O13 0.00062 0.00002 0.00111
O14 0.00034 0.00050 0.00344
O15 -0.41122 0.00299 -0.00776
O16 0.00007 -0.00063 -0.00132
O17 0.00099 0.00024 0.00495
O18 -0.10668 -0.02732 -0.08905
O19 0.00232 -0.00034 -0.00095
O20 0.00293 0.00277 0.00059
O21 0.00236 0.00064 0.00079
O22 0.00421 0.00087 -0.00202
O23 0.00484 -0.00141 -0.00115
O24 0.00496 0.00029 -0.00134
Na1 -0.00333 -0.00498 -0.00266
Na2 -0.00468 -0.00327 0.00427
Na3 -0.00302 0.00312 0.00491
P1 -0.00348 0.00085 -0.00089
V1 0.78048 -0.00577 0.00871
V2 -0.00938 0.00001 0.00054
As1 0.00408 0.00242 -0.00104
Nb1 -0.00606 -0.00110 -0.00218
Nb2 0.00506 0.00079 -0.00327
Cs1 0.00101 -0.00087 -0.00206
Cs2 -0.00183 -0.01236 -0.00907
Cs3 -0.00634 0.00991 -0.00946
Cs4 0.00016 0.00084 -0.00105
Cs5 -0.00250 0.01120 -0.01099
Cs6 -0.00070 -0.00058 -0.00052
Cs7 -0.00060 0.00096 -0.00065
Cs8 0.00482 -0.00319 -0.00040
Cs9 -0.00049 0.00082 -0.00110
Cs10 -0.00395 0.00888 0.01143
Cs11 -0.00006 -0.00037 -0.00007
Cs12 -0.00261 -0.00663 0.00935
Cs13 0.00259 0.00044 -0.00221
Cs14 0.00370 0.00143 0.00372
Cs15 -0.03413 -0.00044 0.00094

V1 moved by 0.00041 0.01499 -0.00001
O1 0.00167 -0.00086 0.00103
O2 0.00117 -0.00183 -0.00190
O3 -0.00054 -0.00169 0.00085
O4 -0.00144 -0.00463 0.00254
O5 -0.00069 -0.00754 -0.00428
O6 0.00238 -0.00404 -0.00065
O7 0.00188 -0.00586 0.00364
O8 -0.08315 0.31733 0.06234
O9 -0.00044 -0.00010 0.00009
O10 -0.00221 -0.00201 0.00277
O11 0.07635 0.20956 -0.14303
O12 -0.00045 -0.00106 -0.00098
O13 -0.00104 0.00083 0.00097
O14 0.00011 0.00098 0.00129
O15 0.00738 0.07574 -0.00094
O16 -0.00111 0.00019 -0.00015
O17 -0.00191 0.00222 -0.00014
O18 0.03076 0.09518 0.07627
O19 -0.00213 0.00311 0.00266
O20 -0.00297 -0.00289 -0.00302
O21 0.00168 0.00188 0.00144
O22 0.00318 0.00387 -0.00512
O23 0.00430 -0.00830 0.00034
O24 -0.00063 0.00280 -0.00218
Na1 0.00384 0.00027 0.00414
Na2 0.00432 0.00687 -0.00535
Na3 -0.00701 0.00724 0.00850
P1 -0.00073 -0.00124 -0.00054
V1 -0.02750 -0.73730 0.00507
V2 -0.00137 0.00947 0.00098
As1 -0.00046 0.00930 0.00010
Nb1 0.00025 -0.00681 0.00007
Nb2 -0.00024 0.00446 -0.00181
Cs1 0.00082 -0.00069 -0.00176
Cs2 0.01299 0.00828 0.00939
Cs3 -0.00924 0.00461 -0.01441
Cs4 0.00010 0.00058 -0.00050
Cs5 -0.01087 0.00581 -0.00731
Cs6 0.00028 0.00010 -0.00085
Cs7 0.00041 0.00204 0.00004
Cs8 0.00274 0.02580 0.00419
Cs9 -0.00060 0.00068 -0.00194
Cs10 -0.00771 0.00339 0.00641
Cs11 -0.00005 -0.00018 -0.00065
Cs12 0.00515 0.00181 -0.00480
Cs13 0.00089 -0.00128 0.00171
Cs14 -0.00090 -0.00806 0.00368
Cs15 0.00274 -0.00806 0.00173

V1 moved by -0.00041 -0.01499 0.00001
O1 0.00069 0.00105 0.00073
O2 0.00095 0.00229 0.00016
O3 0.00256 0.00354 -0.00245
O4 0.00033 -0.00185 -0.00106
O5 0.00107 0.00486 0.00377
O6 -0.00255 0.00434 -0.00121
O7 0.00133 0.00213 -0.00167
O8 0.09282 -0.33881 -0.06947
O9 -0.00036 0.00052 0.00061
O10 -0.00201 -0.00062 0.00394
O11 -0.07103 -0.20107 0.12997
O12 -0.00098 0.00438 0.00404
O13 0.00004 -0.00017 0.00134
O14 0.00003 0.00029 0.00329
O15 -0.00378 -0.07589 -0.00156
O16 -0.00218 -0.00203 0.00034
O17 -0.00125 -0.00189 0.00145
O18 -0.02925 -0.09585 -0.07782
O19 0.00195 -0.00279 -0.00323
O20 0.00170 0.00592 0.00140
O21 0.00005 -0.00166 -0.00035
O22 -0.00094 -0.00310 0.00369
O23 -0.00536 0.00747 -0.00287
O24 0.00082 -0.00241 -0.00090
Na1 -0.00253 -0.00435 -0.00201
Na2 -0.00650 -0.00655 0.00639
Na3 0.00947 -0.00834 -0.00464
P1 0.00012 0.00337 -0.00201
V1 0.01004 0.75005 0.01521
V2 -0.00114 -0.01028 0.00088
As1 -0.00163 -0.00194 -0.00528
Nb1 -0.00079 0.00478 -0.00200
Nb2 0.00107 -0.00180 -0.00329
Cs1 0.00088 -0.00073 -0.00131
Cs2 -0.01209 -0.00806 -0.00954
Cs3 0.00837 -0.00263 0.01649
Cs4 0.00004 0.00081 -0.00077
Cs5 0.01109 -0.00646 0.00934
Cs6 0.00046 -0.00156 -0.00042
Cs7 0.00044 -0.00031 -0.00090
Cs8 -0.00129 -0.02710 -0.00226
Cs9 -0.00039 0.00086 -0.00166
Cs10 0.00616 -0.00341 -0.00530
Cs11 0.00006 -0.00033 -0.00052
Cs12 -0.00501 -0.00101 0.00687
Cs13 0.00150 0.00119 -0.00204
Cs14 0.00002 0.00846 -0.00426
Cs15 -0.00302 0.00666 0.00085

V1 moved by 0.00404 0.00004 0.01445
O1 0.00371 -0.00018 0.00031
O2 0.00067 0.00093 -0.00397
O3 -0.00262 -0.00302 0.00679
O4 0.00047 -0.00077 -0.00206
O5 0.00047 -0.00142 -0.00191
O6 -0.00210 0.00012 0.00352
O7 0.00136 0.00082 -0.00388
O8 0.00560 0.04218 0.08349
O9 -0.00153 0.00134 -0.00609
O10 -0.00118 -0.00019 -0.00097
O11 -0.03861 -0.10640 0.18191
O12 0.00121 -0.00617 -0.00328
O13 -0.00150 -0.00050 -0.00231
O14 -0.00015 0.00057 -0.00649
O15 0.11383 0.00050 0.07684
O16 -0.00214 -0.00054 -0.00300
O17 -0.00615 0.00004 -0.00343
O18 0.12102 0.08756 0.36035
O19 0.00142 -0.00062 -0.00247
O20 0.00242 0.00480 0.00477
O21 0.00045 0.00185 -0.00249
O22 0.00317 0.00018 -0.00148
O23 -0.00162 -0.00025 0.00310
O24 -0.00540 0.00147 -0.00478
Na1 0.00990 0.00638 0.00624
Na2 -0.00582 -0.00486 0.00426
Na3 -0.00093 0.00147 0.00131
P1 0.00089 -0.00014 0.00539
V1 -0.21729 -0.01919 -0.73810
V2 0.00087 -0.00020 -0.00933
As1 -0.00081 0.00091 0.00299
Nb1 0.00103 -0.00037 0.00650
Nb2 -0.00329 0.00212 0.00483
Cs1 0.00184 -0.00094 0.00268
Cs2 0.00844 0.01024 0.00348
Cs3 0.01136 -0.01670 0.00776
Cs4 0.00068 0.00050 0.00305
Cs5 0.01185 -0.01196 0.00856
Cs6 0.00106 -0.00038 0.00081
Cs7 0.00034 0.00087 0.00147
Cs8 -0.00013 0.00345 -0.00856
Cs9 -0.00086 0.00016 0.00133
Cs10 -0.00974 0.00589 0.00024
Cs11 -0.00061 -0.00005 0.00306
Cs12 -0.00479 -0.00314 -0.00102
Cs13 -0.00045 -0.00143 0.01079
Cs14 -0.00322 0.00533 0.01743
Cs15 0.00689 -0.00028 -0.00769

V1 moved by -0.00404 -0.00004 -0.01445
O1 -0.00130 0.00036 0.00146
O2 0.00142 -0.00050 0.00217
O3 0.00462 0.00475 -0.00819
O4 -0.00156 -0.00563 0.00354
O5 -0.00014 -0.00133 0.00116
O6 0.00186 0.00013 -0.00534
O7 0.00183 -0.00465 0.00579
O8 -0.00537 -0.03843 -0.08131
O9 0.00072 -0.00092 0.00672
O10 -0.00303 -0.00243 0.00757
O11 0.04238 0.11527 -0.18785
O12 -0.00261 0.00931 0.00637
O13 0.00045 0.00115 0.00457
O14 0.00029 0.00071 0.01093
O15 -0.11346 0.00111 -0.07627
O16 -0.00115 -0.00128 0.00315
O17 0.00303 0.00031 0.00474
O18 -0.11069 -0.07734 -0.33452
O19 -0.00160 0.00090 0.00187
O20 -0.00357 -0.00177 -0.00637
O21 0.00128 -0.00155 0.00356
O22 -0.00088 0.00070 -0.00008
O23 0.00069 -0.00064 -0.00552
O24 0.00542 -0.00101 0.00165
Na1 -0.00833 -0.01012 -0.00404
Na2 0.00358 0.00524 -0.00308
Na3 0.00310 -0.00242 0.00285
P1 -0.00146 0.00220 -0.00781
V1 0.20516 -0.00613 0.71150
V2 -0.00338 -0.00048 0.01102
As1 -0.00120 0.00654 -0.00793
Nb1 -0.00163 -0.00172 -0.00830
Nb2 0.00407 0.00055 -0.00990
Cs1 -0.00013 -0.00046 -0.00569
Cs2 -0.00736 -0.01009 -0.00341
Cs3 -0.01216 0.01828 -0.00591
Cs4 -0.00052 0.00087 -0.00427
Cs5 -0.01164 0.01153 -0.00645
Cs6 -0.00030 -0.00106 -0.00207
Cs7 0.00050 0.00087 -0.00228
Cs8 0.00155 -0.00487 0.01029
Cs9 -0.00014 0.00135 -0.00490
Cs10 0.00811 -0.00576 0.00075
Cs11 0.00061 -0.00044 -0.00420
Cs12 0.00495 0.00382 0.00293
Cs13 0.00279 0.00130 -0.01089
Cs14 0.00244 -0.00507 -0.01819
Cs15 -0.00721 -0.00118 0.01016

V2 moved by 0.01500 0.00000 0.00000
O1 0.00002 -0.00048 -0.00242
O2 -0.00080 0.00008 0.00130
O3 0.12763 0.05163 -0.10366
O4 -0.00190 -0.00298 0.00059
O5 -0.00469 -0.00100 -0.00218
O6 0.39690 -0.05671 -0.00085
O7 -0.00010 -0.00259 0.00104
O8 -0.00466 0.00400 0.00021
O9 -0.00058 0.00004 -0.00078
O10 -0.00282 -0.00150 0.00362
O11 -0.00440 -0.00125 0.00002
O12 -0.00511 0.00176 0.00292
O13 0.00032 -0.00110 0.00192
O14 0.00014 0.00068 0.00188
O15 -0.00407 0.00166 -0.00106
O16 0.00174 -0.00021 -0.00210
O17 0.00264 0.00002 0.00416
O18 -0.00312 0.00008 -0.00298
O19 0.00198 -0.00371 -0.00305
O20 0.13153 0.04910 0.10773
O21 0.00220 0.00089 0.00103
O22 0.00269 0.00225 -0.00206
O23 0.08119 -0.04151 0.00161
O24 0.00356 -0.00084 -0.00025
Na1 0.00449 0.00248 -0.00225
Na2 0.00441 0.00387 0.00502
Na3 0.00935 -0.01337 0.01366
P1 -0.00526 0.00147 -0.00221
V1 0.00918 -0.00369 0.00080
V2 -0.79052 0.01172 -0.00689
As1 0.00320 0.00502 -0.00220
Nb1 -0.00542 0.00022 -0.00034
Nb2 0.00485 0.00073 -0.00107
Cs1 0.00077 -0.00048 -0.00235
Cs2 0.00594 0.01152 -0.01199
Cs3 0.00560 -0.00772 -0.00638
Cs4 0.00009 0.00042 -0.00110
Cs5 0.00172 -0.00884 -0.01015
Cs6 -0.00126 -0.00135 -0.00411
Cs7 -0.00143 0.00037 0.00229
Cs8 0.03369 -0.00007 0.00089
Cs9 -0.00063 0.00035 -0.00125
Cs10 -0.00046 -0.01156 0.01319
Cs11 -0.00006 0.00008 -0.00011
Cs12 0.00126 0.00957 0.00886
Cs13 0.00228 -0.00022 0.00020
Cs14 0.00102 0.00001 -0.00047
Cs15 -0.00309 0.00113 0.00130

V2 moved by -0.01500 0.00000 0.00000
O1 0.00235 0.00065 0.00412
O2 0.00289 0.00036 -0.00301
O3 -0.12552 -0.05307 0.10735
O4 0.00076 -0.00351 0.00091
O5 0.00501 -0.00174 0.00160
O6 -0.36324 0.05026 -0.00103
O7 0.00328 -0.00116 0.00089
O8 0.00386 -0.00047 0.00052
O9 -0.00023 0.00038 0.00142
O10 -0.00140 -0.00112 0.00307
O11 0.00324 0.00246 -0.00180
O12 0.00367 0.00152 0.00009
O13 -0.00132 0.00173 0.00039
O14 0.00000 0.00059 0.00264
O15 0.00656 -0.00085 -0.00062
O16 -0.00496 -0.00160 0.00224
O17 -0.00572 0.00032 -0.00279
O18 0.00292 0.00026 -0.00006
O19 -0.00214 0.00394 0.00244
O20 -0.13300 -0.04916 -0.11505
O21 -0.00043 -0.00061 0.00007
O22 -0.00040 -0.00137 0.00052
O23 -0.08020 0.04033 -0.00411
O24 -0.00338 0.00125 -0.00283
Na1 -0.00309 -0.00649 0.00439
Na2 -0.00661 -0.00358 -0.00391
Na3 -0.00703 0.01255 -0.00978
P1 0.00456 0.00064 -0.00030
V1 -0.00697 -0.00302 0.00089
V2 0.75242 0.00080 0.00948
As1 -0.00520 0.00235 -0.00291
Nb1 0.00476 -0.00228 -0.00153
Nb2 -0.00397 0.00197 -0.00396
Cs1 0.00093 -0.00093 -0.00071
Cs2 -0.00484 -0.01107 0.01180
Cs3 -0.00655 0.00973 0.00826
Cs4 0.00006 0.00096 -0.00016
Cs5 -0.00137 0.00806 0.01205
Cs6 0.00199 -0.00010 0.00281
Cs7 0.00225 0.00136 -0.00309
Cs8 -0.03237 -0.00149 0.00095
Cs9 -0.00037 0.00118 -0.00233
Cs10 -0.00110 0.01139 -0.01191
Cs11 0.00006 -0.00058 -0.00104
Cs12 -0.00114 -0.00870 -0.00674
Cs13 0.00011 0.00011 -0.00045
Cs14 -0.00185 0.00034 -0.00005
Cs15 0.00274 -0.00259 0.00125

V2 moved by 0.00041 0.01499 -0.00001
O1 0.00243 0.00189 0.00115
O2 0.00061 0.00166 -0.00044
O3 0.05379 0.12451 -0.09958
O4 0.00062 0.00169 -0.00299
O5 -0.00251 0.00111 -0.00135
O6 -0.04675 0.08249 -0.00060
O7 0.00151 -0.00195 0.00037
O8 0.00614 -0.00550 0.00001
O9 -0.00046 0.00021 -0.00018
O10 -0.00216 -0.00094 0.00327
O11 -0.00229 -0.00481 0.00205
O12 -0.00376 0.00312 0.00509
O13 0.00012 -0.00221 0.00073
O14 0.00011 0.00044 0.00318
O15 0.00099 -0.00422 -0.00068
O16 -0.00189 -0.00273 -0.00053
O17 -0.00180 -0.00114 0.00129
O18 -0.00055 -0.00364 -0.00355
O19 0.00064 -0.00476 -0.00282
O20 0.05252 0.11989 0.09749
O21 0.00027 -0.00099 -0.00099
O22 0.00034 -0.00303 0.00672
O23 -0.04140 0.40119 -0.00934
O24 -0.00021 -0.00531 -0.00349
Na1 0.00453 0.00389 -0.00249
Na2 0.00267 0.00379 0.00415
Na3 -0.01232 -0.00317 -0.01419
P1 -0.00050 0.00444 0.00115
V1 0.00089 0.00660 0.00107
V2 -0.01160 -0.76110 0.01433
As1 0.00016 0.00349 -0.00188
Nb1 0.00048 0.00505 -0.00330
Nb2 0.00088 -0.00463 -0.00366
Cs1 0.00090 -0.00020 -0.00150
Cs2 0.01232 0.00232 -0.01056
Cs3 -0.01099 0.00439 0.01445
Cs4 0.00020 0.00018 -0.00059
Cs5 -0.00690 0.00526 0.00854
Cs6 -0.00021 -0.00281 -0.00352
Cs7 -0.00031 -0.00075 0.00110
Cs8 0.00447 -0.00458 0.00103
Cs9 -0.00068 0.00017 -0.00129
Cs10 -0.01024 0.00991 -0.00911
Cs11 -0.00012 0.00028 -0.00059
Cs12 0.00959 0.00489 0.01232
Cs13 0.00116 0.00131 0.00039
Cs14 -0.00061 0.00111 -0.00108
Cs15 -0.00006 0.02317 0.00039

V2 moved by -0.00041 -0.01499 0.00001
O1 -0.00006 -0.00170 0.00060
O2 0.00146 -0.00121 -0.00133
O3 -0.05465 -0.12215 0.10275
O4 -0.00171 -0.00806 0.00442
O5 0.00279 -0.00380 0.00063
O6 0.04641 -0.07999 -0.00119
O7 0.00169 -0.00184 0.00154
O8 -0.00674 0.00903 0.00072
O9 -0.00034 0.00020 0.00085
O10 -0.00205 -0.00167 0.00337
O11 0.00120 0.00584 -0.00380
O12 0.00226 0.00017 -0.00188
O13 -0.00111 0.00280 0.00151
O14 0.00003 0.00083 0.00141
O15 0.00141 0.00496 -0.00098
O16 -0.00142 0.00088 0.00065
O17 -0.00140 0.00148 0.00003
O18 0.00042 0.00390 0.00051
O19 -0.00082 0.00503 0.00232
O20 -0.05619 -0.11551 -0.10276
O21 0.00147 0.00127 0.00202
O22 0.00193 0.00385 -0.00805
O23 0.03522 -0.36753 0.00594
O24 0.00034 0.00570 0.00020
Na1 -0.00326 -0.00777 0.00464
Na2 -0.00498 -0.00338 -0.00302
Na3 0.01422 0.00206 0.01789
P1 -0.00010 -0.00231 -0.00344
V1 0.00128 -0.01315 0.00060
V2 0.01989 0.72167 -0.01270
As1 -0.00215 0.00393 -0.00312
Nb1 -0.00100 -0.00707 0.00131
Nb2 -0.00001 0.00718 -0.00149
Cs1 0.00081 -0.00119 -0.00155
Cs2 -0.01101 -0.00216 0.01042
Cs3 0.00976 -0.00247 -0.01236
Cs4 -0.00005 0.00119 -0.00065
Cs5 0.00735 -0.00580 -0.00646
Cs6 0.00093 0.00135 0.00223
Cs7 0.00114 0.00248 -0.00192
Cs8 -0.00305 0.00308 0.00079
Cs9 -0.00031 0.00134 -0.00229
Cs10 0.00887 -0.00980 0.01028
Cs11 0.00011 -0.00076 -0.00057
Cs12 -0.00921 -0.00419 -0.01010
Cs13 0.00122 -0.00139 -0.00064
Cs14 -0.00026 -0.00076 0.00055
Cs15 -0.00031 -0.02457 0.00211

V2 moved by 0.00404 0.00004 0.01445
O1 -0.00332 -0.00048 -0.00367
O2 0.00109 0.00016 -0.00366
O3 -0.07068 -0.08602 0.24799
O4 -0.00080 -0.00512 -0.00063
O5 -0.00623 -0.00083 -0.00585
O6 0.09976 -0.01402 0.07162
O7 0.00065 -0.00311 -0.00236
O8 -0.00187 0.00412 0.00409
O9 -0.00079 0.00156 -0.00828
O10 -0.00198 -0.00046 -0.00232
O11 -0.00489 -0.00471 0.00494
O12 0.00392 0.00029 -0.00198
O13 -0.00016 0.00160 -0.00195
O14 -0.00085 0.00021 -0.00475
O15 -0.00006 0.00102 0.00309
O16 -0.00241 -0.00036 -0.00281
O17 0.00157 0.00020 0.00012
O18 0.00204 0.00254 0.00624
O19 0.00170 -0.00727 -0.00613
O20 0.13892 0.10100 0.30207
O21 0.00125 0.00066 -0.00208
O22 0.00190 0.00502 -0.00281
O23 0.02311 -0.01348 0.07346
O24 0.00023 0.00288 -0.00302
Na1 -0.00478 -0.00875 0.00395
Na2 0.00814 0.00701 0.00754
Na3 0.01565 -0.01959 0.00969
P1 0.00049 -0.00040 0.00282
V1 0.00358 -0.00340 -0.00944
V2 -0.20606 0.02296 -0.72499
As1 0.00052 0.00507 0.00576
Nb1 -0.00437 0.00143 0.00631
Nb2 0.00231 0.00331 0.00613
Cs1 0.00070 -0.00081 0.00185
Cs2 -0.00736 -0.00499 -0.00064
Cs3 -0.00651 0.00877 0.00103
Cs4 -0.00039 0.00064 0.00273
Cs5 -0.00922 0.00561 0.00237
Cs6 0.00007 0.00045 0.00906
Cs7 -0.00112 0.00008 0.00953
Cs8 0.00822 -0.00064 -0.00866
Cs9 0.00016 0.00054 0.00145
Cs10 0.01055 -0.01436 0.00772
Cs11 0.00044 -0.00022 0.00319
Cs12 0.00668 0.01079 0.00493
Cs13 0.00107 -0.00050 0.00169
Cs14 0.00029 -0.00004 0.00021
Cs15 -0.00116 0.00160 -0.00558

V2 moved by -0.00404 -0.00004 -0.01445
O1 0.00559 0.00067 0.00539
O2 0.00101 0.00027 0.00189
O3 0.06447 0.08041 -0.23906
O4 -0.00033 -0.00138 0.00217
O5 0.00673 -0.00193 0.00523
O6 -0.09858 0.01286 -0.07489
O7 0.00258 -0.00063 0.00428
O8 0.00109 -0.00051 -0.00339
O9 -0.00001 -0.00114 0.00903
O10 -0.00222 -0.00216 0.00898
O11 0.00382 0.00589 -0.00683
O12 -0.00536 0.00302 0.00517
O13 -0.00085 -0.00091 0.00426
O14 0.00099 0.00106 0.00932
O15 0.00257 -0.00024 -0.00476
O16 -0.00088 -0.00146 0.00301
O17 -0.00481 0.00015 0.00114
O18 -0.00220 -0.00223 -0.00921
O19 -0.00193 0.00774 0.00565
O20 -0.15364 -0.10992 -0.32666
O21 0.00050 -0.00041 0.00320
O22 0.00037 -0.00424 0.00128
O23 -0.02491 0.01121 -0.07653
O24 -0.00008 -0.00242 -0.00004
Na1 0.00602 0.00467 -0.00184
Na2 -0.01067 -0.00689 -0.00651
Na3 -0.01375 0.01910 -0.00569
P1 -0.00109 0.00247 -0.00536
V1 -0.00144 -0.00334 0.01112
V2 0.22507 -0.00162 0.74140
As1 -0.00261 0.00228 -0.01083
Nb1 0.00388 -0.00358 -0.00822
Nb2 -0.00141 -0.00063 -0.01132
Cs1 0.00101 -0.00062 -0.00490
Cs2 0.00852 0.00526 0.00079
Cs3 0.00546 -0.00680 0.00070
Cs4 0.00054 0.00075 -0.00399
Cs5 0.00972 -0.00629 -0.00018
Cs6 0.00065 -0.00190 -0.01027
Cs7 0.00200 0.00168 -0.01052
Cs8 -0.00690 -0.00085 0.01051
Cs9 -0.00115 0.00101 -0.00505
Cs10 -0.01189 0.01420 -0.00667
Cs11 -0.00044 -0.00029 -0.00436
Cs12 -0.00641 -0.00996 -0.00294
Cs13 0.00131 0.00040 -0.00198
Cs14 -0.00116 0.00039 -0.00070
Cs15 0.00082 -0.00316 0.00817

As1 moved by 0.01500 0.00000 0.00000
O1 -0.00141 -0.00002 0.00185
O2 0.36220 -0.05109 -0.00977
O3 0.00031 0.00080 -0.00001
O4 -0.00183 -0.00328 0.00014
O5 0.12703 0.05274 0.12069
O6 -0.00256 0.00066 0.00140
O7 0.07382 -0.05278 0.00288
O8 0.00122 -0.00152 -0.00189
O9 -0.00504 0.00017 -0.00414
O10 0.10652 0.04835 -0.10354
O11 0.00155 0.00256 -0.00334
O12 -0.00005 0.00134 0.00004
O13 0.00127 0.00024 -0.00034
O14 -0.00328 0.00090 0.00126
O15 0.00627 0.00028 0.00177
O16 -0.00027 -0.00071 0.00151
O17 -0.00541 0.00210 0.00036
O18 -0.00004 0.00031 -0.00198
O19 -0.00457 0.00188 -0.00023
O20 -0.00551 0.00138 -0.00339
O21 0.00291 0.00011 -0.00041
O22 -0.00411 -0.00179 0.00010
O23 -0.00168 -0.00121 -0.00094
O24 0.00038 0.00012 -0.00162
Na1 0.00076 -0.00228 0.00129
Na2 0.00798 -0.01238 0.01181
Na3 0.00665 0.00255 0.00625
P1 -0.00270 0.00128 -0.00124
V1 -0.00393 -0.00261 0.00243
V2 0.00294 0.00067 0.00136
As1 -0.71339 0.00403 -0.01245
Nb1 0.00848 -0.00150 -0.00135
Nb2 0.00302 0.00129 0.00053
Cs1 0.00345 0.01063 0.00833
Cs2 0.00009 -0.00615 -0.00896
Cs3 -0.00043 0.00119 0.00131
Cs4 0.00113 -0.00670 0.01012
Cs5 0.00289 0.00958 -0.00968
Cs6 -0.00095 -0.00120 -0.00145
Cs7 0.03058 0.00065 -0.00111
Cs8 -0.00041 -0.00157 0.00325
Cs9 0.00320 0.00545 -0.00619
Cs10 -0.00083 -0.00010 0.00005
Cs11 0.00413 -0.00587 -0.00702
Cs12 0.00010 0.00042 0.00034
Cs13 0.00212 -0.00020 0.00046
Cs14 -0.00360 0.00201 0.00045
Cs15 0.00099 -0.00076 0.00105

As1 moved by -0.01500 0.00000 0.00000
O1 0.00377 0.00020 -0.00011
O2 -0.39851 0.05875 0.00916
O3 0.00175 0.00099 -0.00154
O4 0.00071 -0.00318 0.00136
O5 -0.12606 -0.05300 -0.11584
O6 0.00233 -0.00040 -0.00325
O7 -0.07179 0.05012 -0.00098
O8 -0.00196 0.00511 0.00264
O9 0.00426 0.00025 0.00488
O10 -0.11146 -0.04934 0.10684
O11 -0.00266 -0.00144 0.00156
O12 -0.00140 0.00195 0.00311
O13 -0.00228 0.00040 0.00264
O14 0.00343 0.00037 0.00332
O15 -0.00383 0.00050 -0.00346
O16 -0.00301 -0.00112 -0.00135
O17 0.00222 -0.00175 0.00095
O18 -0.00012 0.00000 -0.00101
O19 0.00438 -0.00152 -0.00033
O20 0.00430 0.00163 0.00173
O21 -0.00116 0.00016 0.00149
O22 0.00639 0.00258 -0.00158
O23 0.00071 0.00038 -0.00155
O24 -0.00024 0.00031 -0.00152
Na1 0.00055 -0.00169 0.00082
Na2 -0.01028 0.01253 -0.01046
Na3 -0.00443 -0.00351 -0.00215
P1 0.00208 0.00081 -0.00122
V1 0.00613 -0.00406 -0.00078
V2 -0.00547 -0.00141 0.00047
As1 0.75076 -0.00884 0.00394
Nb1 -0.00904 -0.00060 -0.00059
Nb2 -0.00216 0.00136 -0.00569
Cs1 -0.00172 -0.01213 -0.01147
Cs2 0.00107 0.00643 0.00900
Cs3 -0.00059 0.00073 0.00053
Cs4 -0.00097 0.00812 -0.01141
Cs5 -0.00251 -0.01027 0.01190
Cs6 0.00169 -0.00025 0.00019
Cs7 -0.02947 0.00109 0.00026
Cs8 0.00185 0.00005 -0.00143
Cs9 -0.00420 -0.00391 0.00258
Cs10 -0.00067 0.00016 0.00102
Cs11 -0.00415 0.00533 0.00581
Cs12 0.00011 0.00030 0.00167
Cs13 0.00026 0.00010 -0.00073
Cs14 0.00274 -0.00169 -0.00097
Cs15 -0.00136 -0.00066 0.00150

As1 moved by 0.00041 0.01499 -0.00001
O1 0.00028 0.00182 0.00086
O2 -0.04161 0.07081 0.00053
O3 0.00083 0.00135 -0.00070
O4 -0.00016 -0.00244 0.00170
O5 0.05813 0.10787 0.10240
O6 -0.00089 0.00192 -0.00045
O7 -0.04824 0.34128 -0.00172
O8 0.00041 -0.00301 -0.00130
O9 -0.00108 0.00535 -0.00112
O10 0.05087 0.11586 -0.11346
O11 -0.00151 -0.00434 0.00725
O12 -0.00023 0.00206 0.00063
O13 0.00034 -0.00109 -0.00168
O14 -0.00018 -0.00341 0.00065
O15 0.00015 -0.00096 -0.00050
O16 -0.00199 -0.00342 -0.00050
O17 -0.00191 -0.00550 0.00119
O18 0.00025 0.00048 -0.00040
O19 0.00675 -0.00543 -0.00040
O20 -0.00353 0.00417 -0.00234
O21 0.00045 -0.00244 0.00184
O22 -0.00151 -0.00542 0.00147
O23 -0.00024 -0.00063 -0.00189
O24 0.00008 -0.00067 -0.00194
Na1 0.00060 -0.00264 0.00130
Na2 -0.01361 -0.00212 -0.01467
Na3 0.00455 0.00335 0.00551
P1 -0.00010 0.00532 -0.00052
V1 0.00220 0.00225 -0.00240
V2 0.00018 -0.00061 0.00198
As1 -0.02102 -0.66735 0.01499
Nb1 -0.00053 0.00929 -0.00108
Nb2 0.00035 -0.00101 -0.00089
Cs1 0.01406 0.00410 0.01135
Cs2 -0.00470 0.00465 0.00610
Cs3 -0.00063 0.00156 0.00090
Cs4 -0.00748 0.00734 -0.00787
Cs5 0.01004 0.00083 -0.00893
Cs6 -0.00002 -0.00259 -0.00179
Cs7 0.00201 -0.00465 -0.00076
Cs8 0.00034 -0.00267 0.00195
Cs9 0.00415 0.00691 -0.00696
Cs10 -0.00071 -0.00049 0.00066
Cs11 -0.00567 0.00017 0.00965
Cs12 0.00019 0.00085 0.00106
Cs13 0.00125 0.00116 0.00050
Cs14 -0.00060 0.02203 -0.00073
Cs15 -0.00032 0.00011 0.00051

As1 moved by -0.00041 -0.01499 0.00001
O1 0.00207 -0.00163 0.00087
O2 0.04547 -0.07154 -0.00235
O3 0.00122 0.00043 -0.00083
O4 -0.00096 -0.00400 -0.00020
O5 -0.05603 -0.11123 -0.09982
O6 0.00067 -0.00166 -0.00139
O7 0.05870 -0.38114 0.00344
O8 -0.00115 0.00660 0.00202
O9 0.00030 -0.00495 0.00181
O10 -0.05314 -0.11878 0.11568
O11 0.00040 0.00549 -0.00912
O12 -0.00121 0.00123 0.00251
O13 -0.00135 0.00174 0.00398
O14 0.00033 0.00469 0.00392
O15 0.00233 0.00174 -0.00118
O16 -0.00130 0.00160 0.00066
O17 -0.00119 0.00583 0.00012
O18 -0.00041 -0.00018 -0.00261
O19 -0.00694 0.00573 -0.00015
O20 0.00236 -0.00117 0.00075
O21 0.00130 0.00271 -0.00075
O22 0.00376 0.00627 -0.00295
O23 -0.00073 -0.00018 -0.00060
O24 0.00006 0.00110 -0.00120
Na1 0.00072 -0.00133 0.00081
Na2 0.01148 0.00245 0.01594
Na3 -0.00229 -0.00435 -0.00142
P1 -0.00051 -0.00323 -0.00194
V1 -0.00004 -0.00895 0.00410
V2 -0.00273 -0.00015 -0.00019
As1 0.00631 0.71286 -0.01859
Nb1 -0.00008 -0.01137 -0.00084
Nb2 0.00051 0.00364 -0.00423
Cs1 -0.01246 -0.00554 -0.01453
Cs2 0.00580 -0.00442 -0.00603
Cs3 -0.00038 0.00035 0.00094
Cs4 0.00756 -0.00596 0.00653
Cs5 -0.00973 -0.00141 0.01114
Cs6 0.00076 0.00114 0.00053
Cs7 -0.00122 0.00637 -0.00009
Cs8 0.00111 0.00115 -0.00014
Cs9 -0.00512 -0.00538 0.00334
Cs10 -0.00079 0.00055 0.00041
Cs11 0.00570 -0.00066 -0.01085
Cs12 0.00001 -0.00013 0.00095
Cs13 0.00112 -0.00126 -0.00076
Cs14 -0.00023 -0.02157 0.00025
Cs15 -0.00005 -0.00153 0.00203

As1 moved by 0.00404 0.00004 0.01445
O1 0.00301 -0.00066 -0.00267
O2 0.09392 -0.01253 0.06169
O3 0.00211 0.00270 -0.00776
O4 -0.00032 -0.00369 -0.00294
O5 0.15751 0.11319 0.31734
O6 0.00014 0.00077 -0.00290
O7 0.02198 -0.01053 0.06720
O8 0.00072 -0.00443 -0.00471
O9 -0.00206 0.00029 -0.00243
O10 -0.06948 -0.09109 0.26253
O11 0.00038 0.00537 -0.00268
O12 0.00059 -0.00053 -0.00527
O13 -0.00037 -0.00086 -0.00191
O14 0.00109 0.00233 0.01209
O15 0.00419 0.00011 -0.00197
O16 -0.00230 0.00030 -0.00418
O17 -0.00197 0.00052 0.00568
O18 -0.00155 -0.00055 -0.00773
O19 -0.00199 0.00291 0.00377
O20 -0.00870 0.00150 -0.00760
O21 0.00090 0.00213 -0.00382
O22 -0.00414 -0.00524 0.00521
O23 -0.00073 -0.00194 -0.00365
O24 -0.00045 0.00050 -0.00763
Na1 0.00121 -0.00215 0.00417
Na2 0.01396 -0.01876 0.00738
Na3 0.00952 0.00550 0.00825
P1 -0.00035 0.00003 0.00651
V1 -0.00167 -0.00051 0.00710
V2 0.00022 0.00050 0.00921
As1 -0.21796 0.00750 -0.73420
Nb1 0.00306 -0.00044 -0.01384
Nb2 -0.00156 0.00368 0.00499
Cs1 0.00982 0.01142 0.00236
Cs2 -0.00768 0.00520 0.00175
Cs3 -0.00026 0.00108 0.00500
Cs4 0.00936 -0.00891 0.00502
Cs5 -0.00776 -0.00579 0.00081
Cs6 0.00108 0.00030 0.00589
Cs7 0.00850 0.00050 -0.00892
Cs8 0.00046 -0.00257 0.01003
Cs9 -0.00560 -0.00605 0.00280
Cs10 -0.00124 -0.00026 0.00394
Cs11 -0.00553 0.00674 0.00213
Cs12 0.00002 0.00057 0.00465
Cs13 0.00105 -0.00061 0.00232
Cs14 -0.00152 0.00331 -0.00551
Cs15 0.00038 -0.00084 0.00249

As1 moved by -0.00404 -0.00004 -0.01445
O1 -0.00068 0.00084 0.00440
O2 -0.09159 0.01312 -0.06227
O3 -0.00007 -0.00092 0.00626
O4 -0.00079 -0.00277 0.00443
O5 -0.14221 -0.10283 -0.29284
O6 -0.00036 -0.00050 0.00107
O7 -0.01913 0.00914 -0.06541
O8 -0.00146 0.00801 0.00546
O9 0.00130 0.00014 0.00311
O10 0.07435 0.09709 -0.27038
O11 -0.00148 -0.00417 0.00086
O12 -0.00202 0.00382 0.00839
O13 -0.00065 0.00152 0.00420
O14 -0.00093 -0.00106 -0.00758
O15 -0.00170 0.00066 0.00031
O16 -0.00100 -0.00211 0.00432
O17 -0.00120 -0.00018 -0.00438
O18 0.00140 0.00086 0.00475
O19 0.00181 -0.00260 -0.00431
O20 0.00746 0.00150 0.00598
O21 0.00083 -0.00187 0.00491
O22 0.00644 0.00610 -0.00667
O23 -0.00024 0.00110 0.00117
O24 0.00059 -0.00007 0.00449
Na1 0.00010 -0.00183 -0.00206
Na2 -0.01594 0.01877 -0.00613
Na3 -0.00724 -0.00643 -0.00415
P1 -0.00024 0.00206 -0.00897
V1 0.00382 -0.00620 -0.00543
V2 -0.00274 -0.00124 -0.00743
As1 0.19190 -0.02411 0.71740
Nb1 -0.00364 -0.00164 0.01197
Nb2 0.00241 -0.00101 -0.01010
Cs1 -0.00825 -0.01302 -0.00542
Cs2 0.00878 -0.00492 -0.00175
Cs3 -0.00075 0.00084 -0.00317
Cs4 -0.00931 0.01044 -0.00631
Cs5 0.00808 0.00514 0.00126
Cs6 -0.00033 -0.00175 -0.00719
Cs7 -0.00772 0.00124 0.00807
Cs8 0.00099 0.00104 -0.00816
Cs9 0.00465 0.00762 -0.00640
Cs10 -0.00025 0.00032 -0.00287
Cs11 0.00558 -0.00727 -0.00327
Cs12 0.00018 0.00016 -0.00263
Cs13 0.00132 0.00051 -0.00258
Cs14 0.00067 -0.00298 0.00498
Cs15 -0.00074 -0.00058 0.00004

Nb1 moved by 0.01500 0.00000 0.00000
O1 0.00212 0.00030 0.00020
O2 -0.00230 0.00251 -0.00097
O3 0.00080 0.00087 0.00026
O4 0.00084 -0.00337 0.00144
O5 -0.00421 -0.00244 -0.00089
O6 0.00472 -0.00016 -0.00364
O7 -0.00516 -0.00107 0.00024
O8 -0.00285 0.00251 0.00138
O9 0.00399 -0.00075 0.00086
O10 -0.00610 -0.00158 0.00329
O11 -0.00414 -0.00006 0.00123
O12 -0.00067 0.00193 0.00190
O13 -0.00237 0.00151 0.00345
O14 0.06953 0.00446 0.05387
O15 -0.00242 0.00008 -0.00418
O16 -0.00345 -0.00099 -0.00097
O17 0.38770 -0.01968 0.04258
O18 -0.00072 0.00000 -0.00200
O19 0.09309 -0.09094 -0.03429
O20 0.00124 0.00298 0.00356
O21 -0.00099 -0.00046 0.00202
O22 0.11708 0.09729 -0.07100
O23 0.00089 -0.00218 0.00035
O24 -0.00031 0.00022 0.00025
Na1 0.00074 -0.00215 0.00051
Na2 0.00376 -0.00410 -0.00294
Na3 0.00490 0.00303 -0.00254
P1 0.00291 0.00066 -0.00279
V1 0.00686 -0.00297 0.00067
V2 -0.00641 0.00050 -0.00200
As1 0.00778 0.00325 -0.00150
Nb1 -0.71477 0.00611 0.00717
Nb2 -0.00153 0.00104 -0.00364
Cs1 0.00494 0.01098 -0.01238
Cs2 0.00127 -0.00894 0.01031
Cs3 -0.00029 0.00109 0.00026
Cs4 0.00247 -0.00803 -0.01170
Cs5 0.00205 0.01154 0.01089
Cs6 0.00130 -0.00071 -0.00128
Cs7 -0.00418 0.00226 0.00154
Cs8 0.00169 -0.00092 0.00100
Cs9 0.00338 0.00410 0.00372
Cs10 -0.00094 -0.00008 0.00077
Cs11 0.00417 -0.00539 0.00612
Cs12 -0.00012 0.00049 0.00136
Cs13 -0.00010 -0.00024 0.00031
Cs14 0.03691 -0.00150 -0.00001
Cs15 -0.00311 -0.00105 -0.00279

Nb1 moved by -0.01500 0.00000 0.00000
O1 0.00022 -0.00012 0.00153
O2 0.00441 -0.00205 -0.00076
O3 0.00124 0.00091 -0.00177
O4 -0.00195 -0.00312 0.00005
O5 0.00451 -0.00025 0.00021
O6 -0.00484 0.00041 0.00174
O7 0.00831 -0.00282 0.00170
O8 0.00209 0.00106 -0.00072
O9 -0.00472 0.00115 -0.00018
O10 0.00183 -0.00104 0.00342
O11 0.00301 0.00116 -0.00313
O12 -0.00076 0.00137 0.00122
O13 0.00134 -0.00085 -0.00113
O14 -0.06762 -0.00347 -0.04966
O15 0.00489 0.00068 0.00244
O16 0.00013 -0.00083 0.00111
O17 -0.36053 0.01793 -0.03702
O18 0.00053 0.00029 -0.00110
O19 -0.09196 0.09389 0.03520
O20 -0.00242 0.00008 -0.00506
O21 0.00272 0.00072 -0.00092
O22 -0.11486 -0.10101 0.07313
O23 -0.00184 0.00134 -0.00281
O24 0.00045 0.00021 -0.00338
Na1 0.00057 -0.00183 0.00161
Na2 -0.00593 0.00445 0.00410
Na3 -0.00258 -0.00405 0.00661
P1 -0.00348 0.00143 0.00033
V1 -0.00464 -0.00370 0.00112
V2 0.00377 -0.00125 0.00373
As1 -0.00974 0.00418 -0.00357
Nb1 0.68088 -0.00399 -0.01797
Nb2 0.00239 0.00162 -0.00147
Cs1 -0.00332 -0.01221 0.00914
Cs2 -0.00020 0.00902 -0.01011
Cs3 -0.00071 0.00083 0.00159
Cs4 -0.00242 0.00930 0.01027
Cs5 -0.00178 -0.01196 -0.00861
Cs6 -0.00055 -0.00074 0.00001
Cs7 0.00501 -0.00055 -0.00239
Cs8 -0.00023 -0.00061 0.00084
Cs9 -0.00429 -0.00254 -0.00732
Cs10 -0.00056 0.00014 0.00031
Cs11 -0.00410 0.00490 -0.00732
Cs12 0.00031 0.00023 0.00067
Cs13 0.00245 0.00013 -0.00051
Cs14 -0.03777 0.00188 -0.00047
Cs15 0.00275 -0.00036 0.00527

Nb1 moved by 0.00041 0.01499 -0.00001
O1 0.00106 -0.00081 0.00114
O2 0.00274 -0.00586 -0.00091
O3 0.00103 0.00070 -0.00085
O4 -0.00103 -0.00467 0.00001
O5 -0.00149 -0.00681 -0.00147
O6 -0.00020 -0.00174 -0.00116
O7 0.00579 -0.00779 0.00143
O8 -0.00212 0.00577 0.00356
O9 -0.00026 -0.00310 0.00185
O10 -0.00267 -0.00493 0.00354
O11 0.00156 0.00470 -0.00442
O12 -0.00077 0.00165 0.00167
O13 -0.00111 0.00184 0.00297
O14 0.00557 0.06442 0.02296
O15 0.00087 0.00244 -0.00099
O16 -0.00175 0.00063 0.00032
O17 -0.00833 0.06148 -0.00049
O18 0.00007 0.00037 -0.00152
O19 -0.09967 0.33264 0.09951
O20 -0.00180 -0.00544 -0.00588
O21 0.00146 0.00182 -0.00070
O22 0.09841 0.21868 -0.11635
O23 -0.00003 -0.00539 0.00227
O24 -0.00002 0.00093 -0.00174
Na1 0.00057 -0.00197 0.00096
Na2 -0.00921 0.00742 0.00636
Na3 0.00611 0.00576 -0.00468
P1 -0.00004 -0.00223 -0.00130
V1 0.00128 -0.00913 0.00154
V2 -0.00012 0.00570 0.00314
As1 -0.00122 0.01404 -0.00182
Nb1 -0.00490 -0.71605 -0.00755
Nb2 0.00072 0.00331 -0.00345
Cs1 0.01011 0.00415 -0.01049
Cs2 -0.00795 0.00528 -0.00895
Cs3 -0.00055 0.00086 0.00072
Cs4 -0.00725 0.00588 0.00843
Cs5 0.01241 0.00662 0.01129
Cs6 0.00026 0.00010 -0.00075
Cs7 0.00069 0.02826 0.00148
Cs8 0.00076 0.00020 0.00127
Cs9 0.00296 0.00253 0.00354
Cs10 -0.00069 -0.00002 0.00065
Cs11 -0.00474 0.00270 -0.00900
Cs12 0.00015 0.00027 0.00072
Cs13 0.00102 -0.00088 0.00006
Cs14 0.00279 -0.00820 -0.00050
Cs15 -0.00049 -0.00614 0.00354

Nb1 moved by -0.00041 -0.01499 0.00001
O1 0.00130 0.00098 0.00058
O2 -0.00075 0.00628 -0.00080
O3 0.00104 0.00112 -0.00076
O4 -0.00009 -0.00184 0.00145
O5 0.00191 0.00406 0.00082
O6 -0.00008 0.00200 -0.00068
O7 -0.00252 0.00405 0.00055
O8 0.00140 -0.00222 -0.00283
O9 -0.00057 0.00352 -0.00105
O10 -0.00153 0.00227 0.00322
O11 -0.00264 -0.00350 0.00259
O12 -0.00067 0.00164 0.00144
O13 0.00010 -0.00118 -0.00070
O14 -0.00634 -0.06248 -0.01794
O15 0.00162 -0.00166 -0.00067
O16 -0.00156 -0.00244 -0.00020
O17 0.00445 -0.06065 0.00266
O18 -0.00023 -0.00007 -0.00153
O19 0.09036 -0.31166 -0.09099
O20 0.00056 0.00838 0.00405
O21 0.00029 -0.00155 0.00175
O22 -0.10431 -0.22762 0.12458
O23 -0.00094 0.00453 -0.00480
O24 0.00015 -0.00049 -0.00145
Na1 0.00073 -0.00202 0.00118
Na2 0.00667 -0.00703 -0.00506
Na3 -0.00401 -0.00677 0.00885
P1 -0.00055 0.00431 -0.00109
V1 0.00086 0.00244 0.00016
V2 -0.00234 -0.00641 -0.00117
As1 -0.00080 -0.00662 -0.00334
Nb1 0.02335 0.70192 -0.01461
Nb2 0.00013 -0.00061 -0.00169
Cs1 -0.00833 -0.00567 0.00734
Cs2 0.00920 -0.00495 0.00901
Cs3 -0.00047 0.00107 0.00114
Cs4 0.00743 -0.00440 -0.00974
Cs5 -0.01185 -0.00730 -0.00905
Cs6 0.00047 -0.00155 -0.00049
Cs7 0.00017 -0.02656 -0.00240
Cs8 0.00068 -0.00173 0.00058
Cs9 -0.00393 -0.00091 -0.00716
Cs10 -0.00080 0.00007 0.00045
Cs11 0.00469 -0.00328 0.00771
Cs12 0.00005 0.00046 0.00133
Cs13 0.00133 0.00076 -0.00023
Cs14 -0.00378 0.00855 -0.00009
Cs15 0.00014 0.00469 -0.00095

Nb1 moved by 0.00404 0.00004 0.01445
O1 0.00149 -0.00063 -0.00295
O2 -0.00113 0.00044 0.00606
O3 0.00290 0.00220 -0.00687
O4 0.00029 -0.00624 -0.00336
O5 0.00171 0.00108 0.00462
O6 0.00008 0.00049 -0.00447
O7 0.00140 -0.00219 0.00788
O8 0.00013 0.00135 -0.00205
O9 0.00049 0.00166 0.00013
O10 -0.00392 -0.00365 0.01231
O11 0.00077 0.00113 -0.00275
O12 0.00103 0.00065 -0.00358
O13 -0.00035 0.00031 -0.00171
O14 0.06447 0.01670 0.35314
O15 -0.00279 0.00012 -0.00514
O16 -0.00488 -0.00018 -0.00548
O17 0.14289 -0.00810 0.07644
O18 -0.00110 -0.00114 -0.01021
O19 -0.01118 0.06941 0.08422
O20 -0.00065 -0.00020 -0.00343
O21 0.00004 0.00163 -0.00399
O22 -0.03551 -0.08473 0.12171
O23 -0.00012 0.00228 -0.00530
O24 -0.00107 0.00071 -0.01029
Na1 0.00000 -0.00203 0.00472
Na2 -0.00388 0.00267 0.00047
Na3 -0.00213 -0.00405 0.00513
P1 0.00238 0.00012 0.00853
V1 0.00379 -0.00228 0.00778
V2 -0.00208 -0.00237 0.00718
As1 0.00098 0.00346 -0.01496
Nb1 -0.17407 0.00374 -0.66371
Nb2 -0.00135 0.00408 0.00304
Cs1 -0.00735 -0.00657 -0.00563
Cs2 0.00922 -0.01011 0.00860
Cs3 -0.00124 0.00087 0.00538
Cs4 -0.00945 0.00924 -0.00197
Cs5 0.00926 0.01134 0.00723
Cs6 0.00102 -0.00038 0.00183
Cs7 0.00037 0.00133 -0.00762
Cs8 0.00085 -0.00060 0.00346
Cs9 0.00881 0.00932 0.00418
Cs10 -0.00033 -0.00011 0.00486
Cs11 0.00772 -0.01097 0.00213
Cs12 0.00069 0.00038 0.00561
Cs13 -0.00123 -0.00152 0.00976
Cs14 0.00541 0.00043 -0.00668
Cs15 -0.00235 0.00090 0.01575

Nb1 moved by -0.00404 -0.00004 -0.01445
O1 0.00083 0.00082 0.00473
O2 0.00325 0.00001 -0.00786
O3 -0.00088 -0.00044 0.00542
O4 -0.00143 -0.00012 0.00490
O5 -0.00142 -0.00385 -0.00530
O6 -0.00029 -0.00023 0.00266
O7 0.00174 -0.00152 -0.00607
O8 -0.00088 0.00225 0.00284
O9 -0.00133 -0.00124 0.00044
O10 -0.00026 0.00109 -0.00583
O11 -0.00192 -0.00005 0.00107
O12 -0.00248 0.00262 0.00675
O13 -0.00063 0.00030 0.00397
O14 -0.06866 -0.01734 -0.37771
O15 0.00521 0.00064 0.00348
O16 0.00167 -0.00167 0.00570
O17 -0.14189 0.00789 -0.07730
O18 0.00097 0.00147 0.00734
O19 0.01002 -0.06791 -0.08644
O20 -0.00050 0.00323 0.00196
O21 0.00175 -0.00136 0.00510
O22 0.03512 0.08177 -0.12296
O23 -0.00085 -0.00305 0.00284
O24 0.00123 -0.00028 0.00719
Na1 0.00132 -0.00193 -0.00264
Na2 0.00165 -0.00240 0.00056
Na3 0.00435 0.00306 -0.00120
P1 -0.00308 0.00201 -0.01105
V1 -0.00158 -0.00439 -0.00626
V2 -0.00049 0.00159 -0.00551
As1 -0.00299 0.00388 0.01008
Nb1 0.17734 -0.00072 0.69455
Nb2 0.00226 -0.00150 -0.00813
Cs1 0.00912 0.00520 0.00277
Cs2 -0.00800 0.01023 -0.00859
Cs3 0.00024 0.00104 -0.00358
Cs4 0.00973 -0.00798 0.00087
Cs5 -0.00884 -0.01185 -0.00516
Cs6 -0.00030 -0.00108 -0.00311
Cs7 0.00046 0.00040 0.00684
Cs8 0.00060 -0.00093 -0.00167
Cs9 -0.01001 -0.00800 -0.00784
Cs10 -0.00117 0.00018 -0.00383
Cs11 -0.00789 0.01071 -0.00325
Cs12 -0.00049 0.00033 -0.00364
Cs13 0.00366 0.00145 -0.01018
Cs14 -0.00620 -0.00008 0.00619
Cs15 0.00194 -0.00230 -0.01313

Nb2 moved by 0.01500 0.00000 0.00000
O1 0.35825 0.02942 0.04712
O2 -0.00106 0.00058 -0.00154
O3 -0.00427 0.00039 0.00091
O4 0.07385 0.06901 -0.00636
O5 0.00020 -0.00141 0.00123
O6 -0.00235 0.00076 -0.00356
O7 -0.00006 -0.00155 0.00224
O8 0.00017 0.00115 0.00108
O9 0.07145 -0.01974 0.06026
O10 -0.00540 -0.00166 0.00645
O11 -0.00055 0.00125 -0.00021
O12 0.13340 -0.08676 -0.10948
O13 -0.00613 0.00346 0.00141
O14 0.00455 0.00094 0.00350
O15 0.00559 0.00017 -0.00314
O16 -0.00615 -0.00176 -0.00111
O17 -0.00042 -0.00005 -0.00011
O18 0.00213 0.00225 0.00271
O19 0.00050 0.00031 0.00005
O20 -0.00148 0.00143 -0.00143
O21 -0.00430 0.00015 0.00058
O22 0.00129 -0.00009 -0.00051
O23 -0.00204 -0.00034 -0.00129
O24 -0.00392 0.00030 -0.00177
Na1 0.00650 -0.00666 -0.00222
Na2 -0.00104 -0.00009 0.00001
Na3 0.00132 -0.00027 0.00169
P1 0.00860 -0.00101 -0.00169
V1 -0.00346 -0.00386 -0.00169
V2 0.00314 -0.00003 0.00152
As1 0.00155 0.00353 -0.00527
Nb1 -0.00224 -0.00069 -0.00229
Nb2 -0.68445 0.00458 0.01138
Cs1 0.00462 -0.00445 0.00301
Cs2 0.00039 0.00029 0.00042
Cs3 0.00544 0.00678 -0.00580
Cs4 0.00528 0.00627 0.00704
Cs5 0.00003 -0.00042 0.00137
Cs6 0.03777 0.00018 -0.00035
Cs7 -0.00103 0.00124 0.00008
Cs8 -0.00087 -0.00061 -0.00323
Cs9 0.00285 -0.01242 -0.01090
Cs10 -0.00029 0.00930 0.01100
Cs11 0.00332 0.00792 -0.01084
Cs12 0.00154 -0.00729 0.00847
Cs13 -0.00301 0.00002 0.00067
Cs14 0.00007 0.00014 -0.00086
Cs15 0.00072 -0.00070 0.00144

Nb2 moved by -0.01500 0.00000 0.00000
O1 -0.38586 -0.03246 -0.05028
O2 0.00320 -0.00013 -0.00022
O3 0.00631 0.00137 -0.00225
O4 -0.07667 -0.07421 0.00720
O5 0.00015 -0.00132 -0.00193
O6 0.00211 -0.00051 0.00177
O7 0.00329 -0.00221 -0.00034
O8 -0.00091 0.00242 -0.00035
O9 -0.07389 0.01936 -0.05864
O10 0.00122 -0.00095 0.00010
O11 -0.00056 -0.00013 -0.00159
O12 -0.13406 0.08569 0.10701
O13 0.00517 -0.00271 0.00086
O14 -0.00448 0.00031 0.00105
O15 -0.00319 0.00061 0.00151
O16 0.00283 -0.00003 0.00127
O17 -0.00274 0.00038 0.00144
O18 -0.00230 -0.00198 -0.00578
O19 -0.00070 -0.00003 -0.00058
O20 0.00032 0.00160 -0.00009
O21 0.00610 0.00007 0.00049
O22 0.00098 0.00094 -0.00095
O23 0.00109 -0.00053 -0.00119
O24 0.00408 0.00015 -0.00134
Na1 -0.00526 0.00263 0.00429
Na2 -0.00125 0.00041 0.00112
Na3 0.00089 -0.00073 0.00234
P1 -0.00922 0.00308 -0.00082
V1 0.00570 -0.00280 0.00339
V2 -0.00568 -0.00067 0.00012
As1 -0.00363 0.00383 0.00031
Nb1 0.00168 -0.00138 0.00037
Nb2 0.71780 0.00519 -0.00629
Cs1 -0.00300 0.00307 -0.00606
Cs2 0.00075 -0.00004 -0.00043
Cs3 -0.00652 -0.00481 0.00761
Cs4 -0.00520 -0.00485 -0.00824
Cs5 0.00035 -0.00019 0.00073
Cs6 -0.03709 -0.00164 -0.00091
Cs7 0.00190 0.00048 -0.00099
Cs8 0.00231 -0.00091 0.00507
Cs9 -0.00371 0.01410 0.00744
Cs10 -0.00115 -0.00942 -0.01012
Cs11 -0.00326 -0.00856 0.00987
Cs12 -0.00127 0.00813 -0.00655
Cs13 0.00538 -0.00014 -0.00090
Cs14 -0.00092 0.00021 0.00035
Cs15 -0.00109 -0.00073 0.00107

Nb2 moved by 0.00041 0.01499 -0.00001
O1 0.03984 0.06375 0.00560
O2 0.00165 0.00204 -0.00153
O3 0.00422 0.00366 -0.00467
O4 0.07832 0.37153 -0.03056
O5 -0.00002 -0.00072 -0.00144
O6 -0.00108 0.00181 -0.00145
O7 0.00136 -0.00038 0.00173
O8 0.00052 0.00016 0.00152
O9 -0.01740 0.08628 -0.07959
O10 -0.00173 0.00272 0.00107
O11 -0.00063 -0.00082 -0.00091
O12 -0.07981 0.15205 0.11456
O13 0.00293 -0.00595 0.00011
O14 -0.00038 -0.00407 -0.00112
O15 0.00076 -0.00125 -0.00064
O16 -0.00141 -0.00762 0.00040
O17 -0.00170 -0.00132 0.00009
O18 -0.00007 -0.00503 -0.00302
O19 0.00041 -0.00192 -0.00034
O20 -0.00009 0.00161 -0.00071
O21 -0.00168 -0.00575 0.00222
O22 0.00134 0.00137 -0.00126
O23 -0.00136 0.00516 0.00159
O24 -0.00015 -0.00478 -0.00137
Na1 -0.00454 0.00390 0.00412
Na2 -0.00127 0.00060 0.00078
Na3 0.00098 -0.00112 0.00189
P1 -0.00140 0.01222 -0.00130
V1 0.00146 -0.00023 0.00136
V2 -0.00177 -0.00630 0.00316
As1 -0.00098 0.00137 -0.00015
Nb1 -0.00062 0.00095 0.00202
Nb2 -0.02630 -0.71696 -0.01095
Cs1 -0.00332 0.00390 -0.00632
Cs2 0.00066 -0.00036 -0.00009
Cs3 0.00711 0.00300 -0.00968
Cs4 0.00679 0.00155 0.01045
Cs5 0.00030 0.00007 0.00128
Cs6 0.00095 -0.00698 -0.00140
Cs7 0.00099 -0.00077 -0.00180
Cs8 0.00084 -0.00261 0.00479
Cs9 -0.01362 0.00632 0.00895
Cs10 0.00722 0.00764 0.00903
Cs11 0.00765 0.00616 -0.00813
Cs12 -0.00736 0.00382 -0.00826
Cs13 0.00296 0.02999 -0.00121
Cs14 -0.00043 0.00090 0.00026
Cs15 -0.00013 0.00039 0.00091

Nb2 moved by -0.00041 -0.01499 0.00001
O1 -0.03722 -0.06198 -0.00427
O2 0.00046 -0.00158 -0.00022
O3 -0.00214 -0.00186 0.00306
O4 -0.07181 -0.34989 0.02902
O5 0.00037 -0.00201 0.00078
O6 0.00084 -0.00154 -0.00040
O7 0.00184 -0.00339 0.00019
O8 -0.00125 0.00343 -0.00076
O9 0.01789 -0.08460 0.08238
O10 -0.00249 -0.00528 0.00557
O11 -0.00050 0.00190 -0.00085
O12 0.08340 -0.15084 -0.11793
O13 -0.00396 0.00650 0.00214
O14 0.00053 0.00530 0.00551
O15 0.00176 0.00201 -0.00102
O16 -0.00180 0.00574 -0.00025
O17 -0.00148 0.00164 0.00123
O18 -0.00007 0.00533 0.00018
O19 -0.00058 0.00216 -0.00021
O20 -0.00109 0.00140 -0.00087
O21 0.00337 0.00602 -0.00113
O22 0.00095 -0.00050 -0.00021
O23 0.00037 -0.00588 -0.00403
O24 0.00028 0.00516 -0.00175
Na1 0.00593 -0.00781 -0.00206
Na2 -0.00102 -0.00026 0.00036
Na3 0.00124 0.00010 0.00214
P1 0.00074 -0.01004 -0.00117
V1 0.00067 -0.00643 0.00019
V2 -0.00077 0.00545 -0.00133
As1 -0.00105 0.00603 -0.00488
Nb1 0.00006 -0.00300 -0.00384
Nb2 0.01292 0.69080 0.01371
Cs1 0.00502 -0.00522 0.00329
Cs2 0.00047 0.00059 0.00009
Cs3 -0.00794 -0.00109 0.01130
Cs4 -0.00652 -0.00026 -0.01150
Cs5 0.00007 -0.00066 0.00084
Cs6 -0.00013 0.00550 0.00016
Cs7 -0.00013 0.00248 0.00089
Cs8 0.00060 0.00108 -0.00295
Cs9 0.01245 -0.00491 -0.01239
Cs10 -0.00879 -0.00749 -0.00802
Cs11 -0.00771 -0.00658 0.00703
Cs12 0.00744 -0.00316 0.01014
Cs13 -0.00059 -0.03004 0.00096
Cs14 -0.00042 -0.00054 -0.00078
Cs15 -0.00023 -0.00180 0.00161

Nb2 moved by 0.00404 0.00004 0.01445
O1 0.14305 0.01175 0.08194
O2 -0.00224 -0.00031 -0.00598
O3 0.00416 0.00275 -0.00532
O4 0.01312 -0.01232 0.06323
O5 -0.00076 -0.00235 -0.00606
O6 -0.00312 0.00061 -0.00553
O7 0.00031 -0.00251 -0.00280
O8 0.00015 0.00105 -0.00268
O9 0.07983 -0.08779 0.34835
O10 -0.00220 -0.00163 0.00220
O11 0.00042 0.00122 -0.00597
O12 -0.06638 0.09121 0.17805
O13 -0.00078 0.00040 0.00851
O14 0.00144 0.00104 0.00097
O15 0.00132 0.00011 -0.00429
O16 -0.00189 -0.00208 0.00636
O17 -0.00115 0.00081 -0.00348
O18 -0.00075 -0.00326 -0.00612
O19 0.00047 0.00099 -0.00399
O20 -0.00214 -0.00002 -0.00904
O21 -0.00023 -0.00160 0.00675
O22 0.00209 -0.00002 -0.00470
O23 -0.00076 0.00103 -0.00355
O24 -0.00081 -0.00008 0.00455
Na1 -0.00389 0.00268 0.00238
Na2 -0.00170 -0.00012 0.00446
Na3 0.00071 -0.00068 0.00575
P1 0.00104 0.00238 -0.01043
V1 0.00054 -0.00277 0.00738
V2 0.00130 -0.00136 0.00948
As1 0.00273 0.00519 0.00343
Nb1 -0.00187 -0.00176 0.00455
Nb2 -0.18302 -0.00472 -0.69932
Cs1 0.00937 -0.00930 0.00380
Cs2 0.00093 0.00015 0.00437
Cs3 -0.00517 -0.00434 0.00266
Cs4 0.00928 0.01134 0.00407
Cs5 0.00069 -0.00038 0.00585
Cs6 0.01035 -0.00126 -0.00825
Cs7 -0.00221 0.00254 0.01042
Cs8 -0.00061 -0.00016 0.01155
Cs9 -0.00838 0.00729 -0.00592
Cs10 0.00800 0.01183 0.00842
Cs11 -0.00860 -0.00628 -0.00264
Cs12 0.00680 -0.00941 0.00737
Cs13 0.00076 0.00049 -0.00752
Cs14 -0.00010 0.00020 0.00260
Cs15 -0.00007 -0.00055 0.00406

Nb2 moved by -0.00404 -0.00004 -0.01445
O1 -0.14531 -0.01280 -0.07861
O2 0.00423 0.00074 0.00417
O3 -0.00208 -0.00095 0.00370
O4 -0.01392 0.00514 -0.06056
O5 0.00111 -0.00040 0.00539
O6 0.00295 -0.00035 0.00369
O7 0.00286 -0.00126 0.00470
O8 -0.00089 0.00250 0.00337
O9 -0.07515 0.07944 -0.32272
O10 -0.00205 -0.00102 0.00452
O11 -0.00152 -0.00005 0.00412
O12 0.07018 -0.09365 -0.17876
O13 -0.00021 0.00024 -0.00616
O14 -0.00124 0.00026 0.00369
O15 0.00113 0.00066 0.00259
O16 -0.00141 0.00027 -0.00621
O17 -0.00199 -0.00046 0.00476
O18 0.00056 0.00357 0.00301
O19 -0.00065 -0.00063 0.00341
O20 0.00092 0.00302 0.00734
O21 0.00200 0.00189 -0.00563
O22 0.00019 0.00081 0.00321
O23 -0.00019 -0.00189 0.00102
O24 0.00098 0.00053 -0.00773
Na1 0.00522 -0.00668 -0.00021
Na2 -0.00060 0.00042 -0.00330
Na3 0.00150 -0.00030 -0.00168
P1 -0.00165 -0.00031 0.00803
V1 0.00165 -0.00391 -0.00562
V2 -0.00387 0.00065 -0.00759
As1 -0.00465 0.00221 -0.00849
Nb1 0.00127 -0.00033 -0.00651
Nb2 0.17737 0.02396 0.67030
Cs1 -0.00749 0.00770 -0.00680
Cs2 0.00021 0.00011 -0.00433
Cs3 0.00414 0.00626 -0.00071
Cs4 -0.00897 -0.00974 -0.00535
Cs5 -0.00031 -0.00024 -0.00369
Cs6 -0.00958 -0.00015 0.00697
Cs7 0.00298 -0.00077 -0.01109
Cs8 0.00209 -0.00138 -0.00975
Cs9 0.00738 -0.00574 0.00216
Cs10 -0.00958 -0.01192 -0.00734
Cs11 0.00849 0.00570 0.00137
Cs12 -0.00664 0.01023 -0.00534
Cs13 0.00161 -0.00068 0.00721
Cs14 -0.00074 0.00014 -0.00310
Cs15 -0.00030 -0.00088 -0.00149

Cs1 moved by 0.01500 0.00000 0.00000
O1 -0.00243 -0.00019 0.00068
O2 0.00510 -0.00154 -0.00127
O3 0.00105 0.00087 -0.00052
O4 -0.00013 -0.00143 0.00040
O5 -0.00073 -0.00291 -0.00220
O6 -0.00004 0.00012 -0.00107
O7 0.00903 -0.00099 0.00660
O8 -0.00037 0.00163 -0.00007
O9 0.00734 -0.00728 0.00219
O10 -0.00357 -0.00494 0.00321
O11 -0.00048 0.00087 -0.00198
O12 0.00029 0.00127 -0.00068
O13 0.00291 -0.00064 -0.00289
O14 -0.00112 -0.00061 0.00383
O15 0.00143 0.00036 -0.00097
O16 -0.00322 -0.00036 0.00086
O17 0.00309 0.00130 -0.00019
O18 -0.00017 -0.00004 -0.00258
O19 -0.00225 -0.00078 0.00164
O20 -0.00073 0.00153 -0.00050
O21 0.00086 0.00154 0.00140
O22 -0.00040 -0.00084 0.00072
O23 -0.00045 -0.00048 -0.00127
O24 -0.00015 0.00040 -0.00030
Na1 0.00007 -0.00181 0.00094
Na2 0.00008 0.00008 0.00115
Na3 0.00170 -0.00046 0.00205
P1 0.00198 -0.00137 -0.00530
V1 0.00093 -0.00336 0.00190
V2 -0.00134 -0.00033 0.00076
As1 0.00155 0.01697 0.00617
Nb1 0.00388 0.00802 -0.01064
Nb2 0.00424 -0.00292 0.00511
Cs1 -0.04340 -0.00337 -0.01017
Cs2 0.00009 0.00032 0.00013
Cs3 -0.00090 0.00085 0.00110
Cs4 -0.00204 0.00078 -0.00099
Cs5 -0.00144 -0.00043 0.00112
Cs6 0.00053 0.00108 -0.00284
Cs7 0.00287 -0.00183 -0.00292
Cs8 0.00072 -0.00078 0.00142
Cs9 0.00085 0.00072 -0.00199
Cs10 -0.00036 0.00023 0.00065
Cs11 0.01071 0.00001 -0.00231
Cs12 0.00041 0.00016 0.00117
Cs13 0.00304 0.00328 0.00549
Cs14 0.00114 -0.00203 0.00187
Cs15 -0.00015 -0.00072 0.00104

Cs1 moved by -0.01500 0.00000 0.00000
O1 0.00478 0.00036 0.00107
O2 -0.00297 0.00197 -0.00048
O3 0.00100 0.00092 -0.00101
O4 -0.00100 -0.00504 0.00110
O5 0.00108 0.00017 0.00152
O6 -0.00019 0.00014 -0.00076
O7 -0.00542 -0.00264 -0.00432
O8 -0.00037 0.00194 0.00079
O9 -0.00843 0.00814 -0.00176
O10 -0.00062 0.00228 0.00344
O11 -0.00063 0.00026 0.00017
O12 -0.00173 0.00203 0.00382
O13 -0.00388 0.00123 0.00501
O14 0.00112 0.00178 0.00072
O15 0.00105 0.00041 -0.00070
O16 -0.00004 -0.00146 -0.00068
O17 -0.00631 -0.00100 0.00154
O18 0.00001 0.00034 -0.00043
O19 0.00203 0.00111 -0.00220
O20 -0.00047 0.00148 -0.00111
O21 0.00091 -0.00128 -0.00033
O22 0.00268 0.00167 -0.00219
O23 -0.00052 -0.00035 -0.00122
O24 0.00031 0.00002 -0.00285
Na1 0.00125 -0.00217 0.00118
Na2 -0.00236 0.00023 0.00000
Na3 0.00053 -0.00054 0.00199
P1 -0.00265 0.00350 0.00284
V1 0.00123 -0.00331 -0.00023
V2 -0.00119 -0.00042 0.00103
As1 -0.00363 -0.00942 -0.01108
Nb1 -0.00438 -0.01020 0.00882
Nb2 -0.00338 0.00563 -0.01029
Cs1 0.04498 0.00150 0.00708
Cs2 0.00105 -0.00008 -0.00012
Cs3 -0.00011 0.00107 0.00074
Cs4 0.00220 0.00062 -0.00025
Cs5 0.00182 -0.00019 0.00097
Cs6 0.00019 -0.00253 0.00157
Cs7 -0.00204 0.00361 0.00211
Cs8 0.00072 -0.00075 0.00040
Cs9 -0.00184 0.00081 -0.00160
Cs10 -0.00114 -0.00017 0.00042
Cs11 -0.01055 -0.00049 0.00109
Cs12 -0.00021 0.00056 0.00084
Cs13 -0.00065 -0.00343 -0.00583
Cs14 -0.00200 0.00236 -0.00236
Cs15 -0.00021 -0.00070 0.00149

Cs1 moved by 0.00041 0.01499 -0.00001
O1 0.00287 0.00021 0.00128
O2 0.00057 0.00234 -0.00099
O3 0.00085 0.00097 -0.00014
O4 -0.00110 -0.00695 0.00092
O5 -0.00116 -0.00193 -0.00203
O6 -0.00022 0.00016 -0.00082
O7 0.00325 0.00272 0.00295
O8 -0.00041 0.00159 0.00064
O9 -0.00834 0.01019 -0.00187
O10 -0.00485 -0.00357 0.00271
O11 -0.00067 0.00096 -0.00056
O12 -0.00095 0.00279 0.00368
O13 -0.00082 0.00185 0.00186
O14 -0.00250 -0.00017 0.00204
O15 0.00109 0.00045 -0.00072
O16 -0.00080 -0.00102 -0.00021
O17 -0.00246 0.00291 -0.00071
O18 -0.00008 0.00028 -0.00169
O19 -0.00137 0.00374 0.00091
O20 -0.00071 0.00171 -0.00111
O21 0.00173 -0.00137 -0.00118
O22 0.00002 -0.00304 0.00102
O23 -0.00042 -0.00090 -0.00109
O24 0.00027 0.00014 -0.00275
Na1 0.00085 -0.00266 0.00117
Na2 -0.00080 -0.00057 0.00075
Na3 0.00129 0.00017 0.00198
P1 -0.00255 0.00184 0.00213
V1 0.00124 -0.00331 0.00057
V2 -0.00104 0.00011 0.00073
As1 0.01053 0.00854 0.00729
Nb1 0.01135 0.00381 -0.01051
Nb2 -0.00325 0.00587 -0.01016
Cs1 -0.00251 -0.04204 -0.00009
Cs2 0.00034 0.00115 -0.00007
Cs3 -0.00033 0.00146 0.00089
Cs4 0.00030 0.00989 -0.00058
Cs5 -0.00010 -0.00225 0.00155
Cs6 0.00218 0.00050 -0.00364
Cs7 -0.00249 0.00282 0.00211
Cs8 0.00072 -0.00085 0.00080
Cs9 -0.00042 0.00238 -0.00178
Cs10 -0.00089 -0.00051 0.00047
Cs11 0.00005 -0.00288 -0.00063
Cs12 -0.00005 0.00081 0.00094
Cs13 0.00443 0.00112 0.00514
Cs14 -0.00244 0.00130 -0.00219
Cs15 -0.00020 -0.00078 0.00097

Cs1 moved by -0.00041 -0.01499 0.00001
O1 -0.00051 -0.00002 0.00045
O2 0.00155 -0.00161 -0.00058
O3 0.00119 0.00082 -0.00139
O4 -0.00001 0.00049 0.00059
O5 0.00151 -0.00079 0.00136
O6 -0.00001 0.00011 -0.00101
O7 -0.00002 -0.00643 -0.00098
O8 -0.00033 0.00198 0.00008
O9 0.00708 -0.00941 0.00229
O10 0.00060 0.00098 0.00393
O11 -0.00044 0.00016 -0.00124
O12 -0.00049 0.00050 -0.00054
O13 -0.00016 -0.00123 0.00037
O14 0.00262 0.00137 0.00253
O15 0.00138 0.00032 -0.00095
O16 -0.00246 -0.00084 0.00036
O17 -0.00077 -0.00279 0.00222
O18 -0.00008 0.00002 -0.00131
O19 0.00119 -0.00347 -0.00146
O20 -0.00049 0.00131 -0.00050
O21 0.00000 0.00160 0.00230
O22 0.00226 0.00389 -0.00251
O23 -0.00055 0.00008 -0.00140
O24 -0.00012 0.00026 -0.00041
Na1 0.00047 -0.00132 0.00095
Na2 -0.00149 0.00088 0.00039
Na3 0.00093 -0.00116 0.00207
P1 0.00190 0.00039 -0.00457
V1 0.00093 -0.00335 0.00110
V2 -0.00149 -0.00087 0.00107
As1 -0.01236 -0.00119 -0.01216
Nb1 -0.01207 -0.00588 0.00873
Nb2 0.00407 -0.00321 0.00498
Cs1 0.00478 0.04027 -0.00329
Cs2 0.00080 -0.00091 0.00009
Cs3 -0.00068 0.00046 0.00095
Cs4 -0.00015 -0.00861 -0.00070
Cs5 0.00048 0.00164 0.00055
Cs6 -0.00143 -0.00196 0.00233
Cs7 0.00328 -0.00109 -0.00292
Cs8 0.00073 -0.00068 0.00102
Cs9 -0.00058 -0.00084 -0.00182
Cs10 -0.00061 0.00056 0.00060
Cs11 -0.00010 0.00237 -0.00052
Cs12 0.00025 -0.00009 0.00108
Cs13 -0.00207 -0.00119 -0.00545
Cs14 0.00160 -0.00094 0.00170
Cs15 -0.00016 -0.00064 0.00158

Cs1 moved by 0.00404 0.00004 0.01445
O1 -0.00101 0.00011 0.00053
O2 0.00210 -0.00195 0.00131
O3 0.00202 0.00184 -0.00395
O4 -0.00038 -0.00156 0.00056
O5 -0.00147 -0.00310 -0.00223
O6 0.00062 -0.00032 -0.00281
O7 0.00771 -0.00102 0.00909
O8 -0.00045 0.00153 -0.00116
O9 0.00476 -0.00485 0.00453
O10 -0.00419 -0.00452 0.00785
O11 -0.00043 0.00189 -0.00393
O12 -0.00151 0.00260 -0.00218
O13 -0.00228 0.00047 0.00790
O14 0.00040 0.00011 0.01049
O15 0.00080 0.00073 -0.00253
O16 0.00076 -0.00219 -0.00023
O17 0.00155 -0.00161 0.00490
O18 -0.00100 -0.00059 -0.00568
O19 0.00116 0.00114 -0.00057
O20 -0.00115 0.00066 -0.00318
O21 0.00184 -0.00295 0.00005
O22 0.00096 0.00131 -0.00152
O23 -0.00027 -0.00058 -0.00244
O24 0.00069 -0.00067 -0.00510
Na1 0.00061 -0.00202 0.00356
Na2 -0.00032 0.00031 0.00205
Na3 0.00145 -0.00061 0.00313
P1 -0.00609 0.00780 0.00576
V1 0.00156 -0.00357 0.00516
V2 -0.00208 -0.00031 0.00445
As1 0.00932 0.01960 0.00102
Nb1 -0.00951 -0.00686 -0.00495
Nb2 0.00578 -0.00452 0.00360
Cs1 -0.01957 0.00013 -0.05357
Cs2 0.00031 0.00023 0.00159
Cs3 -0.00061 0.00096 0.00272
Cs4 -0.00064 0.00104 -0.00455
Cs5 -0.00098 0.00039 0.00931
Cs6 -0.00243 -0.00418 0.00158
Cs7 -0.00070 0.00182 -0.00194
Cs8 0.00093 -0.00069 0.00276
Cs9 -0.00028 0.00118 -0.00388
Cs10 -0.00079 -0.00002 0.00236
Cs11 0.00275 -0.00040 -0.00497
Cs12 0.00018 0.00041 0.00251
Cs13 0.00784 0.00645 0.00790
Cs14 0.00231 -0.00275 0.00174
Cs15 -0.00026 -0.00089 0.00287

Cs1 moved by -0.00404 -0.00004 -0.01445
O1 0.00336 0.00007 0.00120
O2 0.00006 0.00248 -0.00295
O3 0.00003 -0.00006 0.00243
O4 -0.00074 -0.00489 0.00092
O5 0.00181 0.00035 0.00157
O6 -0.00084 0.00058 0.00097
O7 -0.00400 -0.00257 -0.00681
O8 -0.00029 0.00205 0.00189
O9 -0.00583 0.00559 -0.00401
O10 -0.00002 0.00189 -0.00116
O11 -0.00069 -0.00075 0.00212
O12 0.00011 0.00064 0.00533
O13 0.00153 0.00004 -0.00608
O14 -0.00031 0.00111 -0.00592
O15 0.00168 0.00004 0.00085
O16 -0.00406 0.00037 0.00038
O17 -0.00476 0.00175 -0.00339
O18 0.00085 0.00090 0.00268
O19 -0.00136 -0.00084 0.00005
O20 -0.00004 0.00235 0.00158
O21 -0.00010 0.00325 0.00102
O22 0.00129 -0.00049 0.00007
O23 -0.00070 -0.00024 -0.00004
O24 -0.00055 0.00110 0.00195
Na1 0.00071 -0.00196 -0.00146
Na2 -0.00196 0.00001 -0.00091
Na3 0.00078 -0.00038 0.00091
P1 0.00553 -0.00576 -0.00826
V1 0.00061 -0.00311 -0.00350
V2 -0.00046 -0.00043 -0.00267
As1 -0.01122 -0.01195 -0.00605
Nb1 0.00895 0.00483 0.00290
Nb2 -0.00499 0.00726 -0.00869
Cs1 0.02086 -0.00182 0.05059
Cs2 0.00082 0.00002 -0.00158
Cs3 -0.00040 0.00096 -0.00089
Cs4 0.00079 0.00036 0.00331
Cs5 0.00132 -0.00098 -0.00701
Cs6 0.00320 0.00277 -0.00285
Cs7 0.00156 -0.00011 0.00106
Cs8 0.00052 -0.00084 -0.00093
Cs9 -0.00071 0.00035 0.00030
Cs10 -0.00071 0.00008 -0.00129
Cs11 -0.00277 -0.00010 0.00382
Cs12 0.00002 0.00031 -0.00049
Cs13 -0.00567 -0.00676 -0.00841
Cs14 -0.00313 0.00304 -0.00224
Cs15 -0.00010 -0.00053 -0.00034

Cs2 moved by 0.01500 0.00000 0.00000
O1 0.00132 0.00005 0.00097
O2 0.00389 0.00035 -0.00052
O3 -0.00086 -0.00049 0.00219
O4 -0.00052 -0.00323 0.00075
O5 0.00059 0.00032 0.00193
O6 0.00420 -0.00017 -0.00154
O7 0.00190 -0.00059 0.00219
O8 0.00139 -0.00098 -0.00099
O9 -0.00027 0.00016 -0.00015
O10 -0.00245 -0.00127 0.00548
O11 -0.00200 -0.00126 -0.00023
O12 -0.00075 0.00143 0.00092
O13 -0.00058 0.00033 0.00131
O14 -0.00033 0.00077 0.00015
O15 0.00666 -0.00062 -0.00136
O16 -0.00160 -0.00090 0.00020
O17 0.00357 0.00030 0.00069
O18 -0.00138 -0.00072 -0.00440
O19 -0.00101 0.00125 -0.00031
O20 -0.00340 -0.00049 -0.00053
O21 0.00079 0.00005 0.00064
O22 -0.00099 0.00321 -0.00419
O23 0.00058 -0.00236 -0.00024
O24 -0.00005 0.00013 -0.00104
Na1 0.00135 -0.00168 0.00105
Na2 0.00048 -0.00006 0.00070
Na3 0.00837 -0.00042 0.00208
P1 -0.00028 0.00111 -0.00163
V1 0.00349 0.00922 0.00837
V2 0.00412 0.01108 -0.00882
As1 -0.00154 -0.00157 -0.01095
Nb1 0.00049 -0.00959 0.00777
Nb2 0.00025 0.00143 -0.00213
Cs1 0.00037 -0.00092 -0.00165
Cs2 -0.03487 -0.00721 0.00388
Cs3 0.00063 0.00047 0.00109
Cs4 -0.00057 0.00094 -0.00072
Cs5 -0.00188 0.00033 0.00114
Cs6 0.00037 -0.00079 -0.00100
Cs7 0.00219 0.00294 0.00228
Cs8 0.00260 -0.00326 0.00351
Cs9 -0.00013 0.00094 -0.00183
Cs10 -0.00144 0.00056 0.00047
Cs11 0.00036 -0.00036 -0.00069
Cs12 -0.00130 -0.00009 0.00023
Cs13 0.00111 -0.00011 0.00021
Cs14 0.00500 0.00523 -0.00495
Cs15 0.00215 -0.00351 -0.00035

Cs2 moved by -0.01500 0.00000 0.00000
O1 0.00103 0.00013 0.00077
O2 -0.00177 0.00009 -0.00122
O3 0.00291 0.00228 -0.00373
O4 -0.00060 -0.00323 0.00074
O5 -0.00002 -0.00313 -0.00265
O6 -0.00445 0.00046 -0.00028
O7 0.00131 -0.00317 -0.00027
O8 -0.00177 0.00463 0.00186
O9 -0.00053 0.00026 0.00083
O10 -0.00175 -0.00135 0.00118
O11 0.00089 0.00237 -0.00157
O12 -0.00069 0.00186 0.00221
O13 -0.00043 0.00031 0.00096
O14 0.00046 0.00050 0.00440
O15 -0.00411 0.00134 -0.00031
O16 -0.00168 -0.00093 -0.00004
O17 -0.00678 0.00003 0.00063
O18 0.00122 0.00102 0.00139
O19 0.00082 -0.00095 -0.00024
O20 0.00219 0.00353 -0.00109
O21 0.00097 0.00022 0.00044
O22 0.00306 -0.00235 0.00267
O23 -0.00180 0.00152 -0.00207
O24 0.00019 0.00030 -0.00211
Na1 -0.00004 -0.00230 0.00107
Na2 -0.00277 0.00037 0.00043
Na3 -0.00616 -0.00059 0.00197
P1 -0.00033 0.00099 -0.00082
V1 -0.00134 -0.01573 -0.00661
V2 -0.00666 -0.01196 0.01075
As1 -0.00055 0.00892 0.00584
Nb1 -0.00098 0.00760 -0.00975
Nb2 0.00061 0.00122 -0.00298
Cs1 0.00134 -0.00049 -0.00139
Cs2 0.03581 0.00728 -0.00408
Cs3 -0.00164 0.00145 0.00076
Cs4 0.00072 0.00044 -0.00051
Cs5 0.00225 -0.00092 0.00098
Cs6 0.00037 -0.00067 -0.00025
Cs7 -0.00135 -0.00124 -0.00317
Cs8 -0.00115 0.00169 -0.00165
Cs9 -0.00087 0.00059 -0.00176
Cs10 -0.00005 -0.00050 0.00060
Cs11 -0.00036 -0.00014 -0.00047
Cs12 0.00150 0.00081 0.00177
Cs13 0.00127 0.00001 -0.00047
Cs14 -0.00576 -0.00475 0.00431
Cs15 -0.00252 0.00214 0.00291

Cs2 moved by 0.00041 0.01499 -0.00001
O1 0.00112 0.00010 0.00088
O2 0.00113 0.00239 0.00114
O3 0.00003 -0.00057 0.00188
O4 -0.00051 -0.00274 0.00071
O5 0.00154 -0.00023 -0.00110
O6 -0.00097 0.00421 -0.00406
O7 0.00261 -0.00469 0.00040
O8 -0.00228 0.00613 0.00035
O9 -0.00037 0.00006 -0.00013
O10 -0.00093 -0.00086 0.00133
O11 -0.00172 -0.00326 0.00031
O12 -0.00091 0.00141 0.00211
O13 -0.00048 0.00007 0.00100
O14 0.00048 0.00072 0.00481
O15 0.00048 0.00417 0.00110
O16 -0.00171 -0.00097 -0.00004
O17 -0.00037 0.00316 -0.00111
O18 -0.00117 -0.00121 -0.00460
O19 0.00050 -0.00325 -0.00068
O20 -0.00255 -0.00032 -0.00030
O21 0.00091 0.00026 0.00038
O22 0.00294 0.00408 -0.00074
O23 -0.00172 0.00497 -0.00094
O24 -0.00003 0.00017 -0.00226
Na1 0.00095 -0.00116 0.00112
Na2 -0.00125 0.00180 0.00057
Na3 0.00149 -0.00261 0.00204
P1 -0.00029 0.00115 -0.00068
V1 0.01361 0.00486 0.00819
V2 0.01012 0.00190 -0.00780
As1 -0.00728 0.00827 0.00423
Nb1 -0.00929 0.00406 -0.00882
Nb2 0.00059 0.00085 -0.00257
Cs1 0.00104 0.00031 -0.00148
Cs2 -0.00770 -0.04883 0.00438
Cs3 -0.00011 0.00009 0.00113
Cs4 0.00031 -0.00041 -0.00052
Cs5 0.00004 0.00999 0.00142
Cs6 0.00035 -0.00076 -0.00079
Cs7 0.00247 0.00126 0.00153
Cs8 -0.00181 0.00152 -0.00142
Cs9 -0.00073 0.00025 -0.00183
Cs10 -0.00113 0.00134 0.00047
Cs11 -0.00018 0.00031 -0.00055
Cs12 -0.00024 -0.00134 0.00178
Cs13 0.00120 -0.00003 -0.00002
Cs14 0.00461 0.00194 -0.00372
Cs15 -0.00276 0.00140 0.00292

Cs2 moved by -0.00041 -0.01499 0.00001
O1 0.00122 0.00008 0.00086
O2 0.00100 -0.00210 -0.00310
O3 0.00202 0.00235 -0.00341
O4 -0.00061 -0.00372 0.00079
O5 -0.00114 -0.00255 0.00039
O6 0.00066 -0.00423 0.00253
O7 0.00058 0.00091 0.00152
O8 0.00155 -0.00247 0.00042
O9 -0.00043 0.00036 0.00081
O10 -0.00328 -0.00176 0.00532
O11 0.00058 0.00439 -0.00212
O12 -0.00052 0.00188 0.00102
O13 -0.00052 0.00058 0.00128
O14 -0.00035 0.00056 -0.00025
O15 0.00209 -0.00301 -0.00246
O16 -0.00157 -0.00085 0.00019
O17 -0.00283 -0.00257 0.00215
O18 0.00101 0.00151 0.00158
O19 -0.00068 0.00356 0.00015
O20 0.00137 0.00332 -0.00131
O21 0.00084 0.00001 0.00070
O22 -0.00068 -0.00320 -0.00077
O23 0.00074 -0.00585 -0.00153
O24 0.00018 0.00026 -0.00089
Na1 0.00037 -0.00282 0.00100
Na2 -0.00105 -0.00148 0.00057
Na3 0.00074 0.00162 0.00200
P1 -0.00033 0.00094 -0.00177
V1 -0.01124 -0.01149 -0.00638
V2 -0.01277 -0.00259 0.00969
As1 0.00530 -0.00086 -0.00930
Nb1 0.00864 -0.00618 0.00683
Nb2 0.00027 0.00180 -0.00254
Cs1 0.00067 -0.00172 -0.00157
Cs2 0.00873 0.04888 -0.00450
Cs3 -0.00090 0.00183 0.00071
Cs4 -0.00016 0.00179 -0.00071
Cs5 0.00032 -0.01072 0.00067
Cs6 0.00039 -0.00069 -0.00047
Cs7 -0.00164 0.00049 -0.00239
Cs8 0.00330 -0.00305 0.00327
Cs9 -0.00027 0.00128 -0.00176
Cs10 -0.00037 -0.00128 0.00061
Cs11 0.00018 -0.00081 -0.00061
Cs12 0.00045 0.00205 0.00021
Cs13 0.00118 -0.00007 -0.00024
Cs14 -0.00538 -0.00160 0.00315
Cs15 0.00235 -0.00282 -0.00036

Cs2 moved by 0.00404 0.00004 0.01445
O1 0.00064 0.00017 -0.00081
O2 0.00199 0.00200 0.00453
O3 0.00160 0.00173 -0.00252
O4 -0.00079 -0.00293 -0.00118
O5 0.00255 -0.00168 0.00355
O6 0.00103 -0.00145 0.00292
O7 0.00280 -0.00329 0.00131
O8 -0.00127 0.00127 0.00312
O9 -0.00111 0.00078 -0.00329
O10 -0.00053 -0.00144 0.00194
O11 -0.00206 -0.00211 0.00382
O12 -0.00011 0.00088 -0.00078
O13 -0.00004 -0.00024 -0.00055
O14 -0.00089 0.00095 -0.00170
O15 0.00210 0.00031 0.00228
O16 -0.00163 -0.00104 -0.00185
O17 -0.00134 -0.00024 0.00430
O18 -0.00123 -0.00078 -0.00427
O19 -0.00114 0.00300 0.00179
O20 0.00076 0.00261 0.00497
O21 0.00128 0.00066 -0.00150
O22 -0.00237 0.00100 0.00138
O23 0.00083 -0.00035 0.00051
O24 0.00028 -0.00011 -0.00394
Na1 0.00080 -0.00199 0.00205
Na2 -0.00086 0.00031 -0.00172
Na3 0.00288 -0.00037 -0.00138
P1 -0.00084 0.00107 0.00220
V1 0.01047 0.00901 0.00387
V2 -0.01125 -0.00706 0.00072
As1 -0.00977 0.00836 -0.00058
Nb1 0.00964 -0.01215 0.00722
Nb2 0.00079 0.00125 0.00179
Cs1 0.00085 -0.00084 -0.00001
Cs2 -0.00514 0.00205 -0.04528
Cs3 -0.00032 0.00098 0.00261
Cs4 0.00005 0.00050 0.00334
Cs5 -0.00036 0.00038 -0.00317
Cs6 0.00028 -0.00069 0.00078
Cs7 0.00362 0.00360 0.00145
Cs8 0.00334 -0.00358 0.00196
Cs9 -0.00032 0.00056 -0.00013
Cs10 -0.00093 0.00004 0.00190
Cs11 0.00007 -0.00019 0.00081
Cs12 -0.00063 0.00116 0.00813
Cs13 0.00123 -0.00012 0.00155
Cs14 -0.00383 -0.00223 -0.00165
Cs15 -0.00112 0.00019 -0.00053

Cs2 moved by -0.00404 -0.00004 -0.01445
O1 0.00171 0.00002 0.00255
O2 0.00018 -0.00182 -0.00661
O3 0.00043 0.00005 0.00102
O4 -0.00033 -0.00352 0.00268
O5 -0.00219 -0.00107 -0.00427
O6 -0.00135 0.00155 -0.00460
O7 0.00039 -0.00047 0.00059
O8 0.00067 0.00240 -0.00226
O9 0.00032 -0.00035 0.00398
O10 -0.00369 -0.00117 0.00470
O11 0.00095 0.00323 -0.00562
O12 -0.00134 0.00241 0.00392
O13 -0.00097 0.00088 0.00284
O14 0.00104 0.00031 0.00625
O15 0.00046 0.00061 -0.00382
O16 -0.00166 -0.00079 0.00201
O17 -0.00188 0.00082 -0.00324
O18 0.00107 0.00108 0.00128
O19 0.00096 -0.00272 -0.00236
O20 -0.00198 0.00039 -0.00657
O21 0.00047 -0.00040 0.00259
O22 0.00460 -0.00011 -0.00296
O23 -0.00183 -0.00050 -0.00293
O24 -0.00013 0.00054 0.00081
Na1 0.00052 -0.00198 0.00005
Na2 -0.00143 0.00001 0.00287
Na3 -0.00066 -0.00063 0.00542
P1 0.00022 0.00103 -0.00467
V1 -0.00819 -0.01551 -0.00221
V2 0.00870 0.00631 0.00100
As1 0.00783 -0.00101 -0.00440
Nb1 -0.01038 0.01028 -0.00920
Nb2 0.00007 0.00139 -0.00691
Cs1 0.00086 -0.00057 -0.00304
Cs2 0.00626 -0.00210 0.04550
Cs3 -0.00069 0.00093 -0.00078
Cs4 0.00010 0.00088 -0.00464
Cs5 0.00074 -0.00096 0.00531
Cs6 0.00045 -0.00076 -0.00205
Cs7 -0.00285 -0.00192 -0.00232
Cs8 -0.00186 0.00201 -0.00013
Cs9 -0.00067 0.00097 -0.00346
Cs10 -0.00057 0.00002 -0.00084
Cs11 -0.00008 -0.00030 -0.00197
Cs12 0.00080 -0.00042 -0.00597
Cs13 0.00115 0.00002 -0.00182
Cs14 0.00298 0.00258 0.00118
Cs15 0.00077 -0.00163 0.00305

Cs3 moved by 0.01500 0.00000 0.00000
O1 -0.00280 -0.00010 0.00046
O2 0.00101 0.00024 -0.00082
O3 0.00282 0.00416 -0.00132
O4 0.00418 -0.00368 -0.00441
O5 0.00031 -0.00144 -0.00061
O6 -0.00425 0.00095 -0.00058
O7 0.00158 -0.00177 0.00086
O8 0.00239 0.00109 0.00026
O9 0.00005 -0.00039 0.00284
O10 -0.00211 -0.00129 0.00307
O11 0.00062 0.00225 -0.00309
O12 0.00010 -0.00128 0.00220
O13 0.00065 -0.00215 -0.00124
O14 -0.00006 0.00054 0.00313
O15 -0.00266 0.00073 -0.00119
O16 -0.00511 -0.00169 -0.00160
O17 -0.00182 0.00020 0.00071
O18 0.00284 -0.00093 -0.00139
O19 -0.00010 0.00039 0.00022
O20 0.00091 0.00265 0.00193
O21 0.00362 0.00176 0.00012
O22 0.00119 0.00019 -0.00009
O23 0.00637 -0.00110 -0.00861
O24 0.00541 0.00586 -0.00077
Na1 -0.00177 -0.00145 0.00119
Na2 -0.00183 -0.00006 0.00051
Na3 -0.00039 -0.00021 0.00147
P1 0.00603 0.00914 0.00917
V1 0.00691 -0.01226 0.01140
V2 0.00481 -0.01099 -0.00704
As1 -0.00093 0.00357 -0.00229
Nb1 -0.00007 -0.00109 -0.00178
Nb2 0.00642 0.00864 -0.00905
Cs1 0.00046 -0.00052 -0.00153
Cs2 0.00171 0.00049 -0.00012
Cs3 -0.05401 0.00225 0.00542
Cs4 -0.00065 0.00052 -0.00081
Cs5 0.00085 -0.00066 0.00097
Cs6 0.00120 -0.00576 0.00461
Cs7 0.00050 0.00084 -0.00087
Cs8 0.00146 0.00369 0.00453
Cs9 0.00051 0.00047 -0.00160
Cs10 0.00111 0.00002 0.00069
Cs11 0.00044 -0.00006 -0.00055
Cs12 0.01036 -0.00013 0.00190
Cs13 0.00222 -0.00408 -0.00418
Cs14 -0.00047 0.00023 0.00019
Cs15 -0.00001 0.00217 -0.00231

Cs3 moved by -0.01500 0.00000 0.00000
O1 0.00514 0.00030 0.00126
O2 0.00108 0.00020 -0.00093
O3 -0.00070 -0.00238 -0.00024
O4 -0.00553 -0.00286 0.00624
O5 0.00004 -0.00130 -0.00006
O6 0.00403 -0.00068 -0.00124
O7 0.00162 -0.00200 0.00105
O8 -0.00320 0.00254 0.00035
O9 -0.00085 0.00081 -0.00217
O10 -0.00211 -0.00132 0.00359
O11 -0.00173 -0.00112 0.00128
O12 -0.00158 0.00458 0.00096
O13 -0.00165 0.00278 0.00352
O14 0.00019 0.00073 0.00142
O15 0.00510 0.00003 -0.00046
O16 0.00185 -0.00015 0.00175
O17 -0.00134 0.00014 0.00061
O18 -0.00305 0.00136 -0.00167
O19 -0.00009 -0.00009 -0.00077
O20 -0.00210 0.00036 -0.00353
O21 -0.00178 -0.00141 0.00106
O22 0.00108 0.00064 -0.00138
O23 -0.00704 0.00015 0.00572
O24 -0.00500 -0.00508 -0.00226
Na1 0.00307 -0.00254 0.00092
Na2 -0.00046 0.00037 0.00063
Na3 0.00260 -0.00078 0.00260
P1 -0.00665 -0.00695 -0.01151
V1 -0.00467 0.00566 -0.00983
V2 -0.00734 0.01011 0.00872
As1 -0.00109 0.00382 -0.00274
Nb1 -0.00049 -0.00098 -0.00012
Nb2 -0.00555 -0.00608 0.00401
Cs1 0.00125 -0.00089 -0.00152
Cs2 -0.00056 -0.00025 0.00013
Cs3 0.05261 -0.00067 -0.00354
Cs4 0.00080 0.00085 -0.00044
Cs5 -0.00048 0.00005 0.00116
Cs6 -0.00052 0.00428 -0.00584
Cs7 0.00034 0.00089 0.00003
Cs8 0.00001 -0.00526 -0.00273
Cs9 -0.00151 0.00106 -0.00198
Cs10 -0.00261 0.00004 0.00038
Cs11 -0.00045 -0.00044 -0.00060
Cs12 -0.01012 0.00086 0.00011
Cs13 0.00019 0.00402 0.00396
Cs14 -0.00038 0.00012 -0.00070
Cs15 -0.00037 -0.00357 0.00483

Cs3 moved by 0.00041 0.01499 -0.00001
O1 0.00057 -0.00030 0.00098
O2 0.00097 0.00010 -0.00084
O3 0.00386 -0.00240 -0.00325
O4 0.00033 -0.00029 0.00008
O5 -0.00002 -0.00127 -0.00074
O6 0.00204 -0.00062 -0.00132
O7 0.00160 -0.00227 0.00103
O8 -0.00148 0.00858 0.00159
O9 -0.00034 -0.00068 0.00239
O10 -0.00207 -0.00132 0.00359
O11 -0.00106 -0.00256 0.00136
O12 -0.00369 -0.00296 0.00432
O13 -0.00048 -0.00272 -0.00169
O14 0.00013 0.00081 0.00185
O15 0.00379 0.00022 -0.00032
O16 -0.00387 -0.00125 -0.00210
O17 -0.00164 0.00024 0.00077
O18 -0.00034 0.00714 -0.00049
O19 -0.00014 -0.00019 -0.00001
O20 -0.00103 0.00007 -0.00331
O21 0.00228 0.00471 -0.00054
O22 0.00108 0.00091 -0.00064
O23 -0.00116 0.00392 -0.00079
O24 0.00472 0.00890 -0.00119
Na1 0.00085 0.00502 0.00143
Na2 -0.00091 0.00092 0.00070
Na3 0.00156 -0.00168 0.00304
P1 0.00678 0.00531 0.01200
V1 -0.00782 0.00028 -0.01463
V2 -0.00975 0.00303 0.01111
As1 -0.00078 0.00429 -0.00246
Nb1 -0.00014 -0.00115 -0.00111
Nb2 0.00636 0.00346 -0.00982
Cs1 0.00073 -0.00020 -0.00150
Cs2 0.00012 -0.00072 0.00017
Cs3 -0.00063 -0.05450 0.00190
Cs4 -0.00010 0.00005 -0.00080
Cs5 -0.00004 0.00048 0.00109
Cs6 -0.00531 0.00616 -0.00951
Cs7 0.00041 0.00084 -0.00035
Cs8 0.00566 0.00724 0.00747
Cs9 -0.00027 -0.00003 -0.00171
Cs10 -0.00073 0.00232 0.00043
Cs11 0.00005 0.00038 -0.00052
Cs12 0.00074 -0.00251 0.00094
Cs13 -0.00263 0.00282 0.00518
Cs14 -0.00048 0.00003 -0.00069
Cs15 0.00228 0.00141 -0.00310

Cs3 moved by -0.00041 -0.01499 0.00001
O1 0.00177 0.00048 0.00075
O2 0.00111 0.00034 -0.00091
O3 -0.00179 0.00403 0.00172
O4 -0.00144 -0.00620 0.00141
O5 0.00037 -0.00147 0.00008
O6 -0.00228 0.00088 -0.00051
O7 0.00160 -0.00150 0.00088
O8 0.00074 -0.00494 -0.00084
O9 -0.00046 0.00110 -0.00171
O10 -0.00215 -0.00130 0.00307
O11 -0.00005 0.00368 -0.00316
O12 0.00230 0.00622 -0.00123
O13 -0.00055 0.00337 0.00394
O14 0.00000 0.00047 0.00270
O15 -0.00130 0.00056 -0.00135
O16 0.00058 -0.00057 0.00224
O17 -0.00153 0.00010 0.00055
O18 -0.00010 -0.00623 -0.00270
O19 -0.00005 0.00050 -0.00054
O20 -0.00017 0.00295 0.00172
O21 -0.00049 -0.00439 0.00162
O22 0.00120 -0.00008 -0.00083
O23 0.00016 -0.00478 -0.00165
O24 -0.00412 -0.00798 -0.00182
Na1 0.00048 -0.00893 0.00071
Na2 -0.00138 -0.00061 0.00044
Na3 0.00066 0.00069 0.00102
P1 -0.00727 -0.00324 -0.01431
V1 0.00985 -0.00696 0.01610
V2 0.00735 -0.00373 -0.00947
As1 -0.00124 0.00310 -0.00258
Nb1 -0.00042 -0.00092 -0.00080
Nb2 -0.00556 -0.00073 0.00479
Cs1 0.00098 -0.00122 -0.00155
Cs2 0.00103 0.00097 -0.00015
Cs3 -0.00062 0.05556 0.00001
Cs4 0.00025 0.00133 -0.00046
Cs5 0.00042 -0.00109 0.00103
Cs6 0.00618 -0.00771 0.00847
Cs7 0.00044 0.00090 -0.00050
Cs8 -0.00436 -0.00894 -0.00584
Cs9 -0.00072 0.00156 -0.00188
Cs10 -0.00076 -0.00226 0.00065
Cs11 -0.00005 -0.00088 -0.00064
Cs12 -0.00054 0.00322 0.00109
Cs13 0.00493 -0.00289 -0.00533
Cs14 -0.00038 0.00032 0.00018
Cs15 -0.00260 -0.00282 0.00557

Cs3 moved by 0.00404 0.00004 0.01445
O1 0.00196 0.00069 0.00184
O2 0.00088 0.00042 -0.00288
O3 0.00061 -0.00181 0.00578
O4 -0.00273 -0.00145 0.00668
O5 -0.00046 -0.00202 -0.00310
O6 0.00172 -0.00063 -0.00039
O7 0.00151 -0.00180 -0.00085
O8 -0.00089 0.00404 0.00451
O9 -0.00031 0.00101 -0.00216
O10 -0.00187 -0.00061 0.00068
O11 -0.00004 0.00279 -0.00400
O12 -0.00063 0.00453 0.00611
O13 -0.00076 -0.00248 0.00096
O14 -0.00021 0.00014 -0.00140
O15 -0.00302 0.00095 -0.00062
O16 -0.00516 -0.00285 0.00080
O17 -0.00181 0.00013 -0.00099
O18 0.00173 0.00135 0.00681
O19 0.00017 -0.00041 -0.00183
O20 -0.00041 0.00078 -0.00254
O21 0.00131 -0.00048 0.00513
O22 0.00201 0.00141 -0.00308
O23 -0.00331 -0.00215 0.00583
O24 0.00158 0.00097 0.00593
Na1 -0.00003 -0.00152 -0.00210
Na2 -0.00128 -0.00003 0.00192
Na3 0.00039 0.00047 0.00681
P1 0.01055 0.01503 -0.00173
V1 0.01255 -0.02072 0.00766
V2 -0.00670 0.00990 0.00094
As1 -0.00061 0.00363 0.00152
Nb1 -0.00087 -0.00123 0.00348
Nb2 -0.00441 -0.00663 -0.00084
Cs1 0.00092 -0.00069 0.00023
Cs2 0.00102 0.00042 0.00162
Cs3 -0.01056 0.00181 -0.06295
Cs4 -0.00021 0.00036 0.00305
Cs5 0.00039 -0.00048 0.00244
Cs6 0.00616 -0.01122 0.00579
Cs7 0.00025 0.00092 0.00114
Cs8 0.00424 0.00584 0.00296
Cs9 0.00013 0.00050 -0.00018
Cs10 -0.00011 0.00017 -0.00221
Cs11 0.00007 -0.00019 0.00077
Cs12 0.00212 0.00014 -0.00316
Cs13 -0.00259 0.00472 0.00147
Cs14 -0.00025 0.00021 0.00165
Cs15 -0.00302 -0.00396 0.00248

Cs3 moved by -0.00404 -0.00004 -0.01445
O1 0.00038 -0.00051 -0.00010
O2 0.00121 0.00003 0.00112
O3 0.00145 0.00358 -0.00733
O4 0.00139 -0.00505 -0.00497
O5 0.00081 -0.00070 0.00244
O6 -0.00193 0.00089 -0.00145
O7 0.00169 -0.00196 0.00277
O8 -0.00012 -0.00032 -0.00441
O9 -0.00048 -0.00059 0.00286
O10 -0.00235 -0.00200 0.00597
O11 -0.00108 -0.00169 0.00221
O12 -0.00082 -0.00125 -0.00295
O13 -0.00025 0.00309 0.00134
O14 0.00035 0.00112 0.00594
O15 0.00553 -0.00018 -0.00105
O16 0.00187 0.00101 -0.00063
O17 -0.00136 0.00021 0.00230
O18 -0.00193 -0.00104 -0.00993
O19 -0.00036 0.00071 0.00128
O20 -0.00080 0.00223 0.00091
O21 0.00072 0.00093 -0.00357
O22 0.00026 -0.00058 0.00162
O23 0.00258 0.00128 -0.00853
O24 -0.00140 -0.00050 -0.00898
Na1 0.00134 -0.00247 0.00420
Na2 -0.00101 0.00035 -0.00077
Na3 0.00185 -0.00149 -0.00284
P1 -0.01100 -0.01271 -0.00077
V1 -0.01060 0.01441 -0.00612
V2 0.00419 -0.01066 0.00093
As1 -0.00141 0.00375 -0.00656
Nb1 0.00030 -0.00084 -0.00539
Nb2 0.00526 0.00925 -0.00432
Cs1 0.00078 -0.00072 -0.00328
Cs2 0.00010 -0.00018 -0.00161
Cs3 0.00953 -0.00021 0.06496
Cs4 0.00035 0.00101 -0.00426
Cs5 -0.00002 -0.00013 -0.00032
Cs6 -0.00528 0.00947 -0.00689
Cs7 0.00059 0.00081 -0.00199
Cs8 -0.00286 -0.00751 -0.00116
Cs9 -0.00112 0.00103 -0.00341
Cs10 -0.00139 -0.00011 0.00328
Cs11 -0.00007 -0.00031 -0.00193
Cs12 -0.00193 0.00058 0.00518
Cs13 0.00491 -0.00477 -0.00173
Cs14 -0.00060 0.00014 -0.00216
Cs15 0.00269 0.00257 0.00007

Cs4 moved by 0.01500 0.00000 0.00000
O1 -0.00239 -0.00008 0.00058
O2 0.00448 0.00065 -0.00177
O3 0.00095 0.00083 -0.00006
O4 0.00056 -0.00327 -0.00030
O5 -0.00053 -0.00098 -0.00254
O6 -0.00011 0.00014 -0.00096
O7 0.00157 -0.00005 0.00012
O8 -0.00035 0.00160 0.00013
O9 0.00045 -0.00223 -0.00011
O10 -0.00003 -0.00177 0.00292
O11 -0.00050 0.00060 -0.00153
O12 0.00063 0.00074 -0.00004
O13 -0.00022 -0.00114 0.00174
O14 0.00237 -0.00087 0.00346
O15 0.00135 0.00037 -0.00088
O16 -0.00372 -0.00176 0.00050
O17 0.00307 0.00017 0.00149
O18 -0.00009 0.00001 -0.00222
O19 -0.00105 0.00177 0.00062
O20 -0.00064 0.00160 -0.00026
O21 0.00409 0.00121 -0.00252
O22 -0.00060 0.00036 0.00105
O23 -0.00045 -0.00054 -0.00118
O24 -0.00034 -0.00030 0.00012
Na1 0.00012 -0.00192 0.00094
Na2 -0.00045 0.00004 0.00056
Na3 0.00167 -0.00036 0.00197
P1 0.00311 0.00517 -0.00526
V1 0.00100 -0.00330 0.00147
V2 -0.00125 -0.00025 0.00040
As1 -0.00001 -0.00389 0.00695
Nb1 0.00221 -0.00842 -0.01153
Nb2 0.00568 0.00780 0.00539
Cs1 -0.00127 -0.00043 -0.00168
Cs2 -0.00008 0.00037 0.00015
Cs3 -0.00123 0.00081 0.00083
Cs4 -0.03609 0.01085 0.00441
Cs5 -0.00032 -0.00053 0.00109
Cs6 0.00171 -0.00542 -0.00590
Cs7 0.00354 0.00371 -0.00385
Cs8 0.00071 -0.00079 0.00127
Cs9 0.00885 0.00190 -0.00203
Cs10 -0.00039 0.00017 0.00060
Cs11 0.00148 -0.00063 -0.00069
Cs12 0.00060 0.00017 0.00107
Cs13 0.00120 -0.00290 0.00286
Cs14 0.00088 0.00149 0.00165
Cs15 -0.00016 -0.00073 0.00094

Cs4 moved by -0.01500 0.00000 0.00000
O1 0.00472 0.00027 0.00117
O2 -0.00234 -0.00022 0.00002
O3 0.00110 0.00096 -0.00146
O4 -0.00178 -0.00322 0.00170
O5 0.00090 -0.00174 0.00186
O6 -0.00012 0.00013 -0.00087
O7 0.00164 -0.00371 0.00178
O8 -0.00038 0.00196 0.00060
O9 -0.00134 0.00261 0.00074
O10 -0.00388 -0.00103 0.00382
O11 -0.00061 0.00052 -0.00027
O12 -0.00207 0.00255 0.00317
O13 -0.00077 0.00177 0.00053
O14 -0.00252 0.00239 0.00113
O15 0.00114 0.00040 -0.00079
O16 0.00045 -0.00009 -0.00032
O17 -0.00629 0.00021 -0.00016
O18 -0.00006 0.00030 -0.00078
O19 0.00087 -0.00148 -0.00117
O20 -0.00055 0.00141 -0.00134
O21 -0.00221 -0.00084 0.00340
O22 0.00286 0.00046 -0.00253
O23 -0.00052 -0.00028 -0.00130
O24 0.00049 0.00073 -0.00326
Na1 0.00119 -0.00205 0.00117
Na2 -0.00184 0.00027 0.00058
Na3 0.00056 -0.00064 0.00208
P1 -0.00375 -0.00306 0.00276
V1 0.00116 -0.00337 0.00019
V2 -0.00128 -0.00050 0.00138
As1 -0.00211 0.01120 -0.01189
Nb1 -0.00269 0.00642 0.00972
Nb2 -0.00480 -0.00524 -0.01059
Cs1 0.00297 -0.00099 -0.00137
Cs2 0.00122 -0.00013 -0.00016
Cs3 0.00022 0.00111 0.00101
Cs4 0.03629 -0.00941 -0.00547
Cs5 0.00070 -0.00008 0.00102
Cs6 -0.00100 0.00392 0.00458
Cs7 -0.00272 -0.00204 0.00307
Cs8 0.00074 -0.00074 0.00055
Cs9 -0.00982 -0.00035 -0.00161
Cs10 -0.00111 -0.00011 0.00046
Cs11 -0.00148 0.00013 -0.00046
Cs12 -0.00040 0.00056 0.00094
Cs13 0.00120 0.00282 -0.00314
Cs14 -0.00174 -0.00112 -0.00214
Cs15 -0.00020 -0.00069 0.00160

Cs4 moved by 0.00041 0.01499 -0.00001
O1 0.00038 -0.00009 0.00040
O2 0.00063 0.00388 -0.00366
O3 0.00115 0.00078 -0.00137
O4 -0.00017 0.00240 0.00036
O5 0.00154 -0.00112 0.00188
O6 0.00003 0.00007 -0.00090
O7 0.00235 -0.00507 0.00130
O8 -0.00035 0.00208 0.00033
O9 -0.00222 -0.00062 -0.00209
O10 -0.00121 0.00026 0.00331
O11 -0.00048 0.00017 -0.00103
O12 -0.00052 0.00007 0.00019
O13 -0.00135 -0.00221 0.00238
O14 0.00012 0.00239 0.00177
O15 0.00137 0.00038 -0.00085
O16 -0.00256 -0.00148 0.00030
O17 -0.00199 0.00088 -0.00099
O18 -0.00001 0.00009 -0.00091
O19 0.00100 -0.00355 -0.00135
O20 -0.00042 0.00131 -0.00035
O21 0.00161 0.00180 -0.00056
O22 0.00229 0.00331 -0.00226
O23 -0.00059 0.00009 -0.00128
O24 -0.00016 -0.00012 -0.00016
Na1 0.00059 -0.00130 0.00091
Na2 -0.00146 0.00091 0.00038
Na3 0.00088 -0.00111 0.00191
P1 0.00225 0.00395 -0.00468
V1 0.00093 -0.00345 0.00070
V2 -0.00153 -0.00087 0.00090
As1 -0.00835 0.01034 -0.01021
Nb1 -0.00892 0.00414 0.01016
Nb2 0.00610 0.00229 0.00699
Cs1 0.00089 0.00860 -0.00121
Cs2 0.00080 -0.00098 -0.00025
Cs3 -0.00069 0.00032 0.00063
Cs4 0.00932 -0.03711 -0.00179
Cs5 0.00049 0.00075 0.00092
Cs6 -0.00366 0.00326 0.00580
Cs7 0.00386 0.00198 -0.00349
Cs8 0.00074 -0.00067 0.00088
Cs9 -0.00099 -0.00179 -0.00153
Cs10 -0.00069 0.00059 0.00049
Cs11 -0.00023 0.00156 -0.00044
Cs12 0.00026 -0.00011 0.00094
Cs13 -0.00154 0.00339 -0.00488
Cs14 0.00072 0.00025 0.00098
Cs15 -0.00017 -0.00065 0.00144

Cs4 moved by -0.00041 -0.01499 0.00001
O1 0.00197 0.00027 0.00134
O2 0.00150 -0.00364 0.00217
O3 0.00090 0.00101 -0.00016
O4 -0.00100 -0.00891 0.00112
O5 -0.00120 -0.00162 -0.00256
O6 -0.00025 0.00020 -0.00093
O7 0.00084 0.00129 0.00060
O8 -0.00039 0.00149 0.00039
O9 0.00131 0.00083 0.00275
O10 -0.00294 -0.00295 0.00339
O11 -0.00063 0.00096 -0.00078
O12 -0.00091 0.00322 0.00294
O13 0.00032 0.00287 -0.00005
O14 -0.00009 -0.00099 0.00283
O15 0.00110 0.00040 -0.00082
O16 -0.00071 -0.00032 -0.00015
O17 -0.00122 -0.00043 0.00238
O18 -0.00015 0.00022 -0.00209
O19 -0.00118 0.00384 0.00079
O20 -0.00078 0.00170 -0.00126
O21 0.00021 -0.00147 0.00155
O22 -0.00001 -0.00247 0.00079
O23 -0.00038 -0.00092 -0.00122
O24 0.00031 0.00058 -0.00299
Na1 0.00072 -0.00267 0.00121
Na2 -0.00083 -0.00059 0.00077
Na3 0.00134 0.00011 0.00213
P1 -0.00286 -0.00196 0.00222
V1 0.00124 -0.00322 0.00097
V2 -0.00100 0.00012 0.00090
As1 0.00643 -0.00295 0.00525
Nb1 0.00825 -0.00621 -0.01194
Nb2 -0.00529 0.00043 -0.01221
Cs1 0.00084 -0.00991 -0.00182
Cs2 0.00034 0.00122 0.00027
Cs3 -0.00032 0.00160 0.00123
Cs4 -0.00893 0.03866 0.00029
Cs5 -0.00011 -0.00136 0.00121
Cs6 0.00448 -0.00474 -0.00720
Cs7 -0.00307 -0.00024 0.00268
Cs8 0.00071 -0.00086 0.00095
Cs9 -0.00002 0.00331 -0.00205
Cs10 -0.00080 -0.00053 0.00058
Cs11 0.00023 -0.00206 -0.00072
Cs12 -0.00006 0.00084 0.00108
Cs13 0.00386 -0.00346 0.00453
Cs14 -0.00156 0.00008 -0.00148
Cs15 -0.00019 -0.00077 0.00110

Cs4 moved by 0.00404 0.00004 0.01445
O1 -0.00115 -0.00048 0.00064
O2 0.00129 -0.00159 0.00395
O3 0.00189 0.00153 -0.00347
O4 -0.00248 -0.00576 0.00124
O5 -0.00184 -0.00076 -0.00257
O6 0.00031 0.00030 -0.00242
O7 0.00025 0.00064 0.00146
O8 -0.00058 0.00129 -0.00145
O9 -0.00052 -0.00334 0.00705
O10 -0.00358 -0.00171 0.00769
O11 -0.00017 0.00125 -0.00328
O12 -0.00018 0.00044 -0.00112
O13 -0.00007 0.00233 0.00156
O14 0.00138 0.00096 0.01013
O15 0.00087 0.00025 -0.00231
O16 0.00025 0.00041 0.00012
O17 0.00212 -0.00143 0.00216
O18 -0.00089 -0.00025 -0.00500
O19 0.00020 -0.00103 -0.00080
O20 -0.00132 0.00098 -0.00326
O21 0.00063 0.00028 0.00370
O22 0.00163 -0.00038 -0.00177
O23 -0.00003 -0.00061 -0.00277
O24 0.00050 0.00128 -0.00412
Na1 0.00053 -0.00198 0.00230
Na2 -0.00093 0.00002 0.00164
Na3 0.00136 -0.00057 0.00338
P1 -0.00420 -0.00488 0.00333
V1 0.00147 -0.00320 0.00455
V2 -0.00171 -0.00031 0.00425
As1 0.00969 -0.00562 0.00280
Nb1 -0.01024 0.00604 -0.00233
Nb2 0.00914 0.01335 0.00221
Cs1 -0.00008 -0.00055 -0.00540
Cs2 0.00029 0.00028 0.00409
Cs3 -0.00087 0.00076 0.00458
Cs4 -0.00487 0.00238 -0.04262
Cs5 0.00005 -0.00053 0.00265
Cs6 -0.00411 0.00488 0.00306
Cs7 -0.00247 -0.00118 -0.00060
Cs8 0.00086 -0.00075 0.00257
Cs9 0.00160 0.00155 -0.00514
Cs10 -0.00070 0.00003 0.00189
Cs11 0.00057 -0.00050 -0.00312
Cs12 0.00027 0.00031 0.00273
Cs13 0.00406 -0.00549 0.00310
Cs14 0.00201 0.00207 0.00192
Cs15 -0.00023 -0.00075 0.00277

Cs4 moved by -0.00404 -0.00004 -0.01445
O1 0.00352 0.00067 0.00109
O2 0.00086 0.00172 -0.00538
O3 0.00015 0.00026 0.00194
O4 0.00115 -0.00074 -0.00008
O5 0.00217 -0.00196 0.00191
O6 -0.00053 -0.00002 0.00058
O7 0.00295 -0.00440 0.00046
O8 -0.00015 0.00227 0.00218
O9 -0.00033 0.00376 -0.00649
O10 -0.00057 -0.00098 -0.00098
O11 -0.00095 -0.00013 0.00148
O12 -0.00126 0.00285 0.00426
O13 -0.00093 -0.00170 0.00071
O14 -0.00126 0.00034 -0.00555
O15 0.00161 0.00052 0.00063
O16 -0.00353 -0.00223 0.00003
O17 -0.00530 0.00193 -0.00062
O18 0.00073 0.00055 0.00201
O19 -0.00039 0.00134 0.00026
O20 0.00013 0.00204 0.00167
O21 0.00128 0.00008 -0.00282
O22 0.00064 0.00119 0.00033
O23 -0.00094 -0.00021 0.00028
O24 -0.00037 -0.00085 0.00097
Na1 0.00079 -0.00200 -0.00018
Na2 -0.00136 0.00029 -0.00050
Na3 0.00087 -0.00043 0.00066
P1 0.00361 0.00699 -0.00578
V1 0.00069 -0.00346 -0.00289
V2 -0.00082 -0.00045 -0.00246
As1 -0.01158 0.01284 -0.00781
Nb1 0.00965 -0.00808 0.00030
Nb2 -0.00843 -0.01091 -0.00739
Cs1 0.00178 -0.00088 0.00234
Cs2 0.00084 -0.00004 -0.00403
Cs3 -0.00013 0.00116 -0.00278
Cs4 0.00506 -0.00056 0.04159
Cs5 0.00031 -0.00009 -0.00053
Cs6 0.00493 -0.00643 -0.00435
Cs7 0.00330 0.00291 -0.00027
Cs8 0.00059 -0.00078 -0.00075
Cs9 -0.00262 -0.00002 0.00158
Cs10 -0.00080 0.00003 -0.00082
Cs11 -0.00057 0.00000 0.00197
Cs12 -0.00008 0.00041 -0.00071
Cs13 -0.00174 0.00552 -0.00341
Cs14 -0.00282 -0.00169 -0.00242
Cs15 -0.00014 -0.00067 -0.00024

Cs5 moved by 0.01500 0.00000 0.00000
O1 0.00126 0.00008 0.00093
O2 0.00424 0.00059 -0.00197
O3 -0.00056 0.00039 0.00160
O4 -0.00057 -0.00321 0.00067
O5 -0.00194 -0.00400 0.00082
O6 0.00417 0.00019 -0.00033
O7 0.00295 -0.00303 0.00253
O8 -0.00175 0.00426 0.00037
O9 -0.00022 0.00010 -0.00037
O10 -0.00265 -0.00272 0.00518
O11 0.00310 0.00147 -0.00228
O12 -0.00067 0.00142 0.00083
O13 -0.00059 0.00036 0.00131
O14 -0.00044 0.00034 -0.00050
O15 0.00720 0.00147 -0.00197
O16 -0.00159 -0.00090 0.00016
O17 0.00406 -0.00081 0.00053
O18 -0.00141 -0.00003 -0.00458
O19 0.00180 -0.00210 -0.00140
O20 -0.00276 0.00462 0.00265
O21 0.00081 0.00007 0.00062
O22 -0.00068 -0.00075 -0.00033
O23 -0.00087 0.00167 -0.00071
O24 0.00000 0.00010 -0.00096
Na1 0.00134 -0.00176 0.00107
Na2 0.00609 0.00041 0.00045
Na3 0.00286 -0.00085 0.00219
P1 -0.00030 0.00106 -0.00162
V1 0.00378 -0.01446 0.01237
V2 0.00032 -0.00751 -0.00929
As1 0.00168 0.01355 -0.01158
Nb1 0.00166 0.01098 0.00782
Nb2 0.00027 0.00144 -0.00199
Cs1 -0.00078 -0.00095 -0.00224
Cs2 -0.00150 0.00002 0.00001
Cs3 0.00016 0.00071 0.00094
Cs4 -0.00043 0.00100 -0.00062
Cs5 -0.04186 -0.00315 -0.00112
Cs6 0.00037 -0.00077 -0.00093
Cs7 0.00294 -0.00261 0.00306
Cs8 0.00381 0.00186 0.00510
Cs9 -0.00013 0.00094 -0.00178
Cs10 -0.00164 0.00054 0.00036
Cs11 0.00071 -0.00051 -0.00066
Cs12 -0.00043 -0.00001 0.00096
Cs13 0.00110 -0.00013 0.00026
Cs14 0.00202 -0.00336 -0.00222
Cs15 0.00510 0.00392 -0.00341

Cs5 moved by -0.01500 0.00000 0.00000
O1 0.00108 0.00010 0.00081
O2 -0.00215 -0.00017 0.00021
O3 0.00260 0.00140 -0.00313
O4 -0.00056 -0.00324 0.00082
O5 0.00232 0.00125 -0.00148
O6 -0.00447 0.00007 -0.00154
O7 0.00046 -0.00071 -0.00076
O8 0.00102 -0.00068 0.00035
O9 -0.00058 0.00032 0.00105
O10 -0.00155 0.00010 0.00147
O11 -0.00372 -0.00053 0.00065
O12 -0.00077 0.00187 0.00229
O13 -0.00042 0.00028 0.00097
O14 0.00058 0.00093 0.00506
O15 -0.00465 -0.00066 0.00027
O16 -0.00169 -0.00093 -0.00001
O17 -0.00728 0.00118 0.00077
O18 0.00125 0.00033 0.00157
O19 -0.00238 0.00233 0.00068
O20 0.00138 -0.00158 -0.00425
O21 0.00094 0.00019 0.00046
O22 0.00295 0.00159 -0.00114
O23 -0.00010 -0.00249 -0.00178
O24 0.00014 0.00032 -0.00218
Na1 -0.00002 -0.00222 0.00105
Na2 -0.00834 -0.00008 0.00067
Na3 -0.00064 -0.00015 0.00185
P1 -0.00031 0.00104 -0.00084
V1 -0.00164 0.00764 -0.01055
V2 -0.00277 0.00684 0.01120
As1 -0.00373 -0.00607 0.00644
Nb1 -0.00217 -0.01319 -0.00983
Nb2 0.00059 0.00120 -0.00312
Cs1 0.00248 -0.00045 -0.00077
Cs2 0.00264 0.00019 -0.00001
Cs3 -0.00117 0.00121 0.00090
Cs4 0.00058 0.00037 -0.00063
Cs5 0.04214 0.00289 0.00329
Cs6 0.00037 -0.00069 -0.00033
Cs7 -0.00211 0.00440 -0.00397
Cs8 -0.00234 -0.00334 -0.00321
Cs9 -0.00087 0.00059 -0.00181
Cs10 0.00015 -0.00048 0.00069
Cs11 -0.00071 0.00001 -0.00050
Cs12 0.00063 0.00074 0.00106
Cs13 0.00128 0.00003 -0.00052
Cs14 -0.00287 0.00366 0.00168
Cs15 -0.00556 -0.00546 0.00607

Cs5 moved by 0.00041 0.01499 -0.00001
O1 0.00122 0.00014 0.00083
O2 0.00154 0.00536 -0.00467
O3 0.00214 0.00216 -0.00339
O4 -0.00062 -0.00366 0.00073
O5 -0.00245 -0.00263 0.00078
O6 -0.00004 0.00373 0.00235
O7 0.00051 0.00218 0.00127
O8 0.00072 -0.00211 0.00003
O9 -0.00050 0.00048 0.00091
O10 -0.00327 -0.00174 0.00512
O11 0.00060 0.00446 -0.00174
O12 -0.00055 0.00191 0.00115
O13 -0.00047 0.00049 0.00119
O14 -0.00047 0.00021 -0.00052
O15 0.00177 0.00287 -0.00184
O16 -0.00156 -0.00091 0.00015
O17 -0.00243 0.00293 0.00164
O18 0.00098 0.00089 0.00155
O19 -0.00089 0.00515 0.00051
O20 0.00244 0.00270 -0.00133
O21 0.00084 -0.00004 0.00067
O22 0.00043 -0.00303 0.00002
O23 0.00037 -0.00452 -0.00154
O24 0.00021 0.00018 -0.00093
Na1 0.00036 -0.00277 0.00097
Na2 -0.00106 -0.00205 0.00054
Na3 0.00079 0.00117 0.00198
P1 -0.00037 0.00107 -0.00168
V1 -0.01017 0.00282 -0.00782
V2 -0.00970 0.00518 0.00918
As1 0.00904 0.00478 -0.01126
Nb1 0.01143 0.00594 0.00795
Nb2 0.00031 0.00169 -0.00259
Cs1 0.00069 -0.00265 -0.00078
Cs2 0.00114 0.01051 0.00052
Cs3 -0.00084 0.00174 0.00083
Cs4 -0.00017 0.00176 -0.00080
Cs5 -0.00397 -0.05120 0.00213
Cs6 0.00037 -0.00073 -0.00045
Cs7 -0.00296 0.00253 -0.00338
Cs8 0.00314 -0.00121 0.00326
Cs9 -0.00028 0.00131 -0.00177
Cs10 -0.00038 -0.00150 0.00046
Cs11 0.00020 -0.00087 -0.00055
Cs12 0.00037 0.00130 0.00103
Cs13 0.00119 -0.00004 -0.00018
Cs14 -0.00367 0.00295 0.00151
Cs15 0.00402 0.00105 -0.00210

Cs5 moved by -0.00041 -0.01499 0.00001
O1 0.00113 0.00005 0.00090
O2 0.00063 -0.00464 0.00262
O3 -0.00009 -0.00037 0.00186
O4 -0.00050 -0.00279 0.00076
O5 0.00278 -0.00007 -0.00144
O6 -0.00027 -0.00329 -0.00394
O7 0.00270 -0.00590 0.00062
O8 -0.00147 0.00566 0.00068
O9 -0.00030 -0.00005 -0.00022
O10 -0.00095 -0.00086 0.00153
O11 -0.00170 -0.00339 0.00000
O12 -0.00088 0.00138 0.00198
O13 -0.00054 0.00015 0.00109
O14 0.00060 0.00106 0.00509
O15 0.00078 -0.00236 0.00042
O16 -0.00173 -0.00092 0.00000
O17 -0.00078 -0.00295 -0.00061
O18 -0.00114 -0.00059 -0.00456
O19 0.00067 -0.00491 -0.00113
O20 -0.00364 0.00037 -0.00025
O21 0.00091 0.00031 0.00042
O22 0.00185 0.00385 -0.00147
O23 -0.00133 0.00372 -0.00096
O24 -0.00006 0.00025 -0.00221
Na1 0.00095 -0.00120 0.00114
Na2 -0.00124 0.00236 0.00060
Na3 0.00143 -0.00217 0.00206
P1 -0.00024 0.00103 -0.00077
V1 0.01249 -0.00947 0.00960
V2 0.00709 -0.00595 -0.00729
As1 -0.01095 0.00254 0.00612
Nb1 -0.01216 -0.00800 -0.01000
Nb2 0.00055 0.00095 -0.00253
Cs1 0.00102 0.00125 -0.00223
Cs2 0.00001 -0.01015 -0.00048
Cs3 -0.00017 0.00017 0.00100
Cs4 0.00032 -0.00038 -0.00046
Cs5 0.00438 0.05073 0.00003
Cs6 0.00036 -0.00072 -0.00081
Cs7 0.00376 -0.00081 0.00250
Cs8 -0.00169 -0.00035 -0.00143
Cs9 -0.00072 0.00022 -0.00182
Cs10 -0.00111 0.00156 0.00059
Cs11 -0.00020 0.00037 -0.00061
Cs12 -0.00018 -0.00058 0.00099
Cs13 0.00119 -0.00006 -0.00008
Cs14 0.00288 -0.00261 -0.00205
Cs15 -0.00446 -0.00246 0.00468

Cs5 moved by 0.00404 0.00004 0.01445
O1 0.00056 -0.00030 -0.00085
O2 0.00134 -0.00207 0.00371
O3 0.00162 0.00098 -0.00279
O4 -0.00050 -0.00305 -0.00068
O5 0.00162 -0.00052 0.00410
O6 0.00157 0.00384 0.00679
O7 0.00325 -0.00143 0.00287
O8 -0.00175 0.00534 0.00199
O9 -0.00147 0.00152 -0.00380
O10 -0.00093 -0.00020 0.00223
O11 -0.00106 -0.00065 0.00425
O12 -0.00003 0.00055 -0.00140
O13 0.00032 -0.00056 -0.00128
O14 -0.00094 -0.00004 -0.00111
O15 0.00196 -0.00027 0.00250
O16 -0.00153 -0.00073 -0.00191
O17 -0.00033 -0.00067 0.00342
O18 -0.00152 0.00025 -0.00500
O19 -0.00043 0.00024 0.00294
O20 0.00235 0.00203 0.00548
O21 0.00113 0.00052 -0.00125
O22 -0.00040 -0.00170 0.00264
O23 -0.00019 -0.00249 -0.00093
O24 0.00020 0.00032 -0.00436
Na1 0.00082 -0.00203 0.00242
Na2 0.00060 0.00021 -0.00289
Na3 0.00139 -0.00035 -0.00037
P1 -0.00105 0.00155 0.00251
V1 0.01338 -0.01474 0.00824
V2 -0.01160 0.00526 0.00238
As1 -0.01063 -0.00305 -0.00222
Nb1 0.00959 0.01168 0.00498
Nb2 0.00070 0.00157 0.00228
Cs1 0.00050 -0.00030 0.00634
Cs2 0.00009 0.00046 -0.00426
Cs3 -0.00042 0.00092 0.00233
Cs4 -0.00003 0.00064 0.00096
Cs5 -0.01327 -0.00010 -0.05435
Cs6 0.00026 -0.00073 0.00087
Cs7 0.00435 -0.00297 0.00131
Cs8 0.00542 0.00226 0.00425
Cs9 -0.00031 0.00060 -0.00052
Cs10 -0.00124 -0.00018 0.00513
Cs11 0.00002 -0.00018 0.00110
Cs12 0.00002 0.00023 0.00243
Cs13 0.00129 -0.00012 0.00168
Cs14 -0.00181 0.00097 -0.00262
Cs15 -0.00294 -0.00256 0.00043

Cs5 moved by -0.00404 -0.00004 -0.01445
O1 0.00178 0.00048 0.00258
O2 0.00083 0.00272 -0.00565
O3 0.00042 0.00080 0.00128
O4 -0.00062 -0.00341 0.00218
O5 -0.00125 -0.00219 -0.00478
O6 -0.00191 -0.00322 -0.00824
O7 0.00000 -0.00231 -0.00104
O8 0.00101 -0.00176 -0.00125
O9 0.00068 -0.00111 0.00448
O10 -0.00328 -0.00242 0.00440
O11 0.00007 0.00166 -0.00593
O12 -0.00141 0.00274 0.00453
O13 -0.00133 0.00120 0.00357
O14 0.00108 0.00132 0.00565
O15 0.00062 0.00078 -0.00394
O16 -0.00175 -0.00109 0.00206
O17 -0.00291 0.00086 -0.00225
O18 0.00135 0.00007 0.00200
O19 0.00005 -0.00004 -0.00363
O20 -0.00355 0.00101 -0.00704
O21 0.00062 -0.00024 0.00233
O22 0.00268 0.00254 -0.00413
O23 -0.00079 0.00167 -0.00155
O24 -0.00005 0.00011 0.00122
Na1 0.00050 -0.00195 -0.00030
Na2 -0.00291 0.00011 0.00402
Na3 0.00083 -0.00065 0.00441
P1 0.00043 0.00053 -0.00497
V1 -0.01101 0.00784 -0.00651
V2 0.00899 -0.00596 -0.00064
As1 0.00864 0.01043 -0.00274
Nb1 -0.01029 -0.01395 -0.00691
Nb2 0.00017 0.00109 -0.00739
Cs1 0.00123 -0.00112 -0.00956
Cs2 0.00104 -0.00025 0.00426
Cs3 -0.00059 0.00099 -0.00050
Cs4 0.00018 0.00074 -0.00220
Cs5 0.01361 -0.00029 0.05630
Cs6 0.00047 -0.00072 -0.00213
Cs7 -0.00358 0.00477 -0.00218
Cs8 -0.00386 -0.00372 -0.00237
Cs9 -0.00068 0.00093 -0.00306
Cs10 -0.00027 0.00024 -0.00401
Cs11 -0.00002 -0.00032 -0.00225
Cs12 0.00017 0.00049 -0.00041
Cs13 0.00109 0.00002 -0.00194
Cs14 0.00093 -0.00060 0.00213
Cs15 0.00258 0.00116 0.00207

Cs6 moved by 0.01500 0.00000 0.00000
O1 0.01235 -0.00189 -0.00334
O2 0.00191 0.00021 -0.00055
O3 0.00389 0.00116 -0.00291
O4 -0.00571 -0.00450 0.00100
O5 0.00023 -0.00134 -0.00085
O6 0.00087 -0.00011 -0.00013
O7 0.00230 -0.00170 0.00056
O8 -0.00067 0.00210 0.00007
O9 -0.00574 0.00068 -0.00057
O10 -0.00044 -0.00129 0.00219
O11 -0.00058 0.00050 -0.00105
O12 -0.00615 0.00501 0.00530
O13 0.00179 -0.00092 0.00099
O14 -0.00140 0.00060 0.00163
O15 0.00031 0.00045 -0.00028
O16 0.00081 -0.00043 0.00039
O17 -0.00222 0.00014 0.00108
O18 -0.00092 0.00018 -0.00224
O19 -0.00033 0.00024 -0.00042
O20 -0.00062 0.00145 -0.00101
O21 0.00338 0.00007 0.00045
O22 0.00108 0.00045 -0.00084
O23 0.00008 -0.00025 -0.00119
O24 0.00170 -0.00002 -0.00202
Na1 0.00076 0.00227 0.00498
Na2 -0.00113 0.00017 0.00074
Na3 0.00112 -0.00051 0.00219
P1 -0.00525 0.00314 -0.00007
V1 0.00215 -0.00345 0.00124
V2 -0.00292 -0.00092 0.00108
As1 -0.00232 0.00335 -0.00143
Nb1 0.00065 -0.00117 -0.00052
Nb2 0.03786 0.00086 -0.00263
Cs1 0.00104 0.00109 -0.00450
Cs2 0.00057 0.00010 -0.00008
Cs3 0.00038 -0.00478 0.00661
Cs4 0.00145 -0.00341 -0.00566
Cs5 0.00019 -0.00030 0.00095
Cs6 -0.05113 0.00199 -0.00261
Cs7 0.00084 0.00085 -0.00036
Cs8 0.00131 -0.00066 0.00158
Cs9 0.00253 0.00495 0.00085
Cs10 0.00092 -0.00254 -0.00241
Cs11 0.00257 -0.00391 0.00353
Cs12 0.00091 0.00221 -0.00079
Cs13 0.00260 0.00039 -0.00021
Cs14 -0.00062 0.00021 -0.00013
Cs15 -0.00042 -0.00075 0.00135

Cs6 moved by -0.01500 0.00000 0.00000
O1 -0.00841 0.00203 0.00491
O2 0.00017 0.00023 -0.00121
O3 -0.00183 0.00064 0.00133
O4 0.00452 -0.00205 0.00049
O5 0.00013 -0.00140 0.00019
O6 -0.00106 0.00037 -0.00170
O7 0.00090 -0.00207 0.00135
O8 -0.00007 0.00147 0.00065
O9 0.00488 -0.00025 0.00116
O10 -0.00376 -0.00133 0.00450
O11 -0.00053 0.00063 -0.00074
O12 0.00439 -0.00177 -0.00224
O13 -0.00279 0.00158 0.00129
O14 0.00153 0.00067 0.00291
O15 0.00216 0.00033 -0.00138
O16 -0.00402 -0.00139 -0.00024
O17 -0.00096 0.00020 0.00024
O18 0.00076 0.00013 -0.00075
O19 0.00014 0.00007 -0.00013
O20 -0.00058 0.00156 -0.00062
O21 -0.00163 0.00020 0.00063
O22 0.00120 0.00038 -0.00064
O23 -0.00105 -0.00055 -0.00130
O24 -0.00153 0.00044 -0.00116
Na1 0.00062 -0.00625 -0.00287
Na2 -0.00116 0.00014 0.00040
Na3 0.00110 -0.00049 0.00186
P1 0.00453 -0.00100 -0.00234
V1 0.00003 -0.00322 0.00042
V2 0.00033 0.00014 0.00078
As1 0.00031 0.00405 -0.00363
Nb1 -0.00120 -0.00090 -0.00138
Nb2 -0.03700 0.00184 -0.00243
Cs1 0.00070 -0.00251 0.00145
Cs2 0.00057 0.00014 0.00009
Cs3 -0.00134 0.00674 -0.00481
Cs4 -0.00126 0.00482 0.00445
Cs5 0.00018 -0.00031 0.00117
Cs6 0.05052 -0.00344 0.00154
Cs7 0.00000 0.00088 -0.00047
Cs8 0.00014 -0.00087 0.00023
Cs9 -0.00352 -0.00334 -0.00438
Cs10 -0.00244 0.00255 0.00342
Cs11 -0.00257 0.00335 -0.00461
Cs12 -0.00073 -0.00145 0.00277
Cs13 -0.00021 -0.00050 -0.00005
Cs14 -0.00023 0.00014 -0.00038
Cs15 0.00005 -0.00067 0.00119

Cs6 moved by 0.00041 0.01499 -0.00001
O1 -0.00132 0.00158 0.00108
O2 0.00126 0.00106 -0.00129
O3 0.00179 0.00411 -0.00135
O4 0.00182 -0.00104 0.00068
O5 0.00016 -0.00112 -0.00085
O6 0.00024 0.00057 -0.00104
O7 0.00171 -0.00076 0.00141
O8 -0.00002 0.00105 0.00079
O9 -0.00086 0.00222 0.00007
O10 -0.00220 0.00049 0.00167
O11 -0.00061 0.00044 -0.00091
O12 -0.00208 0.00523 0.00311
O13 0.00203 0.00676 0.00029
O14 -0.00015 -0.00098 0.00185
O15 0.00137 -0.00011 -0.00088
O16 -0.00076 -0.00685 0.00010
O17 -0.00164 -0.00057 0.00065
O18 -0.00019 -0.00097 -0.00207
O19 0.00000 -0.00024 -0.00020
O20 -0.00081 0.00145 -0.00123
O21 0.00014 -0.00676 0.00104
O22 0.00108 0.00032 -0.00082
O23 -0.00085 0.00115 -0.00046
O24 0.00035 -0.00573 -0.00272
Na1 0.00488 0.00263 0.00769
Na2 -0.00110 0.00013 0.00060
Na3 0.00118 -0.00056 0.00202
P1 -0.00148 0.02696 -0.00057
V1 0.00096 -0.00250 0.00123
V2 -0.00195 -0.00247 0.00233
As1 -0.00151 0.00184 -0.00130
Nb1 -0.00024 -0.00021 -0.00058
Nb2 0.00234 -0.00497 -0.00338
Cs1 0.00265 0.00053 -0.00569
Cs2 0.00051 0.00009 0.00006
Cs3 -0.00558 0.00792 -0.00839
Cs4 -0.00460 0.00472 0.00647
Cs5 0.00015 -0.00030 0.00107
Cs6 0.00189 -0.04393 -0.00133
Cs7 0.00046 0.00045 -0.00035
Cs8 0.00076 -0.00116 0.00112
Cs9 0.00406 0.00404 0.00095
Cs10 -0.00306 0.00083 0.00278
Cs11 -0.00343 0.00098 -0.00417
Cs12 0.00136 0.00171 -0.00064
Cs13 0.00182 0.00189 -0.00017
Cs14 -0.00045 0.00049 -0.00018
Cs15 -0.00011 -0.00038 0.00145

Cs6 moved by -0.00041 -0.01499 0.00001
O1 0.00366 -0.00136 0.00069
O2 0.00082 -0.00062 -0.00047
O3 0.00027 -0.00231 -0.00027
O4 -0.00293 -0.00533 0.00082
O5 0.00019 -0.00161 0.00018
O6 -0.00044 -0.00031 -0.00079
O7 0.00148 -0.00301 0.00050
O8 -0.00072 0.00253 -0.00006
O9 0.00007 -0.00181 0.00065
O10 -0.00201 -0.00309 0.00499
O11 -0.00051 0.00068 -0.00089
O12 0.00062 -0.00197 0.00000
O13 -0.00316 -0.00726 0.00207
O14 0.00029 0.00225 0.00268
O15 0.00111 0.00088 -0.00079
O16 -0.00262 0.00505 0.00006
O17 -0.00153 0.00090 0.00066
O18 0.00004 0.00128 -0.00091
O19 -0.00019 0.00053 -0.00036
O20 -0.00039 0.00156 -0.00040
O21 0.00165 0.00737 0.00003
O22 0.00120 0.00051 -0.00066
O23 -0.00013 -0.00194 -0.00203
O24 -0.00023 0.00619 -0.00032
Na1 -0.00364 -0.00661 -0.00570
Na2 -0.00119 0.00019 0.00055
Na3 0.00104 -0.00045 0.00202
P1 0.00093 -0.02498 -0.00194
V1 0.00120 -0.00417 0.00042
V2 -0.00061 0.00168 -0.00047
As1 -0.00050 0.00556 -0.00375
Nb1 -0.00033 -0.00186 -0.00132
Nb2 -0.00153 0.00759 -0.00176
Cs1 -0.00097 -0.00193 0.00270
Cs2 0.00063 0.00015 -0.00004
Cs3 0.00443 -0.00591 0.01000
Cs4 0.00466 -0.00331 -0.00757
Cs5 0.00022 -0.00030 0.00106
Cs6 -0.00075 0.04312 0.00004
Cs7 0.00038 0.00128 -0.00050
Cs8 0.00069 -0.00037 0.00071
Cs9 -0.00497 -0.00251 -0.00448
Cs10 0.00158 -0.00072 -0.00174
Cs11 0.00347 -0.00145 0.00306
Cs12 -0.00114 -0.00101 0.00263
Cs13 0.00053 -0.00199 -0.00009
Cs14 -0.00040 -0.00014 -0.00033
Cs15 -0.00026 -0.00104 0.00107

Cs6 moved by 0.00404 0.00004 0.01445
O1 0.00015 -0.00013 0.00211
O2 0.00226 0.00034 -0.00316
O3 0.00412 0.00374 -0.00130
O4 -0.00206 -0.00337 0.00325
O5 -0.00048 -0.00166 -0.00368
O6 0.00308 -0.00039 -0.00195
O7 0.00181 -0.00093 -0.00116
O8 -0.00068 0.00196 -0.00065
O9 0.00042 -0.00064 0.00380
O10 -0.00228 -0.00159 -0.00101
O11 -0.00045 0.00080 -0.00243
O12 -0.00317 0.00436 0.00731
O13 0.00000 0.00014 0.00366
O14 -0.00059 0.00049 0.00056
O15 0.00114 0.00034 -0.00143
O16 -0.00111 -0.00093 0.00258
O17 -0.00150 0.00025 -0.00057
O18 -0.00077 -0.00001 -0.00238
O19 -0.00013 -0.00025 -0.00161
O20 -0.00229 0.00025 -0.00506
O21 0.00138 -0.00071 0.00365
O22 0.00137 0.00099 -0.00227
O23 -0.00035 0.00224 -0.00254
O24 0.00068 -0.00040 0.00192
Na1 0.00396 0.00479 0.00376
Na2 -0.00072 0.00022 0.00199
Na3 0.00162 -0.00075 0.00344
P1 -0.00073 0.00168 -0.00667
V1 0.00127 -0.00357 0.00242
V2 -0.00500 -0.00318 0.01147
As1 -0.00215 0.00250 0.00457
Nb1 -0.00065 -0.00117 0.00180
Nb2 0.01074 0.00041 -0.01025
Cs1 -0.00124 -0.00306 0.00048
Cs2 0.00021 -0.00003 0.00149
Cs3 0.00467 -0.00922 0.00730
Cs4 -0.00466 0.00605 0.00315
Cs5 -0.00010 -0.00012 0.00261
Cs6 -0.01513 -0.00080 -0.03046
Cs7 0.00060 0.00086 0.00072
Cs8 0.00159 -0.00065 0.00210
Cs9 0.00343 0.00503 -0.00127
Cs10 -0.00269 0.00171 -0.00006
Cs11 0.00451 -0.00473 0.00213
Cs12 -0.00095 -0.00067 0.00023
Cs13 0.00156 0.00012 -0.00162
Cs14 -0.00040 0.00029 0.00085
Cs15 -0.00026 -0.00061 0.00213

Cs6 moved by -0.00404 -0.00004 -0.01445
O1 0.00219 0.00032 -0.00038
O2 -0.00016 0.00011 0.00139
O3 -0.00211 -0.00208 -0.00075
O4 0.00094 -0.00308 -0.00177
O5 0.00084 -0.00108 0.00301
O6 -0.00335 0.00066 0.00012
O7 0.00139 -0.00281 0.00306
O8 -0.00005 0.00160 0.00137
O9 -0.00124 0.00106 -0.00309
O10 -0.00192 -0.00102 0.00776
O11 -0.00066 0.00034 0.00063
O12 0.00164 -0.00112 -0.00427
O13 -0.00099 0.00055 -0.00138
O14 0.00073 0.00078 0.00401
O15 0.00134 0.00044 -0.00025
O16 -0.00215 -0.00091 -0.00243
O17 -0.00166 0.00009 0.00190
O18 0.00061 0.00032 -0.00063
O19 -0.00006 0.00056 0.00107
O20 0.00111 0.00278 0.00349
O21 0.00036 0.00094 -0.00256
O22 0.00091 -0.00016 0.00081
O23 -0.00062 -0.00310 0.00007
O24 -0.00054 0.00083 -0.00511
Na1 -0.00268 -0.00889 -0.00164
Na2 -0.00157 0.00010 -0.00085
Na3 0.00060 -0.00024 0.00059
P1 0.00008 0.00048 0.00427
V1 0.00089 -0.00310 -0.00074
V2 0.00253 0.00246 -0.00983
As1 0.00014 0.00489 -0.00955
Nb1 0.00010 -0.00090 -0.00373
Nb2 -0.00994 0.00224 0.00517
Cs1 0.00291 0.00161 -0.00353
Cs2 0.00093 0.00028 -0.00148
Cs3 -0.00584 0.01145 -0.00564
Cs4 0.00473 -0.00457 -0.00436
Cs5 0.00047 -0.00049 -0.00049
Cs6 0.01620 -0.00079 0.02984
Cs7 0.00025 0.00087 -0.00157
Cs8 -0.00017 -0.00088 -0.00028
Cs9 -0.00437 -0.00343 -0.00233
Cs10 0.00120 -0.00166 0.00116
Cs11 -0.00441 0.00413 -0.00325
Cs12 0.00115 0.00139 0.00181
Cs13 0.00083 -0.00021 0.00136
Cs14 -0.00045 0.00006 -0.00136
Cs15 -0.00010 -0.00082 0.00041

Cs7 moved by 0.01500 0.00000 0.00000
O1 0.00249 0.00014 0.00052
O2 0.00482 0.00046 -0.00080
O3 0.00091 0.00076 -0.00039
O4 -0.00022 -0.00386 0.00098
O5 -0.00570 -0.00215 -0.00091
O6 0.00112 -0.00008 -0.00164
O7 -0.00500 -0.00237 0.00076
O8 -0.00095 0.00223 0.00075
O9 0.00236 -0.00025 0.00069
O10 -0.00821 -0.00177 0.00330
O11 -0.00130 0.00020 -0.00029
O12 -0.00107 0.00199 0.00219
O13 -0.00113 0.00050 0.00160
O14 0.00144 0.00053 0.00175
O15 0.00030 0.00043 -0.00140
O16 -0.00227 -0.00086 -0.00060
O17 0.00021 -0.00059 0.00068
O18 -0.00011 0.00015 -0.00138
O19 0.00203 0.00027 -0.00071
O20 0.00192 0.00161 0.00139
O21 0.00012 0.00001 0.00086
O22 0.00362 0.00159 -0.00158
O23 -0.00014 0.00006 -0.00121
O24 -0.00010 0.00022 -0.00150
Na1 0.00072 -0.00198 0.00093
Na2 0.00185 0.00542 -0.00456
Na3 0.00137 -0.00281 -0.00235
P1 0.00082 0.00099 -0.00125
V1 0.00210 -0.00338 0.00047
V2 -0.00313 -0.00106 -0.00024
As1 0.02898 0.00446 -0.00247
Nb1 -0.00492 -0.00066 0.00030
Nb2 -0.00103 0.00192 -0.00483
Cs1 0.00331 -0.00369 -0.00340
Cs2 0.00233 0.00215 0.00289
Cs3 -0.00042 0.00094 0.00071
Cs4 0.00322 0.00410 -0.00454
Cs5 0.00271 -0.00376 0.00451
Cs6 0.00079 -0.00070 -0.00057
Cs7 -0.03635 -0.00162 0.00353
Cs8 0.00110 -0.00068 0.00049
Cs9 -0.00023 -0.00137 0.00132
Cs10 -0.00081 0.00002 0.00061
Cs11 0.00108 0.00364 0.00385
Cs12 0.00002 0.00038 0.00112
Cs13 0.00086 -0.00007 -0.00021
Cs14 0.00096 -0.00078 -0.00054
Cs15 -0.00047 -0.00070 0.00113

Cs7 moved by -0.01500 0.00000 0.00000
O1 -0.00016 0.00005 0.00121
O2 -0.00178 -0.00002 -0.00093
O3 0.00113 0.00102 -0.00112
O4 -0.00089 -0.00258 0.00051
O5 0.00584 -0.00057 0.00028
O6 -0.00132 0.00034 -0.00021
O7 0.00819 -0.00132 0.00115
O8 0.00021 0.00133 -0.00003
O9 -0.00315 0.00066 -0.00007
O10 0.00381 -0.00085 0.00336
O11 0.00019 0.00093 -0.00152
O12 -0.00036 0.00129 0.00094
O13 0.00012 0.00014 0.00069
O14 -0.00130 0.00075 0.00275
O15 0.00218 0.00034 -0.00028
O16 -0.00102 -0.00097 0.00075
O17 -0.00330 0.00092 0.00064
O18 -0.00005 0.00016 -0.00163
O19 -0.00220 0.00002 0.00015
O20 -0.00312 0.00141 -0.00295
O21 0.00162 0.00026 0.00023
O22 -0.00134 -0.00077 0.00008
O23 -0.00082 -0.00087 -0.00127
O24 0.00025 0.00021 -0.00163
Na1 0.00059 -0.00200 0.00119
Na2 -0.00410 -0.00518 0.00576
Na3 0.00090 0.00183 0.00640
P1 -0.00142 0.00111 -0.00121
V1 0.00007 -0.00329 0.00121
V2 0.00056 0.00029 0.00197
As1 -0.03108 0.00288 -0.00254
Nb1 0.00426 -0.00143 -0.00217
Nb2 0.00190 0.00072 -0.00025
Cs1 -0.00160 0.00223 0.00031
Cs2 -0.00120 -0.00187 -0.00283
Cs3 -0.00059 0.00098 0.00112
Cs4 -0.00304 -0.00265 0.00321
Cs5 -0.00234 0.00309 -0.00232
Cs6 -0.00005 -0.00075 -0.00070
Cs7 0.03657 0.00347 -0.00440
Cs8 0.00035 -0.00085 0.00134
Cs9 -0.00074 0.00292 -0.00492
Cs10 -0.00069 0.00004 0.00046
Cs11 -0.00106 -0.00419 -0.00505
Cs12 0.00018 0.00034 0.00090
Cs13 0.00152 -0.00003 -0.00005
Cs14 -0.00180 0.00114 0.00004
Cs15 0.00010 -0.00072 0.00140

Cs7 moved by 0.00041 0.01499 -0.00001
O1 0.00065 0.00065 0.00075
O2 0.00169 0.00249 -0.00070
O3 0.00098 0.00087 -0.00070
O4 -0.00042 -0.00202 0.00116
O5 0.00121 0.00125 -0.00010
O6 0.00018 0.00065 -0.00089
O7 -0.00053 -0.00023 0.00127
O8 -0.00014 0.00084 -0.00036
O9 -0.00063 0.00280 -0.00032
O10 -0.00160 0.00129 0.00330
O11 -0.00069 -0.00036 -0.00033
O12 -0.00048 0.00141 0.00120
O13 -0.00032 -0.00034 0.00041
O14 -0.00027 -0.00427 0.00320
O15 0.00132 -0.00020 -0.00083
O16 -0.00166 -0.00191 -0.00004
O17 -0.00190 -0.00255 0.00062
O18 -0.00012 0.00005 -0.00166
O19 0.00336 -0.00245 -0.00460
O20 -0.00020 0.00390 -0.00007
O21 0.00083 -0.00067 0.00120
O22 -0.00293 0.00408 0.00647
O23 -0.00056 0.00086 -0.00210
O24 0.00007 -0.00009 -0.00161
Na1 0.00066 -0.00193 0.00115
Na2 0.00398 0.00247 -0.00431
Na3 -0.00126 -0.00024 0.00660
P1 -0.00033 0.00254 -0.00118
V1 0.00101 -0.00216 0.00085
V2 -0.00182 -0.00201 0.00016
As1 -0.00041 -0.00176 -0.00283
Nb1 0.00105 0.02641 -0.00090
Nb2 0.00078 -0.00030 -0.00098
Cs1 -0.00178 0.00126 0.00016
Cs2 0.00272 0.00049 0.00237
Cs3 -0.00053 0.00093 0.00098
Cs4 0.00306 0.00180 -0.00367
Cs5 -0.00323 0.00138 -0.00186
Cs6 0.00037 -0.00113 -0.00063
Cs7 -0.00304 -0.04160 -0.00405
Cs8 0.00073 -0.00101 0.00094
Cs9 -0.00253 0.00232 -0.00580
Cs10 -0.00075 0.00012 0.00059
Cs11 0.00379 0.00349 0.00498
Cs12 0.00011 0.00033 0.00107
Cs13 0.00124 0.00038 -0.00020
Cs14 -0.00148 0.00221 -0.00003
Cs15 -0.00014 -0.00004 0.00132

Cs7 moved by -0.00041 -0.01499 0.00001
O1 0.00167 -0.00047 0.00098
O2 0.00039 -0.00206 -0.00104
O3 0.00107 0.00092 -0.00083
O4 -0.00069 -0.00441 0.00033
O5 -0.00085 -0.00397 -0.00055
O6 -0.00039 -0.00039 -0.00094
O7 0.00375 -0.00360 0.00065
O8 -0.00059 0.00274 0.00108
O9 -0.00015 -0.00238 0.00090
O10 -0.00262 -0.00391 0.00334
O11 -0.00041 0.00149 -0.00149
O12 -0.00094 0.00187 0.00191
O13 -0.00069 0.00098 0.00187
O14 0.00040 0.00553 0.00146
O15 0.00116 0.00098 -0.00084
O16 -0.00162 0.00009 0.00019
O17 -0.00135 0.00288 0.00069
O18 -0.00004 0.00025 -0.00135
O19 -0.00361 0.00207 0.00424
O20 -0.00099 -0.00090 -0.00150
O21 0.00092 0.00095 -0.00012
O22 0.00514 -0.00246 -0.00760
O23 -0.00041 -0.00166 -0.00040
O24 0.00007 0.00052 -0.00153
Na1 0.00065 -0.00204 0.00097
Na2 -0.00635 -0.00213 0.00552
Na3 0.00346 -0.00081 -0.00252
P1 -0.00028 -0.00045 -0.00127
V1 0.00115 -0.00451 0.00083
V2 -0.00073 0.00124 0.00161
As1 -0.00162 0.00920 -0.00223
Nb1 -0.00151 -0.02836 -0.00101
Nb2 0.00010 0.00293 -0.00406
Cs1 0.00352 -0.00264 -0.00324
Cs2 -0.00156 -0.00027 -0.00234
Cs3 -0.00048 0.00099 0.00086
Cs4 -0.00286 -0.00045 0.00239
Cs5 0.00366 -0.00197 0.00403
Cs6 0.00037 -0.00032 -0.00063
Cs7 0.00407 0.04321 0.00268
Cs8 0.00072 -0.00051 0.00089
Cs9 0.00150 -0.00081 0.00216
Cs10 -0.00075 -0.00005 0.00048
Cs11 -0.00388 -0.00401 -0.00626
Cs12 0.00009 0.00039 0.00096
Cs13 0.00114 -0.00048 -0.00007
Cs14 0.00060 -0.00185 -0.00048
Cs15 -0.00022 -0.00137 0.00124

Cs7 moved by 0.00404 0.00004 0.01445
O1 -0.00059 -0.00015 -0.00114
O2 0.00329 0.00036 0.00277
O3 0.00255 0.00229 -0.00486
O4 0.00022 -0.00110 -0.00085
O5 0.00056 -0.00072 0.00379
O6 -0.00219 0.00063 -0.00247
O7 -0.00017 -0.00175 0.00399
O8 -0.00026 0.00109 -0.00031
O9 -0.00120 0.00155 0.00056
O10 -0.00489 -0.00209 0.00741
O11 -0.00049 0.00125 -0.00118
O12 0.00088 -0.00006 -0.00184
O13 -0.00059 0.00001 0.00016
O14 0.00129 0.00165 0.00735
O15 0.00067 0.00034 -0.00182
O16 -0.00225 -0.00072 -0.00181
O17 -0.00223 -0.00013 0.00252
O18 -0.00046 -0.00021 -0.00357
O19 -0.00001 -0.00202 0.00328
O20 -0.00199 0.00027 -0.00402
O21 0.00055 0.00059 -0.00081
O22 0.00003 0.00250 0.00470
O23 -0.00023 -0.00229 -0.00313
O24 -0.00021 0.00033 -0.00385
Na1 0.00035 -0.00205 0.00227
Na2 -0.00539 -0.00311 0.00068
Na3 -0.00301 0.00293 0.00569
P1 0.00038 0.00090 0.00164
V1 0.00157 -0.00289 0.00254
V2 0.00083 0.00082 0.00993
As1 0.00640 0.00359 -0.01079
Nb1 0.00035 0.00093 -0.00836
Nb2 0.00057 0.00018 0.00739
Cs1 -0.00092 0.00100 -0.00282
Cs2 0.00370 0.00250 0.00193
Cs3 -0.00092 0.00104 0.00255
Cs4 -0.00240 -0.00128 -0.00088
Cs5 0.00428 -0.00419 0.00279
Cs6 0.00053 -0.00065 0.00052
Cs7 -0.00554 -0.00322 -0.03395
Cs8 0.00046 -0.00083 0.00205
Cs9 0.00185 -0.00328 0.00219
Cs10 -0.00051 -0.00010 0.00216
Cs11 0.00428 0.00621 0.00380
Cs12 0.00045 0.00045 0.00269
Cs13 0.00103 0.00002 0.00064
Cs14 -0.00036 0.00022 -0.00151
Cs15 -0.00026 -0.00084 0.00199

Cs7 moved by -0.00404 -0.00004 -0.01445
O1 0.00294 0.00034 0.00290
O2 -0.00112 0.00008 -0.00456
O3 -0.00050 -0.00050 0.00333
O4 -0.00135 -0.00537 0.00235
O5 -0.00025 -0.00201 -0.00444
O6 0.00194 -0.00036 0.00063
O7 0.00336 -0.00203 -0.00210
O8 -0.00048 0.00247 0.00104
O9 0.00053 -0.00122 -0.00026
O10 0.00062 -0.00051 -0.00083
O11 -0.00062 -0.00013 -0.00061
O12 -0.00233 0.00336 0.00499
O13 -0.00041 0.00063 0.00212
O14 -0.00117 -0.00038 -0.00287
O15 0.00180 0.00043 0.00016
O16 -0.00103 -0.00110 0.00196
O17 -0.00089 0.00047 -0.00120
O18 0.00031 0.00051 0.00058
O19 -0.00018 0.00228 -0.00385
O20 0.00076 0.00268 0.00272
O21 0.00121 -0.00032 0.00189
O22 0.00223 -0.00150 -0.00617
O23 -0.00074 0.00146 0.00062
O24 0.00035 0.00010 0.00071
Na1 0.00096 -0.00193 -0.00016
Na2 0.00309 0.00342 0.00040
Na3 0.00517 -0.00388 -0.00165
P1 -0.00100 0.00120 -0.00409
V1 0.00060 -0.00377 -0.00089
V2 -0.00336 -0.00158 -0.00806
As1 -0.00843 0.00381 0.00582
Nb1 -0.00097 -0.00304 0.00650
Nb2 0.00032 0.00248 -0.01262
Cs1 0.00263 -0.00241 -0.00019
Cs2 -0.00251 -0.00222 -0.00191
Cs3 -0.00009 0.00088 -0.00071
Cs4 0.00257 0.00266 -0.00033
Cs5 -0.00383 0.00350 -0.00065
Cs6 0.00020 -0.00080 -0.00178
Cs7 0.00645 0.00510 0.03346
Cs8 0.00098 -0.00070 -0.00023
Cs9 -0.00292 0.00491 -0.00586
Cs10 -0.00098 0.00016 -0.00110
Cs11 -0.00441 -0.00690 -0.00506
Cs12 -0.00025 0.00028 -0.00068
Cs13 0.00135 -0.00012 -0.00089
Cs14 -0.00049 0.00012 0.00100
Cs15 -0.00010 -0.00058 0.00054

Cs8 moved by 0.01500 0.00000 0.00000
O1 0.00157 0.00035 0.00200
O2 0.00159 0.00034 -0.00142
O3 -0.00222 -0.00114 0.00207
O4 -0.00005 -0.00312 0.00076
O5 0.00201 -0.00137 0.00005
O6 -0.00641 0.00173 -0.00077
O7 0.00208 -0.00174 0.00097
O8 0.00156 0.00097 0.00034
O9 -0.00038 0.00025 0.00041
O10 -0.00197 -0.00125 0.00332
O11 0.00163 0.00084 -0.00120
O12 0.00195 0.00141 0.00119
O13 -0.00076 0.00053 0.00086
O14 0.00006 0.00062 0.00229
O15 0.00278 -0.00094 -0.00096
O16 -0.00242 -0.00119 0.00044
O17 -0.00229 0.00014 0.00004
O18 0.00228 0.00037 -0.00117
O19 -0.00074 0.00046 0.00008
O20 -0.00507 0.00003 -0.00172
O21 0.00049 -0.00006 0.00027
O22 0.00070 0.00005 -0.00022
O23 -0.00377 -0.00130 -0.00124
O24 -0.00114 0.00024 -0.00205
Na1 0.00171 -0.00563 0.00555
Na2 -0.00139 -0.00168 -0.00385
Na3 0.00210 0.00290 -0.00119
P1 0.00091 0.00114 -0.00086
V1 -0.00297 -0.00116 0.00110
V2 0.03190 0.00254 -0.00051
As1 -0.00212 0.00334 -0.00246
Nb1 0.00068 -0.00102 -0.00110
Nb2 -0.00113 0.00147 -0.00355
Cs1 0.00085 -0.00071 -0.00131
Cs2 0.00245 -0.00246 0.00217
Cs3 0.00020 0.00598 0.00440
Cs4 0.00006 0.00071 -0.00048
Cs5 0.00326 0.00200 0.00497
Cs6 0.00095 -0.00070 0.00013
Cs7 0.00080 0.00086 -0.00080
Cs8 -0.03680 -0.00557 -0.00071
Cs9 -0.00047 0.00080 -0.00186
Cs10 0.00476 0.00401 -0.00415
Cs11 0.00002 -0.00027 -0.00067
Cs12 0.00145 -0.00105 0.00016
Cs13 0.00086 0.00004 -0.00010
Cs14 -0.00074 0.00021 -0.00030
Cs15 0.00121 -0.00203 0.00104

Cs8 moved by -0.01500 0.00000 0.00000
O1 0.00074 -0.00017 -0.00029
O2 0.00048 0.00010 -0.00034
O3 0.00462 0.00291 -0.00355
O4 -0.00107 -0.00332 0.00074
O5 -0.00165 -0.00136 -0.00075
O6 0.00550 -0.00142 -0.00109
O7 0.00111 -0.00203 0.00093
O8 -0.00228 0.00261 0.00038
O9 -0.00041 0.00016 0.00029
O10 -0.00224 -0.00137 0.00332
O11 -0.00275 0.00025 -0.00059
O12 -0.00339 0.00190 0.00198
O13 -0.00024 0.00012 0.00142
O14 0.00008 0.00065 0.00226
O15 -0.00039 0.00172 -0.00071
O16 -0.00086 -0.00064 -0.00030
O17 -0.00088 0.00020 0.00128
O18 -0.00243 -0.00012 -0.00180
O19 0.00056 -0.00016 -0.00062
O20 0.00411 0.00298 0.00014
O21 0.00126 0.00033 0.00081
O22 0.00158 0.00078 -0.00124
O23 0.00281 0.00039 -0.00125
O24 0.00130 0.00020 -0.00110
Na1 -0.00045 0.00162 -0.00341
Na2 -0.00097 0.00199 0.00499
Na3 0.00007 -0.00387 0.00520
P1 -0.00153 0.00095 -0.00158
V1 0.00524 -0.00541 0.00055
V2 -0.03417 -0.00316 0.00226
As1 0.00014 0.00405 -0.00254
Nb1 -0.00125 -0.00105 -0.00082
Nb2 0.00205 0.00115 -0.00163
Cs1 0.00086 -0.00070 -0.00174
Cs2 -0.00130 0.00276 -0.00220
Cs3 -0.00126 -0.00401 -0.00253
Cs4 0.00009 0.00067 -0.00077
Cs5 -0.00289 -0.00267 -0.00293
Cs6 -0.00022 -0.00075 -0.00137
Cs7 0.00004 0.00087 -0.00005
Cs8 0.03828 0.00397 0.00249
Cs9 -0.00053 0.00072 -0.00172
Cs10 -0.00633 -0.00408 0.00535
Cs11 -0.00002 -0.00022 -0.00049
Cs12 -0.00124 0.00180 0.00188
Cs13 0.00152 -0.00014 -0.00017
Cs14 -0.00011 0.00014 -0.00020
Cs15 -0.00158 0.00060 0.00149

Cs8 moved by 0.00041 0.01499 -0.00001
O1 0.00112 0.00064 0.00076
O2 0.00150 0.00087 -0.00056
O3 0.00110 0.00339 -0.00148
O4 -0.00018 -0.00250 -0.00047
O5 0.00048 0.00004 0.00147
O6 0.00028 0.00185 -0.00085
O7 0.00167 -0.00067 0.00059
O8 0.00214 -0.00988 -0.00106
O9 -0.00036 0.00028 0.00040
O10 -0.00207 -0.00116 0.00390
O11 -0.00213 0.00438 0.00372
O12 -0.00103 0.00455 0.00109
O13 -0.00034 0.00012 0.00134
O14 0.00004 0.00053 0.00223
O15 -0.00081 -0.00226 -0.00104
O16 -0.00182 -0.00143 0.00029
O17 -0.00156 -0.00039 0.00067
O18 -0.00075 -0.00634 -0.00073
O19 0.00009 -0.00032 -0.00095
O20 -0.00027 0.00385 -0.00026
O21 0.00052 -0.00054 0.00034
O22 0.00106 -0.00036 -0.00031
O23 -0.00247 0.00020 -0.00100
O24 0.00003 -0.00110 -0.00111
Na1 -0.00273 -0.00067 -0.00338
Na2 -0.00293 -0.00082 0.00419
Na3 0.00453 0.00240 -0.00163
P1 -0.00006 0.00199 -0.00164
V1 0.00334 0.02292 0.00438
V2 0.00033 -0.00419 0.00080
As1 -0.00185 0.00180 -0.00416
Nb1 -0.00042 -0.00006 -0.00075
Nb2 0.00056 -0.00055 -0.00203
Cs1 0.00084 -0.00079 -0.00144
Cs2 -0.00188 0.00240 -0.00216
Cs3 0.00406 0.00914 0.00676
Cs4 0.00005 0.00078 -0.00060
Cs5 0.00286 -0.00072 0.00354
Cs6 0.00049 -0.00112 -0.00052
Cs7 0.00052 0.00061 -0.00052
Cs8 -0.00513 -0.03277 -0.00580
Cs9 -0.00045 0.00085 -0.00174
Cs10 0.00342 0.00061 -0.00244
Cs11 0.00003 -0.00034 -0.00060
Cs12 -0.00110 0.00217 0.00188
Cs13 0.00120 0.00050 -0.00064
Cs14 -0.00039 0.00102 0.00022
Cs15 -0.00150 0.00107 0.00128

Cs8 moved by -0.00041 -0.01499 0.00001
O1 0.00121 -0.00046 0.00098
O2 0.00059 -0.00043 -0.00119
O3 0.00098 -0.00160 -0.00005
O4 -0.00093 -0.00392 0.00196
O5 -0.00013 -0.00275 -0.00215
O6 -0.00048 -0.00158 -0.00099
O7 0.00153 -0.00310 0.00133
O8 -0.00287 0.01358 0.00178
O9 -0.00043 0.00013 0.00030
O10 -0.00215 -0.00146 0.00275
O11 0.00104 -0.00386 -0.00578
O12 -0.00042 -0.00126 0.00210
O13 -0.00066 0.00052 0.00094
O14 0.00010 0.00074 0.00233
O15 0.00336 0.00304 -0.00063
O16 -0.00147 -0.00040 -0.00014
O17 -0.00160 0.00072 0.00065
O18 0.00060 0.00657 -0.00235
O19 -0.00028 0.00062 0.00040
O20 -0.00091 -0.00085 -0.00137
O21 0.00123 0.00080 0.00074
O22 0.00121 0.00120 -0.00115
O23 0.00148 -0.00094 -0.00149
O24 0.00011 0.00153 -0.00204
Na1 0.00407 -0.00326 0.00553
Na2 0.00065 0.00119 -0.00305
Na3 -0.00225 -0.00341 0.00562
P1 -0.00055 0.00012 -0.00081
V1 -0.00127 -0.02997 -0.00278
V2 -0.00291 0.00335 0.00102
As1 -0.00016 0.00560 -0.00087
Nb1 -0.00015 -0.00200 -0.00117
Nb2 0.00034 0.00314 -0.00316
Cs1 0.00086 -0.00062 -0.00161
Cs2 0.00297 -0.00216 0.00214
Cs3 -0.00492 -0.00706 -0.00473
Cs4 0.00010 0.00059 -0.00065
Cs5 -0.00251 0.00015 -0.00143
Cs6 0.00024 -0.00033 -0.00075
Cs7 0.00032 0.00112 -0.00032
Cs8 0.00648 0.03192 0.00788
Cs9 -0.00055 0.00067 -0.00185
Cs10 -0.00497 -0.00051 0.00355
Cs11 -0.00003 -0.00015 -0.00056
Cs12 0.00128 -0.00146 0.00016
Cs13 0.00118 -0.00060 0.00039
Cs14 -0.00047 -0.00067 -0.00075
Cs15 0.00116 -0.00249 0.00126

Cs8 moved by 0.00404 0.00004 0.01445
O1 0.00406 0.00023 0.00007
O2 -0.00032 0.00034 -0.00322
O3 -0.00184 -0.00178 0.00690
O4 -0.00075 -0.00599 -0.00067
O5 0.00007 -0.00073 -0.00430
O6 -0.00200 0.00054 0.00178
O7 0.00137 -0.00312 -0.00192
O8 0.00017 0.00232 0.00292
O9 -0.00129 0.00153 -0.00471
O10 -0.00164 -0.00063 -0.00029
O11 -0.00174 0.00047 0.00615
O12 0.00285 -0.00143 0.00228
O13 -0.00081 0.00067 0.00021
O14 -0.00025 0.00045 -0.00029
O15 0.00039 -0.00015 0.00092
O16 -0.00195 -0.00080 -0.00049
O17 -0.00223 0.00008 -0.00056
O18 0.00250 0.00305 0.00583
O19 0.00008 -0.00068 -0.00112
O20 0.00133 0.00276 0.00446
O21 0.00068 0.00020 -0.00022
O22 0.00149 0.00097 -0.00116
O23 -0.00151 -0.00049 0.00070
O24 -0.00033 0.00032 -0.00175
Na1 0.00522 -0.00789 0.00489
Na2 -0.00580 0.00358 0.00563
Na3 -0.00222 -0.00323 0.00219
P1 0.00022 0.00074 -0.00048
V1 0.00126 0.00039 -0.00887
V2 0.00759 0.00049 -0.00910
As1 0.00095 0.00456 0.00592
Nb1 0.00005 -0.00070 0.00156
Nb2 -0.00403 0.00523 0.00903
Cs1 0.00134 -0.00083 0.00024
Cs2 0.00354 -0.00288 0.00095
Cs3 0.00324 0.00873 0.00294
Cs4 0.00042 0.00065 0.00098
Cs5 0.00497 0.00244 0.00430
Cs6 0.00119 -0.00054 0.00058
Cs7 0.00011 0.00090 0.00074
Cs8 -0.01107 -0.00858 -0.03359
Cs9 -0.00074 0.00078 -0.00053
Cs10 -0.00391 -0.00204 -0.00032
Cs11 -0.00033 -0.00033 0.00095
Cs12 -0.00057 0.00121 -0.00019
Cs13 0.00094 -0.00042 0.00065
Cs14 -0.00052 0.00019 0.00036
Cs15 -0.00017 -0.00063 -0.00035

Cs8 moved by -0.00404 -0.00004 -0.01445
O1 -0.00167 -0.00004 0.00167
O2 0.00241 0.00009 0.00147
O3 0.00401 0.00354 -0.00829
O4 -0.00037 -0.00051 0.00216
O5 0.00028 -0.00197 0.00345
O6 0.00168 -0.00027 -0.00360
O7 0.00183 -0.00063 0.00385
O8 -0.00091 0.00130 -0.00221
O9 0.00049 -0.00109 0.00536
O10 -0.00257 -0.00199 0.00693
O11 0.00064 0.00043 -0.00804
O12 -0.00423 0.00460 0.00139
O13 -0.00020 -0.00002 0.00208
O14 0.00039 0.00082 0.00482
O15 0.00206 0.00091 -0.00260
O16 -0.00134 -0.00103 0.00066
O17 -0.00093 0.00026 0.00187
O18 -0.00264 -0.00278 -0.00876
O19 -0.00027 0.00098 0.00056
O20 -0.00245 0.00025 -0.00609
O21 0.00107 0.00007 0.00132
O22 0.00079 -0.00013 -0.00033
O23 0.00055 -0.00031 -0.00317
O24 0.00047 0.00012 -0.00137
Na1 -0.00382 0.00378 -0.00273
Na2 0.00358 -0.00332 -0.00452
Na3 0.00444 0.00223 0.00191
P1 -0.00082 0.00135 -0.00200
V1 0.00094 -0.00701 0.01052
V2 -0.01013 -0.00125 0.01081
As1 -0.00295 0.00286 -0.01101
Nb1 -0.00062 -0.00137 -0.00345
Nb2 0.00482 -0.00253 -0.01397
Cs1 0.00037 -0.00058 -0.00329
Cs2 -0.00244 0.00317 -0.00093
Cs3 -0.00417 -0.00664 -0.00109
Cs4 -0.00026 0.00073 -0.00223
Cs5 -0.00471 -0.00312 -0.00222
Cs6 -0.00043 -0.00091 -0.00184
Cs7 0.00073 0.00083 -0.00157
Cs8 0.01225 0.00728 0.03496
Cs9 -0.00026 0.00076 -0.00305
Cs10 0.00240 0.00210 0.00133
Cs11 0.00033 -0.00018 -0.00210
Cs12 0.00077 -0.00049 0.00218
Cs13 0.00143 0.00031 -0.00091
Cs14 -0.00033 0.00017 -0.00086
Cs15 -0.00021 -0.00079 0.00289

Cs9 moved by 0.01500 0.00000 0.00000
O1 0.00667 -0.00048 0.00026
O2 -0.00084 -0.00023 0.00000
O3 0.00111 0.00101 -0.00171
O4 0.00157 -0.00122 -0.00047
O5 0.00044 -0.00158 0.00174
O6 -0.00001 0.00014 -0.00100
O7 0.00135 -0.00322 0.00157
O8 -0.00043 0.00199 0.00038
O9 -0.00177 0.00208 0.00039
O10 0.00457 0.00600 -0.00338
O11 -0.00057 0.00056 -0.00057
O12 -0.00267 0.00275 0.00369
O13 -0.00135 0.00262 0.00062
O14 0.00777 0.00812 0.00463
O15 0.00124 0.00039 -0.00093
O16 0.00376 -0.00156 0.00164
O17 -0.00500 0.00029 0.00039
O18 -0.00016 0.00031 -0.00084
O19 0.00070 -0.00183 -0.00132
O20 -0.00062 0.00136 -0.00134
O21 0.00638 -0.00079 0.00311
O22 0.00200 0.00123 -0.00327
O23 -0.00046 -0.00024 -0.00144
O24 0.00044 0.00157 -0.00433
Na1 0.00141 -0.00206 0.00124
Na2 -0.00166 0.00037 0.00061
Na3 0.00066 -0.00072 0.00216
P1 -0.00093 -0.01108 0.00841
V1 0.00107 -0.00344 0.00045
V2 -0.00139 -0.00055 0.00161
As1 0.00271 0.00820 -0.00887
Nb1 0.00355 0.00234 0.00778
Nb2 0.00366 -0.01188 -0.01167
Cs1 0.00220 -0.00066 -0.00168
Cs2 0.00094 -0.00012 0.00009
Cs3 0.00051 0.00116 0.00128
Cs4 0.00941 -0.00007 -0.00101
Cs5 0.00056 -0.00009 0.00115
Cs6 0.00338 0.00367 0.00253
Cs7 0.00066 -0.00116 0.00200
Cs8 0.00075 -0.00072 0.00065
Cs9 -0.05089 -0.00623 -0.00212
Cs10 -0.00129 -0.00016 0.00057
Cs11 -0.00213 0.00102 -0.00073
Cs12 -0.00121 0.00055 0.00086
Cs13 0.00476 0.00363 -0.00319
Cs14 -0.00066 -0.00060 -0.00173
Cs15 -0.00018 -0.00069 0.00179

Cs9 moved by -0.01500 0.00000 0.00000
O1 -0.00427 0.00063 0.00144
O2 0.00291 0.00069 -0.00178
O3 0.00093 0.00078 0.00019
O4 -0.00242 -0.00527 0.00176
O5 -0.00010 -0.00115 -0.00240
O6 -0.00022 0.00013 -0.00084
O7 0.00184 -0.00056 0.00036
O8 -0.00030 0.00158 0.00034
O9 0.00103 -0.00166 0.00028
O10 -0.00895 -0.00893 0.01033
O11 -0.00054 0.00057 -0.00122
O12 0.00123 0.00053 -0.00054
O13 0.00032 -0.00199 0.00168
O14 -0.00733 -0.00646 0.00018
O15 0.00125 0.00038 -0.00075
O16 -0.00709 -0.00030 -0.00148
O17 0.00183 0.00004 0.00091
O18 0.00000 -0.00001 -0.00215
O19 -0.00088 0.00211 0.00076
O20 -0.00058 0.00165 -0.00026
O21 -0.00508 0.00124 -0.00235
O22 0.00029 -0.00039 0.00179
O23 -0.00051 -0.00058 -0.00105
O24 -0.00031 -0.00115 0.00118
Na1 -0.00010 -0.00192 0.00087
Na2 -0.00063 -0.00006 0.00053
Na3 0.00156 -0.00028 0.00188
P1 0.00043 0.01330 -0.01097
V1 0.00109 -0.00323 0.00121
V2 -0.00113 -0.00020 0.00018
As1 -0.00469 -0.00086 0.00386
Nb1 -0.00412 -0.00435 -0.00960
Nb2 -0.00289 0.01439 0.00646
Cs1 -0.00049 -0.00074 -0.00137
Cs2 0.00020 0.00036 -0.00007
Cs3 -0.00152 0.00076 0.00055
Cs4 -0.00927 0.00142 -0.00018
Cs5 -0.00018 -0.00052 0.00097
Cs6 -0.00267 -0.00520 -0.00385
Cs7 0.00016 0.00288 -0.00283
Cs8 0.00069 -0.00081 0.00117
Cs9 0.04992 0.00771 -0.00134
Cs10 -0.00021 0.00022 0.00050
Cs11 0.00213 -0.00153 -0.00043
Cs12 0.00141 0.00017 0.00119
Cs13 -0.00236 -0.00366 0.00288
Cs14 -0.00018 0.00095 0.00122
Cs15 -0.00018 -0.00073 0.00075

Cs9 moved by 0.00041 0.01499 -0.00001
O1 0.00318 0.00161 0.00180
O2 -0.00075 -0.00042 0.00042
O3 0.00121 0.00069 -0.00138
O4 -0.00070 0.00241 0.00106
O5 0.00012 -0.00154 0.00257
O6 0.00012 -0.00001 -0.00072
O7 0.00141 -0.00496 0.00167
O8 -0.00039 0.00216 0.00050
O9 0.00151 -0.00213 -0.00026
O10 0.00402 0.00570 -0.00328
O11 -0.00057 0.00010 -0.00066
O12 0.00042 -0.00085 -0.00082
O13 0.00229 -0.00266 0.00143
O14 0.00761 0.00951 0.00433
O15 0.00126 0.00039 -0.00068
O16 -0.00273 0.00920 -0.00763
O17 -0.00365 0.00030 0.00035
O18 0.00007 0.00008 -0.00058
O19 0.00039 -0.00263 -0.00114
O20 -0.00034 0.00139 -0.00015
O21 0.00232 0.00543 -0.00088
O22 0.00175 0.00285 -0.00234
O23 -0.00053 0.00017 -0.00115
O24 0.00200 0.00000 0.00154
Na1 0.00042 -0.00101 0.00081
Na2 -0.00144 0.00084 0.00030
Na3 0.00085 -0.00104 0.00172
P1 -0.01454 0.00543 -0.01105
V1 0.00103 -0.00343 0.00021
V2 -0.00169 -0.00095 0.00078
As1 0.00374 0.00983 -0.01107
Nb1 0.00315 0.00068 0.00735
Nb2 -0.01264 0.00698 0.00758
Cs1 0.00084 0.00091 -0.00109
Cs2 0.00076 -0.00040 -0.00025
Cs3 -0.00077 0.00017 0.00074
Cs4 0.00146 -0.00191 -0.00013
Cs5 0.00037 0.00024 0.00084
Cs6 0.00455 0.00255 0.00265
Cs7 -0.00171 0.00244 -0.00399
Cs8 0.00076 -0.00067 0.00090
Cs9 -0.00884 -0.05856 0.00900
Cs10 -0.00037 0.00149 0.00008
Cs11 -0.00043 0.00946 0.00088
Cs12 0.00028 -0.00143 0.00051
Cs13 0.00553 0.00227 -0.00284
Cs14 -0.00111 -0.00004 0.00094
Cs15 -0.00021 -0.00065 0.00110

Cs9 moved by -0.00041 -0.01499 0.00001
O1 -0.00082 -0.00168 -0.00027
O2 0.00284 0.00086 -0.00217
O3 0.00084 0.00110 -0.00013
O4 -0.00039 -0.00893 0.00040
O5 0.00023 -0.00119 -0.00325
O6 -0.00035 0.00027 -0.00111
O7 0.00181 0.00119 0.00022
O8 -0.00035 0.00142 0.00023
O9 -0.00232 0.00250 0.00095
O10 -0.00858 -0.00861 0.01030
O11 -0.00055 0.00103 -0.00113
O12 -0.00186 0.00414 0.00397
O13 -0.00327 0.00333 0.00088
O14 -0.00704 -0.00793 0.00050
O15 0.00122 0.00039 -0.00099
O16 -0.00069 -0.01048 0.00725
O17 0.00048 0.00004 0.00097
O18 -0.00023 0.00023 -0.00241
O19 -0.00059 0.00294 0.00058
O20 -0.00085 0.00163 -0.00145
O21 -0.00057 -0.00508 0.00191
O22 0.00054 -0.00202 0.00088
O23 -0.00044 -0.00100 -0.00134
O24 -0.00185 0.00044 -0.00468
Na1 0.00089 -0.00297 0.00130
Na2 -0.00085 -0.00053 0.00084
Na3 0.00137 0.00004 0.00232
P1 0.01374 -0.00341 0.00846
V1 0.00114 -0.00325 0.00144
V2 -0.00084 0.00020 0.00100
As1 -0.00582 -0.00246 0.00613
Nb1 -0.00369 -0.00276 -0.00924
Nb2 0.01367 -0.00427 -0.01283
Cs1 0.00086 -0.00232 -0.00196
Cs2 0.00038 0.00065 0.00026
Cs3 -0.00024 0.00174 0.00110
Cs4 -0.00130 0.00330 -0.00113
Cs5 0.00000 -0.00085 0.00128
Cs6 -0.00389 -0.00402 -0.00397
Cs7 0.00257 -0.00070 0.00319
Cs8 0.00068 -0.00086 0.00092
Cs9 0.00786 0.05979 -0.01228
Cs10 -0.00112 -0.00143 0.00097
Cs11 0.00043 -0.00991 -0.00200
Cs12 -0.00008 0.00215 0.00153
Cs13 -0.00309 -0.00237 0.00255
Cs14 0.00026 0.00037 -0.00145
Cs15 -0.00016 -0.00078 0.00144

Cs9 moved by 0.00404 0.00004 0.01445
O1 0.00308 0.00072 0.00438
O2 0.00194 0.00060 -0.00136
O3 0.00149 0.00143 -0.00298
O4 -0.00059 -0.00364 0.00394
O5 0.00066 -0.00067 -0.00248
O6 -0.00035 0.00009 -0.00235
O7 0.00207 -0.00092 0.00085
O8 -0.00022 0.00138 -0.00129
O9 -0.00052 0.00017 0.00684
O10 -0.00642 -0.00643 0.00918
O11 -0.00005 0.00124 -0.00330
O12 -0.00062 0.00124 0.00053
O13 -0.00292 0.00380 0.00225
O14 0.00679 0.00687 0.00832
O15 0.00174 0.00065 -0.00232
O16 0.00203 -0.00711 0.00752
O17 -0.00382 -0.00010 0.00025
O18 -0.00058 -0.00008 -0.00387
O19 0.00016 -0.00163 -0.00170
O20 -0.00147 0.00089 -0.00372
O21 0.00269 -0.00235 0.00539
O22 -0.00063 -0.00051 -0.00504
O23 -0.00066 -0.00072 -0.00279
O24 -0.00135 0.00165 -0.00522
Na1 0.00101 -0.00215 0.00196
Na2 -0.00127 0.00014 0.00178
Na3 0.00108 -0.00078 0.00375
P1 0.00949 -0.01163 0.00829
V1 0.00043 -0.00348 0.00403
V2 -0.00079 0.00004 0.00419
As1 -0.00422 0.00008 0.00151
Nb1 0.00614 0.00495 0.00594
Nb2 -0.00757 0.00835 -0.00651
Cs1 0.00103 -0.00067 -0.00361
Cs2 0.00064 0.00002 0.00170
Cs3 -0.00006 0.00108 0.00258
Cs4 0.00240 0.00073 -0.00405
Cs5 0.00030 -0.00022 0.00235
Cs6 0.00369 0.00300 0.00006
Cs7 0.00352 -0.00365 0.00346
Cs8 0.00066 -0.00069 0.00212
Cs9 -0.01435 0.00864 -0.04971
Cs10 -0.00108 -0.00042 0.00197
Cs11 -0.00063 -0.00045 -0.00421
Cs12 -0.00010 0.00049 0.00696
Cs13 -0.00046 -0.00135 -0.00145
Cs14 -0.00231 0.00216 0.00282
Cs15 0.00000 -0.00077 0.00305

Cs9 moved by -0.00404 -0.00004 -0.01445
O1 -0.00069 -0.00069 -0.00278
O2 0.00012 -0.00016 -0.00037
O3 0.00056 0.00036 0.00145
O4 -0.00048 -0.00284 -0.00252
O5 -0.00029 -0.00205 0.00184
O6 0.00012 0.00018 0.00052
O7 0.00113 -0.00286 0.00108
O8 -0.00051 0.00219 0.00201
O9 -0.00026 0.00023 -0.00614
O10 0.00206 0.00367 -0.00246
O11 -0.00106 -0.00011 0.00150
O12 -0.00080 0.00203 0.00257
O13 0.00193 -0.00319 0.00003
O14 -0.00634 -0.00528 -0.00358
O15 0.00073 0.00012 0.00065
O16 -0.00543 0.00566 -0.00760
O17 0.00064 0.00044 0.00107
O18 0.00043 0.00038 0.00087
O19 -0.00035 0.00192 0.00115
O20 0.00027 0.00213 0.00212
O21 -0.00124 0.00280 -0.00453
O22 0.00287 0.00131 0.00352
O23 -0.00031 -0.00010 0.00030
O24 0.00151 -0.00123 0.00208
Na1 0.00030 -0.00182 0.00016
Na2 -0.00102 0.00018 -0.00064
Na3 0.00114 -0.00022 0.00029
P1 -0.01027 0.01396 -0.01083
V1 0.00175 -0.00319 -0.00236
V2 -0.00175 -0.00080 -0.00240
As1 0.00220 0.00730 -0.00660
Nb1 -0.00658 -0.00689 -0.00780
Nb2 0.00840 -0.00566 0.00151
Cs1 0.00068 -0.00074 0.00056
Cs2 0.00050 0.00022 -0.00169
Cs3 -0.00096 0.00083 -0.00074
Cs4 -0.00223 0.00064 0.00279
Cs5 0.00007 -0.00038 -0.00023
Cs6 -0.00300 -0.00451 -0.00132
Cs7 -0.00261 0.00526 -0.00422
Cs8 0.00078 -0.00084 -0.00030
Cs9 0.01358 -0.00778 0.04652
Cs10 -0.00042 0.00049 -0.00090
Cs11 0.00062 -0.00005 0.00304
Cs12 0.00032 0.00023 -0.00503
Cs13 0.00283 0.00124 0.00122
Cs14 0.00142 -0.00178 -0.00329
Cs15 -0.00036 -0.00064 -0.00051

Cs10 moved by 0.01500 0.00000 0.00000
O1 0.00581 -0.00033 0.00042
O2 0.00106 0.00022 -0.00078
O3 0.00127 0.00376 -0.00350
O4 -0.00102 -0.00441 0.00071
O5 0.00010 -0.00134 0.00014
O6 0.00593 -0.00133 -0.00052
O7 0.00161 -0.00195 0.00118
O8 -0.00167 0.00397 0.00119
O9 -0.00093 0.00041 -0.00165
O10 -0.00213 -0.00132 0.00373
O11 -0.00205 0.00002 0.00123
O12 -0.00241 -0.00116 -0.00137
O13 -0.00314 -0.00015 0.00468
O14 0.00022 0.00070 0.00169
O15 0.00518 0.00108 -0.00003
O16 0.00253 0.00035 -0.00013
O17 -0.00137 0.00015 0.00075
O18 -0.00040 0.00213 0.00074
O19 -0.00006 0.00000 -0.00059
O20 -0.00211 0.00140 -0.00290
O21 0.00007 -0.00196 0.00250
O22 0.00110 0.00048 -0.00117
O23 -0.00089 0.00140 -0.00159
O24 0.00462 0.00144 -0.00159
Na1 0.00813 -0.00213 0.00086
Na2 -0.00052 0.00028 0.00049
Na3 0.00188 -0.00061 0.00205
P1 0.00376 0.00995 -0.01323
V1 0.00429 -0.01042 -0.00938
V2 -0.00091 -0.00989 0.01243
As1 -0.00109 0.00373 -0.00301
Nb1 -0.00047 -0.00098 -0.00047
Nb2 0.00082 0.00936 0.00647
Cs1 0.00124 -0.00085 -0.00167
Cs2 -0.00013 -0.00024 0.00002
Cs3 0.00135 0.00092 0.00107
Cs4 0.00043 0.00073 -0.00067
Cs5 -0.00071 0.00009 0.00082
Cs6 0.00205 -0.00308 -0.00310
Cs7 0.00036 0.00087 -0.00016
Cs8 0.00632 0.00334 -0.00399
Cs9 -0.00104 0.00115 -0.00199
Cs10 -0.04149 -0.00308 -0.00005
Cs11 -0.00065 -0.00052 -0.00093
Cs12 -0.00214 0.00107 0.00111
Cs13 0.00536 -0.00457 0.00605
Cs14 -0.00035 0.00009 -0.00062
Cs15 0.00218 0.00120 0.00478

Cs10 moved by -0.01500 0.00000 0.00000
O1 -0.00340 0.00049 0.00131
O2 0.00102 0.00023 -0.00098
O3 0.00048 -0.00182 0.00191
O4 -0.00009 -0.00205 0.00079
O5 0.00025 -0.00139 -0.00080
O6 -0.00619 0.00157 -0.00126
O7 0.00159 -0.00182 0.00074
O8 0.00093 -0.00038 -0.00046
O9 0.00014 0.00001 0.00233
O10 -0.00209 -0.00129 0.00292
O11 0.00094 0.00111 -0.00301
O12 0.00116 0.00448 0.00452
O13 0.00213 0.00081 -0.00244
O14 -0.00008 0.00058 0.00285
O15 -0.00265 -0.00029 -0.00159
O16 -0.00582 -0.00218 0.00025
O17 -0.00179 0.00019 0.00057
O18 0.00049 -0.00191 -0.00377
O19 -0.00012 0.00030 0.00004
O20 0.00091 0.00160 0.00129
O21 0.00168 0.00224 -0.00141
O22 0.00117 0.00035 -0.00029
O23 -0.00009 -0.00222 -0.00090
O24 -0.00485 -0.00131 -0.00144
Na1 -0.00687 -0.00185 0.00128
Na2 -0.00177 0.00003 0.00065
Na3 0.00035 -0.00039 0.00199
P1 -0.00438 -0.00800 0.01090
V1 -0.00213 0.00365 0.01090
V2 -0.00155 0.00923 -0.01073
As1 -0.00093 0.00365 -0.00202
Nb1 -0.00010 -0.00109 -0.00144
Nb2 -0.00004 -0.00664 -0.01150
Cs1 0.00046 -0.00056 -0.00137
Cs2 0.00126 0.00048 0.00000
Cs3 -0.00236 0.00099 0.00077
Cs4 -0.00028 0.00064 -0.00057
Cs5 0.00108 -0.00069 0.00133
Cs6 -0.00131 0.00166 0.00187
Cs7 0.00048 0.00086 -0.00068
Cs8 -0.00478 -0.00475 0.00568
Cs9 0.00004 0.00038 -0.00160
Cs10 0.04010 0.00342 0.00111
Cs11 0.00065 0.00002 -0.00025
Cs12 0.00234 -0.00034 0.00091
Cs13 -0.00292 0.00437 -0.00617
Cs14 -0.00050 0.00026 0.00010
Cs15 -0.00255 -0.00266 -0.00231

Cs10 moved by 0.00041 0.01499 -0.00001
O1 0.00055 0.00514 0.00392
O2 0.00105 0.00030 -0.00084
O3 0.00411 0.00270 -0.00086
O4 -0.00124 -0.00783 0.00099
O5 0.00038 -0.00148 0.00011
O6 -0.00068 0.00717 -0.00670
O7 0.00157 -0.00155 0.00097
O8 0.00077 -0.00160 -0.00062
O9 -0.00101 0.00113 -0.00250
O10 -0.00219 -0.00137 0.00327
O11 0.00043 0.00345 -0.00309
O12 -0.00353 0.00391 0.00087
O13 -0.00284 0.00334 0.00340
O14 0.00007 0.00053 0.00292
O15 0.00215 0.00233 -0.00036
O16 -0.00035 0.00190 -0.00162
O17 -0.00151 0.00014 0.00063
O18 0.00192 0.00142 -0.00177
O19 -0.00005 0.00065 -0.00034
O20 0.00085 0.00273 0.00243
O21 -0.00111 -0.00298 0.00258
O22 0.00121 -0.00006 -0.00081
O23 0.00021 -0.00595 -0.00109
O24 0.00110 0.00236 -0.00202
Na1 0.00117 -0.00487 0.00114
Na2 -0.00149 -0.00061 0.00038
Na3 0.00064 0.00041 0.00176
P1 0.01120 0.00594 -0.01181
V1 -0.00754 0.00014 0.00900
V2 -0.01282 0.00955 -0.01052
As1 -0.00114 0.00318 -0.00280
Nb1 -0.00040 -0.00107 -0.00107
Nb2 0.00986 0.00885 0.00744
Cs1 0.00107 -0.00125 -0.00164
Cs2 0.00108 0.00140 -0.00013
Cs3 -0.00046 0.00325 0.00106
Cs4 0.00023 0.00125 -0.00067
Cs5 0.00067 -0.00184 0.00070
Cs6 -0.00214 0.00004 0.00176
Cs7 0.00040 0.00095 -0.00055
Cs8 0.00494 -0.00022 -0.00252
Cs9 -0.00070 0.00224 -0.00222
Cs10 -0.00497 -0.05480 0.01089
Cs11 -0.00025 -0.00160 -0.00080
Cs12 0.00012 0.01154 0.00123
Cs13 -0.00291 0.00122 -0.00429
Cs14 -0.00039 0.00032 0.00011
Cs15 0.00201 -0.00038 0.00407

Cs10 moved by -0.00041 -0.01499 0.00001
O1 0.00184 -0.00463 -0.00183
O2 0.00104 0.00015 -0.00092
O3 -0.00208 -0.00081 -0.00072
O4 0.00011 0.00138 0.00049
O5 -0.00002 -0.00125 -0.00078
O6 0.00034 -0.00657 0.00446
O7 0.00163 -0.00221 0.00094
O8 -0.00150 0.00516 0.00135
O9 0.00021 -0.00070 0.00318
O10 -0.00202 -0.00125 0.00338
O11 -0.00153 -0.00233 0.00129
O12 0.00211 -0.00053 0.00231
O13 0.00184 -0.00273 -0.00112
O14 0.00006 0.00074 0.00163
O15 0.00039 -0.00172 -0.00148
O16 -0.00304 -0.00389 0.00198
O17 -0.00165 0.00019 0.00069
O18 -0.00204 -0.00119 -0.00128
O19 -0.00014 -0.00035 -0.00022
O20 -0.00204 0.00029 -0.00402
O21 0.00287 0.00324 -0.00150
O22 0.00107 0.00089 -0.00065
O23 -0.00117 0.00514 -0.00138
O24 -0.00115 -0.00209 -0.00104
Na1 0.00016 0.00090 0.00097
Na2 -0.00081 0.00093 0.00076
Na3 0.00158 -0.00141 0.00228
P1 -0.01193 -0.00382 0.00947
V1 0.00979 -0.00677 -0.00740
V2 0.01012 -0.01027 0.01214
As1 -0.00087 0.00421 -0.00224
Nb1 -0.00017 -0.00099 -0.00084
Nb2 -0.00887 -0.00621 -0.01243
Cs1 0.00064 -0.00016 -0.00141
Cs2 0.00006 -0.00116 0.00014
Cs3 -0.00055 -0.00133 0.00077
Cs4 -0.00008 0.00013 -0.00058
Cs5 -0.00030 0.00122 0.00144
Cs6 0.00285 -0.00151 -0.00301
Cs7 0.00044 0.00078 -0.00030
Cs8 -0.00346 -0.00134 0.00431
Cs9 -0.00029 -0.00071 -0.00136
Cs10 0.00377 0.05471 -0.00982
Cs11 0.00025 0.00110 -0.00037
Cs12 0.00007 -0.01095 0.00078
Cs13 0.00532 -0.00128 0.00406
Cs14 -0.00046 0.00003 -0.00062
Cs15 -0.00238 -0.00102 -0.00155

Cs10 moved by 0.00404 0.00004 0.01445
O1 0.00116 0.00280 0.00601
O2 0.00138 0.00041 -0.00273
O3 -0.00200 0.00127 0.00481
O4 -0.00147 -0.00544 0.00158
O5 -0.00014 -0.00164 -0.00235
O6 0.00064 -0.00590 0.00705
O7 0.00208 -0.00202 -0.00106
O8 0.00003 0.00036 0.00010
O9 -0.00150 0.00024 -0.00307
O10 -0.00145 -0.00102 0.00111
O11 0.00001 0.00041 -0.00219
O12 -0.00426 0.00128 0.00565
O13 0.00181 0.00113 0.00170
O14 -0.00060 0.00074 -0.00161
O15 0.00384 0.00186 0.00320
O16 -0.00127 -0.00370 0.00704
O17 -0.00214 0.00005 -0.00099
O18 0.00209 0.00092 0.00528
O19 -0.00018 -0.00062 -0.00219
O20 -0.00224 0.00166 -0.00383
O21 0.00236 0.00156 0.00158
O22 0.00154 0.00103 -0.00257
O23 -0.00109 0.00293 -0.00077
O24 0.00305 0.00093 0.00496
Na1 0.00245 -0.00192 -0.00210
Na2 -0.00092 0.00009 0.00187
Na3 0.00141 -0.00062 0.00305
P1 -0.01114 -0.00553 -0.00576
V1 -0.00845 0.00070 0.00079
V2 0.01080 -0.01248 0.00780
As1 -0.00150 0.00385 0.00089
Nb1 -0.00011 -0.00093 0.00346
Nb2 0.01081 0.01153 0.00493
Cs1 0.00107 -0.00081 0.00023
Cs2 0.00033 -0.00003 0.00140
Cs3 0.00014 0.00085 -0.00183
Cs4 0.00024 0.00066 0.00070
Cs5 -0.00020 -0.00026 0.00558
Cs6 -0.00200 0.00089 -0.00114
Cs7 0.00047 0.00092 0.00126
Cs8 -0.00234 -0.00244 0.00008
Cs9 -0.00061 0.00044 -0.00042
Cs10 -0.01232 0.00868 -0.05746
Cs11 -0.00028 -0.00007 0.00365
Cs12 -0.00061 0.00044 -0.00306
Cs13 0.00819 -0.00552 0.00472
Cs14 -0.00051 0.00032 0.00101
Cs15 0.00346 0.00195 0.00361

Cs10 moved by -0.00404 -0.00004 -0.01445
O1 0.00123 -0.00228 -0.00400
O2 0.00070 0.00002 0.00097
O3 0.00402 0.00059 -0.00641
O4 0.00034 -0.00104 -0.00007
O5 0.00049 -0.00109 0.00167
O6 -0.00095 0.00667 -0.00928
O7 0.00112 -0.00175 0.00297
O8 -0.00076 0.00320 0.00061
O9 0.00069 0.00017 0.00375
O10 -0.00277 -0.00161 0.00554
O11 -0.00113 0.00074 0.00037
O12 0.00286 0.00206 -0.00245
O13 -0.00280 -0.00048 0.00062
O14 0.00073 0.00054 0.00615
O15 -0.00127 -0.00133 -0.00512
O16 -0.00213 0.00162 -0.00659
O17 -0.00103 0.00029 0.00230
O18 -0.00224 -0.00063 -0.00830
O19 0.00000 0.00093 0.00164
O20 0.00106 0.00133 0.00221
O21 -0.00061 -0.00130 -0.00047
O22 0.00074 -0.00020 0.00110
O23 0.00012 -0.00377 -0.00172
O24 -0.00291 -0.00051 -0.00805
Na1 -0.00112 -0.00206 0.00422
Na2 -0.00137 0.00022 -0.00073
Na3 0.00081 -0.00037 0.00099
P1 0.01048 0.00760 0.00317
V1 0.01065 -0.00739 0.00094
V2 -0.01349 0.01195 -0.00606
As1 -0.00052 0.00355 -0.00592
Nb1 -0.00046 -0.00115 -0.00537
Nb2 -0.00981 -0.00869 -0.00999
Cs1 0.00064 -0.00060 -0.00328
Cs2 0.00082 0.00028 -0.00138
Cs3 -0.00115 0.00108 0.00366
Cs4 -0.00009 0.00072 -0.00195
Cs5 0.00059 -0.00035 -0.00351
Cs6 0.00272 -0.00235 -0.00015
Cs7 0.00037 0.00081 -0.00210
Cs8 0.00379 0.00090 0.00178
Cs9 -0.00039 0.00109 -0.00317
Cs10 0.01078 -0.00921 0.05852
Cs11 0.00028 -0.00043 -0.00476
Cs12 0.00081 0.00033 0.00508
Cs13 -0.00561 0.00527 -0.00485
Cs14 -0.00034 0.00003 -0.00152
Cs15 -0.00390 -0.00344 -0.00111

Cs11 moved by 0.01500 0.00000 0.00000
O1 0.00617 -0.00048 0.00192
O2 -0.00139 0.00112 -0.00028
O3 0.00111 0.00100 -0.00146
O4 -0.00118 -0.00456 0.00111
O5 0.00073 -0.00026 0.00159
O6 -0.00008 0.00013 -0.00085
O7 0.00451 -0.00249 -0.00237
O8 -0.00039 0.00196 0.00059
O9 0.00079 0.00045 0.00123
O10 -0.00096 0.00010 0.00381
O11 -0.00058 0.00035 -0.00029
O12 -0.00243 0.00197 0.00324
O13 -0.00195 -0.00132 -0.00134
O14 0.00266 -0.00072 0.00182
O15 0.00114 0.00039 -0.00079
O16 0.00169 -0.00049 0.00081
O17 -0.00465 0.00021 0.00047
O18 -0.00008 0.00028 -0.00068
O19 0.00046 0.00019 -0.00346
O20 -0.00054 0.00139 -0.00128
O21 0.00068 -0.00130 0.00003
O22 0.00220 0.00141 -0.00191
O23 -0.00051 -0.00030 -0.00130
O24 0.00043 -0.00051 -0.00355
Na1 0.00138 -0.00210 0.00141
Na2 -0.00220 0.00036 0.00018
Na3 0.00065 -0.00062 0.00206
P1 -0.00115 0.00678 0.00479
V1 0.00114 -0.00339 0.00018
V2 -0.00133 -0.00049 0.00137
As1 0.00315 -0.00209 -0.00940
Nb1 0.00384 -0.00589 0.00604
Nb2 0.00371 0.00897 -0.01243
Cs1 0.01141 -0.00093 -0.00160
Cs2 0.00093 -0.00007 -0.00002
Cs3 -0.00006 0.00100 0.00087
Cs4 0.00156 0.00042 -0.00045
Cs5 0.00090 -0.00012 0.00089
Cs6 0.00293 -0.00421 0.00326
Cs7 0.00149 0.00470 0.00380
Cs8 0.00075 -0.00074 0.00056
Cs9 -0.00263 0.00040 -0.00184
Cs10 -0.00140 -0.00021 0.00043
Cs11 -0.03685 0.00178 0.00611
Cs12 -0.00027 0.00060 0.00093
Cs13 0.00507 -0.00325 -0.00439
Cs14 -0.00064 0.00126 -0.00147
Cs15 -0.00019 -0.00072 0.00164

Cs11 moved by -0.01500 0.00000 0.00000
O1 -0.00376 0.00069 -0.00019
O2 0.00346 -0.00069 -0.00149
O3 0.00093 0.00078 -0.00006
O4 0.00006 -0.00190 0.00039
O5 -0.00038 -0.00248 -0.00226
O6 -0.00014 0.00014 -0.00099
O7 -0.00143 -0.00122 0.00449
O8 -0.00034 0.00160 0.00013
O9 -0.00127 0.00017 -0.00059
O10 -0.00330 -0.00268 0.00287
O11 -0.00053 0.00078 -0.00151
O12 0.00099 0.00131 -0.00009
O13 0.00084 0.00195 0.00359
O14 -0.00239 0.00182 0.00281
O15 0.00134 0.00038 -0.00089
O16 -0.00500 -0.00134 -0.00067
O17 0.00150 0.00015 0.00083
O18 -0.00007 0.00002 -0.00232
O19 -0.00060 0.00010 0.00290
O20 -0.00065 0.00163 -0.00033
O21 0.00104 0.00157 0.00106
O22 0.00008 -0.00057 0.00044
O23 -0.00046 -0.00052 -0.00119
O24 -0.00031 0.00095 0.00040
Na1 -0.00007 -0.00188 0.00070
Na2 -0.00009 -0.00005 0.00095
Na3 0.00157 -0.00038 0.00198
P1 0.00065 -0.00473 -0.00728
V1 0.00103 -0.00328 0.00148
V2 -0.00120 -0.00026 0.00042
As1 -0.00514 0.00952 0.00442
Nb1 -0.00443 0.00376 -0.00788
Nb2 -0.00287 -0.00621 0.00719
Cs1 -0.00985 -0.00050 -0.00140
Cs2 0.00021 0.00031 0.00003
Cs3 -0.00095 0.00092 0.00097
Cs4 -0.00140 0.00096 -0.00080
Cs5 -0.00053 -0.00049 0.00125
Cs6 -0.00221 0.00282 -0.00459
Cs7 -0.00066 -0.00292 -0.00460
Cs8 0.00070 -0.00079 0.00127
Cs9 0.00163 0.00114 -0.00174
Cs10 -0.00010 0.00026 0.00066
Cs11 0.03667 -0.00246 -0.00737
Cs12 0.00047 0.00012 0.00109
Cs13 -0.00264 0.00306 0.00403
Cs14 -0.00020 -0.00091 0.00096
Cs15 -0.00017 -0.00070 0.00090

Cs11 moved by 0.00041 0.01499 -0.00001
O1 0.00099 0.00075 0.00260
O2 0.00234 0.00036 -0.00193
O3 0.00087 0.00105 -0.00014
O4 -0.00111 -0.00730 0.00104
O5 0.00024 -0.00173 -0.00244
O6 -0.00030 0.00024 -0.00095
O7 0.00208 0.00126 0.00041
O8 -0.00036 0.00150 0.00047
O9 -0.00162 0.00232 0.00053
O10 -0.00190 -0.00055 0.00262
O11 -0.00062 0.00099 -0.00082
O12 -0.00170 0.00346 0.00340
O13 -0.00294 0.00258 0.00011
O14 -0.00040 0.00309 0.00425
O15 0.00116 0.00040 -0.00083
O16 -0.00160 0.00313 0.00374
O17 0.00040 -0.00011 0.00105
O18 -0.00017 0.00024 -0.00202
O19 0.00022 0.00379 0.00195
O20 -0.00077 0.00171 -0.00132
O21 -0.00100 -0.00228 0.00011
O22 0.00049 -0.00248 0.00057
O23 -0.00043 -0.00093 -0.00121
O24 -0.00103 -0.00017 -0.00397
Na1 0.00088 -0.00281 0.00127
Na2 -0.00082 -0.00077 0.00105
Na3 0.00126 0.00009 0.00216
P1 0.00718 0.00411 0.00498
V1 0.00121 -0.00326 0.00098
V2 -0.00094 0.00013 0.00085
As1 -0.00652 0.00404 0.00617
Nb1 -0.00529 0.00198 -0.01054
Nb2 0.00883 0.00767 -0.01142
Cs1 0.00142 -0.00334 -0.00175
Cs2 0.00047 0.00068 0.00009
Cs3 -0.00031 0.00159 0.00092
Cs4 -0.00026 0.00250 -0.00078
Cs5 -0.00005 -0.00091 0.00120
Cs6 -0.00322 0.00048 -0.00413
Cs7 0.00440 0.00463 0.00545
Cs8 0.00070 -0.00086 0.00083
Cs9 0.00072 0.01037 -0.00239
Cs10 -0.00104 -0.00132 0.00080
Cs11 0.00092 -0.03874 -0.00663
Cs12 -0.00012 0.00128 0.00113
Cs13 -0.00256 0.00087 0.00308
Cs14 0.00046 0.00100 -0.00177
Cs15 -0.00019 -0.00075 0.00120

Cs11 moved by -0.00041 -0.01499 0.00001
O1 0.00140 -0.00044 -0.00096
O2 -0.00026 0.00010 0.00016
O3 0.00118 0.00073 -0.00138
O4 -0.00002 0.00085 0.00046
O5 0.00012 -0.00098 0.00177
O6 0.00007 0.00002 -0.00088
O7 0.00110 -0.00496 0.00152
O8 -0.00037 0.00207 0.00025
O9 0.00091 -0.00179 0.00009
O10 -0.00243 -0.00180 0.00412
O11 -0.00050 0.00013 -0.00098
O12 0.00026 -0.00017 -0.00026
O13 0.00194 -0.00199 0.00213
O14 0.00076 -0.00211 0.00038
O15 0.00132 0.00037 -0.00084
O16 -0.00176 -0.00517 -0.00389
O17 -0.00358 0.00044 0.00027
O18 0.00001 0.00007 -0.00097
O19 -0.00037 -0.00354 -0.00249
O20 -0.00042 0.00130 -0.00028
O21 0.00277 0.00253 0.00100
O22 0.00179 0.00331 -0.00205
O23 -0.00054 0.00012 -0.00128
O24 0.00117 0.00059 0.00083
Na1 0.00043 -0.00117 0.00085
Na2 -0.00148 0.00108 0.00007
Na3 0.00096 -0.00109 0.00189
P1 -0.00785 -0.00195 -0.00750
V1 0.00096 -0.00340 0.00068
V2 -0.00159 -0.00088 0.00094
As1 0.00445 0.00324 -0.01111
Nb1 0.00478 -0.00402 0.00872
Nb2 -0.00784 -0.00502 0.00619
Cs1 0.00033 0.00193 -0.00130
Cs2 0.00067 -0.00044 -0.00008
Cs3 -0.00070 0.00033 0.00091
Cs4 0.00041 -0.00112 -0.00047
Cs5 0.00043 0.00030 0.00092
Cs6 0.00391 -0.00195 0.00283
Cs7 -0.00348 -0.00286 -0.00618
Cs8 0.00075 -0.00067 0.00099
Cs9 -0.00172 -0.00890 -0.00122
Cs10 -0.00046 0.00138 0.00028
Cs11 -0.00129 0.03830 0.00573
Cs12 0.00032 -0.00055 0.00087
Cs13 0.00498 -0.00095 -0.00336
Cs14 -0.00133 -0.00064 0.00128
Cs15 -0.00017 -0.00067 0.00133

Cs11 moved by 0.00404 0.00004 0.01445
O1 0.00479 0.00188 0.00211
O2 0.00234 -0.00113 -0.00064
O3 0.00160 0.00185 -0.00365
O4 -0.00020 -0.00227 0.00115
O5 0.00036 -0.00276 -0.00197
O6 -0.00039 0.00047 -0.00249
O7 0.00088 -0.00229 0.00643
O8 -0.00027 0.00133 -0.00109
O9 0.00165 -0.00031 0.00786
O10 -0.00157 -0.00372 0.00711
O11 0.00012 0.00167 -0.00359
O12 -0.00046 0.00207 0.00037
O13 -0.00449 -0.00052 0.00089
O14 0.00133 0.00065 0.00882
O15 0.00158 0.00023 -0.00229
O16 -0.00053 0.00182 0.00558
O17 -0.00379 0.00056 0.00058
O18 -0.00061 -0.00046 -0.00448
O19 -0.00422 0.00372 -0.00466
O20 -0.00161 0.00057 -0.00406
O21 -0.00122 -0.00312 0.00120
O22 0.00133 0.00127 -0.00246
O23 -0.00045 -0.00038 -0.00243
O24 -0.00128 -0.00077 -0.00550
Na1 0.00110 -0.00213 0.00252
Na2 -0.00136 0.00060 0.00426
Na3 0.00117 -0.00058 0.00341
P1 0.00769 0.00915 0.00707
V1 0.00062 -0.00340 0.00442
V2 -0.00083 -0.00042 0.00467
As1 -0.00610 0.01221 0.00002
Nb1 0.00734 -0.01064 0.00179
Nb2 -0.00861 -0.00365 -0.00436
Cs1 0.00209 -0.00078 -0.00549
Cs2 0.00056 0.00010 0.00142
Cs3 -0.00036 0.00103 0.00225
Cs4 0.00036 0.00075 -0.00309
Cs5 0.00030 -0.00022 0.00271
Cs6 0.00493 -0.00521 0.00200
Cs7 0.00506 0.00728 0.00398
Cs8 0.00064 -0.00078 0.00237
Cs9 -0.00121 0.00207 -0.00538
Cs10 -0.00124 -0.00023 0.00478
Cs11 -0.00332 -0.00587 -0.03932
Cs12 0.00000 0.00068 0.00252
Cs13 -0.00204 0.00210 0.00015
Cs14 -0.00161 -0.00164 0.00135
Cs15 -0.00001 -0.00083 0.00314

Cs11 moved by -0.00404 -0.00004 -0.01445
O1 -0.00243 -0.00156 -0.00056
O2 -0.00026 0.00157 -0.00111
O3 0.00045 -0.00006 0.00213
O4 -0.00091 -0.00417 0.00033
O5 0.00001 0.00003 0.00132
O6 0.00017 -0.00021 0.00067
O7 0.00212 -0.00142 -0.00425
O8 -0.00046 0.00224 0.00181
O9 -0.00241 0.00078 -0.00725
O10 -0.00268 0.00113 -0.00040
O11 -0.00123 -0.00055 0.00179
O12 -0.00096 0.00120 0.00274
O13 0.00349 0.00113 0.00132
O14 -0.00112 0.00055 -0.00417
O15 0.00089 0.00054 0.00062
O16 -0.00287 -0.00399 -0.00579
O17 0.00062 -0.00022 0.00074
O18 0.00046 0.00077 0.00148
O19 0.00403 -0.00339 0.00415
O20 0.00041 0.00244 0.00245
O21 0.00299 0.00343 -0.00012
O22 0.00095 -0.00043 0.00100
O23 -0.00052 -0.00044 -0.00006
O24 0.00144 0.00122 0.00237
Na1 0.00020 -0.00184 -0.00040
Na2 -0.00094 -0.00028 -0.00308
Na3 0.00105 -0.00041 0.00063
P1 -0.00842 -0.00721 -0.00963
V1 0.00155 -0.00327 -0.00276
V2 -0.00170 -0.00033 -0.00288
As1 0.00405 -0.00476 -0.00511
Nb1 -0.00780 0.00840 -0.00371
Nb2 0.00951 0.00630 -0.00063
Cs1 -0.00036 -0.00062 0.00243
Cs2 0.00058 0.00014 -0.00141
Cs3 -0.00065 0.00089 -0.00041
Cs4 -0.00021 0.00062 0.00185
Cs5 0.00008 -0.00038 -0.00059
Cs6 -0.00428 0.00386 -0.00330
Cs7 -0.00411 -0.00539 -0.00474
Cs8 0.00080 -0.00075 -0.00054
Cs9 0.00022 -0.00055 0.00182
Cs10 -0.00024 0.00029 -0.00376
Cs11 0.00348 0.00550 0.03832
Cs12 0.00021 0.00003 -0.00051
Cs13 0.00444 -0.00221 -0.00038
Cs14 0.00075 0.00197 -0.00186
Cs15 -0.00036 -0.00059 -0.00061

Cs12 moved by 0.01500 0.00000 0.00000
O1 0.00458 0.00132 0.00012
O2 0.00104 0.00022 -0.00091
O3 -0.00064 -0.00073 -0.00087
O4 -0.00112 -0.00143 -0.00052
O5 0.00003 -0.00134 -0.00021
O6 0.00448 -0.00080 -0.00109
O7 0.00160 -0.00196 0.00099
O8 -0.00247 0.00102 0.00212
O9 -0.00094 0.00079 -0.00176
O10 -0.00207 -0.00128 0.00346
O11 -0.00154 -0.00055 0.00058
O12 -0.00225 0.00285 0.00147
O13 -0.00146 0.00210 0.00297
O14 0.00013 0.00068 0.00163
O15 0.00376 0.00022 -0.00068
O16 0.00240 -0.00045 0.00169
O17 -0.00137 0.00012 0.00065
O18 -0.00244 -0.00151 -0.00017
O19 -0.00006 -0.00004 -0.00070
O20 -0.00194 0.00072 -0.00292
O21 -0.00070 0.00071 0.00408
O22 0.00113 0.00057 -0.00126
O23 0.00229 -0.00253 0.00039
O24 0.00347 -0.00145 -0.00083
Na1 0.00215 -0.00232 0.00097
Na2 -0.00061 0.00030 0.00066
Na3 0.00197 -0.00073 0.00234
P1 0.00160 -0.00761 -0.01206
V1 0.00378 0.00170 -0.00504
V2 -0.00004 0.00896 0.00730
As1 -0.00101 0.00378 -0.00260
Nb1 -0.00050 -0.00098 -0.00029
Nb2 0.00180 -0.00614 0.00407
Cs1 0.00116 -0.00087 -0.00153
Cs2 -0.00083 -0.00018 -0.00033
Cs3 0.00971 0.00132 0.00016
Cs4 0.00058 0.00084 -0.00058
Cs5 -0.00034 -0.00001 0.00113
Cs6 0.00119 0.00050 -0.00195
Cs7 0.00034 0.00088 -0.00004
Cs8 0.00207 -0.00200 -0.00017
Cs9 -0.00181 0.00098 -0.00166
Cs10 -0.00299 0.00011 0.00043
Cs11 -0.00037 -0.00046 -0.00059
Cs12 -0.02760 0.00528 -0.00352
Cs13 0.00290 0.00191 0.00174
Cs14 -0.00037 0.00013 -0.00050
Cs15 0.00133 -0.00264 0.00381

Cs12 moved by -0.01500 0.00000 0.00000
O1 -0.00219 -0.00115 0.00165
O2 0.00105 0.00022 -0.00085
O3 0.00267 0.00253 -0.00064
O4 0.00013 -0.00502 0.00210
O5 0.00032 -0.00140 -0.00046
O6 -0.00475 0.00106 -0.00077
O7 0.00160 -0.00181 0.00092
O8 0.00175 0.00253 -0.00137
O9 0.00014 -0.00037 0.00244
O10 -0.00215 -0.00134 0.00319
O11 0.00043 0.00167 -0.00237
O12 0.00082 0.00045 0.00165
O13 0.00045 -0.00145 -0.00069
O14 0.00001 0.00059 0.00291
O15 -0.00123 0.00057 -0.00100
O16 -0.00573 -0.00137 -0.00154
O17 -0.00179 0.00022 0.00066
O18 0.00231 0.00179 -0.00280
O19 -0.00012 0.00035 0.00015
O20 0.00075 0.00229 0.00132
O21 0.00242 -0.00044 -0.00302
O22 0.00115 0.00027 -0.00021
O23 -0.00350 0.00165 -0.00311
O24 -0.00358 0.00212 -0.00224
Na1 -0.00084 -0.00166 0.00115
Na2 -0.00168 0.00002 0.00047
Na3 0.00025 -0.00027 0.00170
P1 -0.00218 0.00982 0.00972
V1 -0.00165 -0.00830 0.00662
V2 -0.00244 -0.00978 -0.00557
As1 -0.00100 0.00361 -0.00244
Nb1 -0.00007 -0.00109 -0.00162
Nb2 -0.00101 0.00873 -0.00914
Cs1 0.00055 -0.00054 -0.00152
Cs2 0.00197 0.00043 0.00038
Cs3 -0.01076 0.00060 0.00168
Cs4 -0.00043 0.00054 -0.00066
Cs5 0.00071 -0.00059 0.00099
Cs6 -0.00045 -0.00196 0.00070
Cs7 0.00050 0.00085 -0.00081
Cs8 -0.00062 0.00045 0.00197
Cs9 0.00081 0.00055 -0.00195
Cs10 0.00149 -0.00006 0.00064
Cs11 0.00037 -0.00004 -0.00057
Cs12 0.02823 -0.00478 0.00558
Cs13 -0.00053 -0.00198 -0.00197
Cs14 -0.00048 0.00022 -0.00001
Cs15 -0.00169 0.00125 -0.00131

Cs12 moved by 0.00041 0.01499 -0.00001
O1 0.00297 -0.00119 0.00287
O2 0.00107 0.00008 -0.00092
O3 -0.00076 -0.00182 -0.00102
O4 0.00075 0.00032 0.00161
O5 0.00004 -0.00134 -0.00065
O6 -0.00183 -0.00186 -0.00292
O7 0.00163 -0.00220 0.00097
O8 -0.00145 0.00510 0.00121
O9 0.00007 -0.00074 0.00265
O10 -0.00205 -0.00131 0.00339
O11 -0.00122 -0.00174 0.00086
O12 0.00032 -0.00070 0.00172
O13 0.00132 -0.00231 -0.00094
O14 0.00008 0.00078 0.00183
O15 -0.00074 0.00209 -0.00129
O16 -0.00175 -0.00046 -0.00213
O17 -0.00165 0.00029 0.00067
O18 -0.00192 -0.00123 -0.00076
O19 -0.00015 -0.00017 -0.00013
O20 -0.00184 0.00018 -0.00332
O21 0.00285 0.00320 -0.00179
O22 0.00106 0.00086 -0.00070
O23 -0.00112 0.00340 -0.00148
O24 -0.00040 0.00295 -0.00201
Na1 0.00027 -0.00015 0.00097
Na2 -0.00086 0.00080 0.00065
Na3 0.00156 -0.00121 0.00227
P1 -0.01028 0.00525 0.01013
V1 0.00810 -0.00200 -0.00490
V2 0.00783 0.00418 0.00921
As1 -0.00095 0.00419 -0.00233
Nb1 -0.00016 -0.00113 -0.00095
Nb2 -0.00720 0.00485 -0.01038
Cs1 0.00066 -0.00026 -0.00141
Cs2 0.00008 -0.00157 0.00095
Cs3 -0.00072 -0.00188 0.00081
Cs4 -0.00011 0.00022 -0.00062
Cs5 -0.00020 0.00065 0.00103
Cs6 0.00221 0.00062 -0.00224
Cs7 0.00044 0.00083 -0.00033
Cs8 -0.00065 0.00105 0.00215
Cs9 -0.00034 -0.00102 -0.00172
Cs10 -0.00010 0.01135 0.00036
Cs11 0.00023 0.00065 -0.00031
Cs12 0.00451 -0.02853 -0.00090
Cs13 0.00290 0.00063 0.00160
Cs14 -0.00046 0.00002 -0.00056
Cs15 -0.00206 0.00028 -0.00124

Cs12 moved by -0.00041 -0.01499 0.00001
O1 -0.00064 0.00123 -0.00104
O2 0.00102 0.00036 -0.00084
O3 0.00282 0.00359 -0.00048
O4 -0.00186 -0.00683 -0.00008
O5 0.00031 -0.00140 -0.00002
O6 0.00160 0.00200 0.00102
O7 0.00156 -0.00157 0.00094
O8 0.00073 -0.00150 -0.00050
O9 -0.00087 0.00116 -0.00199
O10 -0.00217 -0.00131 0.00326
O11 0.00012 0.00288 -0.00266
O12 -0.00177 0.00398 0.00139
O13 -0.00232 0.00296 0.00321
O14 0.00006 0.00049 0.00271
O15 0.00328 -0.00117 -0.00054
O16 -0.00159 -0.00125 0.00237
O17 -0.00151 0.00005 0.00065
O18 0.00175 0.00156 -0.00223
O19 -0.00004 0.00047 -0.00042
O20 0.00065 0.00284 0.00174
O21 -0.00111 -0.00289 0.00287
O22 0.00121 -0.00003 -0.00077
O23 0.00014 -0.00429 -0.00103
O24 0.00036 -0.00233 -0.00106
Na1 0.00103 -0.00382 0.00114
Na2 -0.00143 -0.00049 0.00049
Na3 0.00066 0.00022 0.00178
P1 0.00956 -0.00316 -0.01246
V1 -0.00589 -0.00471 0.00651
V2 -0.01048 -0.00490 -0.00756
As1 -0.00107 0.00320 -0.00271
Nb1 -0.00041 -0.00094 -0.00096
Nb2 0.00815 -0.00215 0.00536
Cs1 0.00105 -0.00116 -0.00163
Cs2 0.00105 0.00182 -0.00091
Cs3 -0.00029 0.00380 0.00102
Cs4 0.00026 0.00116 -0.00063
Cs5 0.00058 -0.00126 0.00109
Cs6 -0.00150 -0.00207 0.00100
Cs7 0.00040 0.00090 -0.00052
Cs8 0.00212 -0.00258 -0.00034
Cs9 -0.00065 0.00256 -0.00189
Cs10 -0.00139 -0.01111 0.00071
Cs11 -0.00023 -0.00115 -0.00084
Cs12 -0.00402 0.02894 0.00285
Cs13 -0.00051 -0.00075 -0.00184
Cs14 -0.00039 0.00033 0.00005
Cs15 0.00168 -0.00171 0.00376

Cs12 moved by 0.00404 0.00004 0.01445
O1 0.00164 0.00289 0.00112
O2 0.00149 -0.00008 -0.00305
O3 -0.00137 -0.00155 0.00436
O4 -0.00295 -0.00152 0.00091
O5 0.00004 -0.00189 -0.00250
O6 0.00102 -0.00303 -0.00089
O7 0.00179 -0.00190 -0.00070
O8 0.00095 0.00212 -0.00005
O9 -0.00131 0.00132 -0.00325
O10 -0.00116 -0.00034 0.00073
O11 -0.00038 0.00151 -0.00224
O12 -0.00277 0.00380 0.00529
O13 0.00054 -0.00070 0.00203
O14 -0.00088 0.00001 -0.00180
O15 0.00463 0.00032 0.00136
O16 0.00039 -0.00218 0.00230
O17 -0.00225 0.00055 -0.00118
O18 0.00096 0.00104 0.00408
O19 0.00002 -0.00042 -0.00186
O20 -0.00223 0.00036 -0.00384
O21 0.00380 -0.00110 0.00112
O22 0.00136 0.00138 -0.00299
O23 0.00023 -0.00321 0.00142
O24 0.00234 -0.00082 0.00497
Na1 0.00108 -0.00193 -0.00100
Na2 -0.00089 0.00012 0.00170
Na3 0.00168 -0.00052 0.00329
P1 -0.00954 0.00775 -0.00540
V1 -0.00612 -0.00739 -0.00046
V2 0.00654 0.01266 0.00445
As1 -0.00165 0.00379 0.00128
Nb1 -0.00001 -0.00132 0.00376
Nb2 0.00808 -0.00982 0.00359
Cs1 0.00110 -0.00082 -0.00007
Cs2 -0.00053 0.00081 0.00709
Cs3 0.00311 0.00095 -0.00369
Cs4 0.00028 0.00066 0.00109
Cs5 0.00000 -0.00021 0.00252
Cs6 -0.00112 -0.00192 -0.00131
Cs7 0.00051 0.00092 0.00133
Cs8 0.00025 -0.00024 -0.00032
Cs9 -0.00102 0.00033 0.00435
Cs10 -0.00126 0.00028 -0.00359
Cs11 -0.00018 -0.00018 0.00095
Cs12 -0.01170 0.00003 -0.02945
Cs13 0.00380 0.00259 0.00067
Cs14 -0.00060 0.00021 0.00111
Cs15 0.00234 -0.00336 0.00279

Cs12 moved by -0.00404 -0.00004 -0.01445
O1 0.00076 -0.00275 0.00072
O2 0.00060 0.00052 0.00130
O3 0.00342 0.00335 -0.00593
O4 0.00193 -0.00499 0.00075
O5 0.00030 -0.00084 0.00183
O6 -0.00131 0.00329 -0.00102
O7 0.00141 -0.00186 0.00261
O8 -0.00169 0.00145 0.00075
O9 0.00051 -0.00089 0.00392
O10 -0.00305 -0.00227 0.00591
O11 -0.00071 -0.00037 0.00042
O12 0.00132 -0.00050 -0.00214
O13 -0.00155 0.00136 0.00028
O14 0.00102 0.00126 0.00634
O15 -0.00210 0.00059 -0.00318
O16 -0.00370 0.00046 -0.00199
O17 -0.00092 -0.00022 0.00250
O18 -0.00110 -0.00072 -0.00711
O19 -0.00020 0.00071 0.00131
O20 0.00104 0.00265 0.00224
O21 -0.00205 0.00136 0.00002
O22 0.00092 -0.00055 0.00152
O23 -0.00145 0.00229 -0.00417
O24 -0.00221 0.00127 -0.00805
Na1 0.00025 -0.00206 0.00311
Na2 -0.00140 0.00020 -0.00056
Na3 0.00053 -0.00048 0.00076
P1 0.00889 -0.00564 0.00281
V1 0.00829 0.00072 0.00219
V2 -0.00918 -0.01360 -0.00268
As1 -0.00037 0.00359 -0.00631
Nb1 -0.00056 -0.00075 -0.00567
Nb2 -0.00710 0.01229 -0.00865
Cs1 0.00061 -0.00059 -0.00298
Cs2 0.00170 -0.00058 -0.00723
Cs3 -0.00411 0.00097 0.00554
Cs4 -0.00012 0.00072 -0.00234
Cs5 0.00038 -0.00041 -0.00039
Cs6 0.00186 0.00047 0.00003
Cs7 0.00033 0.00081 -0.00218
Cs8 0.00119 -0.00129 0.00216
Cs9 0.00000 0.00119 -0.00781
Cs10 -0.00024 -0.00026 0.00466
Cs11 0.00017 -0.00032 -0.00211
Cs12 0.01206 0.00087 0.03161
Cs13 -0.00139 -0.00265 -0.00093
Cs14 -0.00025 0.00014 -0.00162
Cs15 -0.00274 0.00198 -0.00026

Cs13 moved by 0.01500 0.00000 0.00000
O1 0.00223 0.00135 0.00095
O2 0.00049 0.00018 -0.00129
O3 0.00014 0.00063 0.00003
O4 0.00119 -0.00369 0.00071
O5 0.00004 -0.00140 -0.00020
O6 -0.00094 0.00054 -0.00155
O7 0.00078 -0.00194 0.00119
O8 -0.00021 0.00190 0.00070
O9 0.00142 -0.00039 0.00051
O10 -0.00316 -0.00150 0.00395
O11 -0.00065 0.00032 -0.00052
O12 0.00212 -0.00035 0.00083
O13 -0.00329 0.00252 0.00180
O14 0.00247 0.00081 0.00327
O15 0.00246 0.00029 -0.00134
O16 -0.00614 -0.00099 -0.00012
O17 -0.00029 0.00029 0.00034
O18 0.00201 0.00053 -0.00022
O19 -0.00006 0.00065 0.00010
O20 -0.00063 0.00150 -0.00069
O21 -0.00713 0.00104 0.00087
O22 0.00090 0.00000 -0.00030
O23 -0.00111 -0.00022 -0.00111
O24 -0.00642 0.00071 -0.00087
Na1 0.00405 0.00231 -0.00489
Na2 -0.00106 0.00015 0.00040
Na3 0.00120 -0.00050 0.00184
P1 0.02858 0.00011 -0.00212
V1 -0.00030 -0.00360 -0.00043
V2 -0.00018 -0.00043 0.00046
As1 -0.00008 0.00373 -0.00291
Nb1 -0.00155 -0.00116 -0.00315
Nb2 -0.00373 0.00322 -0.00184
Cs1 0.00269 0.00252 0.00500
Cs2 0.00049 0.00014 0.00006
Cs3 0.00049 -0.00288 -0.00327
Cs4 0.00006 -0.00202 0.00240
Cs5 0.00010 -0.00030 0.00119
Cs6 0.00177 -0.00011 -0.00065
Cs7 0.00009 0.00093 -0.00050
Cs8 0.00039 -0.00074 0.00075
Cs9 0.00306 0.00494 -0.00448
Cs10 0.00337 -0.00415 0.00648
Cs11 0.00383 -0.00409 -0.00496
Cs12 0.00182 0.00200 0.00321
Cs13 -0.03123 -0.00231 -0.00021
Cs14 -0.00017 0.00011 -0.00037
Cs15 0.00009 -0.00068 0.00092

Cs13 moved by -0.01500 0.00000 0.00000
O1 0.00004 -0.00117 0.00078
O2 0.00160 0.00026 -0.00047
O3 0.00191 0.00114 -0.00155
O4 -0.00230 -0.00275 0.00080
O5 0.00031 -0.00133 -0.00047
O6 0.00072 -0.00028 -0.00028
O7 0.00242 -0.00182 0.00072
O8 -0.00051 0.00166 0.00002
O9 -0.00221 0.00082 0.00021
O10 -0.00105 -0.00112 0.00269
O11 -0.00045 0.00081 -0.00129
O12 -0.00353 0.00364 0.00230
O13 0.00271 -0.00182 0.00049
O14 -0.00234 0.00046 0.00131
O15 -0.00001 0.00048 -0.00033
O16 0.00224 -0.00087 0.00024
O17 -0.00287 0.00005 0.00097
O18 -0.00217 -0.00023 -0.00282
O19 -0.00013 -0.00034 -0.00065
O20 -0.00056 0.00151 -0.00091
O21 0.00896 -0.00069 0.00020
O22 0.00137 0.00083 -0.00117
O23 0.00015 -0.00060 -0.00138
O24 0.00655 -0.00027 -0.00216
Na1 -0.00276 -0.00621 0.00691
Na2 -0.00123 0.00017 0.00074
Na3 0.00102 -0.00049 0.00221
P1 -0.02911 0.00196 -0.00040
V1 0.00249 -0.00306 0.00216
V2 -0.00235 -0.00032 0.00132
As1 -0.00194 0.00365 -0.00211
Nb1 0.00099 -0.00091 0.00122
Nb2 0.00466 -0.00056 -0.00329
Cs1 -0.00100 -0.00388 -0.00796
Cs2 0.00065 0.00011 -0.00005
Cs3 -0.00154 0.00475 0.00507
Cs4 0.00006 0.00338 -0.00363
Cs5 0.00028 -0.00031 0.00093
Cs6 -0.00104 -0.00133 -0.00062
Cs7 0.00075 0.00080 -0.00034
Cs8 0.00105 -0.00079 0.00108
Cs9 -0.00406 -0.00349 0.00095
Cs10 -0.00491 0.00431 -0.00555
Cs11 -0.00387 0.00367 0.00391
Cs12 -0.00161 -0.00131 -0.00122
Cs13 0.03378 0.00195 -0.00005
Cs14 -0.00068 0.00024 -0.00013
Cs15 -0.00046 -0.00074 0.00161

Cs13 moved by 0.00041 0.01499 -0.00001
O1 0.00042 -0.00315 0.00069
O2 0.00108 -0.00062 -0.00053
O3 0.00078 -0.00009 -0.00004
O4 -0.00224 0.00124 0.00245
O5 0.00018 -0.00159 -0.00015
O6 0.00022 -0.00049 -0.00070
O7 0.00148 -0.00267 0.00045
O8 -0.00077 0.00283 0.00014
O9 0.00020 -0.00574 0.00100
O10 -0.00214 -0.00258 0.00401
O11 -0.00070 0.00043 -0.00058
O12 0.00227 -0.00426 -0.00156
O13 -0.00206 0.00411 0.00174
O14 0.00050 0.00326 0.00260
O15 0.00171 0.00092 -0.00083
O16 -0.00176 0.00239 0.00005
O17 -0.00111 0.00084 0.00079
O18 0.00030 0.00262 0.00084
O19 -0.00027 0.00088 -0.00016
O20 -0.00065 0.00142 -0.00076
O21 0.00261 0.00336 -0.00013
O22 0.00096 0.00013 -0.00045
O23 -0.00019 -0.00157 -0.00197
O24 -0.00021 0.00260 -0.00139
Na1 0.00539 -0.00069 -0.00389
Na2 -0.00105 0.00015 0.00052
Na3 0.00119 -0.00044 0.00201
P1 0.00160 -0.00666 -0.00154
V1 0.00057 -0.00455 -0.00047
V2 -0.00140 0.00098 0.00045
As1 -0.00113 0.00490 -0.00307
Nb1 -0.00051 -0.00185 -0.00253
Nb2 0.00035 0.03138 -0.00202
Cs1 0.00427 0.00042 0.00459
Cs2 0.00051 0.00015 -0.00005
Cs3 -0.00448 0.00381 0.00679
Cs4 -0.00276 0.00411 -0.00542
Cs5 0.00010 -0.00030 0.00101
Cs6 0.00086 0.00122 -0.00059
Cs7 0.00039 0.00130 -0.00034
Cs8 0.00080 -0.00022 0.00049
Cs9 0.00322 0.00311 -0.00422
Cs10 -0.00513 0.00126 -0.00367
Cs11 -0.00306 0.00062 0.00242
Cs12 0.00208 0.00106 0.00323
Cs13 -0.00186 -0.04296 -0.00004
Cs14 -0.00038 -0.00011 -0.00040
Cs15 -0.00019 -0.00101 0.00119

Cs13 moved by -0.00041 -0.01499 0.00001
O1 0.00200 0.00335 0.00105
O2 0.00100 0.00107 -0.00123
O3 0.00126 0.00188 -0.00147
O4 0.00106 -0.00893 -0.00104
O5 0.00017 -0.00114 -0.00052
O6 -0.00045 0.00076 -0.00113
O7 0.00172 -0.00108 0.00146
O8 0.00005 0.00071 0.00059
O9 -0.00100 0.00620 -0.00043
O10 -0.00208 -0.00003 0.00263
O11 -0.00040 0.00071 -0.00123
O12 -0.00369 0.00784 0.00464
O13 0.00109 -0.00344 0.00054
O14 -0.00037 -0.00200 0.00202
O15 0.00075 -0.00015 -0.00085
O16 -0.00156 -0.00423 0.00010
O17 -0.00203 -0.00051 0.00052
O18 -0.00046 -0.00231 -0.00386
O19 0.00008 -0.00056 -0.00039
O20 -0.00055 0.00160 -0.00084
O21 -0.00084 -0.00317 0.00122
O22 0.00131 0.00068 -0.00101
O23 -0.00078 0.00075 -0.00051
O24 0.00035 -0.00218 -0.00178
Na1 -0.00404 -0.00333 0.00597
Na2 -0.00124 0.00015 0.00061
Na3 0.00103 -0.00055 0.00203
P1 -0.00220 0.00878 -0.00089
V1 0.00161 -0.00210 0.00218
V2 -0.00113 -0.00173 0.00133
As1 -0.00089 0.00247 -0.00195
Nb1 -0.00007 -0.00022 0.00057
Nb2 0.00042 -0.02875 -0.00307
Cs1 -0.00253 -0.00187 -0.00759
Cs2 0.00064 0.00010 0.00006
Cs3 0.00355 -0.00191 -0.00507
Cs4 0.00297 -0.00275 0.00427
Cs5 0.00027 -0.00031 0.00111
Cs6 -0.00010 -0.00267 -0.00067
Cs7 0.00045 0.00043 -0.00049
Cs8 0.00064 -0.00131 0.00131
Cs9 -0.00427 -0.00156 0.00067
Cs10 0.00359 -0.00125 0.00471
Cs11 0.00303 -0.00116 -0.00356
Cs12 -0.00191 -0.00031 -0.00124
Cs13 0.00418 0.04395 -0.00006
Cs14 -0.00047 0.00046 -0.00010
Cs15 -0.00017 -0.00041 0.00135

Cs13 moved by 0.00404 0.00004 0.01445
O1 0.00134 0.00078 0.00287
O2 0.00068 0.00018 -0.00247
O3 0.00118 0.00138 -0.00106
O4 -0.00006 -0.00113 0.00353
O5 -0.00019 -0.00170 -0.00207
O6 -0.00059 0.00050 -0.00207
O7 0.00116 -0.00224 -0.00049
O8 0.00043 -0.00068 -0.00148
O9 0.00111 -0.00269 0.00463
O10 -0.00239 -0.00113 0.00246
O11 0.00057 0.00269 -0.00444
O12 -0.00141 0.00325 0.00576
O13 -0.00161 0.00151 0.00467
O14 -0.00008 0.00044 0.00046
O15 -0.00089 0.00025 -0.00240
O16 -0.00220 -0.00100 0.00349
O17 -0.00327 0.00042 -0.00124
O18 -0.00132 -0.00146 -0.00340
O19 0.00071 -0.00199 -0.00233
O20 -0.00103 0.00109 -0.00272
O21 -0.00175 -0.00019 0.00405
O22 0.00243 0.00240 -0.00330
O23 -0.00028 -0.00084 -0.00221
O24 0.00009 0.00022 0.00181
Na1 -0.00379 -0.00492 0.00168
Na2 -0.00145 0.00009 0.00189
Na3 0.00082 -0.00051 0.00333
P1 0.00686 0.00085 -0.00788
V1 0.00270 -0.00166 0.01070
V2 -0.00066 0.00010 0.00253
As1 -0.00018 0.00430 -0.00035
Nb1 -0.00023 -0.00094 0.00836
Nb2 0.00007 0.00086 -0.00994
Cs1 0.00692 0.00522 0.00699
Cs2 0.00087 0.00022 0.00162
Cs3 -0.00414 0.00508 0.00251
Cs4 0.00299 -0.00471 0.00266
Cs5 0.00054 -0.00036 0.00280
Cs6 0.00067 -0.00060 -0.00210
Cs7 0.00025 0.00082 0.00034
Cs8 0.00067 -0.00125 0.00164
Cs9 -0.00245 -0.00061 -0.00306
Cs10 0.00614 -0.00521 0.00523
Cs11 -0.00304 0.00193 -0.00039
Cs12 0.00234 0.00240 0.00191
Cs13 -0.00768 -0.00086 -0.03609
Cs14 -0.00043 0.00029 0.00114
Cs15 -0.00039 -0.00067 0.00244

Cs13 moved by -0.00404 -0.00004 -0.01445
O1 0.00097 -0.00060 -0.00115
O2 0.00141 0.00026 0.00072
O3 0.00087 0.00041 -0.00048
O4 -0.00105 -0.00532 -0.00200
O5 0.00054 -0.00103 0.00141
O6 0.00036 -0.00024 0.00023
O7 0.00204 -0.00153 0.00241
O8 -0.00117 0.00427 0.00221
O9 -0.00189 0.00310 -0.00388
O10 -0.00183 -0.00149 0.00420
O11 -0.00169 -0.00158 0.00266
O12 -0.00001 0.00007 -0.00266
O13 0.00062 -0.00085 -0.00237
O14 0.00012 0.00077 0.00441
O15 0.00338 0.00052 0.00074
O16 -0.00111 -0.00082 -0.00334
O17 0.00010 -0.00009 0.00255
O18 0.00124 0.00181 0.00000
O19 -0.00089 0.00227 0.00177
O20 -0.00017 0.00192 0.00111
O21 0.00352 0.00045 -0.00296
O22 -0.00015 -0.00155 0.00182
O23 -0.00068 0.00002 -0.00028
O24 0.00006 0.00021 -0.00499
Na1 0.00513 0.00096 0.00048
Na2 -0.00084 0.00023 -0.00075
Na3 0.00141 -0.00049 0.00072
P1 -0.00749 0.00125 0.00546
V1 -0.00053 -0.00503 -0.00916
V2 -0.00187 -0.00085 -0.00073
As1 -0.00183 0.00309 -0.00470
Nb1 -0.00034 -0.00113 -0.01018
Nb2 0.00082 0.00183 0.00481
Cs1 -0.00501 -0.00642 -0.00977
Cs2 0.00027 0.00002 -0.00160
Cs3 0.00317 -0.00322 -0.00064
Cs4 -0.00278 0.00596 -0.00386
Cs5 -0.00016 -0.00025 -0.00068
Cs6 0.00006 -0.00086 0.00084
Cs7 0.00059 0.00091 -0.00119
Cs8 0.00078 -0.00027 0.00019
Cs9 0.00146 0.00215 -0.00056
Cs10 -0.00784 0.00542 -0.00429
Cs11 0.00301 -0.00242 -0.00080
Cs12 -0.00217 -0.00171 0.00011
Cs13 0.00998 0.00053 0.03570
Cs14 -0.00043 0.00006 -0.00165
Cs15 0.00003 -0.00075 0.00010

Cs14 moved by 0.01500 0.00000 0.00000
O1 0.00088 0.00012 0.00111
O2 0.00180 -0.00089 -0.00124
O3 0.00098 0.00080 -0.00081
O4 -0.00089 -0.00323 0.00063
O5 0.00266 -0.00031 0.00002
O6 -0.00133 0.00015 -0.00008
O7 0.00397 -0.00159 0.00105
O8 0.00214 0.00150 -0.00060
O9 -0.00130 0.00048 0.00011
O10 -0.00051 -0.00076 0.00312
O11 0.00205 0.00066 -0.00186
O12 -0.00072 0.00163 0.00154
O13 -0.00013 0.00014 0.00069
O14 -0.00329 0.00031 0.00328
O15 0.00257 0.00070 0.00114
O16 -0.00128 -0.00099 0.00038
O17 -0.00115 -0.00002 0.00011
O18 0.00023 0.00023 -0.00135
O19 -0.00562 -0.00008 0.00103
O20 -0.00132 0.00131 -0.00152
O21 0.00132 0.00018 0.00021
O22 0.00272 -0.00548 0.00372
O23 -0.00115 0.00017 -0.00149
O24 0.00014 0.00023 -0.00199
Na1 0.00061 -0.00194 0.00118
Na2 -0.00149 0.00394 0.00196
Na3 0.00210 -0.00498 0.00602
P1 -0.00101 0.00112 -0.00089
V1 -0.00300 -0.00368 -0.00104
V2 0.00017 -0.00059 0.00125
As1 -0.00414 0.00358 -0.00275
Nb1 0.03715 0.00127 -0.00543
Nb2 0.00093 0.00131 -0.00237
Cs1 0.00243 -0.00275 0.00085
Cs2 0.00592 0.00490 -0.00498
Cs3 -0.00055 0.00091 0.00111
Cs4 0.00139 0.00178 0.00149
Cs5 0.00264 -0.00362 -0.00101
Cs6 0.00018 -0.00074 -0.00055
Cs7 0.00180 -0.00022 -0.00074
Cs8 0.00041 -0.00072 0.00090
Cs9 -0.00075 0.00008 -0.00366
Cs10 -0.00067 0.00006 0.00042
Cs11 -0.00023 0.00065 -0.00174
Cs12 0.00016 0.00032 0.00081
Cs13 0.00145 -0.00001 -0.00021
Cs14 -0.04959 0.00441 -0.00097
Cs15 0.00134 -0.00039 0.00314

Cs14 moved by -0.01500 0.00000 0.00000
O1 0.00147 0.00006 0.00063
O2 0.00023 0.00136 -0.00052
O3 0.00107 0.00099 -0.00072
O4 -0.00023 -0.00323 0.00087
O5 -0.00231 -0.00243 -0.00069
O6 0.00110 0.00012 -0.00176
O7 -0.00079 -0.00214 0.00084
O8 -0.00286 0.00205 0.00138
O9 0.00051 -0.00006 0.00059
O10 -0.00371 -0.00186 0.00350
O11 -0.00318 0.00045 0.00013
O12 -0.00072 0.00167 0.00160
O13 -0.00088 0.00050 0.00160
O14 0.00346 0.00095 0.00137
O15 -0.00017 0.00007 -0.00283
O16 -0.00200 -0.00084 -0.00022
O17 -0.00313 0.00045 0.00108
O18 -0.00038 0.00009 -0.00161
O19 0.00553 0.00030 -0.00158
O20 0.00014 0.00171 -0.00009
O21 0.00042 0.00009 0.00088
O22 0.00023 0.00611 -0.00508
O23 0.00018 -0.00099 -0.00101
O24 0.00000 0.00021 -0.00115
Na1 0.00070 -0.00204 0.00093
Na2 -0.00086 -0.00364 -0.00082
Na3 0.00007 0.00396 -0.00195
P1 0.00040 0.00097 -0.00157
V1 0.00526 -0.00298 0.00254
V2 -0.00271 -0.00017 0.00055
As1 0.00220 0.00377 -0.00226
Nb1 -0.03754 -0.00325 0.00339
Nb2 -0.00006 0.00134 -0.00276
Cs1 -0.00070 0.00138 -0.00393
Cs2 -0.00485 -0.00479 0.00513
Cs3 -0.00046 0.00101 0.00072
Cs4 -0.00123 -0.00043 -0.00278
Cs5 -0.00225 0.00307 0.00318
Cs6 0.00056 -0.00071 -0.00071
Cs7 -0.00096 0.00193 -0.00011
Cs8 0.00104 -0.00082 0.00092
Cs9 -0.00027 0.00144 0.00007
Cs10 -0.00082 0.00000 0.00065
Cs11 0.00021 -0.00115 0.00059
Cs12 0.00005 0.00040 0.00120
Cs13 0.00093 -0.00009 -0.00007
Cs14 0.04900 -0.00385 0.00042
Cs15 -0.00171 -0.00103 -0.00057

Cs14 moved by 0.00041 0.01499 -0.00001
O1 0.00119 -0.00035 0.00080
O2 0.00109 -0.00457 -0.00135
O3 0.00093 0.00070 -0.00066
O4 -0.00057 -0.00361 0.00036
O5 -0.00146 -0.00879 -0.00218
O6 0.00009 -0.00066 -0.00096
O7 0.00178 -0.00259 0.00116
O8 -0.00177 0.00746 0.00331
O9 -0.00024 -0.00072 0.00046
O10 -0.00303 -0.00746 0.00253
O11 0.00129 0.00729 -0.00194
O12 -0.00069 0.00146 0.00142
O13 -0.00065 0.00067 0.00155
O14 0.00033 0.00194 0.00191
O15 0.00246 0.00124 -0.00116
O16 -0.00167 -0.00031 -0.00001
O17 -0.00149 0.00183 0.00070
O18 -0.00035 0.00006 -0.00269
O19 -0.00339 0.00303 0.00111
O20 -0.00051 0.00043 -0.00086
O21 0.00089 0.00073 -0.00001
O22 0.00184 0.00510 -0.00278
O23 -0.00049 -0.00099 -0.00061
O24 0.00002 0.00046 -0.00182
Na1 0.00075 -0.00185 0.00118
Na2 0.00273 0.00718 0.00369
Na3 -0.00277 0.00287 -0.00322
P1 -0.00025 0.00000 -0.00096
V1 -0.00027 -0.01159 0.00650
V2 -0.00139 0.00056 0.00073
As1 0.00072 0.02546 0.00013
Nb1 -0.00096 -0.00932 -0.00030
Nb2 0.00041 0.00205 -0.00252
Cs1 -0.00132 0.00041 -0.00387
Cs2 0.00567 0.00190 -0.00400
Cs3 -0.00045 0.00082 0.00094
Cs4 0.00141 0.00078 0.00102
Cs5 -0.00328 0.00248 0.00281
Cs6 0.00039 -0.00041 -0.00052
Cs7 -0.00049 0.00289 -0.00012
Cs8 0.00075 0.00008 0.00092
Cs9 -0.00127 0.00058 0.00042
Cs10 -0.00083 0.00017 0.00071
Cs11 0.00109 0.00056 -0.00281
Cs12 0.00006 0.00021 0.00105
Cs13 0.00113 -0.00033 0.00000
Cs14 0.00232 -0.02645 -0.00171
Cs15 0.00025 -0.00143 0.00162

Cs14 moved by -0.00041 -0.01499 0.00001
O1 0.00116 0.00054 0.00094
O2 0.00105 0.00500 -0.00039
O3 0.00112 0.00109 -0.00087
O4 -0.00055 -0.00285 0.00113
O5 0.00182 0.00590 0.00153
O6 -0.00032 0.00092 -0.00087
O7 0.00138 -0.00051 0.00067
O8 0.00103 -0.00392 -0.00253
O9 -0.00056 0.00114 0.00023
O10 -0.00119 0.00483 0.00417
O11 -0.00240 -0.00600 0.00035
O12 -0.00075 0.00183 0.00171
O13 -0.00036 -0.00002 0.00073
O14 -0.00018 -0.00067 0.00260
O15 0.00002 -0.00046 -0.00051
O16 -0.00161 -0.00151 0.00017
O17 -0.00167 -0.00149 0.00061
O18 0.00019 0.00025 -0.00029
O19 0.00323 -0.00263 -0.00165
O20 -0.00070 0.00258 -0.00076
O21 0.00086 -0.00046 0.00109
O22 0.00049 -0.00428 0.00132
O23 -0.00048 0.00016 -0.00187
O24 0.00012 -0.00003 -0.00132
Na1 0.00056 -0.00213 0.00093
Na2 -0.00492 -0.00678 -0.00247
Na3 0.00505 -0.00385 0.00733
P1 -0.00036 0.00209 -0.00150
V1 0.00244 0.00487 -0.00491
V2 -0.00114 -0.00130 0.00108
As1 -0.00280 -0.01804 -0.00524
Nb1 0.00037 0.00721 -0.00159
Nb2 0.00046 0.00061 -0.00260
Cs1 0.00299 -0.00184 0.00079
Cs2 -0.00461 -0.00163 0.00407
Cs3 -0.00056 0.00111 0.00089
Cs4 -0.00127 0.00062 -0.00227
Cs5 0.00359 -0.00309 -0.00065
Cs6 0.00034 -0.00104 -0.00075
Cs7 0.00135 -0.00116 -0.00073
Cs8 0.00070 -0.00161 0.00092
Cs9 0.00028 0.00097 -0.00401
Cs10 -0.00066 -0.00012 0.00036
Cs11 -0.00107 -0.00107 0.00162
Cs12 0.00014 0.00052 0.00097
Cs13 0.00125 0.00023 -0.00026
Cs14 -0.00321 0.02602 0.00091
Cs15 -0.00062 0.00000 0.00091

Cs14 moved by 0.00404 0.00004 0.01445
O1 0.00124 -0.00013 -0.00041
O2 0.00030 -0.00006 0.00118
O3 0.00111 0.00100 -0.00196
O4 -0.00038 -0.00321 -0.00074
O5 0.00153 -0.00024 0.00407
O6 -0.00022 0.00021 -0.00098
O7 0.00220 -0.00165 0.00398
O8 0.00063 0.00350 -0.00350
O9 -0.00114 0.00095 -0.00157
O10 -0.00221 -0.00330 0.00448
O11 0.00075 0.00295 0.00446
O12 -0.00012 0.00073 -0.00049
O13 -0.00035 0.00005 -0.00070
O14 0.00127 0.00094 0.00405
O15 0.00534 0.00008 -0.00193
O16 -0.00174 -0.00069 -0.00178
O17 -0.00246 0.00021 0.00227
O18 -0.00139 -0.00123 -0.00686
O19 -0.00203 0.00098 0.00299
O20 -0.00096 0.00127 -0.00032
O21 0.00087 0.00058 -0.00180
O22 0.00236 -0.00298 0.00398
O23 -0.00106 0.00063 -0.00178
O24 -0.00024 0.00031 -0.00450
Na1 0.00103 -0.00165 0.00233
Na2 0.00009 0.00411 -0.00107
Na3 0.00444 -0.00595 0.00359
P1 -0.00043 0.00070 0.00269
V1 -0.00389 0.00054 0.01943
V2 -0.00108 -0.00121 0.00150
As1 -0.00116 0.00323 -0.00800
Nb1 0.00993 -0.00066 -0.00864
Nb2 -0.00002 0.00184 0.00051
Cs1 0.00329 -0.00317 0.00053
Cs2 -0.00243 -0.00176 -0.00155
Cs3 -0.00008 0.00051 0.00276
Cs4 0.00224 0.00211 0.00160
Cs5 -0.00104 0.00056 -0.00137
Cs6 0.00044 -0.00066 0.00047
Cs7 0.00050 0.00081 -0.00168
Cs8 0.00059 -0.00028 0.00153
Cs9 -0.00197 0.00176 0.00115
Cs10 -0.00108 0.00040 0.00186
Cs11 -0.00122 -0.00143 0.00104
Cs12 -0.00012 0.00006 0.00239
Cs13 0.00114 -0.00018 0.00128
Cs14 -0.01432 -0.00018 -0.02734
Cs15 0.00188 -0.00041 0.00282

Cs14 moved by -0.00404 -0.00004 -0.01445
O1 0.00111 0.00032 0.00214
O2 0.00176 0.00051 -0.00295
O3 0.00093 0.00079 0.00044
O4 -0.00074 -0.00324 0.00224
O5 -0.00118 -0.00251 -0.00471
O6 -0.00002 0.00005 -0.00085
O7 0.00100 -0.00210 -0.00206
O8 -0.00134 0.00011 0.00435
O9 0.00035 -0.00053 0.00224
O10 -0.00201 0.00067 0.00214
O11 -0.00186 -0.00158 -0.00579
O12 -0.00131 0.00256 0.00361
O13 -0.00065 0.00059 0.00298
O14 -0.00111 0.00033 0.00046
O15 -0.00282 0.00069 0.00026
O16 -0.00155 -0.00114 0.00193
O17 -0.00074 0.00014 -0.00091
O18 0.00123 0.00152 0.00382
O19 0.00186 -0.00068 -0.00352
O20 -0.00023 0.00174 -0.00127
O21 0.00088 -0.00031 0.00289
O22 0.00000 0.00379 -0.00546
O23 0.00008 -0.00144 -0.00070
O24 0.00038 0.00012 0.00135
Na1 0.00029 -0.00232 -0.00020
Na2 -0.00239 -0.00378 0.00217
Na3 -0.00218 0.00488 0.00044
P1 -0.00018 0.00141 -0.00513
V1 0.00593 -0.00711 -0.01737
V2 -0.00144 0.00045 0.00028
As1 -0.00083 0.00416 0.00299
Nb1 -0.01059 -0.00142 0.00671
Nb2 0.00088 0.00081 -0.00562
Cs1 -0.00162 0.00180 -0.00359
Cs2 0.00356 0.00200 0.00151
Cs3 -0.00092 0.00140 -0.00092
Cs4 -0.00213 -0.00076 -0.00287
Cs5 0.00142 -0.00118 0.00346
Cs6 0.00030 -0.00079 -0.00172
Cs7 0.00033 0.00093 0.00084
Cs8 0.00086 -0.00125 0.00029
Cs9 0.00101 -0.00026 -0.00476
Cs10 -0.00042 -0.00034 -0.00079
Cs11 0.00123 0.00095 -0.00219
Cs12 0.00032 0.00066 -0.00036
Cs13 0.00123 0.00008 -0.00153
Cs14 0.01351 0.00026 0.02597
Cs15 -0.00221 -0.00100 -0.00027

Cs15 moved by 0.01500 0.00000 0.00000
O1 0.00060 -0.00011 0.00028
O2 0.00042 0.00017 -0.00031
O3 0.00261 0.00130 -0.00116
O4 -0.00104 -0.00339 0.00092
O5 -0.00046 -0.00138 -0.00074
O6 0.00078 -0.00129 -0.00120
O7 0.00101 -0.00157 0.00068
O8 -0.00511 0.00201 0.00113
O9 -0.00039 0.00021 0.00037
O10 -0.00226 -0.00133 0.00319
O11 -0.00257 -0.00179 0.00156
O12 -0.00125 0.00189 0.00218
O13 -0.00021 0.00005 0.00087
O14 0.00019 0.00062 0.00231
O15 -0.00750 0.00015 -0.00082
O16 -0.00135 -0.00080 -0.00038
O17 -0.00112 0.00036 0.00228
O18 -0.00456 -0.00057 -0.00128
O19 0.00176 0.00015 -0.00081
O20 0.00153 0.00235 -0.00003
O21 0.00126 0.00054 0.00038
O22 0.00315 0.00043 -0.00152
O23 0.00147 -0.00025 -0.00112
O24 0.00196 0.00022 -0.00184
Na1 0.00023 -0.00354 -0.00206
Na2 -0.00053 -0.00287 0.00358
Na3 0.00079 0.00246 0.00329
P1 -0.00085 0.00088 -0.00007
V1 0.03493 -0.00141 -0.00132
V2 -0.00421 -0.00016 0.00068
As1 0.00017 0.00353 -0.00227
Nb1 -0.00324 -0.00126 -0.00232
Nb2 0.00134 0.00135 -0.00268
Cs1 0.00089 -0.00073 -0.00162
Cs2 0.00290 -0.00253 -0.00164
Cs3 -0.00031 0.00338 -0.00209
Cs4 0.00010 0.00070 -0.00068
Cs5 0.00556 0.00385 -0.00336
Cs6 0.00013 -0.00064 -0.00065
Cs7 0.00013 0.00091 -0.00043
Cs8 0.00212 -0.00212 0.00055
Cs9 -0.00050 0.00074 -0.00161
Cs10 0.00161 0.00218 0.00372
Cs11 -0.00001 -0.00026 -0.00039
Cs12 0.00160 -0.00156 0.00324
Cs13 0.00146 -0.00007 -0.00042
Cs14 0.00110 0.00057 0.00142
Cs15 -0.03434 -0.00140 0.00216

Cs15 moved by -0.01500 0.00000 0.00000
O1 0.00174 0.00030 0.00145
O2 0.00167 0.00027 -0.00144
O3 -0.00057 0.00051 -0.00034
O4 -0.00008 -0.00307 0.00057
O5 0.00081 -0.00135 0.00008
O6 -0.00094 0.00154 -0.00064
O7 0.00219 -0.00220 0.00124
O8 0.00427 0.00161 -0.00040
O9 -0.00041 0.00021 0.00030
O10 -0.00196 -0.00129 0.00347
O11 0.00108 0.00296 -0.00341
O12 -0.00019 0.00139 0.00095
O13 -0.00080 0.00060 0.00144
O14 -0.00006 0.00065 0.00222
O15 0.01050 0.00057 -0.00081
O16 -0.00191 -0.00103 0.00055
O17 -0.00201 -0.00003 -0.00095
O18 0.00430 0.00087 -0.00177
O19 -0.00194 0.00015 0.00023
O20 -0.00274 0.00068 -0.00159
O21 0.00049 -0.00029 0.00072
O22 -0.00088 0.00040 0.00001
O23 -0.00244 -0.00059 -0.00137
O24 -0.00182 0.00021 -0.00128
Na1 0.00113 -0.00044 0.00417
Na2 -0.00173 0.00321 -0.00245
Na3 0.00148 -0.00345 0.00076
P1 0.00021 0.00122 -0.00247
V1 -0.03308 -0.00531 0.00304
V2 0.00162 -0.00057 0.00110
As1 -0.00218 0.00386 -0.00277
Nb1 0.00262 -0.00080 0.00050
Nb2 -0.00047 0.00130 -0.00242
Cs1 0.00082 -0.00069 -0.00143
Cs2 -0.00176 0.00271 0.00162
Cs3 -0.00066 -0.00148 0.00395
Cs4 0.00005 0.00068 -0.00057
Cs5 -0.00510 -0.00433 0.00536
Cs6 0.00060 -0.00081 -0.00061
Cs7 0.00071 0.00082 -0.00042
Cs8 -0.00067 0.00062 0.00128
Cs9 -0.00050 0.00079 -0.00198
Cs10 -0.00311 -0.00208 -0.00259
Cs11 0.00001 -0.00024 -0.00076
Cs12 -0.00142 0.00226 -0.00120
Cs13 0.00092 -0.00003 0.00017
Cs14 -0.00195 -0.00023 -0.00196
Cs15 0.03419 -0.00012 0.00045

Cs15 moved by 0.00041 0.01499 -0.00001
O1 0.00107 -0.00037 0.00077
O2 0.00105 -0.00046 -0.00087
O3 -0.00036 -0.00480 -0.00014
O4 -0.00090 -0.00399 0.00144
O5 0.00031 -0.00221 -0.00041
O6 0.00056 -0.00293 -0.00117
O7 0.00161 -0.00223 0.00144
O8 -0.00352 0.00507 0.00119
O9 -0.00040 0.00013 0.00045
O10 -0.00216 -0.00152 0.00347
O11 0.00104 0.00413 -0.00294
O12 -0.00051 0.00109 0.00089
O13 -0.00069 0.00076 0.00136
O14 0.00007 0.00082 0.00208
O15 0.00083 0.00238 -0.00106
O16 -0.00138 -0.00051 0.00017
O17 -0.00150 0.00087 0.00048
O18 0.00072 0.00200 -0.00151
O19 -0.00093 0.00337 0.00240
O20 -0.00283 -0.00481 -0.00416
O21 0.00108 0.00050 0.00080
O22 0.00214 0.00268 -0.00407
O23 0.00058 -0.00447 -0.00134
O24 0.00004 0.00219 -0.00211
Na1 -0.00093 -0.00172 0.00475
Na2 -0.00408 0.00257 -0.00343
Na3 0.00385 0.00467 0.00463
P1 -0.00050 0.00047 -0.00192
V1 0.00177 -0.01062 0.00134
V2 0.00054 0.02345 0.00281
As1 -0.00103 0.00450 -0.00265
Nb1 -0.00071 -0.00644 0.00080
Nb2 0.00047 0.00242 -0.00240
Cs1 0.00085 -0.00078 -0.00171
Cs2 -0.00216 0.00224 0.00167
Cs3 0.00234 0.00307 -0.00332
Cs4 0.00006 0.00075 -0.00067
Cs5 0.00507 0.00143 -0.00233
Cs6 0.00032 -0.00040 -0.00051
Cs7 0.00043 0.00153 -0.00057
Cs8 -0.00057 0.00101 0.00135
Cs9 -0.00048 0.00083 -0.00186
Cs10 0.00125 0.00033 0.00289
Cs11 -0.00002 -0.00029 -0.00069
Cs12 -0.00179 0.00137 -0.00115
Cs13 0.00123 -0.00035 -0.00011
Cs14 -0.00006 -0.00053 0.00001
Cs15 -0.00178 -0.02726 0.00587

Cs15 moved by -0.00041 -0.01499 0.00001
O1 0.00128 0.00055 0.00096
O2 0.00104 0.00091 -0.00089
O3 0.00243 0.00662 -0.00147
O4 -0.00022 -0.00247 0.00005
O5 0.00005 -0.00052 -0.00024
O6 -0.00086 0.00320 -0.00067
O7 0.00159 -0.00152 0.00047
O8 0.00275 -0.00160 -0.00047
O9 -0.00040 0.00029 0.00023
O10 -0.00205 -0.00110 0.00319
O11 -0.00217 -0.00299 0.00113
O12 -0.00092 0.00220 0.00223
O13 -0.00032 -0.00010 0.00095
O14 0.00007 0.00045 0.00246
O15 0.00165 -0.00161 -0.00061
O16 -0.00189 -0.00132 0.00000
O17 -0.00166 -0.00054 0.00083
O18 -0.00091 -0.00169 -0.00148
O19 0.00075 -0.00304 -0.00298
O20 0.00164 0.00796 0.00257
O21 0.00066 -0.00025 0.00030
O22 0.00014 -0.00191 0.00254
O23 -0.00152 0.00293 -0.00104
O24 0.00011 -0.00177 -0.00100
Na1 0.00224 -0.00231 -0.00263
Na2 0.00175 -0.00227 0.00453
Na3 -0.00170 -0.00571 -0.00066
P1 -0.00013 0.00163 -0.00063
V1 0.00045 0.00398 0.00032
V2 -0.00301 -0.02421 -0.00096
As1 -0.00099 0.00287 -0.00240
Nb1 0.00014 0.00438 -0.00265
Nb2 0.00039 0.00023 -0.00271
Cs1 0.00086 -0.00064 -0.00134
Cs2 0.00336 -0.00199 -0.00170
Cs3 -0.00341 -0.00114 0.00524
Cs4 0.00009 0.00063 -0.00058
Cs5 -0.00461 -0.00205 0.00440
Cs6 0.00041 -0.00106 -0.00074
Cs7 0.00042 0.00020 -0.00029
Cs8 0.00199 -0.00254 0.00048
Cs9 -0.00051 0.00070 -0.00172
Cs10 -0.00273 -0.00031 -0.00180
Cs11 0.00001 -0.00021 -0.00046
Cs12 0.00202 -0.00062 0.00320
Cs13 0.00115 0.00025 -0.00015
Cs14 -0.00078 0.00089 -0.00051
Cs15 0.00138 0.02657 -0.00334

Cs15 moved by 0.00404 0.00004 0.01445
O1 0.00058 -0.00016 -0.00039
O2 0.00109 0.00045 -0.00145
O3 0.00025 -0.00226 0.00213
O4 -0.00038 -0.00280 -0.00053
O5 -0.00019 -0.00152 -0.00045
O6 -0.00035 -0.00039 0.00092
O7 0.00119 -0.00119 -0.00002
O8 -0.00248 0.00219 0.00338
O9 -0.00076 0.00080 -0.00220
O10 -0.00193 -0.00101 0.00201
O11 -0.00288 -0.00248 0.00464
O12 -0.00031 0.00097 0.00094
O13 0.00057 -0.00173 -0.00324
O14 -0.00062 0.00024 -0.00343
O15 -0.00136 0.00019 0.00188
O16 -0.00424 -0.00087 -0.00383
O17 0.00108 -0.00014 -0.00049
O18 0.00212 0.00099 0.00337
O19 0.00131 0.00081 -0.00438
O20 0.00175 0.00455 0.00452
O21 0.00148 0.00242 -0.00353
O22 0.00208 -0.00142 -0.00413
O23 0.00003 -0.00049 0.00182
O24 0.00051 0.00049 0.00076
Na1 -0.00302 0.00149 0.00421
Na2 0.00204 -0.00472 0.00284
Na3 0.00238 0.00339 0.00116
P1 0.00101 0.00051 0.01371
V1 0.01057 -0.00242 -0.00875
V2 -0.00203 -0.00108 -0.00605
As1 -0.00091 0.00293 -0.00115
Nb1 -0.00491 0.00114 0.01408
Nb2 0.00086 0.00099 0.00013
Cs1 0.00065 -0.00100 0.00012
Cs2 -0.00039 0.00106 -0.00176
Cs3 -0.00390 -0.00248 0.00225
Cs4 -0.00024 0.00086 0.00096
Cs5 -0.00293 -0.00234 0.00037
Cs6 0.00038 -0.00052 0.00020
Cs7 0.00022 0.00092 0.00034
Cs8 0.00088 -0.00112 -0.00075
Cs9 0.00000 0.00058 -0.00010
Cs10 0.00335 0.00325 0.00280
Cs11 0.00036 -0.00032 0.00125
Cs12 0.00298 -0.00265 0.00244
Cs13 0.00093 -0.00013 0.00105
Cs14 0.00175 0.00057 0.00124
Cs15 -0.00858 0.00344 -0.02895

Cs15 moved by -0.00404 -0.00004 -0.01445
O1 0.00175 0.00034 0.00213
O2 0.00100 -0.00001 -0.00033
O3 0.00179 0.00406 -0.00359
O4 -0.00075 -0.00365 0.00203
O5 0.00055 -0.00121 -0.00024
O6 0.00016 0.00066 -0.00274
O7 0.00201 -0.00258 0.00193
O8 0.00172 0.00137 -0.00267
O9 -0.00003 -0.00038 0.00288
O10 -0.00228 -0.00160 0.00463
O11 0.00167 0.00364 -0.00647
O12 -0.00113 0.00232 0.00221
O13 -0.00157 0.00236 0.00548
O14 0.00077 0.00103 0.00799
O15 0.00390 0.00058 -0.00354
O16 0.00093 -0.00095 0.00395
O17 -0.00427 0.00047 0.00179
O18 -0.00231 -0.00068 -0.00631
O19 -0.00152 -0.00051 0.00371
O20 -0.00296 -0.00152 -0.00616
O21 0.00028 -0.00213 0.00458
O22 0.00018 0.00225 0.00254
O23 -0.00100 -0.00037 -0.00430
O24 -0.00032 -0.00010 -0.00321
Na1 0.00427 -0.00541 -0.00210
Na2 -0.00437 0.00511 -0.00171
Na3 -0.00015 -0.00440 0.00292
P1 -0.00162 0.00157 -0.01593
V1 -0.00835 -0.00425 0.01045
V2 -0.00052 0.00035 0.00781
As1 -0.00111 0.00446 -0.00387
Nb1 0.00442 -0.00326 -0.01620
Nb2 0.00002 0.00165 -0.00525
Cs1 0.00106 -0.00041 -0.00316
Cs2 0.00151 -0.00080 0.00181
Cs3 0.00286 0.00436 -0.00045
Cs4 0.00039 0.00051 -0.00220
Cs5 0.00330 0.00173 0.00181
Cs6 0.00035 -0.00093 -0.00147
Cs7 0.00063 0.00081 -0.00118
Cs8 0.00058 -0.00042 0.00256
Cs9 -0.00100 0.00095 -0.00348
Cs10 -0.00476 -0.00313 -0.00170
Cs11 -0.00036 -0.00018 -0.00240
Cs12 -0.00275 0.00332 -0.00043
Cs13 0.00145 0.00002 -0.00132
Cs14 -0.00264 -0.00023 -0.00176
Cs15 0.00822 -0.00487 0.03093
```

### The stretched cell

Its vectors, as rows in Å, are:

```
 8.4612  -0.0016   0.0002
 0.2385   8.7485   0.0018
 3.8567   0.0466  13.7881
```

It returned this stress in GPa, positive in tension:

```
 0.4190  -0.0003  -0.0005
-0.0003   0.4190   0.0010
-0.0005   0.0010   0.4177
```

So its pressure is -0.4197 GPa from the relaxed cell's 0.0011, at a volume +1.20% from it. The largest force left on an atom is 4.5 meV/Å. Its displaced cells returned these forces in eV/Å, with the shifts in Å:

```
at rest
O1 0.00109 0.00005 0.00077
O2 0.00085 0.00031 -0.00091
O3 0.00095 0.00080 -0.00070
O4 -0.00047 -0.00315 0.00072
O5 0.00016 -0.00134 -0.00042
O6 -0.00002 0.00009 -0.00087
O7 0.00169 -0.00204 0.00092
O8 -0.00036 0.00174 0.00035
O9 -0.00030 0.00007 0.00041
O10 -0.00201 -0.00118 0.00323
O11 -0.00050 0.00057 -0.00098
O12 -0.00068 0.00166 0.00145
O13 -0.00045 0.00032 0.00117
O14 -0.00002 0.00059 0.00221
O15 0.00111 0.00040 -0.00089
O16 -0.00165 -0.00089 0.00021
O17 -0.00148 0.00015 0.00069
O18 -0.00002 0.00021 -0.00157
O19 -0.00017 0.00020 -0.00019
O20 -0.00061 0.00144 -0.00072
O21 0.00071 0.00010 0.00072
O22 0.00111 0.00042 -0.00068
O23 -0.00052 -0.00030 -0.00123
O24 0.00001 0.00021 -0.00165
Na1 0.00066 -0.00196 0.00104
Na2 -0.00112 0.00013 0.00058
Na3 0.00109 -0.00048 0.00200
P1 -0.00010 0.00098 -0.00138
V1 0.00105 -0.00341 0.00108
V2 -0.00118 -0.00036 0.00069
As1 -0.00100 0.00370 -0.00227
Nb1 -0.00024 -0.00107 -0.00108
Nb2 0.00037 0.00134 -0.00239
Cs1 0.00080 -0.00072 -0.00153
Cs2 0.00059 0.00013 0.00000
Cs3 -0.00051 0.00092 0.00094
Cs4 0.00008 0.00069 -0.00066
Cs5 0.00017 -0.00031 0.00107
Cs6 0.00031 -0.00062 -0.00058
Cs7 0.00040 0.00086 -0.00047
Cs8 0.00067 -0.00064 0.00089
Cs9 -0.00049 0.00076 -0.00176
Cs10 -0.00073 0.00005 0.00054
Cs11 0.00003 -0.00025 -0.00059
Cs12 0.00011 0.00033 0.00098
Cs13 0.00120 0.00002 -0.00009
Cs14 -0.00041 0.00012 -0.00028
Cs15 -0.00017 -0.00068 0.00122

O1 moved by 0.01500 0.00000 0.00000
O1 -0.44057 -0.04053 -0.05465
O2 0.00297 0.00029 -0.00027
O3 0.00394 0.00089 0.00356
O4 0.00626 0.05261 -0.00624
O5 0.00016 -0.00118 -0.00141
O6 -0.00003 -0.00021 0.00087
O7 0.00283 -0.00180 0.00039
O8 -0.00052 0.00201 0.00010
O9 0.00502 -0.01703 0.05409
O10 -0.00063 -0.00130 -0.00045
O11 -0.00051 0.00013 -0.00116
O12 0.02713 -0.02802 -0.03555
O13 0.00309 0.00236 0.00083
O14 -0.00289 0.00043 0.00221
O15 -0.00196 0.00070 0.00086
O16 -0.00159 0.00055 0.00033
O17 -0.00194 0.00010 0.00141
O18 -0.00120 -0.00130 -0.00473
O19 -0.00070 0.00001 0.00006
O20 0.00045 0.00180 0.00136
O21 0.00345 -0.00149 0.00023
O22 0.00093 0.00089 -0.00032
O23 0.00052 -0.00159 -0.00108
O24 0.00177 0.00064 -0.00057
Na1 -0.00423 -0.00053 0.00165
Na2 -0.00115 0.00027 0.00055
Na3 0.00093 -0.00055 0.00177
P1 -0.00194 0.00064 -0.00283
V1 0.00424 -0.00301 0.00280
V2 -0.00241 0.00090 -0.00354
As1 -0.00357 0.00289 0.00032
Nb1 0.00071 -0.00122 -0.00104
Nb2 0.38261 0.03227 0.04500
Cs1 -0.00275 0.00110 -0.00282
Cs2 0.00073 0.00009 -0.00060
Cs3 -0.00443 0.00042 0.00288
Cs4 -0.00345 -0.00009 -0.00208
Cs5 0.00026 -0.00027 0.00040
Cs6 0.00786 -0.00329 -0.00404
Cs7 0.00171 0.00033 -0.00266
Cs8 0.00106 -0.00065 0.00370
Cs9 0.00483 0.00270 -0.00112
Cs10 0.00381 -0.00092 -0.00094
Cs11 0.00484 -0.00074 0.00197
Cs12 0.00350 0.00216 0.00037
Cs13 0.00231 -0.00085 -0.00023
Cs14 -0.00069 0.00015 -0.00014
Cs15 -0.00075 -0.00077 0.00077

O1 moved by -0.01500 0.00000 0.00000
O1 0.41468 0.03721 0.05119
O2 -0.00124 0.00032 -0.00153
O3 -0.00199 0.00070 -0.00504
O4 -0.00745 -0.05767 0.00746
O5 0.00015 -0.00150 0.00058
O6 0.00007 0.00036 -0.00256
O7 0.00057 -0.00229 0.00144
O8 -0.00021 0.00148 0.00061
O9 -0.00594 0.01676 -0.05211
O10 -0.00333 -0.00105 0.00690
O11 -0.00049 0.00099 -0.00079
O12 -0.02829 0.03068 0.03761
O13 -0.00393 -0.00179 0.00149
O14 0.00281 0.00075 0.00219
O15 0.00411 0.00010 -0.00259
O16 -0.00162 -0.00231 0.00008
O17 -0.00103 0.00020 -0.00001
O18 0.00112 0.00172 0.00154
O19 0.00034 0.00039 -0.00044
O20 -0.00166 0.00108 -0.00279
O21 -0.00195 0.00172 0.00120
O22 0.00129 -0.00004 -0.00105
O23 -0.00154 0.00099 -0.00139
O24 -0.00168 -0.00023 -0.00278
Na1 0.00554 -0.00334 0.00048
Na2 -0.00109 -0.00001 0.00062
Na3 0.00125 -0.00041 0.00223
P1 0.00158 0.00136 0.00013
V1 -0.00207 -0.00381 -0.00062
V2 -0.00005 -0.00164 0.00495
As1 0.00155 0.00454 -0.00487
Nb1 -0.00116 -0.00091 -0.00111
Nb2 -0.35207 -0.02633 -0.04501
Cs1 0.00434 -0.00249 -0.00029
Cs2 0.00044 0.00018 0.00059
Cs3 0.00339 0.00138 -0.00094
Cs4 0.00359 0.00143 0.00071
Cs5 0.00008 -0.00034 0.00173
Cs6 -0.00868 0.00210 0.00302
Cs7 -0.00089 0.00138 0.00171
Cs8 0.00032 -0.00063 -0.00192
Cs9 -0.00581 -0.00113 -0.00236
Cs10 -0.00531 0.00095 0.00193
Cs11 -0.00483 0.00019 -0.00305
Cs12 -0.00330 -0.00142 0.00153
Cs13 0.00014 0.00085 0.00006
Cs14 -0.00013 0.00010 -0.00042
Cs15 0.00039 -0.00058 0.00167

O1 moved by 0.00041 0.01499 0.00000
O1 -0.04848 -0.04923 -0.01369
O2 0.00102 -0.00012 -0.00054
O3 0.00152 -0.00033 0.00000
O4 0.02044 -0.00704 0.00451
O5 0.00010 -0.00165 -0.00025
O6 0.00055 -0.00164 -0.00026
O7 0.00256 -0.00320 0.00017
O8 -0.00056 0.00253 0.00028
O9 -0.00533 -0.00744 0.00903
O10 -0.00246 -0.00305 0.00399
O11 -0.00056 0.00047 -0.00074
O12 -0.00698 -0.01066 -0.00941
O13 0.00063 0.00162 0.00130
O14 0.00070 0.00281 0.00300
O15 0.00037 0.00260 -0.00019
O16 -0.00006 0.00403 -0.00030
O17 -0.00149 0.00032 0.00093
O18 -0.00060 0.00095 -0.00128
O19 -0.00068 0.00081 -0.00031
O20 -0.00047 0.00135 -0.00037
O21 0.00064 0.00305 -0.00021
O22 0.00117 0.00056 -0.00046
O23 -0.00076 -0.00161 -0.00187
O24 0.00077 0.00224 -0.00186
Na1 0.00003 -0.00172 0.00108
Na2 -0.00108 0.00021 0.00064
Na3 0.00112 -0.00048 0.00189
P1 -0.00280 -0.00379 -0.00082
V1 0.00179 -0.00430 0.00068
V2 -0.00177 0.00143 0.00013
As1 -0.00117 0.00536 -0.00294
Nb1 0.00000 -0.00195 -0.00186
Nb2 0.04068 0.06478 0.00290
Cs1 0.00045 -0.00055 -0.00146
Cs2 0.00055 0.00014 0.00007
Cs3 -0.00082 0.00054 0.00166
Cs4 -0.00020 0.00051 -0.00124
Cs5 0.00016 -0.00026 0.00068
Cs6 -0.00117 0.00098 -0.00043
Cs7 0.00048 0.00138 -0.00080
Cs8 0.00094 -0.00012 0.00102
Cs9 -0.00075 0.00198 -0.00131
Cs10 -0.00108 0.00416 0.00233
Cs11 -0.00048 0.00010 0.00176
Cs12 0.00145 -0.00115 0.00377
Cs13 0.00243 -0.00321 0.00025
Cs14 -0.00039 -0.00030 -0.00050
Cs15 -0.00038 -0.00112 0.00103

O1 moved by -0.00041 -0.01499 0.00000
O1 0.05245 0.05012 0.01570
O2 0.00067 0.00074 -0.00129
O3 0.00035 0.00193 -0.00138
O4 -0.02103 0.00041 -0.00299
O5 0.00022 -0.00104 -0.00058
O6 -0.00060 0.00184 -0.00148
O7 0.00080 -0.00087 0.00167
O8 -0.00016 0.00093 0.00043
O9 0.00469 0.00779 -0.00860
O10 -0.00157 0.00068 0.00246
O11 -0.00043 0.00067 -0.00121
O12 0.00555 0.01428 0.01250
O13 -0.00158 -0.00094 0.00104
O14 -0.00070 -0.00163 0.00143
O15 0.00189 -0.00182 -0.00161
O16 -0.00329 -0.00583 0.00072
O17 -0.00145 -0.00002 0.00045
O18 0.00057 -0.00052 -0.00185
O19 0.00034 -0.00040 -0.00008
O20 -0.00076 0.00153 -0.00107
O21 0.00074 -0.00286 0.00166
O22 0.00106 0.00028 -0.00091
O23 -0.00029 0.00100 -0.00060
O24 -0.00079 -0.00183 -0.00145
Na1 0.00133 -0.00223 0.00098
Na2 -0.00116 0.00004 0.00053
Na3 0.00106 -0.00047 0.00211
P1 0.00270 0.00575 -0.00195
V1 0.00026 -0.00251 0.00148
V2 -0.00058 -0.00215 0.00125
As1 -0.00081 0.00204 -0.00161
Nb1 -0.00049 -0.00018 -0.00031
Nb2 -0.04203 -0.06298 -0.00788
Cs1 0.00119 -0.00091 -0.00158
Cs2 0.00062 0.00013 -0.00007
Cs3 -0.00019 0.00132 0.00020
Cs4 0.00037 0.00090 -0.00006
Cs5 0.00018 -0.00035 0.00148
Cs6 0.00200 -0.00225 -0.00074
Cs7 0.00030 0.00034 -0.00011
Cs8 0.00040 -0.00117 0.00073
Cs9 -0.00026 -0.00029 -0.00207
Cs10 -0.00042 -0.00429 -0.00150
Cs11 0.00051 -0.00070 -0.00289
Cs12 -0.00123 0.00192 -0.00187
Cs13 -0.00007 0.00329 -0.00043
Cs14 -0.00042 0.00054 -0.00006
Cs15 0.00004 -0.00023 0.00142

O1 moved by 0.00404 0.00005 0.01445
O1 -0.16661 -0.02336 -0.06519
O2 0.00071 0.00038 0.00068
O3 0.00348 0.00063 0.00118
O4 -0.00078 0.02013 -0.00681
O5 0.00048 -0.00097 0.00155
O6 0.00189 -0.00044 0.00247
O7 0.00129 -0.00184 0.00262
O8 -0.00086 0.00250 0.00118
O9 0.01999 -0.00226 0.01092
O10 -0.00319 -0.00148 0.00492
O11 -0.00095 -0.00021 0.00079
O12 -0.00157 -0.01601 -0.02587
O13 0.00081 0.00015 -0.00105
O14 0.00123 0.00064 0.00478
O15 -0.00231 0.00093 0.00222
O16 -0.00191 0.00002 -0.00408
O17 -0.00091 0.00004 0.00201
O18 -0.00123 -0.00003 -0.00275
O19 -0.00012 0.00046 0.00138
O20 0.00073 0.00223 0.00266
O21 0.00147 0.00051 -0.00194
O22 0.00078 -0.00004 0.00101
O23 0.00054 -0.00134 -0.00030
O24 0.00196 0.00057 -0.00492
Na1 -0.00145 -0.00145 0.00211
Na2 -0.00124 0.00018 -0.00073
Na3 0.00088 -0.00039 0.00077
P1 -0.00087 0.00063 0.00375
V1 0.00472 -0.00325 0.00021
V2 -0.00458 0.00035 -0.00395
As1 -0.00079 0.00347 -0.00528
Nb1 -0.00059 -0.00083 -0.00457
Nb2 0.14648 0.01339 0.07671
Cs1 -0.00036 0.00018 -0.00215
Cs2 0.00073 0.00013 -0.00180
Cs3 -0.00195 0.00092 0.00247
Cs4 -0.00115 0.00004 -0.00115
Cs5 0.00025 -0.00034 -0.00078
Cs6 -0.00093 -0.00111 0.00091
Cs7 0.00043 0.00061 -0.00292
Cs8 0.00185 -0.00079 0.00055
Cs9 0.00055 0.00176 0.00172
Cs10 0.00003 0.00174 0.00456
Cs11 0.00238 0.00152 0.00086
Cs12 0.00025 0.00311 0.00098
Cs13 0.00156 -0.00037 0.00177
Cs14 -0.00027 0.00007 -0.00155
Cs15 -0.00086 -0.00079 0.00004

O1 moved by -0.00404 -0.00005 -0.01445
O1 0.16565 0.02340 0.06814
O2 0.00100 0.00024 -0.00252
O3 -0.00162 0.00096 -0.00258
O4 -0.00027 -0.02660 0.00828
O5 -0.00017 -0.00172 -0.00240
O6 -0.00195 0.00061 -0.00425
O7 0.00208 -0.00223 -0.00080
O8 0.00014 0.00097 -0.00048
O9 -0.02014 0.00246 -0.01027
O10 -0.00082 -0.00088 0.00152
O11 -0.00004 0.00135 -0.00276
O12 0.00009 0.01923 0.02879
O13 -0.00172 0.00052 0.00341
O14 -0.00126 0.00053 -0.00038
O15 0.00455 -0.00014 -0.00402
O16 -0.00140 -0.00179 0.00453
O17 -0.00204 0.00025 -0.00064
O18 0.00120 0.00045 -0.00038
O19 -0.00023 -0.00006 -0.00178
O20 -0.00197 0.00065 -0.00413
O21 -0.00006 -0.00032 0.00340
O22 0.00145 0.00089 -0.00239
O23 -0.00160 0.00075 -0.00218
O24 -0.00197 -0.00016 0.00166
Na1 0.00279 -0.00248 -0.00005
Na2 -0.00101 0.00007 0.00191
Na3 0.00131 -0.00058 0.00324
P1 0.00070 0.00133 -0.00658
V1 -0.00266 -0.00357 0.00195
V2 0.00227 -0.00108 0.00537
As1 -0.00120 0.00394 0.00076
Nb1 0.00011 -0.00130 0.00244
Nb2 -0.14285 -0.01022 -0.08265
Cs1 0.00197 -0.00162 -0.00090
Cs2 0.00045 0.00013 0.00181
Cs3 0.00095 0.00093 -0.00063
Cs4 0.00131 0.00134 -0.00015
Cs5 0.00009 -0.00027 0.00294
Cs6 0.00166 -0.00015 -0.00208
Cs7 0.00036 0.00111 0.00200
Cs8 -0.00052 -0.00049 0.00122
Cs9 -0.00155 -0.00013 -0.00516
Cs10 -0.00152 -0.00189 -0.00372
Cs11 -0.00235 -0.00211 -0.00191
Cs12 -0.00003 -0.00240 0.00090
Cs13 0.00083 0.00042 -0.00195
Cs14 -0.00055 0.00018 0.00100
Cs15 0.00052 -0.00056 0.00242

O2 moved by 0.01500 0.00000 0.00000
O1 0.00320 0.00017 0.00002
O2 -0.47014 0.07183 0.01693
O3 0.00137 0.00091 -0.00137
O4 0.00013 -0.00373 0.00090
O5 0.02709 0.00214 0.01655
O6 0.00102 -0.00005 -0.00203
O7 0.01434 -0.02556 -0.00069
O8 -0.00125 0.00312 0.00152
O9 0.00200 0.00059 0.00540
O10 0.02497 0.00357 -0.01836
O11 -0.00163 -0.00077 0.00117
O12 -0.00114 0.00197 0.00232
O13 -0.00144 0.00029 0.00175
O14 0.00208 0.00012 0.00390
O15 -0.00184 0.00045 -0.00238
O16 -0.00266 -0.00079 -0.00089
O17 -0.00134 -0.00096 0.00088
O18 -0.00003 0.00015 -0.00130
O19 0.00322 0.00120 -0.00033
O20 0.00272 0.00125 -0.00051
O21 -0.00064 -0.00007 0.00124
O22 0.00408 -0.00125 -0.00146
O23 0.00010 -0.00010 -0.00147
O24 -0.00022 0.00020 -0.00187
Na1 0.00063 -0.00188 0.00100
Na2 -0.00495 0.00209 -0.00153
Na3 -0.00237 -0.00230 0.00032
P1 0.00146 0.00114 -0.00102
V1 0.00403 -0.00334 -0.00013
V2 -0.00310 -0.00077 0.00119
As1 0.39247 -0.05317 -0.01470
Nb1 -0.00362 0.00073 -0.00237
Nb2 -0.00175 0.00193 -0.00507
Cs1 0.00477 -0.00147 -0.00176
Cs2 0.00342 0.00030 0.00038
Cs3 -0.00054 0.00085 0.00078
Cs4 0.00350 0.00039 -0.00159
Cs5 0.00339 -0.00017 0.00070
Cs6 0.00117 -0.00043 0.00041
Cs7 0.00135 0.00142 0.00075
Cs8 0.00121 -0.00022 -0.00065
Cs9 -0.00233 -0.00101 -0.00027
Cs10 -0.00071 0.00005 0.00089
Cs11 -0.00237 0.00114 0.00142
Cs12 0.00010 0.00036 0.00145
Cs13 0.00065 0.00008 -0.00031
Cs14 0.00039 0.00022 -0.00128
Cs15 -0.00079 -0.00066 0.00145

O2 moved by -0.01500 0.00000 0.00000
O1 -0.00101 -0.00007 0.00150
O2 0.43331 -0.06384 -0.01715
O3 0.00052 0.00068 -0.00002
O4 -0.00104 -0.00254 0.00054
O5 -0.02600 -0.00470 -0.01677
O6 -0.00102 0.00022 0.00028
O7 -0.01078 0.02086 0.00248
O8 0.00052 0.00037 -0.00081
O9 -0.00256 -0.00046 -0.00461
O10 -0.02833 -0.00577 0.02406
O11 0.00062 0.00189 -0.00311
O12 -0.00022 0.00134 0.00058
O13 0.00052 0.00036 0.00060
O14 -0.00208 0.00107 0.00051
O15 0.00401 0.00034 0.00059
O16 -0.00066 -0.00098 0.00129
O17 -0.00154 0.00124 0.00051
O18 -0.00002 0.00027 -0.00185
O19 -0.00354 -0.00084 -0.00005
O20 -0.00391 0.00162 -0.00086
O21 0.00204 0.00027 0.00021
O22 -0.00182 0.00218 0.00009
O23 -0.00113 -0.00049 -0.00100
O24 0.00023 0.00021 -0.00143
Na1 0.00069 -0.00204 0.00108
Na2 0.00271 -0.00180 0.00268
Na3 0.00454 0.00131 0.00365
P1 -0.00163 0.00082 -0.00175
V1 -0.00189 -0.00348 0.00229
V2 0.00068 0.00002 0.00015
As1 -0.35687 0.05354 0.00878
Nb1 0.00304 -0.00288 0.00024
Nb2 0.00247 0.00074 0.00031
Cs1 -0.00318 0.00002 -0.00133
Cs2 -0.00226 -0.00003 -0.00037
Cs3 -0.00048 0.00099 0.00109
Cs4 -0.00337 0.00100 0.00024
Cs5 -0.00304 -0.00045 0.00146
Cs6 -0.00053 -0.00082 -0.00156
Cs7 -0.00129 0.00031 -0.00172
Cs8 0.00015 -0.00107 0.00241
Cs9 0.00135 0.00250 -0.00322
Cs10 -0.00076 0.00005 0.00019
Cs11 0.00242 -0.00162 -0.00258
Cs12 0.00012 0.00030 0.00052
Cs13 0.00173 -0.00004 0.00013
Cs14 -0.00116 0.00004 0.00073
Cs15 0.00044 -0.00069 0.00100

O2 moved by 0.00041 0.01499 0.00000
O1 0.00113 -0.00037 0.00083
O2 0.05710 -0.07346 0.00184
O3 0.00091 0.00061 -0.00067
O4 -0.00142 -0.00433 -0.00022
O5 0.00915 -0.01308 0.00193
O6 0.00028 -0.00163 -0.00118
O7 -0.02852 0.00854 0.00235
O8 -0.00018 0.00340 0.00106
O9 0.00026 -0.00231 0.00166
O10 0.00842 -0.01358 -0.00145
O11 -0.00073 0.00210 -0.00290
O12 -0.00067 0.00147 0.00146
O13 -0.00141 0.00145 0.00293
O14 -0.00040 0.00256 0.00254
O15 0.00102 0.00298 -0.00146
O16 -0.00156 0.00003 0.00036
O17 -0.00285 0.00575 0.00071
O18 -0.00010 0.00021 -0.00189
O19 -0.00115 0.00327 0.00044
O20 -0.00010 0.00041 -0.00098
O21 0.00179 0.00171 -0.00058
O22 0.00050 0.00189 -0.00127
O23 -0.00111 -0.00124 -0.00068
O24 -0.00007 0.00091 -0.00161
Na1 0.00065 -0.00185 0.00096
Na2 0.00024 0.00128 0.00258
Na3 0.00089 -0.00089 0.00169
P1 0.00007 -0.00213 -0.00151
V1 0.00106 -0.00542 0.00180
V2 -0.00136 0.00102 0.00068
As1 -0.04566 0.07586 -0.00043
Nb1 0.00194 -0.00696 -0.00149
Nb2 0.00065 0.00307 -0.00309
Cs1 -0.00082 0.00075 -0.00364
Cs2 0.00083 0.00213 0.00144
Cs3 -0.00050 0.00080 0.00112
Cs4 0.00067 0.00386 -0.00186
Cs5 0.00050 0.00403 -0.00077
Cs6 0.00033 0.00018 -0.00045
Cs7 0.00068 0.00325 -0.00036
Cs8 0.00080 -0.00001 0.00095
Cs9 -0.00098 0.00011 -0.00122
Cs10 -0.00074 0.00013 0.00074
Cs11 0.00086 -0.00010 -0.00218
Cs12 0.00012 0.00019 0.00069
Cs13 0.00115 -0.00080 -0.00012
Cs14 -0.00145 -0.00450 -0.00024
Cs15 -0.00023 -0.00134 0.00147

O2 moved by -0.00041 -0.01499 0.00000
O1 0.00105 0.00048 0.00071
O2 -0.05364 0.07361 -0.00380
O3 0.00098 0.00098 -0.00073
O4 0.00047 -0.00197 0.00165
O5 -0.00902 0.01031 -0.00283
O6 -0.00033 0.00181 -0.00055
O7 0.03251 -0.01285 -0.00053
O8 -0.00052 0.00005 -0.00037
O9 -0.00087 0.00245 -0.00082
O10 -0.01263 0.01112 0.00798
O11 -0.00025 -0.00096 0.00095
O12 -0.00070 0.00185 0.00143
O13 0.00053 -0.00081 -0.00061
O14 0.00035 -0.00138 0.00187
O15 0.00122 -0.00219 -0.00030
O16 -0.00173 -0.00181 0.00007
O17 -0.00015 -0.00543 0.00067
O18 0.00005 0.00021 -0.00125
O19 0.00080 -0.00285 -0.00083
O20 -0.00116 0.00248 -0.00049
O21 -0.00035 -0.00151 0.00202
O22 0.00170 -0.00107 -0.00009
O23 0.00006 0.00063 -0.00178
O24 0.00008 -0.00050 -0.00170
Na1 0.00067 -0.00207 0.00112
Na2 -0.00246 -0.00107 -0.00140
Na3 0.00132 -0.00004 0.00234
P1 -0.00028 0.00409 -0.00125
V1 0.00102 -0.00139 0.00036
V2 -0.00098 -0.00173 0.00071
As1 0.04183 -0.06742 -0.00406
Nb1 -0.00235 0.00484 -0.00067
Nb2 0.00011 -0.00038 -0.00169
Cs1 0.00241 -0.00239 0.00045
Cs2 0.00031 -0.00175 -0.00128
Cs3 -0.00053 0.00104 0.00076
Cs4 -0.00056 -0.00231 0.00035
Cs5 -0.00023 -0.00486 0.00316
Cs6 0.00029 -0.00143 -0.00071
Cs7 0.00013 -0.00155 -0.00057
Cs8 0.00053 -0.00128 0.00084
Cs9 0.00002 0.00143 -0.00232
Cs10 -0.00073 -0.00002 0.00033
Cs11 -0.00080 -0.00042 0.00098
Cs12 0.00011 0.00047 0.00127
Cs13 0.00125 0.00084 -0.00004
Cs14 0.00061 0.00475 -0.00032
Cs15 -0.00011 -0.00001 0.00098

O2 moved by 0.00404 0.00005 0.01445
O1 0.00226 0.00043 0.00200
O2 -0.10387 0.02034 -0.06351
O3 0.00013 -0.00009 0.00235
O4 0.00010 -0.00340 0.00274
O5 0.03164 0.00009 -0.00010
O6 -0.00135 -0.00009 0.00110
O7 0.00401 -0.00785 -0.01197
O8 0.00005 0.00293 0.00170
O9 0.00289 0.00026 0.00526
O10 -0.02327 -0.00164 -0.00282
O11 -0.00003 -0.00030 -0.00061
O12 -0.00160 0.00288 0.00455
O13 -0.00143 0.00073 0.00322
O14 0.00105 -0.00045 -0.00199
O15 0.00270 0.00091 0.00132
O16 -0.00220 -0.00137 0.00148
O17 -0.00202 -0.00009 -0.00357
O18 0.00085 0.00072 0.00172
O19 0.00035 -0.00042 -0.00235
O20 0.00064 0.00136 0.00040
O21 -0.00072 -0.00100 0.00349
O22 0.00233 0.00162 -0.00348
O23 -0.00112 -0.00012 0.00003
O24 -0.00003 0.00002 0.00137
Na1 0.00059 -0.00194 -0.00042
Na2 -0.00278 0.00203 0.00097
Na3 -0.00078 -0.00198 0.00116
P1 0.00134 0.00175 -0.00519
V1 -0.00064 -0.00428 -0.00152
V2 0.00038 -0.00012 -0.00243
As1 0.08824 -0.00839 0.05915
Nb1 -0.00119 -0.00067 0.00531
Nb2 -0.00076 0.00090 -0.00785
Cs1 0.00143 -0.00149 0.00037
Cs2 0.00171 0.00176 0.00495
Cs3 -0.00047 0.00093 -0.00105
Cs4 0.00003 -0.00121 0.00314
Cs5 0.00010 -0.00311 0.00543
Cs6 0.00082 -0.00095 -0.00259
Cs7 0.00072 0.00117 0.00360
Cs8 0.00030 -0.00023 -0.00166
Cs9 -0.00013 0.00152 -0.00212
Cs10 -0.00064 0.00009 -0.00119
Cs11 -0.00004 -0.00091 0.00000
Cs12 0.00008 0.00030 -0.00099
Cs13 0.00067 0.00036 -0.00157
Cs14 -0.00055 -0.00033 0.00155
Cs15 0.00019 -0.00068 0.00060

O2 moved by -0.00404 -0.00005 -0.01445
O1 -0.00009 -0.00032 -0.00045
O2 0.10593 -0.02020 0.06269
O3 0.00177 0.00168 -0.00374
O4 -0.00105 -0.00289 -0.00131
O5 -0.03068 -0.00268 -0.00071
O6 0.00131 0.00027 -0.00284
O7 -0.00080 0.00389 0.01372
O8 -0.00077 0.00055 -0.00100
O9 -0.00354 -0.00013 -0.00447
O10 0.01920 -0.00068 0.00942
O11 -0.00096 0.00144 -0.00137
O12 0.00024 0.00044 -0.00166
O13 0.00054 -0.00007 -0.00089
O14 -0.00111 0.00164 0.00642
O15 -0.00047 -0.00011 -0.00309
O16 -0.00109 -0.00040 -0.00105
O17 -0.00092 0.00037 0.00495
O18 -0.00090 -0.00030 -0.00487
O19 -0.00073 0.00084 0.00196
O20 -0.00187 0.00152 -0.00185
O21 0.00216 0.00120 -0.00206
O22 -0.00011 -0.00077 0.00210
O23 0.00007 -0.00048 -0.00250
O24 0.00004 0.00040 -0.00468
Na1 0.00074 -0.00198 0.00251
Na2 0.00056 -0.00178 0.00023
Na3 0.00297 0.00103 0.00285
P1 -0.00156 0.00020 0.00243
V1 0.00272 -0.00254 0.00370
V2 -0.00274 -0.00059 0.00382
As1 -0.09072 0.01581 -0.06480
Nb1 0.00073 -0.00147 -0.00749
Nb2 0.00153 0.00178 0.00310
Cs1 0.00014 -0.00005 -0.00353
Cs2 -0.00060 -0.00128 -0.00470
Cs3 -0.00055 0.00091 0.00293
Cs4 0.00007 0.00288 -0.00473
Cs5 0.00017 0.00233 -0.00317
Cs6 -0.00021 -0.00030 0.00144
Cs7 0.00000 0.00055 -0.00452
Cs8 0.00103 -0.00106 0.00343
Cs9 -0.00084 0.00001 -0.00142
Cs10 -0.00083 0.00001 0.00227
Cs11 0.00010 0.00040 -0.00122
Cs12 0.00014 0.00036 0.00296
Cs13 0.00173 -0.00033 0.00141
Cs14 -0.00026 0.00056 -0.00210
Cs15 -0.00053 -0.00067 0.00185

O3 moved by 0.01500 0.00000 0.00000
O1 0.00404 0.00056 0.00258
O2 0.00127 0.00026 -0.00188
O3 -0.12506 -0.06849 0.13270
O4 -0.00007 -0.00498 0.00068
O5 -0.00046 -0.00150 -0.00054
O6 0.02391 0.00528 -0.02000
O7 0.00176 -0.00205 0.00030
O8 -0.00071 0.00182 0.00153
O9 -0.00046 0.00059 -0.00225
O10 -0.00187 -0.00098 0.00212
O11 -0.00052 0.00163 0.00036
O12 0.00819 0.00013 -0.00636
O13 -0.00148 0.00156 0.00025
O14 -0.00021 0.00049 0.00040
O15 0.00420 0.00026 -0.00074
O16 -0.00319 -0.00114 0.00068
O17 -0.00133 0.00020 -0.00015
O18 0.00325 0.00203 0.00132
O19 -0.00013 -0.00068 -0.00117
O20 -0.02429 -0.01475 -0.00960
O21 0.00001 -0.00002 0.00032
O22 0.00110 0.00136 -0.00182
O23 -0.01156 0.02237 0.00463
O24 -0.00251 0.00109 -0.00163
Na1 0.00533 -0.00163 0.00054
Na2 0.00052 0.00073 0.00069
Na3 0.00337 -0.00092 0.00213
P1 0.00258 0.00027 -0.00115
V1 -0.00222 -0.00493 -0.00174
V2 0.12475 0.05005 -0.10399
As1 -0.00171 0.00355 -0.00094
Nb1 -0.00045 -0.00107 0.00090
Nb2 -0.00478 0.00468 0.00220
Cs1 0.00083 -0.00088 -0.00052
Cs2 -0.00124 -0.00082 0.00111
Cs3 0.00106 0.00385 0.00013
Cs4 0.00001 0.00082 0.00024
Cs5 -0.00138 0.00086 0.00213
Cs6 0.00322 0.00005 0.00183
Cs7 0.00029 0.00081 0.00113
Cs8 -0.00296 -0.00058 -0.00142
Cs9 -0.00040 0.00093 -0.00131
Cs10 -0.00061 0.00322 -0.00275
Cs11 0.00011 -0.00041 -0.00002
Cs12 -0.00147 -0.00138 -0.00100
Cs13 0.00035 -0.00019 0.00031
Cs14 -0.00045 0.00003 -0.00019
Cs15 0.00139 -0.00212 -0.00002

O3 moved by -0.01500 0.00000 0.00000
O1 -0.00190 -0.00045 -0.00105
O2 0.00043 0.00035 0.00006
O3 0.12700 0.06867 -0.13039
O4 -0.00085 -0.00129 0.00076
O5 0.00078 -0.00119 -0.00032
O6 -0.02384 -0.00484 0.01764
O7 0.00161 -0.00202 0.00153
O8 0.00001 0.00165 -0.00084
O9 -0.00014 -0.00046 0.00311
O10 -0.00214 -0.00138 0.00432
O11 -0.00047 -0.00053 -0.00232
O12 -0.00964 0.00319 0.00937
O13 0.00058 -0.00090 0.00209
O14 0.00018 0.00069 0.00403
O15 -0.00201 0.00053 -0.00103
O16 -0.00012 -0.00063 -0.00027
O17 -0.00163 0.00009 0.00153
O18 -0.00331 -0.00164 -0.00448
O19 -0.00022 0.00110 0.00079
O20 0.02300 0.01747 0.00834
O21 0.00142 0.00021 0.00112
O22 0.00113 -0.00053 0.00046
O23 0.01049 -0.02310 -0.00695
O24 0.00253 -0.00066 -0.00169
Na1 -0.00420 -0.00262 0.00173
Na2 -0.00280 -0.00048 0.00048
Na3 -0.00124 -0.00003 0.00187
P1 -0.00277 0.00169 -0.00159
V1 0.00434 -0.00185 0.00392
V2 -0.12682 -0.04896 0.10179
As1 -0.00028 0.00385 -0.00360
Nb1 -0.00001 -0.00106 -0.00307
Nb2 0.00556 -0.00204 -0.00703
Cs1 0.00078 -0.00055 -0.00254
Cs2 0.00244 0.00109 -0.00110
Cs3 -0.00215 -0.00196 0.00177
Cs4 0.00014 0.00057 -0.00156
Cs5 0.00174 -0.00147 0.00003
Cs6 -0.00262 -0.00131 -0.00298
Cs7 0.00051 0.00091 -0.00208
Cs8 0.00406 -0.00069 0.00310
Cs9 -0.00057 0.00058 -0.00221
Cs10 -0.00063 -0.00320 0.00386
Cs11 -0.00006 -0.00009 -0.00117
Cs12 0.00172 0.00204 0.00298
Cs13 0.00204 0.00025 -0.00049
Cs14 -0.00036 0.00022 -0.00036
Cs15 -0.00175 0.00075 0.00246

O3 moved by 0.00041 0.01499 0.00000
O1 0.00126 -0.00106 0.00062
O2 0.00098 0.00012 -0.00188
O3 -0.07166 -0.11756 0.13270
O4 -0.00110 -0.00475 0.00176
O5 -0.00053 -0.00148 -0.00161
O6 0.02243 -0.01276 0.00563
O7 0.00170 -0.00238 0.00016
O8 -0.00145 0.00464 0.00086
O9 -0.00048 0.00026 -0.00127
O10 -0.00181 -0.00098 0.00205
O11 -0.00021 -0.00026 0.00025
O12 0.00242 -0.00156 -0.00124
O13 -0.00075 0.00153 -0.00159
O14 -0.00023 0.00057 0.00055
O15 0.00114 0.00139 0.00020
O16 -0.00294 0.00012 -0.00107
O17 -0.00151 0.00027 0.00001
O18 0.00210 0.00405 0.00159
O19 -0.00013 -0.00067 -0.00068
O20 -0.01921 -0.01904 -0.00914
O21 0.00144 0.00255 -0.00049
O22 0.00117 0.00169 -0.00149
O23 0.00715 0.01948 -0.02093
O24 -0.00096 0.00685 -0.00533
Na1 0.00119 0.00380 0.00013
Na2 -0.00016 0.00131 0.00099
Na3 0.00291 -0.00188 0.00358
P1 0.00121 -0.00259 0.00414
V1 0.00029 -0.00596 -0.00286
V2 0.05418 0.12257 -0.10308
As1 -0.00111 0.00416 -0.00034
Nb1 -0.00029 -0.00129 0.00038
Nb2 -0.00027 0.00417 -0.00025
Cs1 0.00078 -0.00065 -0.00053
Cs2 -0.00084 -0.00129 0.00126
Cs3 0.00286 -0.00264 -0.00279
Cs4 0.00001 0.00059 0.00004
Cs5 -0.00038 0.00099 0.00134
Cs6 0.00069 0.00256 0.00235
Cs7 0.00027 0.00083 0.00106
Cs8 -0.00142 0.00194 -0.00138
Cs9 -0.00036 0.00056 -0.00122
Cs10 0.00236 0.00163 0.00016
Cs11 0.00014 -0.00010 0.00037
Cs12 -0.00153 -0.00233 -0.00113
Cs13 0.00093 -0.00092 0.00048
Cs14 -0.00050 -0.00006 -0.00015
Cs15 0.00025 -0.00642 -0.00219

O3 moved by -0.00041 -0.01499 0.00000
O1 0.00091 0.00117 0.00091
O2 0.00072 0.00050 0.00006
O3 0.07232 0.11979 -0.13109
O4 0.00017 -0.00154 -0.00032
O5 0.00085 -0.00120 0.00078
O6 -0.02257 0.01294 -0.00722
O7 0.00168 -0.00168 0.00169
O8 0.00074 -0.00120 -0.00016
O9 -0.00012 -0.00013 0.00211
O10 -0.00220 -0.00137 0.00441
O11 -0.00080 0.00141 -0.00222
O12 -0.00377 0.00490 0.00412
O13 -0.00015 -0.00087 0.00396
O14 0.00020 0.00061 0.00387
O15 0.00109 -0.00060 -0.00197
O16 -0.00034 -0.00190 0.00151
O17 -0.00143 0.00002 0.00138
O18 -0.00219 -0.00365 -0.00477
O19 -0.00022 0.00110 0.00030
O20 0.01784 0.02188 0.00789
O21 -0.00003 -0.00238 0.00196
O22 0.00106 -0.00086 0.00011
O23 -0.00791 -0.01997 0.01784
O24 0.00099 -0.00652 0.00210
Na1 -0.00035 -0.00835 0.00236
Na2 -0.00210 -0.00108 0.00017
Na3 -0.00074 0.00095 0.00041
P1 -0.00142 0.00458 -0.00700
V1 0.00182 -0.00083 0.00507
V2 -0.05485 -0.12334 0.10122
As1 -0.00088 0.00324 -0.00422
Nb1 -0.00020 -0.00085 -0.00254
Nb2 0.00102 -0.00148 -0.00453
Cs1 0.00083 -0.00079 -0.00254
Cs2 0.00202 0.00157 -0.00126
Cs3 -0.00390 0.00461 0.00468
Cs4 0.00015 0.00080 -0.00136
Cs5 0.00073 -0.00162 0.00080
Cs6 -0.00007 -0.00384 -0.00347
Cs7 0.00053 0.00089 -0.00200
Cs8 0.00276 -0.00325 0.00317
Cs9 -0.00061 0.00096 -0.00230
Cs10 -0.00379 -0.00161 0.00095
Cs11 -0.00009 -0.00040 -0.00156
Cs12 0.00175 0.00302 0.00311
Cs13 0.00147 0.00097 -0.00066
Cs14 -0.00031 0.00031 -0.00041
Cs15 -0.00059 0.00509 0.00467

O3 moved by 0.00404 0.00005 0.01445
O1 0.00606 0.00074 0.00198
O2 0.00032 0.00034 0.00206
O3 0.08994 0.10257 -0.26067
O4 -0.00075 -0.00016 -0.00012
O5 0.00180 -0.00108 0.00365
O6 -0.03594 0.01293 -0.01715
O7 0.00166 -0.00183 0.00353
O8 0.00092 -0.00075 -0.00128
O9 -0.00061 -0.00082 0.00505
O10 -0.00222 -0.00176 0.00840
O11 0.00086 0.00333 -0.00247
O12 -0.00697 0.00229 0.00194
O13 -0.00002 -0.00360 0.00290
O14 0.00066 0.00093 0.00717
O15 0.00054 -0.00008 -0.00304
O16 0.00032 -0.00165 0.00027
O17 -0.00177 0.00007 0.00285
O18 -0.00158 -0.00116 -0.00821
O19 -0.00044 0.00232 0.00245
O20 0.00242 0.00220 0.03369
O21 0.00096 0.00030 0.00110
O22 0.00066 -0.00175 0.00216
O23 0.00514 -0.03627 -0.01154
O24 0.00086 -0.00364 -0.00351
Na1 0.00360 0.00014 0.00577
Na2 -0.00344 -0.00169 -0.00210
Na3 -0.00190 0.00218 -0.00061
P1 -0.00355 0.00428 -0.00065
V1 0.00114 -0.00232 0.00745
V2 -0.06258 -0.07627 0.23514
As1 -0.00048 0.00368 -0.00907
Nb1 0.00066 -0.00113 -0.00685
Nb2 0.00042 -0.00157 -0.00603
Cs1 0.00105 -0.00018 -0.00448
Cs2 0.00284 0.00230 -0.00219
Cs3 -0.00048 -0.00071 0.00721
Cs4 0.00072 0.00012 -0.00327
Cs5 0.00199 -0.00256 -0.00127
Cs6 -0.00092 -0.00088 0.00027
Cs7 0.00072 0.00092 -0.00421
Cs8 0.00216 -0.00136 0.00706
Cs9 -0.00136 0.00023 -0.00358
Cs10 -0.00342 0.00098 0.00592
Cs11 -0.00062 0.00032 -0.00313
Cs12 -0.00045 -0.00040 0.00552
Cs13 0.00170 0.00062 -0.00046
Cs14 -0.00046 0.00020 -0.00141
Cs15 -0.00016 -0.00041 0.00377

O3 moved by -0.00404 -0.00005 -0.01445
O1 -0.00381 -0.00063 -0.00044
O2 0.00138 0.00027 -0.00386
O3 -0.09525 -0.10713 0.26865
O4 -0.00018 -0.00611 0.00154
O5 -0.00149 -0.00160 -0.00446
O6 0.03625 -0.01310 0.01583
O7 0.00171 -0.00225 -0.00167
O8 -0.00163 0.00422 0.00199
O9 -0.00001 0.00095 -0.00423
O10 -0.00178 -0.00059 -0.00191
O11 -0.00184 -0.00219 0.00054
O12 0.00563 0.00100 0.00086
O13 -0.00088 0.00421 -0.00058
O14 -0.00069 0.00026 -0.00273
O15 0.00169 0.00087 0.00126
O16 -0.00362 -0.00013 0.00013
O17 -0.00117 0.00022 -0.00145
O18 0.00156 0.00160 0.00506
O19 0.00010 -0.00192 -0.00282
O20 -0.00349 0.00079 -0.03585
O21 0.00046 -0.00008 0.00031
O22 0.00156 0.00259 -0.00350
O23 -0.00637 0.03596 0.00936
O24 -0.00087 0.00406 0.00012
Na1 -0.00238 -0.00420 -0.00357
Na2 0.00120 0.00196 0.00325
Na3 0.00408 -0.00315 0.00459
P1 0.00334 -0.00230 -0.00201
V1 0.00093 -0.00451 -0.00529
V2 0.06732 0.08173 -0.24358
As1 -0.00151 0.00373 0.00447
Nb1 -0.00113 -0.00100 0.00466
Nb2 0.00029 0.00427 0.00130
Cs1 0.00056 -0.00125 0.00140
Cs2 -0.00168 -0.00204 0.00217
Cs3 -0.00057 0.00261 -0.00528
Cs4 -0.00056 0.00125 0.00194
Cs5 -0.00166 0.00196 0.00340
Cs6 0.00153 -0.00028 -0.00097
Cs7 0.00007 0.00080 0.00328
Cs8 -0.00105 0.00009 -0.00537
Cs9 0.00038 0.00127 0.00006
Cs10 0.00204 -0.00093 -0.00477
Cs11 0.00066 -0.00081 0.00193
Cs12 0.00068 0.00105 -0.00353
Cs13 0.00070 -0.00057 0.00030
Cs14 -0.00035 0.00004 0.00084
Cs15 -0.00017 -0.00101 -0.00136

O4 moved by 0.01500 0.00000 0.00000
O1 0.00808 0.02039 -0.00145
O2 0.00144 -0.00066 -0.00048
O3 0.00133 0.00014 -0.00110
O4 -0.06884 -0.09284 0.01885
O5 0.00032 -0.00143 -0.00066
O6 0.00125 0.00003 -0.00027
O7 0.00197 -0.00212 0.00046
O8 -0.00150 0.00272 -0.00067
O9 -0.00942 -0.00211 -0.01377
O10 -0.00007 -0.00063 0.00242
O11 -0.00045 0.00093 -0.00138
O12 -0.01696 -0.00015 0.01643
O13 0.00010 0.00103 0.00132
O14 -0.00190 0.00053 0.00154
O15 -0.00027 0.00014 -0.00028
O16 0.00199 -0.00109 0.00087
O17 -0.00235 0.00098 0.00120
O18 -0.00104 0.00147 -0.00241
O19 -0.00029 0.00051 -0.00043
O20 -0.00077 0.00137 -0.00119
O21 0.00644 0.00340 0.00096
O22 0.00098 0.00026 -0.00094
O23 0.00215 -0.00186 -0.00234
O24 0.00231 0.00151 -0.00154
Na1 0.00128 -0.00273 0.00092
Na2 -0.00112 0.00004 0.00078
Na3 0.00107 -0.00033 0.00248
P1 -0.00537 -0.00320 -0.00113
V1 0.00275 -0.00433 0.00168
V2 -0.00247 0.00084 0.00083
As1 -0.00218 0.00411 -0.00168
Nb1 0.00104 -0.00154 -0.00058
Nb2 0.07663 0.07235 -0.01035
Cs1 0.00124 -0.00125 -0.00146
Cs2 0.00063 0.00018 -0.00023
Cs3 0.00401 0.00164 -0.00200
Cs4 0.00087 0.00099 -0.00338
Cs5 0.00017 -0.00037 0.00115
Cs6 -0.00480 0.00188 -0.00075
Cs7 0.00070 0.00099 0.00025
Cs8 0.00117 -0.00030 0.00055
Cs9 0.00071 0.00083 -0.00178
Cs10 -0.00120 -0.00061 -0.00027
Cs11 -0.00057 -0.00080 -0.00004
Cs12 -0.00080 0.00174 -0.00158
Cs13 0.00312 -0.00177 -0.00009
Cs14 -0.00070 0.00012 0.00000
Cs15 -0.00066 -0.00101 0.00156

O4 moved by -0.01500 0.00000 0.00000
O1 -0.00562 -0.02073 0.00306
O2 0.00026 0.00126 -0.00135
O3 0.00055 0.00144 -0.00029
O4 0.06677 0.08610 -0.01714
O5 -0.00001 -0.00126 -0.00017
O6 -0.00127 0.00014 -0.00146
O7 0.00141 -0.00196 0.00137
O8 0.00077 0.00077 0.00136
O9 0.00868 0.00235 0.01428
O10 -0.00394 -0.00175 0.00405
O11 -0.00054 0.00021 -0.00057
O12 0.01539 0.00359 -0.01342
O13 -0.00103 -0.00035 0.00103
O14 0.00187 0.00066 0.00287
O15 0.00249 0.00066 -0.00149
O16 -0.00527 -0.00065 -0.00045
O17 -0.00061 -0.00067 0.00019
O18 0.00099 -0.00102 -0.00072
O19 -0.00005 -0.00010 0.00004
O20 -0.00046 0.00151 -0.00025
O21 -0.00496 -0.00314 0.00048
O22 0.00125 0.00058 -0.00044
O23 -0.00319 0.00122 -0.00014
O24 -0.00229 -0.00107 -0.00178
Na1 0.00008 -0.00121 0.00115
Na2 -0.00113 0.00021 0.00039
Na3 0.00111 -0.00063 0.00152
P1 0.00517 0.00507 -0.00161
V1 -0.00065 -0.00250 0.00048
V2 0.00010 -0.00153 0.00055
As1 0.00019 0.00331 -0.00288
Nb1 -0.00151 -0.00060 -0.00157
Nb2 -0.07469 -0.06907 0.00560
Cs1 0.00039 -0.00021 -0.00158
Cs2 0.00055 0.00009 0.00023
Cs3 -0.00484 0.00028 0.00362
Cs4 -0.00063 0.00042 0.00211
Cs5 0.00017 -0.00025 0.00101
Cs6 0.00539 -0.00309 -0.00040
Cs7 0.00008 0.00074 -0.00116
Cs8 0.00017 -0.00098 0.00120
Cs9 -0.00186 0.00074 -0.00162
Cs10 -0.00029 0.00070 0.00134
Cs11 0.00060 0.00029 -0.00114
Cs12 0.00094 -0.00105 0.00347
Cs13 -0.00073 0.00169 -0.00009
Cs14 -0.00012 0.00012 -0.00056
Cs15 0.00031 -0.00035 0.00089

O4 moved by 0.00041 0.01499 0.00000
O1 0.05579 -0.00439 0.00943
O2 0.00028 -0.00087 -0.00100
O3 -0.00088 -0.00076 0.00289
O4 -0.08817 -0.39633 0.03817
O5 0.00025 -0.00177 -0.00046
O6 0.00074 -0.00065 -0.00038
O7 0.00175 -0.00262 0.00027
O8 -0.00084 0.00213 -0.00086
O9 -0.01318 0.01021 -0.05126
O10 -0.00179 -0.00349 0.00366
O11 -0.00022 0.00207 -0.00188
O12 -0.02619 0.03222 0.03678
O13 -0.00060 0.00556 0.00210
O14 -0.00081 0.00263 0.00746
O15 0.00024 0.00136 -0.00098
O16 -0.00415 0.00273 0.00052
O17 -0.00077 0.00100 0.00073
O18 -0.00018 0.00359 -0.00456
O19 -0.00063 0.00228 -0.00030
O20 -0.00095 0.00137 -0.00121
O21 0.00399 0.00195 0.00049
O22 0.00078 -0.00085 -0.00043
O23 0.00074 -0.00499 -0.00370
O24 0.00045 0.00304 -0.00251
Na1 0.00256 -0.00667 0.00035
Na2 -0.00113 -0.00035 0.00078
Na3 0.00110 0.00008 0.00248
P1 0.00122 -0.00526 -0.00054
V1 0.00198 -0.00486 0.00345
V2 -0.00096 0.00451 -0.00127
As1 -0.00106 0.00446 -0.00263
Nb1 -0.00037 -0.00246 -0.00412
Nb2 0.06863 0.34263 -0.03416
Cs1 0.00258 -0.00442 -0.00030
Cs2 0.00059 0.00062 0.00033
Cs3 -0.00099 0.00388 0.00297
Cs4 -0.00001 0.00625 -0.00341
Cs5 0.00019 -0.00074 0.00129
Cs6 -0.00092 0.00148 -0.00048
Cs7 -0.00022 0.00204 0.00191
Cs8 0.00081 0.00000 -0.00194
Cs9 0.00165 0.00624 -0.00294
Cs10 -0.00191 -0.00445 -0.00139
Cs11 -0.00129 -0.00424 0.00078
Cs12 0.00198 0.00386 0.00228
Cs13 0.00067 0.00367 0.00207
Cs14 -0.00040 -0.00024 -0.00021
Cs15 -0.00035 -0.00144 0.00174

O4 moved by -0.00041 -0.01499 0.00000
O1 -0.05482 0.00496 -0.00816
O2 0.00143 0.00151 -0.00083
O3 0.00279 0.00239 -0.00431
O4 0.09477 0.41657 -0.04025
O5 0.00006 -0.00091 -0.00037
O6 -0.00078 0.00085 -0.00136
O7 0.00163 -0.00143 0.00158
O8 0.00014 0.00130 0.00158
O9 0.01293 -0.00992 0.05318
O10 -0.00222 0.00118 0.00277
O11 -0.00078 -0.00095 -0.00006
O12 0.02540 -0.02921 -0.03467
O13 -0.00024 -0.00495 0.00021
O14 0.00077 -0.00150 -0.00302
O15 0.00196 -0.00058 -0.00079
O16 0.00080 -0.00457 -0.00011
O17 -0.00217 -0.00073 0.00065
O18 0.00014 -0.00322 0.00135
O19 0.00028 -0.00189 -0.00007
O20 -0.00027 0.00152 -0.00021
O21 -0.00259 -0.00185 0.00096
O22 0.00144 0.00169 -0.00094
O23 -0.00180 0.00445 0.00128
O24 -0.00045 -0.00270 -0.00084
Na1 -0.00128 0.00277 0.00177
Na2 -0.00111 0.00061 0.00038
Na3 0.00108 -0.00105 0.00151
P1 -0.00141 0.00736 -0.00217
V1 0.00012 -0.00191 -0.00125
V2 -0.00140 -0.00529 0.00266
As1 -0.00094 0.00291 -0.00190
Nb1 -0.00012 0.00035 0.00195
Nb2 -0.07527 -0.36779 0.03278
Cs1 -0.00102 0.00300 -0.00281
Cs2 0.00058 -0.00036 -0.00034
Cs3 0.00005 -0.00199 -0.00120
Cs4 0.00023 -0.00484 0.00221
Cs5 0.00015 0.00013 0.00085
Cs6 0.00163 -0.00280 -0.00067
Cs7 0.00102 -0.00034 -0.00286
Cs8 0.00054 -0.00131 0.00372
Cs9 -0.00269 -0.00471 -0.00054
Cs10 0.00048 0.00457 0.00253
Cs11 0.00139 0.00376 -0.00201
Cs12 -0.00183 -0.00315 -0.00038
Cs13 0.00177 -0.00254 -0.00215
Cs14 -0.00041 0.00049 -0.00034
Cs15 0.00001 0.00010 0.00069

O4 moved by 0.00404 0.00005 0.01445
O1 -0.00326 0.00934 -0.00544
O2 0.00118 -0.00087 0.00119
O3 0.00100 0.00161 -0.00159
O4 -0.00207 0.00753 -0.04535
O5 0.00066 -0.00115 0.00162
O6 -0.00001 0.00080 0.00015
O7 0.00187 -0.00266 0.00190
O8 -0.00015 0.00113 0.00213
O9 -0.00809 -0.01854 -0.00968
O10 -0.00145 -0.00286 0.00505
O11 -0.00090 -0.00017 0.00104
O12 0.00536 0.00882 -0.01019
O13 0.00020 -0.00016 -0.00070
O14 -0.00051 0.00261 0.00512
O15 0.00105 -0.00037 0.00036
O16 -0.00114 -0.00070 -0.00253
O17 -0.00161 0.00103 0.00248
O18 0.00020 -0.00110 -0.00065
O19 -0.00054 0.00124 0.00112
O20 0.00006 0.00215 0.00155
O21 0.00214 0.00210 -0.00368
O22 0.00052 -0.00040 0.00113
O23 -0.00103 0.00262 0.00163
O24 -0.00001 -0.00138 -0.00569
Na1 0.00065 -0.00160 0.00186
Na2 -0.00110 0.00016 -0.00056
Na3 0.00103 -0.00043 0.00060
P1 -0.00142 -0.00067 0.00474
V1 0.00122 -0.00196 -0.00139
V2 -0.00170 -0.00347 -0.00055
As1 -0.00189 0.00468 -0.00552
Nb1 0.00071 -0.00185 -0.00513
Nb2 0.01396 -0.00859 0.06024
Cs1 0.00056 -0.00064 -0.00164
Cs2 0.00060 0.00010 -0.00192
Cs3 -0.00360 0.00069 0.00656
Cs4 -0.00124 0.00030 -0.00121
Cs5 0.00009 -0.00033 -0.00027
Cs6 -0.00082 -0.00006 0.00173
Cs7 0.00070 0.00125 -0.00191
Cs8 0.00084 -0.00174 -0.00061
Cs9 -0.00060 0.00091 0.00127
Cs10 -0.00089 0.00011 0.00116
Cs11 0.00023 -0.00011 -0.00018
Cs12 -0.00173 0.00168 0.00053
Cs13 0.00167 0.00126 0.00285
Cs14 -0.00058 -0.00021 -0.00162
Cs15 -0.00012 -0.00012 0.00002

O4 moved by -0.00404 -0.00005 -0.01445
O1 0.00588 -0.00928 0.00714
O2 0.00053 0.00146 -0.00301
O3 0.00088 -0.00004 0.00024
O4 0.00038 -0.01613 0.04710
O5 -0.00034 -0.00154 -0.00245
O6 -0.00002 -0.00064 -0.00188
O7 0.00151 -0.00143 -0.00007
O8 -0.00057 0.00236 -0.00143
O9 0.00734 0.01844 0.01021
O10 -0.00254 0.00048 0.00139
O11 -0.00010 0.00131 -0.00299
O12 -0.00689 -0.00543 0.01349
O13 -0.00111 0.00085 0.00305
O14 0.00046 -0.00140 -0.00070
O15 0.00117 0.00118 -0.00213
O16 -0.00215 -0.00106 0.00297
O17 -0.00135 -0.00072 -0.00108
O18 -0.00024 0.00156 -0.00248
O19 0.00019 -0.00083 -0.00151
O20 -0.00129 0.00073 -0.00299
O21 -0.00071 -0.00188 0.00512
O22 0.00170 0.00124 -0.00250
O23 -0.00002 -0.00327 -0.00413
O24 0.00002 0.00183 0.00241
Na1 0.00070 -0.00235 0.00020
Na2 -0.00114 0.00009 0.00173
Na3 0.00115 -0.00053 0.00340
P1 0.00122 0.00258 -0.00754
V1 0.00087 -0.00488 0.00355
V2 -0.00065 0.00279 0.00192
As1 -0.00012 0.00274 0.00097
Nb1 -0.00117 -0.00030 0.00296
Nb2 -0.01273 0.01379 -0.06560
Cs1 0.00107 -0.00081 -0.00140
Cs2 0.00058 0.00017 0.00192
Cs3 0.00277 0.00120 -0.00482
Cs4 0.00154 0.00112 0.00013
Cs5 0.00025 -0.00028 0.00242
Cs6 0.00143 -0.00117 -0.00287
Cs7 0.00009 0.00048 0.00099
Cs8 0.00050 0.00048 0.00237
Cs9 -0.00041 0.00064 -0.00475
Cs10 -0.00059 -0.00003 -0.00011
Cs11 -0.00020 -0.00041 -0.00098
Cs12 0.00187 -0.00099 0.00133
Cs13 0.00071 -0.00136 -0.00305
Cs14 -0.00023 0.00045 0.00106
Cs15 -0.00022 -0.00124 0.00243

O5 moved by 0.01500 0.00000 0.00000
O1 0.00109 -0.00001 0.00111
O2 0.02699 0.00856 0.02361
O3 0.00032 0.00011 0.00120
O4 -0.00030 -0.00305 0.00119
O5 -0.14589 -0.07291 -0.15491
O6 0.00376 -0.00011 -0.00188
O7 -0.00986 0.00495 0.00434
O8 -0.00237 0.00385 0.00153
O9 0.00078 -0.00034 0.00049
O10 -0.01434 -0.00313 0.00240
O11 -0.00155 0.00019 -0.00109
O12 -0.00090 0.00187 0.00223
O13 -0.00074 0.00053 0.00195
O14 0.00013 0.00058 0.00031
O15 -0.00061 0.00002 -0.00181
O16 -0.00175 -0.00086 0.00057
O17 0.00160 -0.00052 0.00120
O18 -0.00006 0.00019 -0.00124
O19 0.00082 -0.00110 -0.00077
O20 0.00769 0.00047 0.00807
O21 0.00039 -0.00002 0.00138
O22 0.00594 0.00568 -0.00256
O23 0.00069 0.00174 -0.00095
O24 0.00005 0.00019 -0.00079
Na1 0.00074 -0.00178 0.00059
Na2 0.00212 0.00358 0.00037
Na3 0.00968 0.00358 0.00626
P1 0.00023 0.00089 -0.00247
V1 0.00290 -0.00432 0.00085
V2 -0.00603 -0.00281 -0.00474
As1 0.12623 0.05583 0.11381
Nb1 -0.00455 -0.00269 0.00182
Nb2 0.00041 0.00115 -0.00337
Cs1 -0.00013 -0.00201 -0.00296
Cs2 0.00028 0.00178 0.00254
Cs3 -0.00037 0.00072 0.00024
Cs4 -0.00068 0.00207 -0.00251
Cs5 -0.00196 -0.00280 0.00314
Cs6 0.00035 -0.00064 -0.00129
Cs7 -0.00545 0.00203 0.00167
Cs8 0.00249 -0.00040 0.00032
Cs9 -0.00019 0.00073 -0.00136
Cs10 -0.00082 0.00025 0.00022
Cs11 0.00062 -0.00023 -0.00060
Cs12 -0.00004 0.00020 0.00086
Cs13 0.00107 0.00003 -0.00043
Cs14 0.00200 -0.00152 0.00046
Cs15 -0.00077 -0.00055 0.00101

O5 moved by -0.01500 0.00000 0.00000
O1 0.00108 0.00011 0.00044
O2 -0.02611 -0.00816 -0.02620
O3 0.00156 0.00147 -0.00256
O4 -0.00063 -0.00323 0.00025
O5 0.14688 0.07225 0.15933
O6 -0.00377 0.00028 0.00015
O7 0.01343 -0.00887 -0.00235
O8 0.00164 -0.00038 -0.00084
O9 -0.00139 0.00047 0.00030
O10 0.01042 0.00079 0.00427
O11 0.00055 0.00095 -0.00089
O12 -0.00046 0.00145 0.00066
O13 -0.00016 0.00013 0.00039
O14 -0.00018 0.00060 0.00407
O15 0.00284 0.00078 0.00005
O16 -0.00156 -0.00092 -0.00014
O17 -0.00452 0.00082 0.00017
O18 0.00001 0.00023 -0.00191
O19 -0.00119 0.00149 0.00038
O20 -0.00886 0.00239 -0.00942
O21 0.00103 0.00022 0.00006
O22 -0.00370 -0.00476 0.00118
O23 -0.00174 -0.00233 -0.00150
O24 -0.00003 0.00022 -0.00250
Na1 0.00059 -0.00214 0.00149
Na2 -0.00424 -0.00349 0.00085
Na3 -0.00699 -0.00405 -0.00171
P1 -0.00042 0.00107 -0.00031
V1 -0.00082 -0.00250 0.00133
V2 0.00365 0.00208 0.00607
As1 -0.12904 -0.05080 -0.12383
Nb1 0.00406 0.00053 -0.00393
Nb2 0.00035 0.00153 -0.00139
Cs1 0.00171 0.00059 -0.00010
Cs2 0.00075 -0.00146 -0.00251
Cs3 -0.00065 0.00112 0.00163
Cs4 0.00081 -0.00069 0.00121
Cs5 0.00228 0.00221 -0.00100
Cs6 0.00027 -0.00061 0.00012
Cs7 0.00640 -0.00032 -0.00263
Cs8 -0.00114 -0.00089 0.00146
Cs9 -0.00077 0.00080 -0.00217
Cs10 -0.00065 -0.00015 0.00085
Cs11 -0.00054 -0.00028 -0.00061
Cs12 0.00027 0.00046 0.00110
Cs13 0.00133 0.00001 0.00026
Cs14 -0.00280 0.00176 -0.00100
Cs15 0.00044 -0.00081 0.00143

O5 moved by 0.00041 0.01499 0.00000
O1 0.00125 -0.00026 0.00112
O2 0.00507 -0.01119 0.00034
O3 0.00077 0.00064 -0.00033
O4 -0.00054 -0.00357 0.00097
O5 -0.07587 -0.12473 -0.13169
O6 0.00003 -0.00074 -0.00077
O7 0.01376 0.02618 0.03152
O8 -0.00171 0.00777 0.00506
O9 0.00004 -0.00089 0.00127
O10 -0.00459 -0.01449 -0.00179
O11 0.00085 0.00538 -0.00417
O12 -0.00083 0.00185 0.00174
O13 -0.00065 0.00078 0.00201
O14 0.00002 0.00109 0.00040
O15 0.00065 0.00126 -0.00064
O16 -0.00157 -0.00045 0.00070
O17 -0.00193 0.00175 -0.00024
O18 0.00027 0.00069 -0.00046
O19 -0.00215 0.00390 0.00068
O20 -0.00222 -0.00055 -0.00263
O21 0.00068 0.00036 0.00097
O22 0.00595 0.00481 -0.00344
O23 -0.00032 -0.00214 0.00002
O24 0.00007 0.00038 -0.00090
Na1 0.00063 -0.00206 0.00075
Na2 0.00202 0.00171 0.00335
Na3 0.00553 0.00609 0.00503
P1 -0.00005 0.00024 -0.00235
V1 0.00136 -0.00953 0.00097
V2 -0.00096 0.00194 0.00100
As1 0.05426 0.11313 0.09415
Nb1 -0.00143 -0.00645 0.00185
Nb2 0.00034 0.00196 -0.00343
Cs1 -0.00076 -0.00125 -0.00291
Cs2 0.00260 0.00112 -0.00083
Cs3 -0.00058 0.00101 0.00026
Cs4 0.00042 0.00099 -0.00022
Cs5 -0.00243 -0.00157 0.00271
Cs6 0.00034 -0.00039 -0.00091
Cs7 -0.00056 0.00353 0.00047
Cs8 0.00071 0.00071 0.00164
Cs9 -0.00067 0.00060 -0.00099
Cs10 -0.00071 -0.00005 0.00023
Cs11 0.00115 -0.00064 -0.00235
Cs12 0.00014 0.00035 0.00043
Cs13 0.00116 -0.00020 -0.00043
Cs14 0.00065 -0.00761 0.00079
Cs15 -0.00022 -0.00149 0.00106

O5 moved by -0.00041 -0.01499 0.00000
O1 0.00093 0.00037 0.00042
O2 -0.00321 0.01192 -0.00206
O3 0.00112 0.00095 -0.00106
O4 -0.00039 -0.00272 0.00048
O5 0.07729 0.12249 0.13399
O6 -0.00007 0.00092 -0.00097
O7 -0.01067 -0.03110 -0.03056
O8 0.00099 -0.00427 -0.00431
O9 -0.00064 0.00104 -0.00043
O10 0.00063 0.01216 0.00847
O11 -0.00185 -0.00426 0.00225
O12 -0.00054 0.00148 0.00116
O13 -0.00025 -0.00013 0.00033
O14 -0.00005 0.00008 0.00398
O15 0.00154 -0.00046 -0.00113
O16 -0.00173 -0.00133 -0.00028
O17 -0.00105 -0.00146 0.00162
O18 -0.00031 -0.00026 -0.00266
O19 0.00182 -0.00347 -0.00107
O20 0.00097 0.00344 0.00116
O21 0.00073 -0.00017 0.00048
O22 -0.00367 -0.00395 0.00206
O23 -0.00072 0.00152 -0.00248
O24 -0.00006 0.00003 -0.00239
Na1 0.00069 -0.00187 0.00133
Na2 -0.00401 -0.00208 -0.00211
Na3 -0.00297 -0.00688 -0.00070
P1 -0.00014 0.00173 -0.00043
V1 0.00076 0.00269 0.00115
V2 -0.00140 -0.00264 0.00039
As1 -0.05791 -0.10517 -0.10174
Nb1 0.00093 0.00431 -0.00397
Nb2 0.00041 0.00073 -0.00136
Cs1 0.00237 -0.00021 -0.00014
Cs2 -0.00145 -0.00080 0.00085
Cs3 -0.00045 0.00084 0.00161
Cs4 -0.00028 0.00043 -0.00111
Cs5 0.00279 0.00093 -0.00056
Cs6 0.00028 -0.00086 -0.00025
Cs7 0.00134 -0.00181 -0.00138
Cs8 0.00063 -0.00200 0.00014
Cs9 -0.00029 0.00094 -0.00253
Cs10 -0.00076 0.00015 0.00084
Cs11 -0.00110 0.00012 0.00117
Cs12 0.00009 0.00031 0.00153
Cs13 0.00123 0.00025 0.00026
Cs14 -0.00146 0.00793 -0.00137
Cs15 -0.00013 0.00014 0.00138

O5 moved by 0.00404 0.00005 0.01445
O1 0.00015 0.00022 0.00310
O2 0.02374 0.00432 0.00159
O3 0.00068 -0.00054 0.00389
O4 -0.00066 -0.00316 0.00295
O5 -0.18380 -0.13889 -0.34457
O6 0.00100 -0.00068 -0.00057
O7 0.00331 0.01999 0.00150
O8 -0.00220 0.00959 0.00440
O9 0.00077 -0.00084 0.00418
O10 0.00036 0.00047 0.03492
O11 -0.00092 -0.00161 -0.00318
O12 -0.00190 0.00321 0.00714
O13 -0.00071 0.00112 0.00355
O14 -0.00063 0.00013 -0.00145
O15 -0.00176 0.00067 -0.00104
O16 -0.00126 -0.00117 0.00290
O17 -0.00018 0.00034 -0.00173
O18 0.00073 0.00023 0.00179
O19 -0.00024 0.00001 -0.00279
O20 0.00958 -0.00027 0.00551
O21 0.00068 -0.00083 0.00345
O22 0.00365 0.00383 -0.00572
O23 0.00037 0.00169 0.00012
O24 0.00035 0.00013 0.00217
Na1 0.00020 -0.00151 -0.00115
Na2 -0.00134 0.00459 0.00730
Na3 0.00765 0.00357 0.01127
P1 -0.00004 0.00114 -0.00644
V1 0.00375 -0.00738 -0.00115
V2 -0.00436 -0.00196 -0.00583
As1 0.13948 0.10454 0.28595
Nb1 -0.00196 -0.00260 0.00468
Nb2 0.00186 0.00023 -0.00862
Cs1 -0.00121 -0.00262 -0.00327
Cs2 0.00295 -0.00037 0.00382
Cs3 -0.00073 0.00049 -0.00188
Cs4 -0.00223 0.00320 -0.00277
Cs5 0.00067 0.00005 0.00566
Cs6 -0.00017 -0.00109 -0.00392
Cs7 -0.00172 0.00143 0.00433
Cs8 0.00155 0.00130 -0.00368
Cs9 0.00153 0.00343 -0.00431
Cs10 -0.00033 0.00051 -0.00164
Cs11 0.00200 -0.00230 -0.00269
Cs12 0.00018 0.00000 -0.00120
Cs13 0.00129 0.00019 -0.00190
Cs14 0.00060 -0.00210 0.00415
Cs15 -0.00073 -0.00072 0.00118

O5 moved by -0.00404 -0.00005 -0.01445
O1 0.00205 -0.00012 -0.00157
O2 -0.02266 -0.00383 -0.00345
O3 0.00123 0.00214 -0.00531
O4 -0.00027 -0.00313 -0.00151
O5 0.19858 0.14899 0.36854
O6 -0.00102 0.00086 -0.00118
O7 0.00011 -0.02449 0.00049
O8 0.00147 -0.00607 -0.00369
O9 -0.00138 0.00097 -0.00332
O10 -0.00441 -0.00289 -0.02978
O11 -0.00006 0.00275 0.00119
O12 0.00053 0.00011 -0.00423
O13 -0.00020 -0.00047 -0.00121
O14 0.00061 0.00106 0.00594
O15 0.00396 0.00011 -0.00075
O16 -0.00205 -0.00060 -0.00249
O17 -0.00276 -0.00005 0.00313
O18 -0.00078 0.00018 -0.00496
O19 -0.00012 0.00042 0.00241
O20 -0.01074 0.00312 -0.00696
O21 0.00074 0.00103 -0.00201
O22 -0.00147 -0.00303 0.00435
O23 -0.00140 -0.00228 -0.00260
O24 -0.00034 0.00028 -0.00549
Na1 0.00113 -0.00241 0.00323
Na2 -0.00083 -0.00447 -0.00607
Na3 -0.00467 -0.00389 -0.00671
P1 -0.00016 0.00082 0.00368
V1 -0.00165 0.00055 0.00335
V2 0.00198 0.00122 0.00724
As1 -0.15622 -0.10981 -0.31485
Nb1 0.00150 0.00048 -0.00691
Nb2 -0.00112 0.00246 0.00383
Cs1 0.00284 0.00121 0.00021
Cs2 -0.00180 0.00066 -0.00378
Cs3 -0.00030 0.00135 0.00376
Cs4 0.00241 -0.00184 0.00144
Cs5 -0.00036 -0.00068 -0.00349
Cs6 0.00080 -0.00015 0.00279
Cs7 0.00256 0.00028 -0.00529
Cs8 -0.00021 -0.00260 0.00557
Cs9 -0.00253 -0.00195 0.00079
Cs10 -0.00114 -0.00040 0.00272
Cs11 -0.00197 0.00182 0.00149
Cs12 0.00005 0.00066 0.00318
Cs13 0.00111 -0.00015 0.00173
Cs14 -0.00142 0.00239 -0.00471
Cs15 0.00039 -0.00063 0.00128

O6 moved by 0.01500 0.00000 0.00000
O1 0.00102 0.00062 0.00275
O2 0.00186 0.00058 -0.00257
O3 0.02475 0.02239 -0.04440
O4 0.00079 -0.00242 0.00038
O5 0.00389 -0.00140 -0.00045
O6 -0.41059 0.07118 0.00314
O7 0.00291 -0.00170 0.00057
O8 0.00410 0.00065 0.00020
O9 -0.00018 0.00020 0.00139
O10 -0.00148 -0.00097 0.00251
O11 0.00237 -0.00115 -0.00168
O12 0.00254 0.00179 0.00307
O13 -0.00093 0.00112 0.00026
O14 -0.00010 0.00052 0.00268
O15 0.00280 -0.00112 -0.00059
O16 -0.00444 -0.00180 0.00171
O17 -0.00532 0.00009 -0.00220
O18 0.00254 -0.00105 -0.00017
O19 -0.00176 0.00277 0.00197
O20 0.02322 0.01948 0.04264
O21 -0.00027 -0.00048 -0.00002
O22 -0.00001 -0.00161 0.00184
O23 -0.00063 -0.05431 -0.00106
O24 -0.00258 0.00064 -0.00358
Na1 -0.00296 -0.00474 0.00262
Na2 -0.00578 -0.00203 -0.00163
Na3 -0.00403 0.00236 -0.00157
P1 0.00389 0.00100 0.00037
V1 -0.00361 -0.00080 0.00031
V2 0.35835 -0.05433 -0.00315
As1 -0.00350 0.00297 -0.00138
Nb1 0.00446 -0.00121 -0.00216
Nb2 -0.00183 0.00049 -0.00480
Cs1 0.00087 -0.00082 -0.00080
Cs2 0.00485 -0.00111 0.00033
Cs3 -0.00450 0.00317 0.00390
Cs4 0.00008 0.00083 -0.00022
Cs5 0.00437 -0.00008 0.00195
Cs6 0.00129 -0.00033 0.00247
Cs7 0.00162 0.00111 -0.00291
Cs8 -0.00710 0.00007 0.00060
Cs9 -0.00038 0.00097 -0.00200
Cs10 0.00531 -0.00032 -0.00054
Cs11 0.00005 -0.00042 -0.00087
Cs12 0.00461 -0.00158 0.00078
Cs13 0.00040 0.00038 -0.00033
Cs14 -0.00161 0.00036 -0.00004
Cs15 0.00065 0.00002 0.00070

O6 moved by -0.01500 0.00000 0.00000
O1 0.00112 -0.00053 -0.00126
O2 -0.00019 0.00002 0.00077
O3 -0.02300 -0.02136 0.04408
O4 -0.00173 -0.00387 0.00108
O5 -0.00363 -0.00129 -0.00045
O6 0.44260 -0.07782 -0.00515
O7 0.00043 -0.00239 0.00127
O8 -0.00487 0.00288 0.00050
O9 -0.00042 -0.00007 -0.00055
O10 -0.00254 -0.00139 0.00393
O11 -0.00341 0.00223 -0.00028
O12 -0.00397 0.00153 -0.00011
O13 0.00004 -0.00049 0.00209
O14 0.00007 0.00066 0.00174
O15 -0.00069 0.00194 -0.00119
O16 0.00119 0.00005 -0.00132
O17 0.00243 0.00021 0.00363
O18 -0.00262 0.00146 -0.00298
O19 0.00144 -0.00240 -0.00237
O20 -0.02464 -0.01711 -0.04517
O21 0.00171 0.00069 0.00147
O22 0.00226 0.00247 -0.00324
O23 0.00013 0.05497 -0.00142
O24 0.00264 -0.00022 0.00029
Na1 0.00429 0.00087 -0.00058
Na2 0.00356 0.00232 0.00286
Na3 0.00622 -0.00337 0.00562
P1 -0.00415 0.00096 -0.00314
V1 0.00583 -0.00601 0.00185
V2 -0.39353 0.06027 0.00486
As1 0.00158 0.00447 -0.00314
Nb1 -0.00500 -0.00093 0.00001
Nb2 0.00266 0.00219 0.00001
Cs1 0.00073 -0.00061 -0.00228
Cs2 -0.00365 0.00147 -0.00041
Cs3 0.00350 -0.00138 -0.00208
Cs4 0.00007 0.00055 -0.00110
Cs5 -0.00399 -0.00061 0.00010
Cs6 -0.00070 -0.00092 -0.00365
Cs7 -0.00085 0.00060 0.00200
Cs8 0.00904 -0.00136 0.00119
Cs9 -0.00059 0.00053 -0.00151
Cs10 -0.00678 0.00034 0.00173
Cs11 0.00000 -0.00007 -0.00031
Cs12 -0.00437 0.00233 0.00125
Cs13 0.00201 -0.00034 0.00016
Cs14 0.00082 -0.00011 -0.00052
Cs15 -0.00105 -0.00141 0.00175

O6 moved by 0.00041 0.01499 0.00000
O1 0.00081 -0.00165 0.00037
O2 0.00075 -0.00140 -0.00111
O3 0.00671 -0.01146 0.01010
O4 -0.00048 -0.00388 0.00148
O5 0.00008 -0.00217 -0.00114
O6 0.06194 -0.07664 0.00634
O7 0.00094 -0.00289 0.00134
O8 -0.00088 0.00497 0.00103
O9 -0.00033 -0.00010 0.00020
O10 -0.00205 -0.00141 0.00313
O11 -0.00146 0.00137 -0.00137
O12 -0.00146 0.00079 0.00108
O13 -0.00023 0.00030 0.00120
O14 -0.00005 0.00071 0.00180
O15 -0.00056 0.00451 -0.00050
O16 -0.00035 0.00125 -0.00088
O17 -0.00147 0.00291 0.00025
O18 -0.00076 0.00122 -0.00122
O19 0.00049 0.00087 0.00039
O20 0.00518 -0.01002 -0.01187
O21 0.00117 0.00099 0.00081
O22 0.00094 0.00160 -0.00181
O23 -0.03081 0.00212 -0.00150
O24 0.00074 0.00169 -0.00166
Na1 0.00083 -0.00141 0.00084
Na2 -0.00049 0.00066 0.00086
Na3 0.00207 -0.00084 0.00291
P1 -0.00173 -0.00004 -0.00141
V1 0.00336 -0.00743 0.00041
V2 -0.04369 0.08113 0.00141
As1 -0.00054 0.00541 -0.00174
Nb1 -0.00043 -0.00288 -0.00067
Nb2 0.00093 0.00290 -0.00215
Cs1 0.00079 -0.00069 -0.00196
Cs2 0.00028 0.00374 -0.00092
Cs3 0.00018 0.00021 0.00001
Cs4 0.00008 0.00063 -0.00050
Cs5 0.00040 0.00289 0.00405
Cs6 0.00010 -0.00017 -0.00097
Cs7 0.00023 0.00138 0.00004
Cs8 0.00214 0.00118 0.00087
Cs9 -0.00048 0.00062 -0.00181
Cs10 -0.00184 0.00597 -0.00433
Cs11 0.00002 -0.00015 -0.00028
Cs12 -0.00069 -0.00195 -0.00220
Cs13 0.00157 -0.00058 0.00017
Cs14 -0.00041 -0.00065 -0.00020
Cs15 -0.00152 -0.00363 0.00107

O6 moved by -0.00041 -0.01499 0.00000
O1 0.00138 0.00178 0.00118
O2 0.00096 0.00202 -0.00073
O3 -0.00469 0.01332 -0.01175
O4 -0.00044 -0.00242 -0.00004
O5 0.00027 -0.00052 0.00033
O6 -0.06351 0.07768 -0.00799
O7 0.00245 -0.00117 0.00050
O8 0.00019 -0.00153 -0.00033
O9 -0.00028 0.00024 0.00062
O10 -0.00196 -0.00094 0.00332
O11 0.00049 -0.00022 -0.00059
O12 0.00013 0.00253 0.00180
O13 -0.00068 0.00036 0.00114
O14 0.00002 0.00047 0.00262
O15 0.00282 -0.00375 -0.00128
O16 -0.00299 -0.00304 0.00132
O17 -0.00151 -0.00261 0.00111
O18 0.00074 -0.00080 -0.00192
O19 -0.00086 -0.00044 -0.00076
O20 -0.00627 0.01315 0.01071
O21 0.00024 -0.00080 0.00063
O22 0.00128 -0.00078 0.00046
O23 0.02912 -0.00285 -0.00097
O24 -0.00076 -0.00128 -0.00165
Na1 0.00048 -0.00255 0.00127
Na2 -0.00178 -0.00043 0.00028
Na3 0.00008 -0.00009 0.00106
P1 0.00158 0.00201 -0.00135
V1 -0.00134 0.00062 0.00176
V2 0.04313 -0.08305 -0.00007
As1 -0.00148 0.00198 -0.00282
Nb1 -0.00001 0.00074 -0.00150
Nb2 -0.00021 -0.00021 -0.00262
Cs1 0.00082 -0.00075 -0.00109
Cs2 0.00098 -0.00324 0.00068
Cs3 -0.00122 0.00166 0.00188
Cs4 0.00007 0.00076 -0.00082
Cs5 0.00000 -0.00363 -0.00211
Cs6 0.00053 -0.00108 -0.00016
Cs7 0.00058 0.00034 -0.00100
Cs8 -0.00090 -0.00247 0.00090
Cs9 -0.00049 0.00089 -0.00172
Cs10 0.00046 -0.00613 0.00574
Cs11 0.00003 -0.00036 -0.00092
Cs12 0.00094 0.00270 0.00422
Cs13 0.00081 0.00063 -0.00034
Cs14 -0.00041 0.00090 -0.00035
Cs15 0.00122 0.00230 0.00138

O6 moved by 0.00404 0.00005 0.01445
O1 0.00274 0.00075 0.00423
O2 0.00001 0.00010 0.00093
O3 -0.01070 0.01331 -0.02411
O4 0.00046 -0.00249 0.00148
O5 0.00020 -0.00124 0.00016
O6 -0.11065 0.02700 -0.06620
O7 0.00102 -0.00200 0.00212
O8 0.00036 0.00090 -0.00123
O9 0.00041 -0.00055 0.00361
O10 -0.00263 -0.00165 0.00487
O11 -0.00018 0.00127 -0.00331
O12 0.00092 0.00194 0.00256
O13 -0.00138 0.00103 0.00201
O14 0.00055 0.00076 0.00522
O15 0.00123 -0.00028 -0.00434
O16 -0.00404 -0.00198 0.00313
O17 -0.00040 0.00070 0.00282
O18 0.00062 -0.00111 -0.00433
O19 0.00036 0.00110 0.00093
O20 0.02302 -0.00103 -0.00227
O21 -0.00037 -0.00074 0.00149
O22 0.00142 -0.00026 0.00011
O23 -0.00152 -0.01449 -0.00584
O24 -0.00241 0.00004 -0.00168
Na1 -0.00003 -0.00246 0.00175
Na2 -0.00219 -0.00055 0.00038
Na3 -0.00051 0.00048 0.00172
P1 0.00351 0.00127 -0.00241
V1 0.00014 -0.00247 0.00505
V2 0.09888 -0.01497 0.07395
As1 0.00053 0.00388 -0.00459
Nb1 -0.00143 -0.00129 -0.00412
Nb2 -0.00276 0.00067 -0.00682
Cs1 0.00068 -0.00066 -0.00313
Cs2 0.00137 -0.00243 0.00339
Cs3 -0.00127 0.00113 0.00218
Cs4 0.00003 0.00074 -0.00197
Cs5 0.00190 0.00220 0.00785
Cs6 0.00134 -0.00068 -0.00100
Cs7 0.00004 0.00098 -0.00249
Cs8 -0.00141 -0.00035 0.00355
Cs9 -0.00054 0.00099 -0.00319
Cs10 0.00121 -0.00460 0.00762
Cs11 0.00010 -0.00032 -0.00222
Cs12 0.00113 -0.00241 0.00080
Cs13 0.00040 0.00034 -0.00110
Cs14 0.00005 0.00012 -0.00048
Cs15 -0.00021 -0.00071 0.00293

O6 moved by -0.00404 -0.00005 -0.01445
O1 -0.00054 -0.00063 -0.00264
O2 0.00169 0.00051 -0.00275
O3 0.01263 -0.01175 0.02253
O4 -0.00137 -0.00379 -0.00004
O5 0.00013 -0.00145 -0.00098
O6 0.11046 -0.02617 0.06333
O7 0.00236 -0.00207 -0.00027
O8 -0.00105 0.00255 0.00193
O9 -0.00101 0.00069 -0.00276
O10 -0.00138 -0.00071 0.00159
O11 -0.00080 -0.00013 0.00136
O12 -0.00225 0.00137 0.00033
O13 0.00047 -0.00037 0.00033
O14 -0.00058 0.00042 -0.00078
O15 0.00099 0.00107 0.00255
O16 0.00070 0.00019 -0.00268
O17 -0.00257 -0.00042 -0.00145
O18 -0.00065 0.00153 0.00115
O19 -0.00071 -0.00068 -0.00130
O20 -0.02471 0.00403 0.00116
O21 0.00178 0.00093 -0.00005
O22 0.00080 0.00109 -0.00145
O23 0.00055 0.01351 0.00339
O24 0.00238 0.00037 -0.00165
Na1 0.00134 -0.00148 0.00036
Na2 -0.00008 0.00079 0.00078
Na3 0.00265 -0.00143 0.00225
P1 -0.00365 0.00070 -0.00035
V1 0.00193 -0.00432 -0.00286
V2 -0.10091 0.01440 -0.07160
As1 -0.00253 0.00352 0.00002
Nb1 0.00098 -0.00084 0.00193
Nb2 0.00345 0.00201 0.00201
Cs1 0.00093 -0.00078 0.00006
Cs2 -0.00012 0.00285 -0.00348
Cs3 0.00022 0.00074 -0.00027
Cs4 0.00013 0.00064 0.00065
Cs5 -0.00146 -0.00310 -0.00603
Cs6 -0.00070 -0.00057 -0.00014
Cs7 0.00076 0.00074 0.00154
Cs8 0.00272 -0.00094 -0.00178
Cs9 -0.00044 0.00052 -0.00034
Cs10 -0.00261 0.00431 -0.00620
Cs11 -0.00005 -0.00018 0.00102
Cs12 -0.00086 0.00309 0.00123
Cs13 0.00198 -0.00029 0.00092
Cs14 -0.00087 0.00013 -0.00008
Cs15 -0.00013 -0.00064 -0.00048

O7 moved by 0.01500 0.00000 0.00000
O1 0.00222 0.00091 0.00004
O2 0.01327 -0.03023 -0.00181
O3 0.00102 0.00081 -0.00074
O4 -0.00018 -0.00309 0.00083
O5 -0.01155 0.01109 0.00443
O6 0.00122 -0.00070 -0.00190
O7 -0.08186 0.06308 -0.01081
O8 -0.00063 0.00211 0.00083
O9 0.00251 -0.00090 0.00179
O10 -0.01421 0.00757 -0.00012
O11 -0.00250 -0.00046 0.00087
O12 -0.00065 0.00166 0.00161
O13 -0.00206 0.00091 0.00236
O14 0.00194 0.00037 0.00120
O15 -0.00049 0.00082 -0.00171
O16 -0.00303 -0.00174 -0.00102
O17 0.00269 0.00124 0.00057
O18 0.00000 0.00024 -0.00132
O19 0.00865 -0.00567 0.00023
O20 0.00133 0.00200 0.00080
O21 -0.00006 0.00007 0.00103
O22 0.00164 -0.00001 -0.00023
O23 -0.00028 -0.00031 -0.00123
O24 -0.00039 0.00040 -0.00158
Na1 0.00064 -0.00195 0.00090
Na2 0.00670 0.00109 0.00499
Na3 0.00037 -0.00078 0.00140
P1 0.00225 0.00033 -0.00145
V1 0.00271 -0.00318 0.00038
V2 -0.00288 -0.00042 0.00014
As1 0.07231 -0.05050 -0.00122
Nb1 -0.00679 0.00322 0.00056
Nb2 -0.00125 0.00114 -0.00323
Cs1 0.00691 0.00032 0.00145
Cs2 0.00087 0.00113 0.00117
Cs3 -0.00053 0.00092 0.00085
Cs4 0.00003 0.00148 -0.00205
Cs5 0.00096 -0.00147 0.00278
Cs6 0.00098 -0.00054 -0.00056
Cs7 -0.00606 -0.00108 -0.00045
Cs8 0.00114 -0.00060 0.00053
Cs9 -0.00072 0.00059 -0.00124
Cs10 -0.00072 0.00002 0.00101
Cs11 0.00271 0.00015 -0.00157
Cs12 0.00011 0.00037 0.00118
Cs13 0.00040 -0.00007 -0.00031
Cs14 0.00201 0.00029 -0.00033
Cs15 -0.00074 -0.00065 0.00097

O7 moved by -0.01500 0.00000 0.00000
O1 -0.00004 -0.00079 0.00150
O2 -0.01185 0.03151 0.00001
O3 0.00087 0.00079 -0.00065
O4 -0.00075 -0.00319 0.00061
O5 0.01174 -0.01396 -0.00532
O6 -0.00126 0.00088 0.00017
O7 0.08455 -0.06592 0.01230
O8 -0.00009 0.00134 -0.00014
O9 -0.00312 0.00106 -0.00098
O10 0.01012 -0.01016 0.00667
O11 0.00150 0.00161 -0.00285
O12 -0.00072 0.00166 0.00127
O13 0.00116 -0.00027 -0.00004
O14 -0.00198 0.00079 0.00321
O15 0.00273 -0.00003 -0.00005
O16 -0.00028 -0.00005 0.00144
O17 -0.00562 -0.00096 0.00082
O18 -0.00005 0.00018 -0.00185
O19 -0.00892 0.00600 -0.00060
O20 -0.00256 0.00090 -0.00223
O21 0.00148 0.00011 0.00041
O22 0.00055 0.00084 -0.00112
O23 -0.00076 -0.00029 -0.00124
O24 0.00040 0.00001 -0.00173
Na1 0.00069 -0.00197 0.00119
Na2 -0.00848 -0.00084 -0.00316
Na3 0.00185 -0.00016 0.00261
P1 -0.00244 0.00166 -0.00131
V1 -0.00064 -0.00363 0.00180
V2 0.00052 -0.00031 0.00124
As1 -0.07327 0.05662 -0.00334
Nb1 0.00631 -0.00529 -0.00271
Nb2 0.00200 0.00153 -0.00152
Cs1 -0.00561 -0.00186 -0.00482
Cs2 0.00028 -0.00086 -0.00117
Cs3 -0.00049 0.00092 0.00103
Cs4 0.00010 -0.00008 0.00073
Cs5 -0.00077 0.00085 -0.00053
Cs6 -0.00036 -0.00072 -0.00060
Cs7 0.00685 0.00276 -0.00048
Cs8 0.00021 -0.00070 0.00126
Cs9 -0.00024 0.00095 -0.00230
Cs10 -0.00074 0.00008 0.00007
Cs11 -0.00256 -0.00068 0.00022
Cs12 0.00012 0.00030 0.00079
Cs13 0.00199 0.00012 0.00014
Cs14 -0.00282 -0.00004 -0.00022
Cs15 0.00040 -0.00070 0.00147

O7 moved by 0.00041 0.01499 0.00000
O1 0.00137 -0.00110 0.00088
O2 -0.02227 0.01087 -0.00058
O3 0.00094 0.00045 -0.00047
O4 -0.00054 -0.00374 0.00011
O5 0.00686 0.02783 0.02115
O6 0.00037 -0.00081 -0.00095
O7 0.06759 -0.45440 -0.00259
O8 -0.00101 0.00545 0.00097
O9 0.00010 -0.00342 0.00076
O10 0.00120 0.02541 -0.01759
O11 0.00045 0.00265 -0.00807
O12 -0.00093 0.00137 0.00186
O13 -0.00092 0.00117 0.00277
O14 -0.00033 0.00313 0.00428
O15 0.00238 0.00101 -0.00103
O16 -0.00168 0.00061 0.00041
O17 0.00149 0.00327 0.00042
O18 -0.00029 -0.00001 -0.00263
O19 -0.00545 0.00139 -0.00067
O20 0.00087 0.00014 0.00066
O21 0.00094 0.00174 -0.00012
O22 0.00083 0.00498 -0.00228
O23 -0.00062 0.00007 -0.00084
O24 -0.00006 0.00074 -0.00158
Na1 0.00075 -0.00156 0.00093
Na2 -0.00008 0.00729 0.00254
Na3 -0.00134 -0.00340 0.00020
P1 -0.00002 -0.00163 -0.00179
V1 -0.00019 -0.00725 0.00425
V2 -0.00195 -0.00041 -0.00042
As1 -0.05252 0.37852 0.00152
Nb1 0.00038 -0.00693 -0.00164
Nb2 0.00063 0.00280 -0.00312
Cs1 0.00138 0.00381 -0.00124
Cs2 0.00186 -0.00268 -0.00179
Cs3 -0.00039 0.00053 0.00100
Cs4 0.00195 -0.00246 0.00143
Cs5 -0.00106 0.00369 0.00201
Cs6 0.00051 0.00047 0.00030
Cs7 -0.00028 0.00251 -0.00018
Cs8 0.00082 0.00057 -0.00039
Cs9 -0.00185 -0.00227 -0.00032
Cs10 -0.00080 0.00038 0.00044
Cs11 -0.00035 0.00294 -0.00119
Cs12 0.00004 0.00002 0.00100
Cs13 0.00112 -0.00077 -0.00043
Cs14 -0.00001 -0.00194 0.00017
Cs15 0.00013 -0.00104 0.00185

O7 moved by -0.00041 -0.01499 0.00000
O1 0.00082 0.00120 0.00065
O2 0.02343 -0.01011 -0.00123
O3 0.00096 0.00115 -0.00092
O4 -0.00039 -0.00256 0.00133
O5 -0.00633 -0.02977 -0.02124
O6 -0.00040 0.00097 -0.00079
O7 -0.05693 0.41362 0.00410
O8 0.00029 -0.00194 -0.00022
O9 -0.00071 0.00353 0.00008
O10 -0.00510 -0.02701 0.02333
O11 -0.00143 -0.00145 0.00610
O12 -0.00044 0.00195 0.00105
O13 0.00001 -0.00051 -0.00041
O14 0.00031 -0.00191 0.00012
O15 -0.00018 -0.00020 -0.00074
O16 -0.00162 -0.00236 0.00001
O17 -0.00450 -0.00296 0.00095
O18 0.00024 0.00044 -0.00050
O19 0.00508 -0.00088 0.00030
O20 -0.00210 0.00272 -0.00211
O21 0.00049 -0.00152 0.00155
O22 0.00145 -0.00412 0.00090
O23 -0.00042 -0.00069 -0.00162
O24 0.00008 -0.00032 -0.00172
Na1 0.00058 -0.00236 0.00115
Na2 -0.00219 -0.00707 -0.00140
Na3 0.00349 0.00245 0.00377
P1 -0.00018 0.00356 -0.00098
V1 0.00229 0.00038 -0.00210
V2 -0.00042 -0.00029 0.00181
As1 0.04349 -0.33567 -0.00586
Nb1 -0.00087 0.00471 -0.00050
Nb2 0.00012 -0.00009 -0.00167
Cs1 0.00021 -0.00525 -0.00184
Cs2 -0.00066 0.00295 0.00177
Cs3 -0.00063 0.00131 0.00087
Cs4 -0.00177 0.00383 -0.00272
Cs5 0.00137 -0.00432 0.00016
Cs6 0.00012 -0.00170 -0.00145
Cs7 0.00110 -0.00074 -0.00075
Cs8 0.00053 -0.00184 0.00217
Cs9 0.00086 0.00377 -0.00317
Cs10 -0.00066 -0.00028 0.00063
Cs11 0.00040 -0.00345 -0.00002
Cs12 0.00019 0.00064 0.00096
Cs13 0.00127 0.00080 0.00025
Cs14 -0.00079 0.00168 -0.00065
Cs15 -0.00047 -0.00032 0.00060

O7 moved by 0.00404 0.00005 0.01445
O1 0.00089 -0.00043 0.00242
O2 0.00271 -0.00661 -0.01354
O3 0.00038 0.00008 0.00206
O4 -0.00083 -0.00375 0.00186
O5 0.00029 0.03214 0.00046
O6 -0.00002 0.00029 0.00014
O7 -0.03245 0.01215 -0.08219
O8 -0.00012 0.00148 0.00133
O9 0.00059 -0.00291 0.00275
O10 -0.00618 -0.02573 -0.00051
O11 -0.00208 -0.00546 0.00678
O12 -0.00144 0.00256 0.00427
O13 -0.00100 0.00167 0.00400
O14 -0.00032 0.00183 -0.00335
O15 -0.00110 0.00010 -0.00010
O16 -0.00119 -0.00019 0.00236
O17 -0.00093 0.00061 -0.00199
O18 0.00096 0.00085 0.00264
O19 0.00403 -0.00360 -0.00350
O20 0.00178 0.00285 0.00198
O21 0.00090 0.00044 0.00204
O22 0.00269 0.00152 -0.00234
O23 -0.00040 0.00031 -0.00044
O24 0.00026 0.00047 0.00156
Na1 0.00043 -0.00197 -0.00057
Na2 0.00519 0.00214 0.01259
Na3 -0.00093 -0.00144 0.00102
P1 -0.00005 -0.00077 -0.00547
V1 0.00314 -0.00083 -0.00429
V2 -0.00158 -0.00093 -0.00272
As1 0.02041 -0.01252 0.06422
Nb1 -0.00267 0.00049 0.00628
Nb2 0.00115 0.00195 -0.00659
Cs1 0.00659 0.00096 0.00494
Cs2 0.00182 -0.00015 0.00034
Cs3 -0.00061 0.00100 -0.00082
Cs4 -0.00075 0.00128 -0.00034
Cs5 0.00223 -0.00030 0.00278
Cs6 0.00013 -0.00018 -0.00254
Cs7 -0.00154 0.00064 0.00256
Cs8 0.00081 -0.00100 -0.00202
Cs9 0.00005 0.00141 -0.00193
Cs10 -0.00053 0.00005 -0.00135
Cs11 -0.00181 -0.00067 0.00443
Cs12 0.00014 0.00035 -0.00058
Cs13 0.00120 -0.00048 -0.00161
Cs14 0.00033 0.00050 0.00273
Cs15 -0.00059 -0.00022 0.00029

O7 moved by -0.00404 -0.00005 -0.01445
O1 0.00129 0.00054 -0.00089
O2 -0.00084 0.00708 0.01180
O3 0.00152 0.00152 -0.00346
O4 -0.00010 -0.00254 -0.00041
O5 0.00006 -0.03442 -0.00131
O6 -0.00002 -0.00011 -0.00188
O7 0.03423 -0.01392 0.08293
O8 -0.00059 0.00196 -0.00064
O9 -0.00120 0.00309 -0.00193
O10 0.00229 0.02357 0.00709
O11 0.00107 0.00653 -0.00866
O12 0.00008 0.00076 -0.00138
O13 0.00011 -0.00103 -0.00168
O14 0.00028 -0.00068 0.00780
O15 0.00329 0.00069 -0.00168
O16 -0.00211 -0.00160 -0.00194
O17 -0.00202 -0.00034 0.00339
O18 -0.00101 -0.00042 -0.00579
O19 -0.00438 0.00402 0.00311
O20 -0.00301 0.00005 -0.00342
O21 0.00052 -0.00026 -0.00059
O22 -0.00047 -0.00069 0.00098
O23 -0.00064 -0.00091 -0.00203
O24 -0.00025 -0.00007 -0.00487
Na1 0.00090 -0.00196 0.00266
Na2 -0.00636 -0.00186 -0.01025
Na3 0.00313 0.00049 0.00300
P1 -0.00015 0.00276 0.00272
V1 -0.00103 -0.00596 0.00644
V2 -0.00079 0.00020 0.00411
As1 -0.02193 0.01740 -0.06861
Nb1 0.00220 -0.00260 -0.00848
Nb2 -0.00040 0.00071 0.00183
Cs1 -0.00541 -0.00254 -0.00829
Cs2 -0.00065 0.00044 -0.00032
Cs3 -0.00041 0.00085 0.00270
Cs4 0.00089 0.00013 -0.00100
Cs5 -0.00192 -0.00034 -0.00060
Cs6 0.00050 -0.00108 0.00139
Cs7 0.00233 0.00108 -0.00349
Cs8 0.00054 -0.00030 0.00379
Cs9 -0.00101 0.00012 -0.00161
Cs10 -0.00094 0.00005 0.00243
Cs11 0.00205 0.00011 -0.00582
Cs12 0.00009 0.00031 0.00255
Cs13 0.00119 0.00053 0.00144
Cs14 -0.00114 -0.00027 -0.00328
Cs15 0.00024 -0.00113 0.00216

O8 moved by 0.01500 0.00000 0.00000
O1 0.00094 -0.00014 0.00029
O2 -0.00003 0.00050 -0.00024
O3 0.00058 -0.00030 0.00075
O4 -0.00160 -0.00360 0.00126
O5 -0.00185 -0.00264 -0.00175
O6 0.00449 -0.00057 -0.00139
O7 0.00142 -0.00269 0.00125
O8 -0.10733 0.12293 0.03219
O9 -0.00034 0.00001 0.00020
O10 -0.00229 -0.00137 0.00313
O11 -0.01767 -0.00199 0.01698
O12 -0.00089 0.00067 0.00093
O13 -0.00061 0.00053 0.00123
O14 0.00001 0.00067 0.00136
O15 0.01724 -0.02386 -0.00586
O16 -0.00083 -0.00067 -0.00003
O17 0.00022 -0.00027 0.00189
O18 -0.01626 0.00500 -0.01907
O19 -0.00027 0.00082 -0.00026
O20 -0.00041 0.00034 -0.00160
O21 0.00153 0.00094 0.00142
O22 0.00462 0.00185 -0.00437
O23 0.00726 -0.00752 0.00059
O24 0.00066 0.00090 -0.00093
Na1 0.00202 -0.00122 0.00132
Na2 0.00012 0.00098 0.00020
Na3 0.00725 -0.00187 0.00066
P1 -0.00106 -0.00004 -0.00152
V1 0.11025 -0.09403 -0.02372
V2 -0.00526 0.00623 0.00029
As1 0.00055 0.00447 -0.00159
Nb1 -0.00273 -0.00288 0.00028
Nb2 0.00084 0.00222 -0.00195
Cs1 0.00080 -0.00076 -0.00159
Cs2 0.00120 -0.00210 -0.00185
Cs3 0.00216 -0.00022 -0.00066
Cs4 0.00009 0.00071 -0.00085
Cs5 -0.00127 0.00084 -0.00001
Cs6 0.00003 -0.00027 -0.00081
Cs7 -0.00016 0.00112 -0.00017
Cs8 0.00253 0.00177 0.00094
Cs9 -0.00054 0.00074 -0.00158
Cs10 -0.00205 0.00122 0.00131
Cs11 0.00001 -0.00025 -0.00047
Cs12 -0.00198 -0.00069 0.00282
Cs13 0.00133 -0.00039 0.00075
Cs14 0.00215 -0.00140 -0.00002
Cs15 -0.00485 -0.00373 0.00028

O8 moved by -0.01500 0.00000 0.00000
O1 0.00125 0.00025 0.00124
O2 0.00174 0.00011 -0.00159
O3 0.00130 0.00188 -0.00211
O4 0.00066 -0.00269 0.00018
O5 0.00216 -0.00004 0.00093
O6 -0.00448 0.00073 -0.00035
O7 0.00196 -0.00140 0.00060
O8 0.10572 -0.12087 -0.03156
O9 -0.00027 0.00012 0.00062
O10 -0.00172 -0.00099 0.00332
O11 0.01662 0.00288 -0.01889
O12 -0.00048 0.00263 0.00195
O13 -0.00030 0.00012 0.00111
O14 -0.00005 0.00051 0.00304
O15 -0.01507 0.02536 0.00427
O16 -0.00246 -0.00110 0.00045
O17 -0.00314 0.00057 -0.00051
O18 0.01613 -0.00473 0.01580
O19 -0.00008 -0.00040 -0.00013
O20 -0.00083 0.00253 0.00016
O21 -0.00011 -0.00074 0.00003
O22 -0.00237 -0.00097 0.00294
O23 -0.00821 0.00680 -0.00301
O24 -0.00065 -0.00049 -0.00236
Na1 -0.00067 -0.00269 0.00077
Na2 -0.00234 -0.00072 0.00096
Na3 -0.00463 0.00051 0.00296
P1 0.00086 0.00199 -0.00124
V1 -0.10743 0.08887 0.02632
V2 0.00288 -0.00686 0.00108
As1 -0.00256 0.00296 -0.00296
Nb1 0.00224 0.00071 -0.00240
Nb2 -0.00010 0.00048 -0.00281
Cs1 0.00081 -0.00067 -0.00147
Cs2 -0.00030 0.00229 0.00173
Cs3 -0.00312 0.00201 0.00259
Cs4 0.00007 0.00067 -0.00046
Cs5 0.00158 -0.00145 0.00215
Cs6 0.00059 -0.00097 -0.00034
Cs7 0.00095 0.00061 -0.00075
Cs8 -0.00118 -0.00304 0.00083
Cs9 -0.00043 0.00077 -0.00194
Cs10 0.00056 -0.00110 -0.00023
Cs11 0.00004 -0.00025 -0.00071
Cs12 0.00219 0.00134 -0.00086
Cs13 0.00106 0.00043 -0.00091
Cs14 -0.00296 0.00163 -0.00057
Cs15 0.00454 0.00237 0.00215

O8 moved by 0.00041 0.01499 0.00000
O1 0.00135 0.00084 0.00148
O2 0.00220 0.00195 -0.00005
O3 0.00104 0.00369 -0.00328
O4 0.00049 -0.00276 -0.00018
O5 0.00223 0.00460 0.00704
O6 -0.00104 0.00336 -0.00145
O7 0.00207 0.00162 0.00055
O8 0.12361 -0.37424 -0.09064
O9 -0.00012 0.00019 0.00128
O10 -0.00185 -0.00092 0.00536
O11 0.01073 0.04062 -0.02820
O12 -0.00061 0.00452 0.00183
O13 -0.00019 0.00034 0.00207
O14 -0.00006 0.00033 0.00356
O15 -0.04788 -0.01318 -0.00456
O16 -0.00221 -0.00164 0.00133
O17 -0.00177 -0.00132 0.00040
O18 0.01646 0.00737 0.04270
O19 0.00054 -0.00116 -0.00212
O20 -0.00140 0.00491 -0.00006
O21 -0.00044 -0.00197 0.00048
O22 -0.00077 -0.00330 0.00247
O23 -0.00665 0.00362 -0.00349
O24 0.00035 -0.00185 0.00042
Na1 -0.00191 -0.00517 -0.00064
Na2 -0.00320 -0.00399 0.00299
Na3 0.00341 0.00208 0.00044
P1 0.00075 0.00314 -0.00403
V1 -0.09438 0.33019 0.07259
V2 0.00091 -0.00763 0.00249
As1 -0.00423 -0.00089 -0.00766
Nb1 0.00049 0.00288 -0.00185
Nb2 -0.00016 -0.00030 -0.00307
Cs1 0.00065 -0.00089 -0.00178
Cs2 -0.00258 0.00413 -0.00010
Cs3 -0.00097 0.00747 0.00371
Cs4 -0.00010 0.00098 -0.00114
Cs5 0.00262 -0.00408 0.00405
Cs6 0.00061 -0.00135 -0.00050
Cs7 0.00083 -0.00009 -0.00129
Cs8 -0.00013 -0.01271 0.00168
Cs9 -0.00029 0.00110 -0.00226
Cs10 0.00139 -0.00322 -0.00148
Cs11 0.00020 -0.00052 -0.00113
Cs12 -0.00064 0.00349 0.00156
Cs13 0.00132 0.00105 -0.00263
Cs14 -0.00067 0.00591 0.00144
Cs15 0.00003 0.00276 0.00167

O8 moved by -0.00041 -0.01499 0.00000
O1 0.00083 -0.00073 0.00007
O2 -0.00050 -0.00133 -0.00178
O3 0.00089 -0.00208 0.00187
O4 -0.00140 -0.00351 0.00161
O5 -0.00191 -0.00725 -0.00792
O6 0.00094 -0.00317 -0.00030
O7 0.00131 -0.00571 0.00128
O8 -0.11446 0.35460 0.08431
O9 -0.00048 -0.00005 -0.00043
O10 -0.00216 -0.00142 0.00109
O11 -0.01143 -0.03872 0.02559
O12 -0.00076 -0.00117 0.00111
O13 -0.00071 0.00031 0.00028
O14 0.00002 0.00084 0.00089
O15 0.04909 0.01326 0.00257
O16 -0.00110 -0.00014 -0.00089
O17 -0.00116 0.00159 0.00099
O18 -0.01605 -0.00707 -0.04498
O19 -0.00088 0.00153 0.00172
O20 0.00021 -0.00201 -0.00136
O21 0.00185 0.00214 0.00096
O22 0.00292 0.00413 -0.00377
O23 0.00556 -0.00411 0.00100
O24 -0.00033 0.00224 -0.00373
Na1 0.00320 0.00124 0.00270
Na2 0.00092 0.00423 -0.00177
Na3 -0.00080 -0.00341 0.00324
P1 -0.00093 -0.00115 0.00125
V1 0.08647 -0.31345 -0.06299
V2 -0.00327 0.00681 -0.00109
As1 0.00224 0.00829 0.00310
Nb1 -0.00093 -0.00495 -0.00035
Nb2 0.00091 0.00295 -0.00174
Cs1 0.00096 -0.00054 -0.00129
Cs2 0.00366 -0.00393 0.00006
Cs3 -0.00001 -0.00565 -0.00172
Cs4 0.00025 0.00040 -0.00019
Cs5 -0.00224 0.00346 -0.00186
Cs6 0.00001 0.00009 -0.00066
Cs7 -0.00004 0.00179 0.00036
Cs8 0.00145 0.01130 0.00007
Cs9 -0.00068 0.00040 -0.00127
Cs10 -0.00282 0.00332 0.00253
Cs11 -0.00015 0.00003 -0.00007
Cs12 0.00085 -0.00282 0.00042
Cs13 0.00108 -0.00099 0.00242
Cs14 -0.00017 -0.00558 -0.00212
Cs15 -0.00024 -0.00402 0.00081

O8 moved by 0.00404 0.00005 0.01445
O1 0.00080 -0.00006 0.00154
O2 0.00174 0.00102 0.00030
O3 0.00199 0.00097 -0.00228
O4 -0.00176 -0.00442 0.00293
O5 0.00077 0.00277 0.00295
O6 0.00105 0.00057 -0.00255
O7 0.00209 -0.00164 0.00186
O8 0.00169 -0.05088 -0.07033
O9 0.00014 -0.00059 0.00313
O10 -0.00218 -0.00134 0.00560
O11 0.00927 -0.00636 -0.01904
O12 -0.00117 0.00209 0.00251
O13 -0.00068 0.00110 0.00251
O14 0.00002 0.00070 0.00506
O15 -0.00779 -0.00767 -0.00845
O16 -0.00080 -0.00061 0.00148
O17 0.00032 -0.00081 0.00156
O18 -0.01022 0.02147 -0.00210
O19 -0.00036 -0.00118 -0.00116
O20 -0.00156 0.00154 -0.00349
O21 0.00176 0.00094 0.00317
O22 -0.00137 -0.00100 0.00101
O23 0.00204 -0.00233 -0.00409
O24 0.00108 0.00139 -0.00004
Na1 0.00014 -0.00264 0.00060
Na2 -0.00083 -0.00021 0.00199
Na3 0.00158 -0.00014 0.00783
P1 -0.00103 -0.00048 -0.00386
V1 0.00575 0.03757 0.08427
V2 -0.00238 0.00103 0.00424
As1 -0.00274 0.00246 -0.00640
Nb1 0.00013 0.00148 -0.00346
Nb2 0.00118 0.00262 -0.00544
Cs1 0.00039 -0.00045 -0.00293
Cs2 -0.00105 -0.00066 0.00236
Cs3 -0.00017 0.00196 0.00433
Cs4 -0.00015 0.00066 -0.00241
Cs5 -0.00018 -0.00030 0.00243
Cs6 -0.00004 -0.00014 -0.00155
Cs7 0.00062 0.00023 -0.00113
Cs8 0.00114 -0.00131 0.00329
Cs9 -0.00048 0.00087 -0.00334
Cs10 -0.00027 -0.00062 0.00026
Cs11 0.00024 -0.00014 -0.00206
Cs12 0.00116 0.00084 0.00063
Cs13 0.00156 -0.00029 -0.00181
Cs14 -0.00073 0.00260 -0.00373
Cs15 -0.00070 -0.00068 0.00384

O8 moved by -0.00404 -0.00005 -0.01445
O1 0.00138 0.00017 -0.00002
O2 -0.00004 -0.00041 -0.00213
O3 -0.00009 0.00061 0.00088
O4 0.00081 -0.00188 -0.00148
O5 -0.00045 -0.00552 -0.00380
O6 -0.00107 -0.00042 0.00082
O7 0.00129 -0.00244 -0.00002
O8 -0.00308 0.05585 0.07157
O9 -0.00075 0.00073 -0.00232
O10 -0.00183 -0.00103 0.00084
O11 -0.01030 0.00733 0.01739
O12 -0.00020 0.00120 0.00036
O13 -0.00022 -0.00045 -0.00018
O14 -0.00004 0.00049 -0.00065
O15 0.01041 0.00845 0.00678
O16 -0.00249 -0.00116 -0.00108
O17 -0.00329 0.00111 -0.00017
O18 0.00992 -0.02059 -0.00121
O19 0.00002 0.00161 0.00081
O20 0.00033 0.00132 0.00207
O21 -0.00032 -0.00071 -0.00173
O22 0.00362 0.00186 -0.00238
O23 -0.00308 0.00172 0.00162
O24 -0.00106 -0.00096 -0.00330
Na1 0.00121 -0.00127 0.00151
Na2 -0.00140 0.00048 -0.00086
Na3 0.00067 -0.00087 -0.00386
P1 0.00082 0.00242 0.00114
V1 -0.00332 -0.04598 -0.08314
V2 0.00001 -0.00173 -0.00286
As1 0.00077 0.00497 0.00187
Nb1 -0.00061 -0.00364 0.00130
Nb2 -0.00042 0.00009 0.00069
Cs1 0.00122 -0.00099 -0.00013
Cs2 0.00212 0.00087 -0.00246
Cs3 -0.00063 -0.00024 -0.00197
Cs4 0.00031 0.00072 0.00110
Cs5 0.00051 -0.00029 -0.00033
Cs6 0.00066 -0.00110 0.00040
Cs7 0.00017 0.00149 0.00020
Cs8 0.00021 0.00005 -0.00151
Cs9 -0.00050 0.00064 -0.00017
Cs10 -0.00121 0.00074 0.00085
Cs11 -0.00020 -0.00036 0.00088
Cs12 -0.00093 -0.00020 0.00137
Cs13 0.00083 0.00032 0.00166
Cs14 -0.00009 -0.00236 0.00305
Cs15 0.00037 -0.00068 -0.00139

O9 moved by 0.01500 0.00000 0.00000
O1 0.00673 -0.00504 0.01989
O2 0.00314 0.00082 0.00180
O3 0.00078 0.00062 -0.00096
O4 -0.00959 -0.01613 -0.00470
O5 0.00125 -0.00102 0.00041
O6 0.00011 0.00006 -0.00016
O7 0.00451 -0.00170 0.00108
O8 -0.00039 0.00192 0.00083
O9 -0.06504 0.03085 -0.07839
O10 0.00143 -0.00115 0.00239
O11 -0.00060 0.00032 -0.00018
O12 -0.01603 0.01612 0.00170
O13 0.00174 -0.00134 -0.00112
O14 -0.00282 0.00078 0.00086
O15 0.00110 0.00041 -0.00024
O16 0.00065 -0.00066 0.00125
O17 -0.00466 -0.00076 0.00303
O18 0.00012 0.00064 -0.00060
O19 -0.00102 0.00123 -0.00004
O20 -0.00047 0.00167 -0.00060
O21 0.00241 0.00042 -0.00049
O22 0.00072 -0.00061 -0.00020
O23 -0.00056 -0.00028 -0.00083
O24 0.00076 -0.00005 -0.00260
Na1 0.00136 -0.00215 0.00132
Na2 -0.00136 0.00005 0.00036
Na3 0.00092 -0.00035 0.00172
P1 -0.00425 0.00195 0.00006
V1 0.00109 -0.00345 -0.00010
V2 -0.00137 -0.00042 0.00030
As1 -0.00552 0.00315 -0.00270
Nb1 0.00399 -0.00103 -0.00133
Nb2 0.07403 -0.01709 0.05720
Cs1 0.00793 -0.00768 0.00136
Cs2 0.00071 0.00016 -0.00078
Cs3 -0.00006 0.00098 0.00087
Cs4 0.00091 -0.00118 -0.00102
Cs5 0.00034 -0.00040 -0.00008
Cs6 -0.00499 -0.00095 0.00183
Cs7 0.00305 0.00064 -0.00172
Cs8 0.00069 -0.00062 -0.00003
Cs9 -0.00196 0.00280 -0.00146
Cs10 -0.00127 -0.00054 -0.00044
Cs11 0.00041 -0.00194 0.00136
Cs12 -0.00043 0.00083 0.00019
Cs13 0.00292 0.00050 0.00096
Cs14 -0.00126 0.00029 -0.00080
Cs15 -0.00016 -0.00067 0.00083

O9 moved by -0.01500 0.00000 0.00000
O1 -0.00424 0.00529 -0.01875
O2 -0.00143 -0.00019 -0.00360
O3 0.00110 0.00097 -0.00043
O4 0.00851 0.00949 0.00617
O5 -0.00092 -0.00165 -0.00121
O6 -0.00014 0.00012 -0.00156
O7 -0.00112 -0.00236 0.00079
O8 -0.00033 0.00156 -0.00011
O9 0.06338 -0.03008 0.07836
O10 -0.00543 -0.00120 0.00407
O11 -0.00039 0.00081 -0.00174
O12 0.01445 -0.01268 0.00136
O13 -0.00264 0.00196 0.00342
O14 0.00278 0.00039 0.00355
O15 0.00112 0.00039 -0.00152
O16 -0.00394 -0.00112 -0.00086
O17 0.00168 0.00103 -0.00162
O18 -0.00016 -0.00020 -0.00251
O19 0.00067 -0.00082 -0.00033
O20 -0.00075 0.00122 -0.00081
O21 -0.00099 -0.00022 0.00191
O22 0.00150 0.00144 -0.00115
O23 -0.00049 -0.00032 -0.00162
O24 -0.00075 0.00046 -0.00074
Na1 -0.00001 -0.00179 0.00076
Na2 -0.00089 0.00020 0.00080
Na3 0.00126 -0.00061 0.00226
P1 0.00404 0.00004 -0.00277
V1 0.00100 -0.00337 0.00223
V2 -0.00100 -0.00031 0.00106
As1 0.00350 0.00424 -0.00190
Nb1 -0.00443 -0.00109 -0.00084
Nb2 -0.07221 0.01964 -0.06123
Cs1 -0.00610 0.00593 -0.00423
Cs2 0.00047 0.00011 0.00076
Cs3 -0.00094 0.00087 0.00099
Cs4 -0.00068 0.00261 -0.00025
Cs5 0.00001 -0.00021 0.00221
Cs6 0.00559 -0.00031 -0.00294
Cs7 -0.00225 0.00109 0.00081
Cs8 0.00065 -0.00067 0.00177
Cs9 0.00095 -0.00129 -0.00203
Cs10 -0.00022 0.00064 0.00151
Cs11 -0.00059 0.00131 -0.00249
Cs12 0.00064 -0.00016 0.00177
Cs13 -0.00052 -0.00046 -0.00110
Cs14 0.00044 -0.00004 0.00023
Cs15 -0.00018 -0.00068 0.00160

O9 moved by 0.00041 0.01499 0.00000
O1 -0.01547 -0.00720 0.00362
O2 0.00144 -0.00207 -0.00077
O3 0.00146 0.00097 -0.00175
O4 -0.00301 0.00650 -0.01825
O5 -0.00021 -0.00228 -0.00120
O6 0.00012 -0.00008 -0.00152
O7 0.00079 -0.00546 -0.00188
O8 -0.00041 0.00186 -0.00030
O9 0.02824 -0.07357 0.09910
O10 -0.00203 -0.00389 0.00441
O11 -0.00031 0.00088 -0.00202
O12 0.01408 -0.01873 0.00010
O13 -0.00170 0.00210 0.00476
O14 0.00040 0.00510 0.00187
O15 0.00121 0.00049 -0.00149
O16 -0.00124 0.00133 0.00139
O17 -0.00097 0.00244 -0.00028
O18 -0.00027 -0.00014 -0.00205
O19 -0.00010 0.00075 -0.00159
O20 -0.00090 0.00102 -0.00150
O21 0.00114 0.00272 -0.00010
O22 0.00149 0.00143 -0.00143
O23 -0.00045 -0.00032 -0.00188
O24 -0.00004 0.00125 -0.00035
Na1 0.00021 -0.00104 0.00081
Na2 -0.00092 0.00039 0.00140
Na3 0.00118 -0.00066 0.00252
P1 0.00011 -0.00385 -0.00331
V1 0.00090 -0.00370 0.00223
V2 -0.00134 -0.00033 0.00203
As1 -0.00114 0.00866 -0.00228
Nb1 -0.00099 -0.00427 0.00048
Nb2 -0.01604 0.08450 -0.07781
Cs1 -0.00544 0.00798 -0.00414
Cs2 0.00054 0.00000 0.00054
Cs3 -0.00108 0.00013 0.00190
Cs4 -0.00227 0.00010 -0.00354
Cs5 0.00007 -0.00006 0.00237
Cs6 0.00061 0.00128 -0.00147
Cs7 0.00012 0.00342 0.00073
Cs8 0.00071 -0.00055 0.00210
Cs9 0.00140 -0.00154 -0.00226
Cs10 -0.00057 0.00086 0.00049
Cs11 -0.00032 0.00140 -0.00097
Cs12 0.00067 -0.00055 0.00190
Cs13 0.00072 -0.00577 -0.00277
Cs14 -0.00019 -0.00075 0.00037
Cs15 -0.00017 -0.00075 0.00180

O9 moved by -0.00041 -0.01499 0.00000
O1 0.01798 0.00738 -0.00203
O2 0.00026 0.00270 -0.00105
O3 0.00042 0.00062 0.00039
O4 0.00194 -0.01305 0.01926
O5 0.00053 -0.00039 0.00039
O6 -0.00015 0.00026 -0.00020
O7 0.00260 0.00142 0.00376
O8 -0.00030 0.00161 0.00101
O9 -0.02912 0.07492 -0.09816
O10 -0.00198 0.00154 0.00203
O11 -0.00068 0.00025 0.00009
O12 -0.01547 0.02220 0.00293
O13 0.00081 -0.00145 -0.00246
O14 -0.00045 -0.00395 0.00258
O15 0.00100 0.00031 -0.00027
O16 -0.00207 -0.00311 -0.00099
O17 -0.00199 -0.00215 0.00168
O18 0.00023 0.00058 -0.00109
O19 -0.00025 -0.00033 0.00123
O20 -0.00032 0.00187 0.00009
O21 0.00028 -0.00253 0.00151
O22 0.00073 -0.00060 0.00009
O23 -0.00059 -0.00029 -0.00058
O24 0.00005 -0.00084 -0.00298
Na1 0.00113 -0.00291 0.00127
Na2 -0.00133 -0.00014 -0.00025
Na3 0.00100 -0.00029 0.00147
P1 -0.00031 0.00583 0.00058
V1 0.00120 -0.00312 -0.00009
V2 -0.00103 -0.00039 -0.00068
As1 -0.00085 -0.00130 -0.00228
Nb1 0.00054 0.00215 -0.00269
Nb2 0.01658 -0.08284 0.07287
Cs1 0.00738 -0.00969 0.00127
Cs2 0.00063 0.00027 -0.00055
Cs3 0.00007 0.00173 -0.00004
Cs4 0.00251 0.00144 0.00228
Cs5 0.00027 -0.00056 -0.00025
Cs6 0.00001 -0.00254 0.00033
Cs7 0.00067 -0.00171 -0.00165
Cs8 0.00064 -0.00074 -0.00036
Cs9 -0.00238 0.00309 -0.00123
Cs10 -0.00090 -0.00078 0.00058
Cs11 0.00028 -0.00200 -0.00017
Cs12 -0.00045 0.00124 0.00005
Cs13 0.00167 0.00585 0.00264
Cs14 -0.00063 0.00101 -0.00095
Cs15 -0.00017 -0.00060 0.00064

O9 moved by 0.00404 0.00005 0.01445
O1 0.05311 0.00565 0.00232
O2 0.00631 0.00149 0.00332
O3 -0.00167 -0.00080 0.00459
O4 -0.01621 -0.05594 -0.00657
O5 0.00053 -0.00045 0.00351
O6 0.00095 -0.00015 0.00224
O7 0.00378 -0.00168 0.00289
O8 -0.00057 0.00261 0.00325
O9 -0.09034 0.10102 -0.36175
O10 -0.00071 0.00034 0.00085
O11 -0.00138 -0.00078 0.00339
O12 -0.02573 0.02921 0.03125
O13 0.00017 -0.00013 -0.00479
O14 -0.00240 -0.00079 -0.00161
O15 0.00153 0.00048 0.00190
O16 -0.00061 -0.00105 -0.00280
O17 -0.00249 -0.00103 0.00384
O18 0.00111 0.00226 0.00405
O19 -0.00072 -0.00255 0.00251
O20 0.00108 0.00261 0.00763
O21 0.00107 -0.00009 -0.00303
O22 0.00068 0.00298 0.00194
O23 -0.00094 0.00007 0.00144
O24 0.00031 -0.00017 -0.00425
Na1 0.00371 -0.00471 -0.00057
Na2 -0.00034 0.00092 -0.00267
Na3 0.00166 -0.00088 -0.00154
P1 -0.00178 0.00199 0.00264
V1 0.00087 -0.00369 -0.00551
V2 -0.00229 -0.00082 -0.00765
As1 -0.00652 0.00236 -0.00392
Nb1 0.00141 0.00027 -0.00143
Nb2 0.07362 -0.07416 0.31908
Cs1 0.00412 -0.00411 0.00290
Cs2 0.00017 -0.00030 -0.00364
Cs3 0.00196 0.00279 -0.00219
Cs4 -0.00024 -0.00220 0.00594
Cs5 -0.00045 0.00021 -0.00311
Cs6 -0.00185 -0.00096 0.00360
Cs7 0.00183 -0.00001 -0.00146
Cs8 0.00077 -0.00066 -0.00431
Cs9 -0.00078 0.00071 0.00470
Cs10 -0.00277 -0.00272 -0.00257
Cs11 0.00117 -0.00037 0.00709
Cs12 -0.00201 0.00269 -0.00214
Cs13 0.00183 0.00082 0.00429
Cs14 -0.00086 0.00028 -0.00227
Cs15 -0.00012 -0.00058 -0.00140

O9 moved by -0.00404 -0.00005 -0.01445
O1 -0.05201 -0.00571 -0.00063
O2 -0.00457 -0.00088 -0.00516
O3 0.00358 0.00240 -0.00599
O4 0.01572 0.05077 0.00848
O5 -0.00023 -0.00224 -0.00438
O6 -0.00099 0.00032 -0.00399
O7 -0.00040 -0.00242 -0.00110
O8 -0.00015 0.00086 -0.00256
O9 0.09508 -0.10944 0.38699
O10 -0.00328 -0.00271 0.00556
O11 0.00039 0.00192 -0.00537
O12 0.02495 -0.02654 -0.02882
O13 -0.00109 0.00081 0.00718
O14 0.00235 0.00199 0.00597
O15 0.00068 0.00032 -0.00369
O16 -0.00269 -0.00071 0.00328
O17 -0.00046 0.00133 -0.00249
O18 -0.00116 -0.00185 -0.00722
O19 0.00037 0.00294 -0.00292
O20 -0.00231 0.00026 -0.00908
O21 0.00036 0.00030 0.00451
O22 0.00155 -0.00210 -0.00334
O23 -0.00010 -0.00066 -0.00392
O24 -0.00030 0.00059 0.00100
Na1 -0.00241 0.00081 0.00264
Na2 -0.00190 -0.00066 0.00385
Na3 0.00053 -0.00009 0.00554
P1 0.00157 -0.00006 -0.00548
V1 0.00123 -0.00313 0.00770
V2 -0.00008 0.00009 0.00906
As1 0.00450 0.00508 -0.00056
Nb1 -0.00190 -0.00241 -0.00065
Nb2 -0.07838 0.08525 -0.34893
Cs1 -0.00224 0.00239 -0.00583
Cs2 0.00100 0.00056 0.00365
Cs3 -0.00301 -0.00097 0.00408
Cs4 0.00047 0.00369 -0.00721
Cs5 0.00079 -0.00082 0.00527
Cs6 0.00256 -0.00028 -0.00481
Cs7 -0.00114 0.00181 0.00092
Cs8 0.00058 -0.00063 0.00612
Cs9 -0.00023 0.00084 -0.00826
Cs10 0.00132 0.00286 0.00365
Cs11 -0.00121 -0.00018 -0.00827
Cs12 0.00226 -0.00206 0.00412
Cs13 0.00056 -0.00086 -0.00452
Cs14 0.00005 -0.00003 0.00174
Cs15 -0.00022 -0.00077 0.00386

O10 moved by 0.01500 0.00000 0.00000
O1 0.00244 -0.00043 -0.00085
O2 0.02715 0.01001 -0.03005
O3 0.00109 0.00099 -0.00097
O4 0.00147 -0.00299 0.00074
O5 -0.01222 -0.00359 0.00543
O6 0.00051 0.00003 -0.00167
O7 -0.01043 0.00152 -0.00014
O8 -0.00065 0.00189 0.00024
O9 0.00313 -0.00006 0.00077
O10 -0.11948 -0.06383 0.13807
O11 -0.00067 0.00094 -0.00142
O12 -0.00022 0.00131 0.00082
O13 -0.00172 0.00091 0.00170
O14 0.00366 0.00043 0.00386
O15 0.00055 0.00040 -0.00172
O16 -0.00404 0.00023 -0.00234
O17 0.00113 -0.00058 0.00049
O18 -0.00025 0.00003 -0.00241
O19 0.00024 -0.00040 0.00043
O20 -0.00047 0.00131 -0.00029
O21 -0.00152 -0.00020 0.00097
O22 0.00236 0.00188 -0.00006
O23 -0.00033 -0.00035 -0.00152
O24 -0.00072 0.00020 -0.00248
Na1 0.00065 -0.00200 0.00126
Na2 -0.00038 0.00065 0.00025
Na3 0.00114 -0.00057 0.00136
P1 0.00361 0.00094 -0.00043
V1 0.00166 -0.00353 0.00187
V2 -0.00191 -0.00040 0.00102
As1 0.10716 0.05054 -0.10314
Nb1 -0.00412 -0.00157 -0.00189
Nb2 -0.00286 0.00178 -0.00158
Cs1 -0.00069 -0.00338 -0.00326
Cs2 0.00025 0.00131 0.00171
Cs3 -0.00051 0.00095 0.00119
Cs4 0.00149 0.00177 -0.00285
Cs5 -0.00036 -0.00144 0.00243
Cs6 0.00189 -0.00075 -0.00124
Cs7 -0.00590 0.00157 -0.00189
Cs8 0.00080 -0.00060 0.00132
Cs9 0.00560 0.00584 -0.00716
Cs10 -0.00075 -0.00002 0.00122
Cs11 0.00109 0.00036 -0.00027
Cs12 0.00015 0.00038 0.00193
Cs13 0.00017 0.00002 -0.00008
Cs14 0.00110 -0.00081 -0.00080
Cs15 -0.00031 -0.00073 0.00144

O10 moved by -0.01500 0.00000 0.00000
O1 -0.00026 0.00053 0.00237
O2 -0.02615 -0.00961 0.02903
O3 0.00081 0.00061 -0.00043
O4 -0.00240 -0.00331 0.00068
O5 0.01253 0.00096 -0.00647
O6 -0.00054 0.00015 -0.00007
O7 0.01391 -0.00543 0.00186
O8 -0.00007 0.00157 0.00045
O9 -0.00372 0.00018 0.00002
O10 0.11535 0.06265 -0.13489
O11 -0.00032 0.00021 -0.00055
O12 -0.00114 0.00200 0.00205
O13 0.00081 -0.00025 0.00064
O14 -0.00369 0.00077 0.00059
O15 0.00168 0.00039 -0.00005
O16 0.00072 -0.00199 0.00274
O17 -0.00405 0.00088 0.00091
O18 0.00019 0.00039 -0.00076
O19 -0.00061 0.00080 -0.00080
O20 -0.00078 0.00157 -0.00114
O21 0.00293 0.00040 0.00047
O22 -0.00015 -0.00102 -0.00129
O23 -0.00072 -0.00025 -0.00095
O24 0.00073 0.00021 -0.00084
Na1 0.00068 -0.00192 0.00083
Na2 -0.00182 -0.00041 0.00093
Na3 0.00108 -0.00038 0.00264
P1 -0.00378 0.00102 -0.00232
V1 0.00042 -0.00329 0.00033
V2 -0.00045 -0.00033 0.00036
As1 -0.10847 -0.04462 0.10169
Nb1 0.00364 -0.00058 -0.00030
Nb2 0.00359 0.00092 -0.00315
Cs1 0.00227 0.00197 0.00018
Cs2 0.00090 -0.00105 -0.00172
Cs3 -0.00051 0.00089 0.00070
Cs4 -0.00157 -0.00025 0.00146
Cs5 0.00068 0.00084 -0.00029
Cs6 -0.00126 -0.00050 0.00008
Cs7 0.00682 0.00014 0.00098
Cs8 0.00054 -0.00069 0.00047
Cs9 -0.00645 -0.00412 0.00343
Cs10 -0.00072 0.00013 -0.00013
Cs11 -0.00099 -0.00091 -0.00096
Cs12 0.00008 0.00028 0.00005
Cs13 0.00222 0.00001 -0.00008
Cs14 -0.00191 0.00106 0.00025
Cs15 -0.00002 -0.00063 0.00101

O10 moved by 0.00041 0.01499 0.00000
O1 0.00100 -0.00182 0.00045
O2 0.00631 -0.01183 -0.00354
O3 0.00116 0.00100 -0.00138
O4 0.00015 -0.00550 -0.00117
O5 -0.00212 -0.01465 0.00198
O6 0.00021 -0.00015 -0.00144
O7 0.01013 0.02363 -0.02686
O8 -0.00056 0.00198 0.00024
O9 -0.00018 -0.00265 0.00202
O10 -0.06764 -0.12796 0.15380
O11 -0.00036 0.00220 -0.00248
O12 -0.00038 0.00120 0.00081
O13 -0.00086 0.00211 0.00240
O14 0.00046 0.00469 0.00466
O15 0.00125 0.00057 -0.00138
O16 -0.00195 0.00237 -0.00032
O17 -0.00142 0.00182 0.00144
O18 -0.00029 0.00009 -0.00262
O19 -0.00192 0.00287 0.00011
O20 -0.00082 0.00098 -0.00143
O21 0.00035 0.00237 -0.00156
O22 0.00216 0.00093 -0.00003
O23 -0.00044 -0.00067 -0.00153
O24 -0.00013 0.00097 -0.00263
Na1 0.00067 -0.00196 0.00130
Na2 0.00106 0.00038 0.00317
Na3 0.00124 -0.00024 0.00170
P1 0.00034 -0.00302 -0.00008
V1 0.00095 -0.00412 0.00233
V2 -0.00139 0.00000 0.00164
As1 0.04845 0.12060 -0.11265
Nb1 -0.00060 -0.00463 -0.00349
Nb2 -0.00007 0.00520 -0.00260
Cs1 -0.00277 -0.00290 -0.00385
Cs2 0.00061 0.00062 -0.00009
Cs3 -0.00049 0.00091 0.00166
Cs4 0.00013 0.00227 -0.00091
Cs5 -0.00124 -0.00074 0.00263
Cs6 0.00037 0.00108 -0.00094
Cs7 -0.00020 0.00346 -0.00119
Cs8 0.00074 -0.00049 0.00158
Cs9 0.00609 0.00701 -0.00823
Cs10 -0.00075 -0.00001 0.00088
Cs11 0.00171 -0.00023 -0.00364
Cs12 0.00014 0.00033 0.00199
Cs13 0.00098 -0.00122 0.00016
Cs14 0.00013 -0.00595 -0.00245
Cs15 -0.00019 -0.00089 0.00155

O10 moved by -0.00041 -0.01499 0.00000
O1 0.00118 0.00193 0.00108
O2 -0.00446 0.01258 0.00159
O3 0.00074 0.00061 -0.00003
O4 -0.00107 -0.00081 0.00259
O5 0.00247 0.01202 -0.00304
O6 -0.00024 0.00033 -0.00030
O7 -0.00695 -0.02850 0.02952
O8 -0.00016 0.00146 0.00046
O9 -0.00042 0.00279 -0.00117
O10 0.06519 0.12587 -0.15165
O11 -0.00064 -0.00106 0.00056
O12 -0.00098 0.00212 0.00207
O13 -0.00005 -0.00145 -0.00006
O14 -0.00047 -0.00350 -0.00020
O15 0.00096 0.00022 -0.00040
O16 -0.00137 -0.00414 0.00072
O17 -0.00155 -0.00153 -0.00004
O18 0.00024 0.00034 -0.00054
O19 0.00158 -0.00244 -0.00049
O20 -0.00042 0.00191 -0.00003
O21 0.00106 -0.00216 0.00299
O22 0.00008 -0.00012 -0.00131
O23 -0.00061 0.00005 -0.00094
O24 0.00014 -0.00055 -0.00070
Na1 0.00066 -0.00196 0.00079
Na2 -0.00330 -0.00018 -0.00200
Na3 0.00096 -0.00069 0.00231
P1 -0.00052 0.00497 -0.00265
V1 0.00115 -0.00268 -0.00017
V2 -0.00096 -0.00072 -0.00023
As1 -0.05228 -0.11297 0.11235
Nb1 0.00011 0.00250 0.00128
Nb2 0.00080 -0.00249 -0.00217
Cs1 0.00441 0.00144 0.00079
Cs2 0.00056 -0.00032 0.00011
Cs3 -0.00053 0.00094 0.00022
Cs4 -0.00008 -0.00081 -0.00045
Cs5 0.00159 0.00010 -0.00048
Cs6 0.00026 -0.00233 -0.00022
Cs7 0.00100 -0.00174 0.00024
Cs8 0.00061 -0.00080 0.00021
Cs9 -0.00679 -0.00527 0.00441
Cs10 -0.00071 0.00011 0.00021
Cs11 -0.00158 -0.00046 0.00239
Cs12 0.00009 0.00033 -0.00001
Cs13 0.00140 0.00125 -0.00033
Cs14 -0.00095 0.00621 0.00185
Cs15 -0.00016 -0.00047 0.00090

O10 moved by 0.00404 0.00005 0.01445
O1 -0.00207 0.00075 0.00302
O2 -0.01238 -0.00106 -0.00940
O3 -0.00007 -0.00026 0.00467
O4 -0.00073 -0.00266 0.00277
O5 -0.00414 -0.00698 0.03449
O6 -0.00055 0.00000 0.00074
O7 -0.00488 -0.02074 -0.00235
O8 -0.00054 0.00385 0.00272
O9 -0.00019 0.00119 -0.00159
O10 0.10225 0.12933 -0.30302
O11 -0.00092 -0.00145 0.00150
O12 -0.00066 0.00290 0.00470
O13 0.00007 0.00102 0.00178
O14 -0.00133 -0.00132 -0.00588
O15 0.00027 0.00042 0.00048
O16 -0.00126 -0.00220 0.00257
O17 -0.00256 -0.00017 -0.00172
O18 0.00094 0.00068 0.00230
O19 0.00115 -0.00236 -0.00173
O20 0.00241 0.00182 0.00340
O21 0.00092 -0.00197 0.00322
O22 0.00365 0.00380 -0.00252
O23 -0.00054 0.00014 0.00027
O24 0.00030 -0.00019 0.00189
Na1 0.00021 -0.00226 -0.00084
Na2 -0.00388 0.00324 -0.00089
Na3 -0.00222 -0.00288 -0.00060
P1 0.00001 0.00261 -0.00585
V1 0.00181 -0.00398 -0.00308
V2 -0.00115 -0.00046 -0.00488
As1 -0.07489 -0.09304 0.26912
Nb1 -0.00132 -0.00103 0.00760
Nb2 0.00257 -0.00068 -0.00418
Cs1 0.00024 -0.00207 0.00244
Cs2 0.00253 -0.00152 -0.00145
Cs3 -0.00076 0.00117 -0.00153
Cs4 -0.00024 0.00109 0.00308
Cs5 0.00177 0.00106 -0.00009
Cs6 -0.00049 -0.00223 -0.00518
Cs7 -0.00145 0.00104 0.00319
Cs8 0.00071 -0.00009 -0.00256
Cs9 -0.00434 -0.00300 0.00370
Cs10 -0.00037 -0.00002 -0.00157
Cs11 0.00090 -0.00119 0.00298
Cs12 0.00025 0.00041 -0.00135
Cs13 0.00151 0.00065 -0.00110
Cs14 -0.00020 -0.00083 0.00073
Cs15 -0.00034 -0.00056 0.00004

O10 moved by -0.00404 -0.00005 -0.01445
O1 0.00428 -0.00064 -0.00148
O2 0.01408 0.00171 0.00732
O3 0.00198 0.00185 -0.00609
O4 -0.00021 -0.00363 -0.00132
O5 0.00434 0.00417 -0.03397
O6 0.00053 0.00017 -0.00249
O7 0.00816 0.01645 0.00402
O8 -0.00019 -0.00036 -0.00201
O9 -0.00043 -0.00106 0.00246
O10 -0.09723 -0.12317 0.29445
O11 -0.00007 0.00258 -0.00348
O12 -0.00072 0.00042 -0.00179
O13 -0.00096 -0.00039 0.00057
O14 0.00129 0.00250 0.01032
O15 0.00193 0.00037 -0.00226
O16 -0.00203 0.00042 -0.00214
O17 -0.00038 0.00046 0.00310
O18 -0.00099 -0.00026 -0.00545
O19 -0.00150 0.00278 0.00134
O20 -0.00361 0.00106 -0.00484
O21 0.00051 0.00218 -0.00177
O22 -0.00143 -0.00295 0.00113
O23 -0.00051 -0.00073 -0.00274
O24 -0.00028 0.00061 -0.00519
Na1 0.00112 -0.00165 0.00293
Na2 0.00163 -0.00296 0.00209
Na3 0.00437 0.00189 0.00460
P1 -0.00024 -0.00065 0.00308
V1 0.00030 -0.00285 0.00526
V2 -0.00124 -0.00028 0.00628
As1 0.06404 0.09206 -0.25940
Nb1 0.00084 -0.00110 -0.00977
Nb2 -0.00183 0.00336 -0.00063
Cs1 0.00135 0.00062 -0.00553
Cs2 -0.00134 0.00179 0.00147
Cs3 -0.00026 0.00067 0.00340
Cs4 0.00029 0.00036 -0.00446
Cs5 -0.00143 -0.00167 0.00226
Cs6 0.00110 0.00098 0.00398
Cs7 0.00228 0.00067 -0.00409
Cs8 0.00064 -0.00119 0.00432
Cs9 0.00350 0.00465 -0.00728
Cs10 -0.00110 0.00013 0.00265
Cs11 -0.00084 0.00066 -0.00422
Cs12 -0.00002 0.00025 0.00331
Cs13 0.00089 -0.00061 0.00093
Cs14 -0.00061 0.00108 -0.00126
Cs15 0.00000 -0.00079 0.00241

O11 moved by 0.01500 0.00000 0.00000
O1 0.00109 -0.00001 0.00029
O2 -0.00027 0.00010 -0.00012
O3 0.00092 0.00110 0.00072
O4 -0.00042 -0.00286 0.00029
O5 -0.00090 0.00004 -0.00057
O6 0.00289 -0.00097 -0.00134
O7 -0.00032 -0.00104 -0.00015
O8 -0.01753 0.01338 0.01522
O9 -0.00041 0.00026 -0.00048
O10 -0.00218 -0.00104 0.00283
O11 -0.11067 -0.08953 0.08975
O12 -0.00069 0.00078 0.00113
O13 -0.00056 0.00031 0.00109
O14 -0.00004 0.00046 0.00060
O15 0.01959 0.01676 -0.01689
O16 -0.00131 -0.00085 -0.00013
O17 0.00039 0.00061 0.00193
O18 -0.01696 -0.01409 -0.01237
O19 0.00445 -0.00105 -0.00337
O20 0.00407 0.00569 0.00180
O21 0.00063 -0.00002 0.00053
O22 0.00169 -0.00044 -0.00147
O23 -0.00071 -0.00045 -0.00060
O24 -0.00004 0.00003 -0.00038
Na1 0.00193 -0.00136 0.00006
Na2 0.00671 0.00383 -0.00357
Na3 0.00239 -0.00061 0.00126
P1 -0.00039 0.00105 -0.00164
V1 0.11000 0.06452 -0.06792
V2 -0.00504 -0.00201 -0.00279
As1 0.00107 0.00271 -0.00186
Nb1 -0.00368 0.00115 0.00121
Nb2 0.00038 0.00127 -0.00143
Cs1 0.00087 -0.00083 -0.00142
Cs2 -0.00079 -0.00097 -0.00112
Cs3 0.00064 0.00037 0.00115
Cs4 0.00013 0.00076 -0.00029
Cs5 0.00293 0.00097 -0.00064
Cs6 0.00028 -0.00067 -0.00047
Cs7 -0.00033 0.00074 -0.00019
Cs8 0.00296 -0.00224 -0.00101
Cs9 -0.00050 0.00075 -0.00125
Cs10 -0.00218 0.00106 0.00154
Cs11 0.00001 -0.00030 0.00009
Cs12 -0.00083 -0.00030 0.00142
Cs13 0.00110 -0.00012 0.00108
Cs14 0.00225 0.00188 0.00031
Cs15 -0.00263 0.00116 -0.00081

O11 moved by -0.01500 0.00000 0.00000
O1 0.00110 0.00012 0.00124
O2 0.00198 0.00052 -0.00171
O3 0.00097 0.00050 -0.00209
O4 -0.00051 -0.00342 0.00114
O5 0.00120 -0.00272 -0.00026
O6 -0.00289 0.00114 -0.00039
O7 0.00369 -0.00304 0.00200
O8 0.01676 -0.00969 -0.01462
O9 -0.00020 -0.00012 0.00129
O10 -0.00183 -0.00132 0.00361
O11 0.10912 0.09180 -0.09278
O12 -0.00068 0.00252 0.00175
O13 -0.00034 0.00034 0.00126
O14 0.00000 0.00072 0.00378
O15 -0.01740 -0.01648 0.01563
O16 -0.00198 -0.00092 0.00055
O17 -0.00331 -0.00033 -0.00054
O18 0.01685 0.01462 0.00898
O19 -0.00477 0.00143 0.00292
O20 -0.00527 -0.00274 -0.00319
O21 0.00079 0.00021 0.00091
O22 0.00052 0.00127 0.00009
O23 -0.00035 -0.00017 -0.00186
O24 0.00005 0.00038 -0.00289
Na1 -0.00057 -0.00255 0.00202
Na2 -0.00867 -0.00319 0.00433
Na3 -0.00017 -0.00036 0.00273
P1 0.00020 0.00092 -0.00114
V1 -0.10736 -0.07279 0.07153
V2 0.00264 0.00126 0.00411
As1 -0.00308 0.00470 -0.00269
Nb1 0.00318 -0.00324 -0.00331
Nb2 0.00036 0.00142 -0.00332
Cs1 0.00073 -0.00061 -0.00163
Cs2 0.00193 0.00123 0.00111
Cs3 -0.00162 0.00146 0.00074
Cs4 0.00002 0.00062 -0.00102
Cs5 -0.00301 -0.00144 0.00264
Cs6 0.00034 -0.00058 -0.00068
Cs7 0.00112 0.00097 -0.00073
Cs8 -0.00158 0.00092 0.00274
Cs9 -0.00048 0.00077 -0.00227
Cs10 0.00068 -0.00095 -0.00047
Cs11 0.00005 -0.00020 -0.00127
Cs12 0.00103 0.00096 0.00055
Cs13 0.00129 0.00016 -0.00123
Cs14 -0.00303 -0.00160 -0.00087
Cs15 0.00249 -0.00255 0.00329

O11 moved by 0.00041 0.01499 0.00000
O1 0.00066 -0.00004 0.00007
O2 -0.00051 0.00186 -0.00143
O3 0.00205 -0.00006 0.00190
O4 -0.00011 -0.00163 -0.00016
O5 -0.00025 0.00353 -0.00263
O6 -0.00165 0.00089 0.00031
O7 0.00061 0.00004 -0.00505
O8 -0.00328 0.04142 -0.00563
O9 -0.00055 0.00039 -0.00092
O10 -0.00164 0.00044 0.00101
O11 -0.09178 -0.23311 0.16491
O12 -0.00091 0.00005 0.00359
O13 -0.00037 -0.00040 0.00005
O14 -0.00022 0.00039 0.00063
O15 0.03824 -0.00790 0.00315
O16 -0.00176 -0.00106 -0.00092
O17 -0.00035 -0.00103 0.00109
O18 -0.01798 -0.02292 -0.02812
O19 0.00146 -0.00384 -0.00290
O20 0.00515 0.00585 0.00326
O21 0.00066 0.00036 -0.00037
O22 0.00005 -0.00011 0.00099
O23 -0.00146 0.00519 -0.00086
O24 -0.00068 0.00013 -0.00315
Na1 0.00201 0.00091 0.00068
Na2 0.00188 0.00739 -0.00281
Na3 0.00281 -0.00433 0.00049
P1 -0.00010 0.00130 0.00095
V1 0.07062 0.19864 -0.12925
V2 -0.00317 -0.00575 -0.00434
As1 0.00106 -0.00113 0.00215
Nb1 -0.00091 0.00303 -0.00031
Nb2 0.00106 -0.00009 -0.00196
Cs1 0.00110 -0.00032 -0.00028
Cs2 -0.00122 -0.00369 -0.00225
Cs3 0.00119 -0.00230 0.00280
Cs4 0.00012 0.00029 0.00005
Cs5 0.00148 0.00359 -0.00032
Cs6 0.00024 -0.00075 -0.00034
Cs7 0.00001 -0.00005 0.00034
Cs8 0.00096 0.00362 0.00063
Cs9 -0.00050 0.00028 -0.00105
Cs10 -0.00129 0.00299 0.00053
Cs11 -0.00019 0.00019 0.00060
Cs12 -0.00098 -0.00194 0.00226
Cs13 0.00095 -0.00010 0.00220
Cs14 -0.00027 0.00673 0.00159
Cs15 -0.00222 0.00300 -0.00119

O11 moved by -0.00041 -0.01499 0.00000
O1 0.00151 0.00014 0.00147
O2 0.00221 -0.00126 -0.00040
O3 -0.00011 0.00166 -0.00330
O4 -0.00082 -0.00464 0.00161
O5 0.00056 -0.00620 0.00172
O6 0.00158 -0.00073 -0.00206
O7 0.00278 -0.00418 0.00689
O8 0.00250 -0.03866 0.00669
O9 -0.00005 -0.00026 0.00179
O10 -0.00237 -0.00280 0.00543
O11 0.09563 0.24099 -0.17674
O12 -0.00047 0.00327 -0.00063
O13 -0.00053 0.00106 0.00230
O14 0.00018 0.00079 0.00382
O15 -0.03635 0.00894 -0.00515
O16 -0.00153 -0.00072 0.00135
O17 -0.00256 0.00132 0.00031
O18 0.01832 0.02382 0.02503
O19 -0.00184 0.00424 0.00253
O20 -0.00633 -0.00297 -0.00471
O21 0.00076 -0.00017 0.00183
O22 0.00215 0.00098 -0.00235
O23 0.00043 -0.00575 -0.00162
O24 0.00070 0.00029 -0.00017
Na1 -0.00069 -0.00482 0.00139
Na2 -0.00362 -0.00671 0.00346
Na3 -0.00065 0.00332 0.00354
P1 -0.00010 0.00066 -0.00372
V1 -0.07383 -0.21299 0.14161
V2 0.00080 0.00500 0.00574
As1 -0.00304 0.00859 -0.00665
Nb1 0.00045 -0.00517 -0.00189
Nb2 -0.00030 0.00276 -0.00288
Cs1 0.00050 -0.00111 -0.00279
Cs2 0.00241 0.00393 0.00228
Cs3 -0.00223 0.00412 -0.00094
Cs4 0.00003 0.00109 -0.00138
Cs5 -0.00123 -0.00413 0.00244
Cs6 0.00038 -0.00050 -0.00082
Cs7 0.00078 0.00176 -0.00127
Cs8 0.00037 -0.00439 0.00142
Cs9 -0.00048 0.00122 -0.00249
Cs10 -0.00017 -0.00287 0.00054
Cs11 0.00024 -0.00068 -0.00181
Cs12 0.00122 0.00259 -0.00030
Cs13 0.00145 0.00015 -0.00239
Cs14 -0.00057 -0.00665 -0.00242
Cs15 0.00196 -0.00436 0.00369

O11 moved by 0.00404 0.00005 0.01445
O1 0.00091 0.00027 0.00245
O2 0.00260 -0.00165 -0.00088
O3 0.00223 0.00203 -0.00219
O4 -0.00084 -0.00393 0.00272
O5 -0.00022 -0.00405 -0.00259
O6 0.00008 -0.00055 -0.00314
O7 0.00293 -0.00860 0.00782
O8 0.01238 -0.02135 -0.01873
O9 0.00042 -0.00091 0.00433
O10 -0.00247 -0.00259 0.00571
O11 0.05945 0.14051 -0.20893
O12 -0.00146 0.00375 0.00418
O13 -0.00062 0.00111 0.00348
O14 -0.00019 0.00083 0.00588
O15 -0.02920 0.00842 -0.01611
O16 -0.00134 -0.00095 0.00260
O17 0.00126 0.00111 0.00077
O18 -0.00336 -0.01121 0.03064
O19 -0.00295 0.00191 0.00123
O20 -0.00196 -0.00076 -0.00609
O21 0.00080 -0.00050 0.00313
O22 -0.00065 0.00210 -0.00338
O23 0.00057 -0.00306 -0.00219
O24 0.00084 0.00018 0.00150
Na1 -0.00127 -0.00369 -0.00116
Na2 -0.00142 -0.00129 0.00790
Na3 0.00024 0.00026 0.00585
P1 -0.00018 0.00091 -0.00600
V1 -0.03810 -0.11494 0.18468
V2 -0.00135 0.00195 0.00535
As1 -0.00271 0.01128 -0.00338
Nb1 0.00079 -0.00393 -0.00294
Nb2 0.00103 0.00131 -0.00722
Cs1 -0.00017 -0.00041 -0.00415
Cs2 0.00085 0.00100 0.00410
Cs3 -0.00228 0.00298 -0.00144
Cs4 -0.00050 0.00061 -0.00270
Cs5 -0.00071 -0.00060 0.00589
Cs6 0.00016 -0.00063 -0.00199
Cs7 0.00077 0.00136 -0.00083
Cs8 0.00096 0.00351 0.00763
Cs9 -0.00020 0.00095 -0.00404
Cs10 0.00086 -0.00178 -0.00096
Cs11 0.00059 -0.00020 -0.00320
Cs12 0.00123 0.00175 -0.00055
Cs13 0.00154 0.00027 -0.00334
Cs14 -0.00060 -0.00069 0.00483
Cs15 0.00122 -0.00213 0.00545

O11 moved by -0.00404 -0.00005 -0.01445
O1 0.00127 -0.00016 -0.00093
O2 -0.00091 0.00228 -0.00093
O3 -0.00035 -0.00044 0.00078
O4 -0.00009 -0.00236 -0.00129
O5 0.00054 0.00136 0.00180
O6 -0.00012 0.00072 0.00141
O7 0.00044 0.00460 -0.00605
O8 -0.01291 0.02490 0.01920
O9 -0.00103 0.00106 -0.00353
O10 -0.00154 0.00023 0.00072
O11 -0.05665 -0.13342 0.20342
O12 0.00010 -0.00044 -0.00133
O13 -0.00028 -0.00047 -0.00116
O14 0.00016 0.00035 -0.00147
O15 0.03130 -0.00734 0.01412
O16 -0.00197 -0.00082 -0.00220
O17 -0.00425 -0.00082 0.00062
O18 0.00307 0.01116 -0.03316
O19 0.00260 -0.00148 -0.00159
O20 0.00070 0.00363 0.00469
O21 0.00062 0.00070 -0.00171
O22 0.00290 -0.00127 0.00205
O23 -0.00162 0.00245 -0.00027
O24 -0.00083 0.00023 -0.00485
Na1 0.00260 -0.00024 0.00327
Na2 -0.00058 0.00176 -0.00690
Na3 0.00194 -0.00122 -0.00189
P1 -0.00002 0.00105 0.00328
V1 0.03643 0.10198 -0.17855
V2 -0.00100 -0.00267 -0.00397
As1 0.00072 -0.00392 -0.00120
Nb1 -0.00126 0.00179 0.00077
Nb2 -0.00030 0.00138 0.00249
Cs1 0.00179 -0.00103 0.00111
Cs2 0.00032 -0.00074 -0.00414
Cs3 0.00125 -0.00113 0.00334
Cs4 0.00066 0.00078 0.00140
Cs5 0.00088 0.00007 -0.00385
Cs6 0.00046 -0.00061 0.00085
Cs7 0.00002 0.00036 -0.00010
Cs8 0.00034 -0.00454 -0.00577
Cs9 -0.00078 0.00056 0.00054
Cs10 -0.00233 0.00189 0.00207
Cs11 -0.00055 -0.00030 0.00203
Cs12 -0.00100 -0.00109 0.00254
Cs13 0.00086 -0.00022 0.00318
Cs14 -0.00021 0.00070 -0.00579
Cs15 -0.00144 0.00072 -0.00300

O12 moved by 0.01500 0.00000 0.00000
O1 0.02880 -0.00682 -0.00764
O2 0.00039 0.00033 -0.00174
O3 0.00990 0.00367 -0.00981
O4 -0.01660 -0.02850 0.01161
O5 -0.00006 -0.00148 -0.00161
O6 0.00326 -0.00080 -0.00013
O7 0.00172 -0.00228 0.00012
O8 -0.00056 0.00182 -0.00010
O9 -0.01550 0.01519 -0.02169
O10 -0.00154 -0.00090 0.00314
O11 -0.00050 0.00035 -0.00178
O12 -0.14784 0.11627 0.13175
O13 0.00421 -0.00572 0.00351
O14 -0.00035 0.00042 0.00094
O15 -0.00049 0.00062 -0.00034
O16 0.00223 -0.00138 0.00058
O17 -0.00169 0.00011 0.00005
O18 -0.00276 -0.00146 -0.00337
O19 -0.00009 0.00007 -0.00106
O20 -0.00135 0.00075 -0.00329
O21 0.00131 -0.00108 0.00166
O22 0.00134 0.00061 -0.00162
O23 -0.00025 0.00217 -0.00120
O24 0.00307 -0.00123 -0.00165
Na1 0.01214 -0.00852 -0.00309
Na2 -0.00114 0.00022 0.00146
Na3 0.00114 -0.00070 0.00283
P1 -0.00605 0.00621 -0.00062
V1 0.00281 -0.00314 0.00255
V2 -0.00545 -0.00326 0.00668
As1 -0.00034 0.00415 -0.00111
Nb1 -0.00018 -0.00111 0.00070
Nb2 0.13358 -0.08236 -0.10516
Cs1 0.00182 -0.00100 -0.00270
Cs2 0.00056 -0.00006 0.00063
Cs3 0.00031 -0.00198 0.00081
Cs4 0.00142 0.00088 -0.00049
Cs5 0.00022 -0.00015 0.00176
Cs6 -0.00535 -0.00194 -0.00174
Cs7 0.00005 0.00109 0.00128
Cs8 0.00339 -0.00099 0.00367
Cs9 -0.00240 0.00197 -0.00115
Cs10 -0.00298 -0.00280 -0.00277
Cs11 -0.00168 -0.00120 0.00016
Cs12 -0.00143 0.00139 -0.00067
Cs13 0.00403 0.00281 -0.00150
Cs14 -0.00041 0.00016 0.00033
Cs15 -0.00068 -0.00045 0.00180

O12 moved by -0.01500 0.00000 0.00000
O1 -0.02663 0.00722 0.00954
O2 0.00131 0.00028 -0.00008
O3 -0.00793 -0.00205 0.00829
O4 0.01575 0.02224 -0.01034
O5 0.00038 -0.00121 0.00079
O6 -0.00325 0.00097 -0.00161
O7 0.00165 -0.00179 0.00172
O8 -0.00016 0.00166 0.00080
O9 0.01497 -0.01522 0.02251
O10 -0.00247 -0.00146 0.00334
O11 -0.00049 0.00079 -0.00016
O12 0.14653 -0.11572 -0.13279
O13 -0.00509 0.00630 -0.00114
O14 0.00033 0.00077 0.00347
O15 0.00271 0.00017 -0.00143
O16 -0.00550 -0.00040 -0.00017
O17 -0.00126 0.00018 0.00133
O18 0.00271 0.00191 0.00025
O19 -0.00025 0.00034 0.00067
O20 0.00011 0.00213 0.00183
O21 0.00011 0.00129 -0.00022
O22 0.00088 0.00024 0.00025
O23 -0.00080 -0.00275 -0.00126
O24 -0.00305 0.00162 -0.00166
Na1 -0.01010 0.00379 0.00471
Na2 -0.00110 0.00003 -0.00030
Na3 0.00105 -0.00026 0.00117
P1 0.00582 -0.00422 -0.00213
V1 -0.00072 -0.00369 -0.00040
V2 0.00306 0.00250 -0.00524
As1 -0.00164 0.00327 -0.00346
Nb1 -0.00030 -0.00102 -0.00285
Nb2 -0.13392 0.08845 0.10457
Cs1 -0.00019 -0.00044 -0.00036
Cs2 0.00061 0.00032 -0.00063
Cs3 -0.00129 0.00383 0.00106
Cs4 -0.00125 0.00050 -0.00083
Cs5 0.00012 -0.00047 0.00038
Cs6 0.00613 0.00073 0.00066
Cs7 0.00074 0.00063 -0.00221
Cs8 -0.00202 -0.00030 -0.00192
Cs9 0.00141 -0.00046 -0.00237
Cs10 0.00139 0.00289 0.00383
Cs11 0.00171 0.00070 -0.00135
Cs12 0.00164 -0.00073 0.00264
Cs13 -0.00163 -0.00280 0.00134
Cs14 -0.00040 0.00009 -0.00089
Cs15 0.00034 -0.00090 0.00066

O12 moved by 0.00041 0.01499 0.00000
O1 -0.02755 -0.01186 -0.00960
O2 0.00116 0.00011 0.00025
O3 -0.00037 -0.00232 0.00019
O4 -0.00290 0.02697 0.00900
O5 0.00036 -0.00117 0.00111
O6 0.00020 -0.00081 -0.00058
O7 0.00169 -0.00233 0.00183
O8 -0.00134 0.00460 0.00107
O9 0.01378 -0.02047 0.02484
O10 -0.00234 -0.00162 0.00461
O11 -0.00136 -0.00102 0.00142
O12 0.11301 -0.16360 -0.14651
O13 -0.00547 0.00335 -0.00141
O14 0.00061 0.00126 0.00160
O15 0.00350 0.00110 -0.00054
O16 -0.00213 0.00095 -0.00111
O17 -0.00164 0.00028 0.00155
O18 0.00198 0.00839 0.00800
O19 -0.00019 -0.00004 0.00062
O20 -0.00049 0.00144 0.00047
O21 0.00098 0.00384 -0.00054
O22 0.00097 0.00066 0.00010
O23 -0.00037 -0.00135 -0.00184
O24 -0.00085 0.00348 -0.00244
Na1 -0.00456 0.00726 0.00414
Na2 -0.00093 0.00040 -0.00030
Na3 0.00134 -0.00061 0.00132
P1 0.00203 -0.00514 -0.00044
V1 -0.00103 -0.00598 -0.00619
V2 -0.00114 0.00100 -0.00062
As1 -0.00130 0.00414 -0.00442
Nb1 0.00003 -0.00107 -0.00212
Nb2 -0.08429 0.15633 0.11521
Cs1 0.00045 0.00046 -0.00040
Cs2 0.00037 -0.00009 -0.00071
Cs3 -0.00332 -0.00359 0.00465
Cs4 -0.00082 -0.00086 -0.00165
Cs5 -0.00005 -0.00004 0.00003
Cs6 0.00351 0.00283 0.00123
Cs7 0.00074 0.00063 -0.00229
Cs8 0.00050 0.00225 -0.00192
Cs9 0.00061 -0.00172 -0.00246
Cs10 -0.00379 0.00212 0.00069
Cs11 0.00032 0.00154 -0.00025
Cs12 0.00127 -0.00197 0.00282
Cs13 -0.00079 -0.00651 0.00232
Cs14 -0.00042 -0.00005 -0.00121
Cs15 0.00008 -0.00122 0.00048

O12 moved by -0.00041 -0.01499 0.00000
O1 0.02963 0.01186 0.01097
O2 0.00055 0.00050 -0.00207
O3 0.00222 0.00391 -0.00154
O4 0.00172 -0.03319 -0.00722
O5 -0.00005 -0.00152 -0.00193
O6 -0.00023 0.00099 -0.00115
O7 0.00169 -0.00174 0.00001
O8 0.00063 -0.00116 -0.00037
O9 -0.01417 0.02043 -0.02393
O10 -0.00167 -0.00074 0.00184
O11 0.00038 0.00218 -0.00338
O12 -0.11088 0.16547 0.14404
O13 0.00461 -0.00269 0.00376
O14 -0.00064 -0.00008 0.00286
O15 -0.00130 -0.00031 -0.00123
O16 -0.00120 -0.00273 0.00153
O17 -0.00130 0.00001 -0.00016
O18 -0.00203 -0.00802 -0.01126
O19 -0.00016 0.00046 -0.00100
O20 -0.00074 0.00145 -0.00189
O21 0.00044 -0.00366 0.00198
O22 0.00125 0.00017 -0.00147
O23 -0.00067 0.00073 -0.00062
O24 0.00087 -0.00308 -0.00088
Na1 0.00658 -0.01165 -0.00241
Na2 -0.00131 -0.00016 0.00146
Na3 0.00084 -0.00034 0.00268
P1 -0.00222 0.00713 -0.00232
V1 0.00314 -0.00083 0.00842
V2 -0.00121 -0.00171 0.00197
As1 -0.00070 0.00326 -0.00013
Nb1 -0.00051 -0.00107 -0.00006
Nb2 0.08100 -0.15127 -0.11453
Cs1 0.00116 -0.00192 -0.00266
Cs2 0.00080 0.00037 0.00070
Cs3 0.00228 0.00547 -0.00276
Cs4 0.00097 0.00226 0.00033
Cs5 0.00039 -0.00058 0.00211
Cs6 -0.00282 -0.00409 -0.00236
Cs7 0.00006 0.00109 0.00136
Cs8 0.00084 -0.00356 0.00363
Cs9 -0.00157 0.00325 -0.00106
Cs10 0.00229 -0.00209 0.00036
Cs11 -0.00026 -0.00205 -0.00094
Cs12 -0.00103 0.00265 -0.00084
Cs13 0.00317 0.00641 -0.00244
Cs14 -0.00039 0.00030 0.00065
Cs15 -0.00042 -0.00013 0.00197

O12 moved by 0.00404 0.00005 0.01445
O1 -0.02682 -0.01157 -0.01911
O2 0.00157 0.00031 0.00172
O3 -0.00423 -0.00083 -0.00043
O4 0.00960 0.02415 -0.01232
O5 0.00085 -0.00112 0.00471
O6 0.00236 -0.00054 0.00002
O7 0.00186 -0.00172 0.00348
O8 -0.00091 0.00213 0.00145
O9 -0.00433 0.00286 0.02459
O10 -0.00247 -0.00169 0.00660
O11 -0.00080 0.00252 0.00165
O12 0.08962 -0.11317 -0.17786
O13 0.00129 -0.00250 -0.00166
O14 0.00041 0.00089 0.00556
O15 0.00365 0.00112 -0.00053
O16 -0.00152 -0.00047 -0.00294
O17 -0.00108 0.00006 0.00273
O18 0.00078 0.00693 0.00159
O19 -0.00045 0.00075 0.00183
O20 -0.00160 0.00184 0.00214
O21 0.00119 0.00134 -0.00201
O22 0.00043 -0.00022 0.00147
O23 -0.00081 -0.00298 -0.00158
O24 -0.00014 0.00127 -0.00705
Na1 0.00211 -0.00237 0.00678
Na2 -0.00042 -0.00029 -0.00203
Na3 0.00185 0.00024 0.00002
P1 -0.00114 0.00157 0.00684
V1 -0.00120 -0.00573 -0.00258
V2 -0.00098 0.00217 -0.00166
As1 -0.00225 0.00303 -0.00809
Nb1 0.00008 -0.00098 -0.00562
Nb2 -0.06696 0.09377 0.17173
Cs1 -0.00109 0.00130 -0.00495
Cs2 0.00000 0.00059 -0.00191
Cs3 0.00030 0.00272 0.00498
Cs4 -0.00108 -0.00055 -0.00274
Cs5 -0.00048 -0.00062 -0.00140
Cs6 0.00230 0.00041 0.00378
Cs7 0.00089 0.00057 -0.00348
Cs8 0.00109 -0.00113 0.00081
Cs9 0.00095 -0.00120 -0.00307
Cs10 -0.00433 -0.00144 0.00419
Cs11 0.00114 0.00119 -0.00199
Cs12 -0.00031 0.00069 0.00414
Cs13 0.00126 -0.00204 0.00373
Cs14 -0.00043 0.00000 -0.00211
Cs15 0.00027 -0.00126 0.00060

O12 moved by -0.00404 -0.00005 -0.01445
O1 0.02889 0.01146 0.02047
O2 0.00013 0.00031 -0.00357
O3 0.00612 0.00241 -0.00090
O4 -0.01042 -0.03043 0.01367
O5 -0.00054 -0.00156 -0.00560
O6 -0.00245 0.00072 -0.00176
O7 0.00151 -0.00236 -0.00166
O8 0.00020 0.00135 -0.00074
O9 0.00345 -0.00246 -0.02365
O10 -0.00154 -0.00066 -0.00018
O11 -0.00019 -0.00143 -0.00360
O12 -0.08657 0.11222 0.17832
O13 -0.00222 0.00317 0.00400
O14 -0.00044 0.00029 -0.00118
O15 -0.00145 -0.00034 -0.00124
O16 -0.00178 -0.00130 0.00338
O17 -0.00187 0.00023 -0.00136
O18 -0.00080 -0.00655 -0.00470
O19 0.00011 -0.00036 -0.00223
O20 0.00041 0.00105 -0.00358
O21 0.00022 -0.00114 0.00346
O22 0.00180 0.00108 -0.00286
O23 -0.00024 0.00239 -0.00088
O24 0.00014 -0.00085 0.00378
Na1 -0.00077 -0.00155 -0.00469
Na2 -0.00184 0.00056 0.00323
Na3 0.00032 -0.00122 0.00399
P1 0.00097 0.00037 -0.00965
V1 0.00330 -0.00106 0.00471
V2 -0.00137 -0.00290 0.00301
As1 0.00027 0.00439 0.00360
Nb1 -0.00056 -0.00115 0.00351
Nb2 0.06353 -0.08689 -0.17344
Cs1 0.00269 -0.00272 0.00190
Cs2 0.00118 -0.00033 0.00193
Cs3 -0.00131 -0.00085 -0.00317
Cs4 0.00124 0.00193 0.00144
Cs5 0.00084 0.00002 0.00357
Cs6 -0.00154 -0.00160 -0.00490
Cs7 -0.00010 0.00115 0.00257
Cs8 0.00024 -0.00008 0.00053
Cs9 -0.00193 0.00271 -0.00044
Cs10 0.00281 0.00152 -0.00319
Cs11 -0.00110 -0.00169 0.00082
Cs12 0.00054 -0.00003 -0.00220
Cs13 0.00111 0.00201 -0.00389
Cs14 -0.00038 0.00025 0.00156
Cs15 -0.00061 -0.00009 0.00184

O13 moved by 0.01500 0.00000 0.00000
O1 0.00458 0.00107 0.00109
O2 -0.00012 -0.00063 -0.00165
O3 -0.00008 0.00052 0.00005
O4 0.00011 -0.00336 0.00124
O5 -0.00013 -0.00154 -0.00060
O6 -0.00051 0.00033 -0.00169
O7 0.00008 -0.00246 0.00080
O8 -0.00051 0.00199 0.00016
O9 0.00189 -0.00124 0.00046
O10 -0.00327 -0.00155 0.00411
O11 -0.00061 0.00065 -0.00112
O12 0.00396 -0.00348 0.00197
O13 -0.21192 0.19307 0.10237
O14 0.00210 0.00108 0.00186
O15 0.00230 0.00038 -0.00159
O16 0.05407 -0.04557 -0.01411
O17 -0.00057 0.00109 -0.00025
O18 0.00073 0.00095 0.00058
O19 0.00047 -0.00003 -0.00052
O20 -0.00084 0.00132 -0.00124
O21 -0.01770 0.00130 0.00083
O22 0.00137 0.00073 -0.00113
O23 -0.00074 -0.00092 -0.00166
O24 -0.01517 -0.00948 -0.01366
Na1 0.00403 -0.00146 -0.00291
Na2 -0.00103 0.00010 0.00074
Na3 0.00118 -0.00046 0.00224
P1 0.18427 -0.13681 -0.07105
V1 -0.00006 -0.00391 0.00039
V2 -0.00037 0.00024 0.00081
As1 0.00072 0.00447 -0.00261
Nb1 -0.00201 -0.00159 -0.00043
Nb2 -0.00520 0.00493 -0.00110
Cs1 0.00390 -0.00100 -0.00359
Cs2 0.00051 0.00016 0.00050
Cs3 0.00063 0.00092 0.00036
Cs4 0.00035 -0.00013 -0.00029
Cs5 0.00009 -0.00028 0.00193
Cs6 0.00278 0.00171 -0.00074
Cs7 -0.00020 0.00106 -0.00038
Cs8 0.00042 -0.00048 0.00064
Cs9 -0.00132 0.00354 -0.00403
Cs10 -0.00328 -0.00221 0.00360
Cs11 -0.00151 -0.00265 -0.00433
Cs12 -0.00083 0.00220 0.00234
Cs13 -0.00262 -0.00170 -0.00045
Cs14 -0.00006 -0.00002 -0.00022
Cs15 0.00012 -0.00086 0.00225

O13 moved by -0.01500 0.00000 0.00000
O1 -0.00244 -0.00095 0.00044
O2 0.00183 0.00126 -0.00017
O3 0.00198 0.00106 -0.00142
O4 -0.00102 -0.00297 0.00019
O5 0.00045 -0.00115 -0.00023
O6 0.00045 -0.00015 -0.00004
O7 0.00330 -0.00161 0.00104
O8 -0.00020 0.00147 0.00055
O9 -0.00249 0.00139 0.00037
O10 -0.00074 -0.00080 0.00233
O11 -0.00038 0.00048 -0.00083
O12 -0.00535 0.00687 0.00090
O13 0.20734 -0.18263 -0.09541
O14 -0.00213 0.00009 0.00261
O15 -0.00010 0.00041 -0.00018
O16 -0.05564 0.04247 0.01417
O17 -0.00237 -0.00080 0.00164
O18 -0.00077 -0.00054 -0.00378
O19 -0.00082 0.00044 0.00014
O20 -0.00038 0.00156 -0.00018
O21 0.01892 -0.00051 0.00068
O22 0.00084 0.00011 -0.00022
O23 -0.00030 0.00033 -0.00080
O24 0.01480 0.01012 0.01068
Na1 -0.00283 -0.00241 0.00487
Na2 -0.00122 0.00016 0.00042
Na3 0.00100 -0.00050 0.00176
P1 -0.18155 0.12952 0.06366
V1 0.00216 -0.00289 0.00179
V2 -0.00198 -0.00097 0.00055
As1 -0.00272 0.00293 -0.00193
Nb1 0.00154 -0.00054 -0.00176
Nb2 0.00598 -0.00227 -0.00368
Cs1 -0.00232 -0.00041 0.00063
Cs2 0.00066 0.00011 -0.00050
Cs3 -0.00170 0.00091 0.00150
Cs4 -0.00023 0.00152 -0.00101
Cs5 0.00025 -0.00034 0.00021
Cs6 -0.00217 -0.00300 -0.00041
Cs7 0.00100 0.00065 -0.00056
Cs8 0.00092 -0.00081 0.00114
Cs9 0.00040 -0.00201 0.00050
Cs10 0.00184 0.00231 -0.00249
Cs11 0.00164 0.00215 0.00316
Cs12 0.00109 -0.00154 -0.00036
Cs13 0.00467 0.00168 0.00025
Cs14 -0.00076 0.00027 -0.00034
Cs15 -0.00047 -0.00049 0.00017

O13 moved by 0.00041 0.01499 0.00000
O1 0.00331 0.00130 0.00000
O2 0.00079 0.00141 -0.00051
O3 0.00216 0.00195 -0.00511
O4 0.00023 0.00211 0.00000
O5 0.00035 -0.00090 0.00035
O6 0.00078 0.00004 -0.00039
O7 0.00223 -0.00123 0.00215
O8 -0.00016 0.00176 0.00109
O9 -0.00190 0.00184 0.00040
O10 -0.00146 0.00057 0.00383
O11 -0.00052 -0.00016 -0.00015
O12 -0.00659 0.00469 0.00017
O13 0.17355 -0.36881 -0.13972
O14 -0.00059 -0.00118 0.00124
O15 0.00057 0.00007 -0.00022
O16 -0.02480 -0.00444 0.00464
O17 -0.00207 -0.00113 0.00143
O18 0.00035 -0.00070 -0.00117
O19 -0.00028 -0.00048 0.00063
O20 -0.00061 0.00135 -0.00060
O21 -0.01573 0.07178 0.00972
O22 0.00091 0.00034 -0.00013
O23 -0.00078 0.00211 -0.00044
O24 -0.01216 0.00102 0.02684
Na1 0.00113 0.00350 0.00489
Na2 -0.00121 0.00034 0.00009
Na3 0.00108 -0.00074 0.00158
P1 -0.12015 0.28617 0.09592
V1 0.00132 -0.00292 0.00013
V2 -0.00256 -0.00279 0.00238
As1 -0.00106 0.00231 -0.00344
Nb1 0.00084 0.00037 -0.00132
Nb2 0.00324 -0.00490 -0.00315
Cs1 0.00011 0.00089 -0.00140
Cs2 0.00060 -0.00012 -0.00056
Cs3 -0.00289 -0.00199 -0.00128
Cs4 -0.00134 -0.00182 0.00179
Cs5 0.00021 -0.00013 0.00019
Cs6 -0.00098 0.00491 -0.00037
Cs7 0.00056 0.00021 -0.00083
Cs8 0.00087 -0.00083 0.00119
Cs9 0.00181 -0.00219 0.00112
Cs10 -0.00126 0.00299 0.00157
Cs11 -0.00176 0.00190 -0.00122
Cs12 0.00186 -0.00229 -0.00054
Cs13 0.00303 0.00362 0.00049
Cs14 -0.00057 0.00046 -0.00052
Cs15 -0.00043 -0.00028 -0.00076

O13 moved by -0.00041 -0.01499 0.00000
O1 -0.00104 -0.00121 0.00154
O2 0.00091 -0.00081 -0.00131
O3 -0.00025 -0.00037 0.00365
O4 -0.00118 -0.00835 0.00144
O5 -0.00004 -0.00178 -0.00117
O6 -0.00080 0.00013 -0.00134
O7 0.00114 -0.00286 -0.00031
O8 -0.00056 0.00173 -0.00039
O9 0.00128 -0.00173 0.00046
O10 -0.00255 -0.00294 0.00265
O11 -0.00048 0.00129 -0.00179
O12 0.00517 -0.00140 0.00269
O13 -0.19080 0.38995 0.15464
O14 0.00056 0.00238 0.00317
O15 0.00165 0.00072 -0.00155
O16 0.02138 0.00312 -0.00423
O17 -0.00088 0.00142 -0.00004
O18 -0.00038 0.00113 -0.00194
O19 -0.00006 0.00088 -0.00101
O20 -0.00062 0.00153 -0.00084
O21 0.01765 -0.07412 -0.00849
O22 0.00132 0.00051 -0.00124
O23 -0.00027 -0.00269 -0.00203
O24 0.01223 -0.00014 -0.03018
Na1 0.00015 -0.00732 -0.00291
Na2 -0.00104 -0.00009 0.00107
Na3 0.00110 -0.00022 0.00242
P1 0.13586 -0.30397 -0.11085
V1 0.00077 -0.00391 0.00201
V2 0.00017 0.00205 -0.00097
As1 -0.00091 0.00512 -0.00113
Nb1 -0.00131 -0.00251 -0.00084
Nb2 -0.00249 0.00758 -0.00163
Cs1 0.00148 -0.00230 -0.00162
Cs2 0.00058 0.00038 0.00055
Cs3 0.00188 0.00378 0.00319
Cs4 0.00153 0.00317 -0.00314
Cs5 0.00013 -0.00048 0.00196
Cs6 0.00167 -0.00532 -0.00084
Cs7 0.00023 0.00152 -0.00011
Cs8 0.00048 -0.00045 0.00058
Cs9 -0.00282 0.00365 -0.00465
Cs10 -0.00019 -0.00283 -0.00051
Cs11 0.00184 -0.00234 0.00006
Cs12 -0.00164 0.00291 0.00252
Cs13 -0.00068 -0.00359 -0.00067
Cs14 -0.00025 -0.00022 -0.00004
Cs15 0.00009 -0.00107 0.00319

O13 moved by 0.00404 0.00005 0.01445
O1 0.00172 0.00047 -0.00130
O2 0.00115 0.00176 0.00079
O3 -0.00021 -0.00192 0.00149
O4 -0.00017 -0.00225 -0.00106
O5 0.00083 -0.00060 0.00171
O6 -0.00103 0.00020 0.00001
O7 0.00242 -0.00064 0.00342
O8 -0.00035 0.00267 0.00164
O9 -0.00191 0.00328 -0.00499
O10 -0.00183 -0.00009 0.00391
O11 -0.00061 -0.00050 0.00135
O12 0.00279 -0.00227 -0.00186
O13 0.03865 -0.09442 -0.14007
O14 -0.00013 -0.00082 0.00298
O15 0.00091 0.00038 0.00026
O16 0.01019 -0.01049 -0.02293
O17 -0.00235 -0.00109 0.00264
O18 0.00248 0.00118 0.00127
O19 -0.00047 0.00012 0.00188
O20 0.00021 0.00189 0.00184
O21 -0.00343 -0.00433 -0.02064
O22 0.00063 -0.00035 0.00126
O23 -0.00070 0.00055 -0.00019
O24 -0.03007 0.04465 0.04195
Na1 -0.00272 0.00219 0.00112
Na2 -0.00136 0.00026 -0.00098
Na3 0.00089 -0.00054 0.00067
P1 -0.01349 0.06333 0.13092
V1 0.00078 -0.00371 -0.00250
V2 -0.00028 -0.00061 -0.00249
As1 -0.00194 0.00128 -0.00495
Nb1 0.00141 0.00042 -0.00424
Nb2 -0.00083 0.00131 0.00502
Cs1 -0.00141 -0.00021 0.00453
Cs2 0.00073 0.00000 -0.00157
Cs3 -0.00247 -0.00169 0.00116
Cs4 0.00072 0.00161 -0.00029
Cs5 0.00030 -0.00025 -0.00110
Cs6 0.00082 -0.00089 0.00212
Cs7 0.00066 0.00022 -0.00152
Cs8 0.00034 -0.00040 -0.00001
Cs9 -0.00119 0.00176 -0.00109
Cs10 0.00191 0.00153 0.00096
Cs11 -0.00295 -0.00184 -0.00130
Cs12 0.00161 -0.00123 0.00172
Cs13 0.00084 0.00015 0.00315
Cs14 -0.00074 0.00047 -0.00200
Cs15 -0.00037 -0.00057 -0.00270

O13 moved by -0.00404 -0.00005 -0.01445
O1 0.00044 -0.00035 0.00282
O2 0.00056 -0.00112 -0.00261
O3 0.00211 0.00352 -0.00288
O4 -0.00075 -0.00399 0.00250
O5 -0.00051 -0.00207 -0.00254
O6 0.00100 -0.00003 -0.00173
O7 0.00097 -0.00341 -0.00156
O8 -0.00037 0.00080 -0.00092
O9 0.00129 -0.00310 0.00575
O10 -0.00217 -0.00224 0.00252
O11 -0.00039 0.00162 -0.00328
O12 -0.00416 0.00559 0.00476
O13 -0.04000 0.09531 0.14250
O14 0.00008 0.00197 0.00141
O15 0.00130 0.00041 -0.00202
O16 -0.01390 0.00901 0.02331
O17 -0.00062 0.00136 -0.00124
O18 -0.00253 -0.00077 -0.00440
O19 0.00012 0.00027 -0.00226
O20 -0.00143 0.00101 -0.00326
O21 0.00471 0.00509 0.02213
O22 0.00159 0.00119 -0.00262
O23 -0.00035 -0.00115 -0.00227
O24 0.03083 -0.04524 -0.04644
Na1 0.00380 -0.00597 0.00031
Na2 -0.00088 -0.00001 0.00213
Na3 0.00129 -0.00042 0.00332
P1 0.01394 -0.06171 -0.13239
V1 0.00132 -0.00310 0.00465
V2 -0.00209 -0.00012 0.00385
As1 -0.00007 0.00608 0.00040
Nb1 -0.00187 -0.00252 0.00208
Nb2 0.00159 0.00133 -0.00974
Cs1 0.00282 -0.00113 -0.00725
Cs2 0.00044 0.00027 0.00156
Cs3 0.00143 0.00354 0.00068
Cs4 -0.00057 -0.00023 -0.00098
Cs5 0.00004 -0.00036 0.00323
Cs6 -0.00020 -0.00044 -0.00327
Cs7 0.00014 0.00148 0.00059
Cs8 0.00100 -0.00089 0.00178
Cs9 0.00023 -0.00027 -0.00237
Cs10 -0.00338 -0.00140 0.00008
Cs11 0.00304 0.00136 0.00020
Cs12 -0.00137 0.00187 0.00021
Cs13 0.00156 -0.00008 -0.00330
Cs14 -0.00008 -0.00021 0.00142
Cs15 0.00003 -0.00078 0.00514

O14 moved by 0.01500 0.00000 0.00000
O1 -0.00174 0.00082 0.00284
O2 0.00293 -0.00013 -0.00036
O3 0.00075 0.00059 0.00004
O4 -0.00235 -0.00389 0.00074
O5 0.00032 -0.00131 -0.00109
O6 -0.00011 0.00006 -0.00026
O7 0.00365 -0.00241 0.00008
O8 -0.00032 0.00169 0.00037
O9 -0.00310 0.00057 -0.00126
O10 0.00166 -0.00082 0.00087
O11 -0.00051 0.00037 -0.00116
O12 -0.00102 0.00229 0.00197
O13 0.00166 -0.00031 0.00046
O14 -0.06120 -0.00627 -0.06703
O15 0.00136 0.00040 -0.00027
O16 0.00066 -0.00149 0.00305
O17 -0.00006 0.00174 0.02320
O18 0.00012 0.00028 -0.00166
O19 -0.01015 0.01098 -0.00469
O20 -0.00051 0.00170 -0.00007
O21 0.00365 -0.00015 0.00080
O22 -0.01106 -0.01205 -0.00415
O23 -0.00053 -0.00031 -0.00081
O24 0.00093 0.00006 -0.00048
Na1 0.00049 -0.00203 0.00086
Na2 -0.00058 0.00005 0.00062
Na3 0.00147 -0.00035 0.00169
P1 -0.00451 0.00169 -0.00286
V1 0.00077 -0.00337 0.00092
V2 -0.00110 -0.00033 -0.00025
As1 -0.00422 0.00359 -0.00031
Nb1 0.06874 0.00314 0.04769
Nb2 0.00465 0.00081 -0.00223
Cs1 -0.00055 -0.00340 -0.00082
Cs2 0.00021 0.00057 -0.00088
Cs3 -0.00063 0.00098 0.00069
Cs4 0.00188 0.00122 0.00010
Cs5 -0.00032 -0.00083 0.00020
Cs6 -0.00106 -0.00079 -0.00084
Cs7 0.00172 0.00051 0.00040
Cs8 0.00066 -0.00067 0.00057
Cs9 0.00588 0.00640 0.00199
Cs10 -0.00059 0.00006 -0.00017
Cs11 0.00208 -0.00012 -0.00028
Cs12 0.00017 0.00034 0.00001
Cs13 0.00355 0.00032 -0.00062
Cs14 -0.00369 0.00046 0.00190
Cs15 -0.00005 -0.00068 0.00050

O14 moved by -0.01500 0.00000 0.00000
O1 0.00396 -0.00073 -0.00133
O2 -0.00124 0.00074 -0.00143
O3 0.00115 0.00102 -0.00147
O4 0.00143 -0.00240 0.00069
O5 0.00001 -0.00137 0.00029
O6 0.00006 0.00012 -0.00149
O7 -0.00026 -0.00166 0.00180
O8 -0.00039 0.00177 0.00032
O9 0.00250 -0.00043 0.00210
O10 -0.00568 -0.00156 0.00564
O11 -0.00047 0.00077 -0.00080
O12 -0.00034 0.00102 0.00090
O13 -0.00257 0.00096 0.00186
O14 0.06210 0.00787 0.07299
O15 0.00085 0.00039 -0.00152
O16 -0.00397 -0.00028 -0.00266
O17 -0.00318 -0.00140 -0.02138
O18 -0.00017 0.00014 -0.00151
O19 0.01001 -0.01089 0.00421
O20 -0.00072 0.00117 -0.00140
O21 -0.00224 0.00036 0.00062
O22 0.01353 0.01312 0.00266
O23 -0.00051 -0.00028 -0.00168
O24 -0.00093 0.00035 -0.00287
Na1 0.00084 -0.00189 0.00124
Na2 -0.00170 0.00022 0.00056
Na3 0.00069 -0.00063 0.00234
P1 0.00434 0.00026 0.00015
V1 0.00132 -0.00344 0.00127
V2 -0.00126 -0.00040 0.00168
As1 0.00223 0.00383 -0.00432
Nb1 -0.07028 -0.00533 -0.05124
Nb2 -0.00394 0.00189 -0.00253
Cs1 0.00224 0.00201 -0.00228
Cs2 0.00098 -0.00031 0.00089
Cs3 -0.00039 0.00086 0.00121
Cs4 -0.00152 -0.00002 -0.00149
Cs5 0.00069 0.00023 0.00196
Cs6 0.00170 -0.00046 -0.00029
Cs7 -0.00092 0.00120 -0.00136
Cs8 0.00068 -0.00062 0.00121
Cs9 -0.00708 -0.00519 -0.00574
Cs10 -0.00087 0.00004 0.00127
Cs11 -0.00213 -0.00025 -0.00097
Cs12 0.00006 0.00032 0.00198
Cs13 -0.00117 -0.00027 0.00044
Cs14 0.00288 -0.00021 -0.00251
Cs15 -0.00029 -0.00067 0.00199

O14 moved by 0.00041 0.01499 0.00000
O1 0.00086 0.00230 0.00091
O2 0.00043 0.00228 -0.00184
O3 0.00085 0.00078 -0.00032
O4 -0.00058 -0.00110 0.00280
O5 0.00016 -0.00083 -0.00090
O6 -0.00009 0.00021 -0.00067
O7 0.00154 0.00047 0.00227
O8 -0.00028 0.00148 0.00043
O9 -0.00018 0.00461 -0.00116
O10 -0.00208 0.00292 0.00124
O11 -0.00062 0.00036 -0.00071
O12 -0.00086 0.00235 0.00180
O13 0.00010 -0.00149 -0.00044
O14 -0.00837 -0.05043 -0.03007
O15 0.00102 0.00027 -0.00068
O16 -0.00222 -0.00369 0.00020
O17 0.00272 -0.00387 0.00029
O18 0.00002 0.00022 -0.00185
O19 0.00482 -0.00701 0.01760
O20 -0.00051 0.00188 -0.00043
O21 0.00111 -0.00320 0.00328
O22 -0.00865 -0.01440 -0.00988
O23 -0.00053 -0.00015 -0.00110
O24 0.00000 -0.00071 -0.00114
Na1 0.00057 -0.00214 0.00109
Na2 -0.00082 -0.00044 0.00025
Na3 0.00104 -0.00046 0.00194
P1 0.00029 0.00589 -0.00204
V1 0.00116 -0.00307 0.00094
V2 -0.00114 -0.00056 0.00023
As1 -0.00083 -0.00022 -0.00057
Nb1 0.00569 0.06297 0.01706
Nb2 0.00076 -0.00315 -0.00206
Cs1 -0.00072 -0.00176 -0.00162
Cs2 0.00071 0.00022 0.00026
Cs3 -0.00060 0.00109 0.00047
Cs4 -0.00061 0.00187 -0.00007
Cs5 -0.00015 -0.00074 0.00044
Cs6 0.00025 -0.00213 -0.00070
Cs7 0.00031 -0.00390 0.00068
Cs8 0.00066 -0.00075 0.00070
Cs9 0.00551 0.00831 0.00171
Cs10 -0.00067 -0.00004 0.00060
Cs11 -0.00062 0.00177 0.00002
Cs12 0.00015 0.00047 0.00031
Cs13 0.00137 0.00263 -0.00019
Cs14 -0.00077 0.00138 0.00014
Cs15 -0.00018 -0.00049 0.00079

O14 moved by -0.00041 -0.01499 0.00000
O1 0.00133 -0.00219 0.00061
O2 0.00127 -0.00166 0.00005
O3 0.00106 0.00083 -0.00112
O4 -0.00035 -0.00519 -0.00139
O5 0.00017 -0.00184 0.00010
O6 0.00005 -0.00004 -0.00109
O7 0.00184 -0.00456 -0.00038
O8 -0.00044 0.00199 0.00025
O9 -0.00042 -0.00446 0.00197
O10 -0.00194 -0.00529 0.00527
O11 -0.00036 0.00077 -0.00126
O12 -0.00049 0.00096 0.00106
O13 -0.00101 0.00213 0.00277
O14 0.00916 0.05209 0.03688
O15 0.00119 0.00052 -0.00111
O16 -0.00108 0.00193 0.00020
O17 -0.00615 0.00421 0.00110
O18 -0.00008 0.00020 -0.00134
O19 -0.00506 0.00705 -0.01776
O20 -0.00072 0.00099 -0.00102
O21 0.00030 0.00343 -0.00187
O22 0.01100 0.01558 0.00852
O23 -0.00052 -0.00044 -0.00139
O24 0.00001 0.00113 -0.00221
Na1 0.00076 -0.00178 0.00101
Na2 -0.00144 0.00071 0.00093
Na3 0.00113 -0.00052 0.00209
P1 -0.00049 -0.00395 -0.00067
V1 0.00094 -0.00374 0.00127
V2 -0.00123 -0.00018 0.00120
As1 -0.00115 0.00764 -0.00406
Nb1 -0.00642 -0.06559 -0.02146
Nb2 -0.00003 0.00585 -0.00266
Cs1 0.00236 0.00038 -0.00149
Cs2 0.00047 0.00002 -0.00024
Cs3 -0.00042 0.00076 0.00143
Cs4 0.00089 -0.00059 -0.00131
Cs5 0.00050 0.00015 0.00173
Cs6 0.00038 0.00089 -0.00043
Cs7 0.00049 0.00565 -0.00167
Cs8 0.00069 -0.00053 0.00109
Cs9 -0.00679 -0.00701 -0.00545
Cs10 -0.00079 0.00015 0.00050
Cs11 0.00049 -0.00204 -0.00131
Cs12 0.00008 0.00019 0.00168
Cs13 0.00102 -0.00259 0.00003
Cs14 -0.00004 -0.00113 -0.00071
Cs15 -0.00016 -0.00086 0.00169

O14 moved by 0.00404 0.00005 0.01445
O1 0.00033 0.00103 0.00392
O2 0.00304 0.00048 -0.00547
O3 -0.00087 -0.00082 0.00498
O4 -0.00162 0.00172 0.00383
O5 -0.00163 -0.00302 -0.00381
O6 0.00042 -0.00033 0.00218
O7 0.00124 -0.00010 -0.00465
O8 -0.00116 0.00303 0.00344
O9 -0.00234 -0.00010 -0.00345
O10 0.00055 0.00125 -0.00601
O11 -0.00204 -0.00098 0.00309
O12 -0.00200 0.00127 0.00533
O13 -0.00024 -0.00077 0.00189
O14 -0.08627 -0.03292 -0.41906
O15 0.00266 0.00050 0.00222
O16 0.00304 -0.00186 0.00505
O17 0.05264 -0.00278 0.00216
O18 0.00132 0.00148 0.00804
O19 -0.02057 0.05045 0.00855
O20 0.00050 0.00368 0.00451
O21 0.00249 -0.00053 0.00353
O22 -0.02530 -0.04057 0.01934
O23 -0.00065 -0.00125 0.00240
O24 0.00129 -0.00018 0.00495
Na1 0.00156 -0.00133 -0.00219
Na2 0.00247 -0.00241 -0.00149
Na3 0.00363 0.00211 -0.00166
P1 -0.00458 0.00193 -0.00880
V1 -0.00010 -0.00436 -0.00726
V2 -0.00151 0.00053 -0.00639
As1 -0.00283 0.00206 0.00828
Nb1 0.07027 0.02090 0.37330
Nb2 0.00267 -0.00205 -0.00396
Cs1 0.00200 -0.00158 0.00626
Cs2 -0.00152 0.00272 -0.00357
Cs3 0.00026 0.00052 -0.00300
Cs4 0.00195 0.00006 0.00691
Cs5 -0.00258 -0.00308 -0.00176
Cs6 -0.00065 -0.00104 -0.00220
Cs7 0.00027 0.00158 0.00494
Cs8 0.00070 -0.00073 -0.00172
Cs9 0.00247 0.00323 0.00415
Cs10 -0.00124 0.00068 -0.00334
Cs11 -0.00019 0.00203 0.00598
Cs12 -0.00048 -0.00006 -0.00314
Cs13 0.00310 0.00061 -0.00342
Cs14 -0.00041 -0.00016 0.00178
Cs15 -0.00007 -0.00088 -0.00464

O14 moved by -0.00404 -0.00005 -0.01445
O1 0.00185 -0.00092 -0.00235
O2 -0.00134 0.00014 0.00357
O3 0.00275 0.00240 -0.00632
O4 0.00068 -0.00802 -0.00235
O5 0.00191 0.00031 0.00293
O6 -0.00044 0.00050 -0.00390
O7 0.00212 -0.00398 0.00642
O8 0.00044 0.00044 -0.00272
O9 0.00176 0.00022 0.00433
O10 -0.00457 -0.00358 0.01239
O11 0.00104 0.00211 -0.00503
O12 0.00062 0.00207 -0.00239
O13 -0.00066 0.00143 0.00050
O14 0.08193 0.03197 0.39513
O15 -0.00044 0.00030 -0.00397
O16 -0.00636 0.00008 -0.00460
O17 -0.05440 0.00298 -0.00097
O18 -0.00136 -0.00105 -0.01117
O19 0.01968 -0.04889 -0.00905
O20 -0.00172 -0.00078 -0.00591
O21 -0.00108 0.00070 -0.00203
O22 0.02686 0.04043 -0.02050
O23 -0.00040 0.00064 -0.00484
O24 -0.00127 0.00058 -0.00820
Na1 -0.00024 -0.00260 0.00426
Na2 -0.00468 0.00264 0.00265
Na3 -0.00142 -0.00305 0.00563
P1 0.00441 0.00005 0.00597
V1 0.00220 -0.00246 0.00940
V2 -0.00086 -0.00124 0.00773
As1 0.00085 0.00535 -0.01271
Nb1 -0.06612 -0.02082 -0.34654
Nb2 -0.00192 0.00472 -0.00090
Cs1 -0.00032 0.00020 -0.00928
Cs2 0.00267 -0.00242 0.00355
Cs3 -0.00128 0.00133 0.00485
Cs4 -0.00171 0.00125 -0.00821
Cs5 0.00289 0.00243 0.00389
Cs6 0.00128 -0.00021 0.00102
Cs7 0.00051 0.00011 -0.00580
Cs8 0.00064 -0.00056 0.00347
Cs9 -0.00375 -0.00201 -0.00784
Cs10 -0.00022 -0.00058 0.00439
Cs11 0.00014 -0.00239 -0.00721
Cs12 0.00071 0.00073 0.00508
Cs13 -0.00064 -0.00051 0.00292
Cs14 -0.00045 0.00041 -0.00228
Cs15 -0.00027 -0.00047 0.00703

O15 moved by 0.01500 0.00000 0.00000
O1 -0.00196 -0.00063 -0.00196
O2 -0.00210 0.00029 0.00157
O3 0.00407 0.00075 -0.00217
O4 -0.00186 -0.00397 0.00104
O5 -0.00158 -0.00174 -0.00292
O6 0.00178 -0.00166 -0.00123
O7 0.00007 -0.00071 -0.00093
O8 0.01575 -0.04784 -0.01362
O9 -0.00032 0.00017 0.00086
O10 -0.00258 -0.00102 0.00252
O11 0.01799 0.03784 -0.03815
O12 -0.00230 0.00412 0.00455
O13 0.00075 -0.00024 0.00064
O14 0.00024 0.00050 0.00376
O15 -0.45977 0.00214 -0.00914
O16 -0.00080 -0.00071 -0.00121
O17 -0.00087 0.00029 0.00379
O18 0.01435 0.01442 0.04952
O19 0.00196 -0.00009 0.00050
O20 0.00281 0.00150 0.00071
O21 0.00206 0.00088 0.00046
O22 0.00380 0.00103 -0.00027
O23 0.00418 0.00160 -0.00142
O24 0.00434 0.00031 -0.00413
Na1 -0.00377 -0.00433 -0.00099
Na2 -0.00494 -0.00218 0.00320
Na3 -0.00350 0.00175 0.00440
P1 -0.00237 0.00080 0.00085
V1 0.40912 -0.00561 0.00840
V2 -0.00662 -0.00044 0.00071
As1 0.00402 0.00246 -0.00059
Nb1 -0.00394 -0.00132 -0.00404
Nb2 0.00472 0.00073 -0.00350
Cs1 0.00099 -0.00087 -0.00202
Cs2 0.00581 -0.00120 -0.00096
Cs3 -0.00434 0.00358 -0.00241
Cs4 0.00018 0.00082 -0.00105
Cs5 0.00598 0.00037 -0.00015
Cs6 -0.00063 -0.00048 -0.00042
Cs7 -0.00054 0.00096 -0.00078
Cs8 0.00222 -0.00295 -0.00047
Cs9 -0.00049 0.00078 -0.00122
Cs10 0.00304 0.00116 0.00245
Cs11 -0.00007 -0.00033 -0.00020
Cs12 0.00244 -0.00196 0.00406
Cs13 0.00243 0.00047 -0.00260
Cs14 0.00103 0.00127 0.00363
Cs15 -0.01080 -0.00072 0.00091

O15 moved by -0.01500 0.00000 0.00000
O1 0.00410 0.00072 0.00346
O2 0.00375 0.00033 -0.00336
O3 -0.00213 0.00087 0.00076
O4 0.00091 -0.00233 0.00040
O5 0.00186 -0.00095 0.00204
O6 -0.00171 0.00181 -0.00052
O7 0.00328 -0.00335 0.00274
O8 -0.01653 0.05003 0.01398
O9 -0.00029 -0.00004 -0.00003
O10 -0.00144 -0.00134 0.00393
O11 -0.01901 -0.03580 0.03528
O12 0.00090 -0.00077 -0.00163
O13 -0.00164 0.00090 0.00171
O14 -0.00027 0.00068 0.00067
O15 0.42768 -0.00137 0.00663
O16 -0.00247 -0.00106 0.00161
O17 -0.00202 0.00000 -0.00235
O18 -0.01451 -0.01365 -0.05136
O19 -0.00227 0.00049 -0.00091
O20 -0.00399 0.00142 -0.00213
O21 -0.00062 -0.00068 0.00100
O22 -0.00154 -0.00018 -0.00114
O23 -0.00517 -0.00227 -0.00103
O24 -0.00427 0.00009 0.00087
Na1 0.00506 0.00036 0.00303
Na2 0.00267 0.00239 -0.00198
Na3 0.00565 -0.00267 -0.00036
P1 0.00212 0.00116 -0.00365
V1 -0.37203 -0.00121 -0.00550
V2 0.00412 -0.00026 0.00067
As1 -0.00593 0.00494 -0.00394
Nb1 0.00337 -0.00081 0.00190
Nb2 -0.00392 0.00195 -0.00128
Cs1 0.00062 -0.00057 -0.00105
Cs2 -0.00466 0.00136 0.00087
Cs3 0.00331 -0.00170 0.00423
Cs4 -0.00002 0.00057 -0.00028
Cs5 -0.00567 -0.00087 0.00219
Cs6 0.00123 -0.00077 -0.00074
Cs7 0.00131 0.00076 -0.00016
Cs8 -0.00082 0.00167 0.00223
Cs9 -0.00049 0.00073 -0.00229
Cs10 -0.00454 -0.00097 -0.00127
Cs11 0.00012 -0.00017 -0.00098
Cs12 -0.00227 0.00256 -0.00200
Cs13 -0.00001 -0.00041 0.00240
Cs14 -0.00178 -0.00101 -0.00418
Cs15 0.00996 -0.00060 0.00151

O15 moved by 0.00041 0.01499 0.00000
O1 0.00133 0.00224 0.00117
O2 0.00084 0.00289 -0.00036
O3 0.00089 0.00179 -0.00119
O4 -0.00076 -0.00219 0.00000
O5 -0.00026 -0.00048 -0.00008
O6 -0.00152 0.00422 -0.00116
O7 0.00208 -0.00142 0.00045
O8 -0.02436 -0.01200 -0.00147
O9 -0.00029 0.00016 0.00050
O10 -0.00201 -0.00100 0.00323
O11 0.01670 -0.00749 0.00166
O12 -0.00049 0.00242 0.00221
O13 -0.00043 -0.00002 0.00114
O14 -0.00001 0.00047 0.00236
O15 -0.00797 -0.06240 -0.00239
O16 -0.00192 -0.00221 0.00040
O17 -0.00110 -0.00146 0.00122
O18 0.00604 -0.00455 -0.00267
O19 -0.00051 -0.00095 -0.00102
O20 -0.00063 0.00239 -0.00041
O21 0.00074 -0.00050 0.00058
O22 0.00142 -0.00032 0.00017
O23 0.00059 0.00317 -0.00138
O24 0.00007 -0.00115 -0.00161
Na1 0.00063 -0.00195 0.00087
Na2 -0.00130 -0.00016 0.00091
Na3 0.00096 -0.00086 0.00193
P1 0.00024 0.00209 -0.00138
V1 0.01053 0.07281 0.00169
V2 -0.00006 -0.00484 0.00098
As1 -0.00093 0.00238 -0.00246
Nb1 -0.00064 0.00091 -0.00136
Nb2 0.00027 -0.00025 -0.00264
Cs1 0.00079 -0.00066 -0.00120
Cs2 -0.00030 0.00278 -0.00044
Cs3 -0.00027 0.00082 0.00132
Cs4 0.00007 0.00068 -0.00080
Cs5 0.00142 0.00187 0.00074
Cs6 0.00035 -0.00111 -0.00064
Cs7 0.00041 0.00029 -0.00052
Cs8 -0.00062 -0.00327 0.00065
Cs9 -0.00048 0.00075 -0.00148
Cs10 0.00010 0.00181 0.00149
Cs11 0.00003 -0.00023 -0.00073
Cs12 -0.00014 0.00153 0.00148
Cs13 0.00115 0.00056 -0.00025
Cs14 -0.00005 0.00101 -0.00057
Cs15 -0.00058 0.00138 0.00109

O15 moved by -0.00041 -0.01499 0.00000
O1 0.00089 -0.00213 0.00039
O2 0.00090 -0.00228 -0.00151
O3 0.00098 -0.00021 -0.00019
O4 -0.00016 -0.00410 0.00144
O5 0.00060 -0.00220 -0.00074
O6 0.00144 -0.00403 -0.00057
O7 0.00131 -0.00268 0.00140
O8 0.02396 0.01575 0.00217
O9 -0.00031 -0.00002 0.00032
O10 -0.00199 -0.00136 0.00322
O11 -0.01753 0.00824 -0.00345
O12 -0.00086 0.00088 0.00066
O13 -0.00048 0.00067 0.00120
O14 -0.00003 0.00072 0.00206
O15 0.01270 0.06356 0.00101
O16 -0.00140 0.00043 0.00002
O17 -0.00186 0.00176 0.00015
O18 -0.00614 0.00476 -0.00092
O19 0.00015 0.00135 0.00064
O20 -0.00063 0.00048 -0.00104
O21 0.00067 0.00070 0.00086
O22 0.00079 0.00117 -0.00153
O23 -0.00168 -0.00376 -0.00108
O24 -0.00009 0.00156 -0.00171
Na1 0.00073 -0.00194 0.00124
Na2 -0.00092 0.00043 0.00023
Na3 0.00125 -0.00012 0.00206
P1 -0.00041 -0.00013 -0.00137
V1 -0.01123 -0.07956 0.00055
V2 -0.00222 0.00411 0.00040
As1 -0.00111 0.00504 -0.00208
Nb1 0.00019 -0.00304 -0.00079
Nb2 0.00044 0.00294 -0.00212
Cs1 0.00082 -0.00077 -0.00186
Cs2 0.00139 -0.00283 0.00022
Cs3 -0.00073 0.00099 0.00058
Cs4 0.00009 0.00070 -0.00051
Cs5 -0.00114 -0.00228 0.00121
Cs6 0.00029 -0.00014 -0.00051
Cs7 0.00039 0.00143 -0.00040
Cs8 0.00192 0.00198 0.00112
Cs9 -0.00049 0.00076 -0.00204
Cs10 -0.00161 -0.00160 -0.00028
Cs11 0.00002 -0.00026 -0.00046
Cs12 0.00032 -0.00095 0.00059
Cs13 0.00123 -0.00052 0.00011
Cs14 -0.00077 -0.00078 -0.00002
Cs15 0.00033 -0.00275 0.00135

O15 moved by 0.00404 0.00005 0.01445
O1 0.00194 0.00051 0.00269
O2 -0.00135 -0.00020 0.00234
O3 0.00192 0.00183 -0.00329
O4 -0.00026 -0.00346 0.00188
O5 -0.00120 -0.00118 -0.00097
O6 0.00073 0.00000 -0.00448
O7 0.00047 -0.00180 0.00144
O8 -0.00105 -0.01465 -0.00954
O9 0.00031 -0.00051 0.00315
O10 -0.00295 -0.00158 0.00463
O11 -0.01117 0.01486 -0.02151
O12 -0.00058 0.00263 0.00247
O13 -0.00081 0.00083 0.00235
O14 0.00065 0.00076 0.00554
O15 -0.12611 -0.00091 -0.06285
O16 -0.00211 -0.00101 0.00174
O17 0.00099 0.00035 0.00479
O18 0.02764 0.00275 -0.00038
O19 0.00119 -0.00011 0.00046
O20 0.00010 0.00054 -0.00262
O21 0.00039 -0.00026 0.00191
O22 0.00243 0.00087 -0.00054
O23 0.00071 0.00002 -0.00321
O24 -0.00027 0.00025 -0.00098
Na1 -0.00039 -0.00296 0.00063
Na2 -0.00207 -0.00029 0.00171
Na3 -0.00018 -0.00002 0.00343
P1 0.00090 0.00093 -0.00345
V1 0.11170 -0.00342 0.07750
V2 -0.00284 -0.00026 0.00451
As1 0.00272 0.00364 -0.00360
Nb1 -0.00430 -0.00121 -0.00515
Nb2 -0.00059 0.00143 -0.00538
Cs1 0.00073 -0.00064 -0.00325
Cs2 0.00138 0.00083 0.00258
Cs3 -0.00187 0.00212 0.00038
Cs4 0.00006 0.00071 -0.00216
Cs5 0.00062 -0.00046 0.00365
Cs6 0.00058 -0.00064 -0.00124
Cs7 -0.00036 0.00090 -0.00135
Cs8 0.00094 -0.00145 0.00225
Cs9 -0.00058 0.00091 -0.00304
Cs10 0.00100 0.00050 0.00442
Cs11 0.00004 -0.00027 -0.00191
Cs12 0.00099 -0.00028 0.00364
Cs13 0.00105 0.00016 -0.00216
Cs14 0.00188 0.00008 -0.00090
Cs15 -0.00304 -0.00086 0.00391

O15 moved by -0.00404 -0.00005 -0.01445
O1 0.00025 -0.00041 -0.00115
O2 0.00308 0.00083 -0.00420
O3 -0.00004 -0.00023 0.00190
O4 -0.00067 -0.00282 -0.00045
O5 0.00153 -0.00150 0.00016
O6 -0.00078 0.00017 0.00277
O7 0.00293 -0.00228 0.00040
O8 0.00018 0.01839 0.01037
O9 -0.00092 0.00065 -0.00234
O10 -0.00105 -0.00077 0.00182
O11 0.01006 -0.01376 0.01975
O12 -0.00078 0.00067 0.00040
O13 -0.00010 -0.00018 -0.00002
O14 -0.00069 0.00042 -0.00115
O15 0.12784 0.00140 0.06232
O16 -0.00119 -0.00076 -0.00132
O17 -0.00398 -0.00006 -0.00347
O18 -0.02705 -0.00230 -0.00301
O19 -0.00156 0.00053 -0.00084
O20 -0.00134 0.00234 0.00121
O21 0.00103 0.00046 -0.00047
O22 -0.00023 -0.00003 -0.00082
O23 -0.00178 -0.00061 0.00075
O24 0.00027 0.00016 -0.00234
Na1 0.00174 -0.00096 0.00147
Na2 -0.00016 0.00056 -0.00057
Na3 0.00239 -0.00096 0.00054
P1 -0.00109 0.00103 0.00070
V1 -0.10928 -0.00350 -0.07657
V2 0.00051 -0.00048 -0.00315
As1 -0.00476 0.00377 -0.00095
Nb1 0.00389 -0.00092 0.00303
Nb2 0.00132 0.00126 0.00063
Cs1 0.00088 -0.00079 0.00020
Cs2 -0.00026 -0.00071 -0.00270
Cs3 0.00087 -0.00029 0.00152
Cs4 0.00009 0.00068 0.00086
Cs5 -0.00034 0.00006 -0.00171
Cs6 0.00005 -0.00061 0.00010
Cs7 0.00116 0.00082 0.00042
Cs8 0.00040 0.00018 -0.00047
Cs9 -0.00040 0.00060 -0.00048
Cs10 -0.00255 -0.00021 -0.00315
Cs11 0.00001 -0.00023 0.00073
Cs12 -0.00082 0.00082 -0.00156
Cs13 0.00134 -0.00012 0.00201
Cs14 -0.00273 0.00017 0.00033
Cs15 0.00273 -0.00049 -0.00147

O16 moved by 0.01500 0.00000 0.00000
O1 0.00108 0.00167 0.00049
O2 -0.00014 0.00042 -0.00121
O3 -0.00058 -0.00046 0.00177
O4 0.00315 -0.00576 0.00024
O5 0.00006 -0.00126 0.00002
O6 -0.00282 0.00148 -0.00254
O7 0.00032 -0.00203 0.00178
O8 0.00046 0.00115 0.00100
O9 0.00198 0.00043 0.00086
O10 -0.00437 -0.00140 0.00429
O11 -0.00016 0.00045 -0.00075
O12 0.00317 0.00111 0.00050
O13 0.05368 -0.02384 -0.00152
O14 0.00228 -0.00005 0.00647
O15 0.00193 0.00012 -0.00159
O16 -0.53260 -0.03630 -0.10043
O17 0.00015 0.00019 0.00033
O18 0.00313 -0.00007 -0.00197
O19 -0.00001 0.00061 0.00070
O20 -0.00052 0.00136 -0.00014
O21 0.04313 0.03340 -0.00079
O22 0.00087 0.00004 0.00030
O23 -0.00163 0.00081 -0.00077
O24 0.02242 0.00245 0.03386
Na1 -0.00311 0.00083 -0.00176
Na2 -0.00118 0.00022 0.00009
Na3 0.00105 -0.00060 0.00154
P1 0.40419 0.02535 0.06582
V1 -0.00064 -0.00284 0.00102
V2 0.00204 -0.00067 -0.00103
As1 0.00032 0.00333 -0.00332
Nb1 -0.00199 -0.00112 -0.00402
Nb2 -0.00402 0.00168 -0.00140
Cs1 -0.00075 0.00016 0.00133
Cs2 0.00062 0.00007 -0.00001
Cs3 -0.00393 -0.00116 -0.00170
Cs4 -0.00196 -0.00018 0.00181
Cs5 0.00022 -0.00023 0.00116
Cs6 0.00268 0.00025 -0.00073
Cs7 -0.00021 0.00085 -0.00092
Cs8 -0.00009 -0.00080 0.00079
Cs9 0.00487 -0.00007 0.00026
Cs10 0.00336 0.00099 0.00022
Cs11 0.00332 -0.00050 -0.00065
Cs12 0.00416 0.00029 0.00210
Cs13 -0.00398 -0.00005 0.00052
Cs14 -0.00006 0.00009 -0.00049
Cs15 0.00010 -0.00047 -0.00150

O16 moved by -0.01500 0.00000 0.00000
O1 0.00105 -0.00156 0.00105
O2 0.00186 0.00019 -0.00062
O3 0.00249 0.00205 -0.00318
O4 -0.00411 -0.00060 0.00121
O5 0.00025 -0.00142 -0.00086
O6 0.00281 -0.00131 0.00081
O7 0.00307 -0.00204 0.00005
O8 -0.00118 0.00232 -0.00030
O9 -0.00261 -0.00028 -0.00001
O10 0.00039 -0.00095 0.00215
O11 -0.00083 0.00069 -0.00121
O12 -0.00456 0.00225 0.00239
O13 -0.05603 0.02537 0.00398
O14 -0.00235 0.00122 -0.00201
O15 0.00026 0.00068 -0.00017
O16 0.57885 0.03864 0.11294
O17 -0.00310 0.00010 0.00106
O18 -0.00319 0.00049 -0.00123
O19 -0.00035 -0.00019 -0.00109
O20 -0.00071 0.00152 -0.00130
O21 -0.04260 -0.03418 0.00226
O22 0.00135 0.00079 -0.00166
O23 0.00059 -0.00142 -0.00170
O24 -0.02249 -0.00210 -0.03778
Na1 0.00442 -0.00476 0.00388
Na2 -0.00107 0.00003 0.00109
Na3 0.00113 -0.00036 0.00247
P1 -0.45192 -0.02737 -0.08021
V1 0.00276 -0.00398 0.00118
V2 -0.00443 -0.00005 0.00242
As1 -0.00234 0.00408 -0.00121
Nb1 0.00153 -0.00101 0.00185
Nb2 0.00486 0.00100 -0.00340
Cs1 0.00235 -0.00161 -0.00443
Cs2 0.00055 0.00020 0.00001
Cs3 0.00291 0.00302 0.00361
Cs4 0.00211 0.00158 -0.00316
Cs5 0.00012 -0.00039 0.00099
Cs6 -0.00210 -0.00150 -0.00042
Cs7 0.00102 0.00087 0.00000
Cs8 0.00144 -0.00049 0.00099
Cs9 -0.00585 0.00158 -0.00378
Cs10 -0.00484 -0.00084 0.00082
Cs11 -0.00325 0.00002 -0.00051
Cs12 -0.00391 0.00033 -0.00016
Cs13 0.00685 0.00012 -0.00066
Cs14 -0.00075 0.00016 -0.00006
Cs15 -0.00045 -0.00089 0.00395

O16 moved by 0.00041 0.01499 0.00000
O1 0.00254 0.00500 0.00127
O2 0.00092 0.00123 -0.00145
O3 0.00064 0.00177 -0.00134
O4 -0.00057 0.00044 0.00094
O5 0.00018 -0.00090 -0.00071
O6 -0.00103 0.00230 -0.00180
O7 0.00080 -0.00053 0.00192
O8 -0.00012 0.00097 0.00060
O9 0.00000 0.00229 0.00017
O10 -0.00097 0.00203 0.00158
O11 -0.00045 0.00039 -0.00104
O12 -0.00105 0.00348 0.00197
O13 -0.04303 -0.00304 0.00334
O14 -0.00055 -0.00222 0.00150
O15 0.00131 -0.00094 -0.00108
O16 -0.05527 -0.10949 -0.00209
O17 -0.00145 -0.00042 0.00058
O18 0.00052 -0.00080 -0.00210
O19 0.00035 -0.00071 0.00017
O20 -0.00067 0.00151 -0.00091
O21 0.05350 0.01111 -0.00174
O22 0.00096 0.00026 -0.00083
O23 -0.00041 0.00127 -0.00052
O24 0.00223 -0.01872 -0.00009
Na1 0.00116 -0.00194 0.00265
Na2 -0.00115 0.00010 0.00042
Na3 0.00108 -0.00056 0.00203
P1 0.03904 0.10276 0.00748
V1 0.00071 -0.00233 0.00152
V2 -0.00039 -0.00218 0.00101
As1 -0.00077 0.00126 -0.00113
Nb1 -0.00039 0.00041 -0.00039
Nb2 -0.00072 -0.00512 -0.00326
Cs1 0.00129 -0.00083 -0.00288
Cs2 0.00060 0.00007 -0.00013
Cs3 -0.00139 0.00054 -0.00092
Cs4 -0.00082 0.00009 0.00100
Cs5 0.00018 -0.00030 0.00125
Cs6 0.00093 -0.00640 -0.00067
Cs7 0.00042 -0.00010 -0.00030
Cs8 0.00037 -0.00113 0.00108
Cs9 -0.00065 0.00924 -0.00682
Cs10 0.00046 0.00260 -0.00191
Cs11 0.00046 0.00331 0.00154
Cs12 0.00080 0.00043 -0.00084
Cs13 0.00092 0.00335 -0.00014
Cs14 -0.00046 0.00069 -0.00006
Cs15 -0.00006 -0.00028 0.00113

O16 moved by -0.00041 -0.01499 0.00000
O1 -0.00033 -0.00487 0.00025
O2 0.00078 -0.00061 -0.00037
O3 0.00124 -0.00019 -0.00003
O4 -0.00034 -0.00673 0.00049
O5 0.00013 -0.00178 -0.00011
O6 0.00097 -0.00212 0.00005
O7 0.00256 -0.00355 -0.00007
O8 -0.00059 0.00251 0.00011
O9 -0.00059 -0.00216 0.00065
O10 -0.00307 -0.00440 0.00488
O11 -0.00054 0.00073 -0.00090
O12 -0.00029 -0.00019 0.00091
O13 0.04198 0.00346 -0.00089
O14 0.00053 0.00340 0.00293
O15 0.00091 0.00173 -0.00070
O16 0.04981 0.10741 0.00109
O17 -0.00149 0.00072 0.00080
O18 -0.00053 0.00122 -0.00103
O19 -0.00069 0.00111 -0.00054
O20 -0.00055 0.00138 -0.00051
O21 -0.05291 -0.01099 0.00335
O22 0.00127 0.00059 -0.00052
O23 -0.00064 -0.00185 -0.00194
O24 -0.00181 0.01919 -0.00289
Na1 0.00014 -0.00194 -0.00059
Na2 -0.00110 0.00016 0.00074
Na3 0.00110 -0.00041 0.00196
P1 -0.03683 -0.09995 -0.00983
V1 0.00136 -0.00449 0.00063
V2 -0.00194 0.00144 0.00035
As1 -0.00120 0.00614 -0.00344
Nb1 -0.00011 -0.00254 -0.00178
Nb2 0.00140 0.00781 -0.00149
Cs1 0.00031 -0.00060 -0.00016
Cs2 0.00057 0.00020 0.00013
Cs3 0.00034 0.00127 0.00279
Cs4 0.00097 0.00128 -0.00230
Cs5 0.00016 -0.00031 0.00090
Cs6 -0.00026 0.00514 -0.00048
Cs7 0.00036 0.00182 -0.00064
Cs8 0.00096 -0.00016 0.00069
Cs9 -0.00019 -0.00819 0.00377
Cs10 -0.00182 -0.00237 0.00278
Cs11 -0.00034 -0.00365 -0.00249
Cs12 -0.00052 0.00014 0.00272
Cs13 0.00147 -0.00332 -0.00002
Cs14 -0.00036 -0.00044 -0.00050
Cs15 -0.00028 -0.00108 0.00128

O16 moved by 0.00404 0.00005 0.01445
O1 0.00121 0.00001 -0.00366
O2 -0.00047 0.00051 0.00056
O3 0.00099 -0.00079 -0.00008
O4 0.00116 -0.00353 -0.00234
O5 0.00047 -0.00085 0.00230
O6 0.00068 -0.00063 0.00118
O7 0.00012 -0.00180 0.00364
O8 -0.00036 0.00265 0.00187
O9 0.00135 0.00130 -0.00282
O10 -0.00511 -0.00166 0.00656
O11 -0.00073 -0.00055 0.00159
O12 0.00073 0.00022 -0.00206
O13 0.00085 -0.00175 -0.01885
O14 0.00337 0.00033 0.00741
O15 -0.00003 0.00054 0.00083
O16 -0.24902 -0.00970 -0.15274
O17 0.00000 0.00006 0.00191
O18 0.00204 0.00052 -0.00020
O19 0.00010 0.00079 0.00229
O20 0.00043 0.00195 0.00234
O21 0.00277 0.00305 -0.01962
O22 0.00063 -0.00048 0.00194
O23 -0.00046 0.00064 0.00003
O24 0.05971 0.00302 0.03581
Na1 -0.00240 0.00124 0.00221
Na2 -0.00128 0.00030 -0.00129
Na3 0.00091 -0.00054 0.00036
P1 0.17912 0.01435 0.13150
V1 0.00188 -0.00352 -0.00231
V2 -0.00226 -0.00095 -0.00206
As1 0.00067 0.00299 -0.00702
Nb1 -0.00169 -0.00080 -0.00707
Nb2 -0.00195 0.00170 0.00421
Cs1 0.00110 -0.00079 -0.00124
Cs2 0.00071 0.00000 -0.00189
Cs3 -0.00303 -0.00164 0.00131
Cs4 -0.00010 0.00066 0.00000
Cs5 0.00026 -0.00022 -0.00085
Cs6 0.00125 -0.00041 0.00176
Cs7 -0.00039 0.00076 -0.00224
Cs8 0.00079 -0.00049 0.00021
Cs9 0.00227 -0.00563 0.00523
Cs10 0.00049 -0.00070 0.00644
Cs11 0.00150 0.00256 0.00410
Cs12 0.00280 -0.00218 0.00266
Cs13 -0.00050 0.00000 0.00353
Cs14 -0.00004 0.00004 -0.00225
Cs15 -0.00052 -0.00057 -0.00319

O16 moved by -0.00404 -0.00005 -0.01445
O1 0.00096 0.00009 0.00516
O2 0.00216 0.00011 -0.00239
O3 0.00090 0.00239 -0.00129
O4 -0.00207 -0.00274 0.00377
O5 -0.00016 -0.00183 -0.00312
O6 -0.00071 0.00080 -0.00291
O7 0.00323 -0.00227 -0.00179
O8 -0.00035 0.00082 -0.00116
O9 -0.00192 -0.00115 0.00360
O10 0.00106 -0.00069 -0.00009
O11 -0.00027 0.00168 -0.00353
O12 -0.00207 0.00308 0.00496
O13 -0.00117 0.00222 0.02128
O14 -0.00337 0.00084 -0.00298
O15 0.00224 0.00025 -0.00260
O16 0.25535 0.00860 0.15337
O17 -0.00293 0.00024 -0.00053
O18 -0.00211 -0.00010 -0.00294
O19 -0.00044 -0.00039 -0.00267
O20 -0.00165 0.00094 -0.00376
O21 -0.00080 -0.00256 0.02118
O22 0.00160 0.00132 -0.00330
O23 -0.00058 -0.00124 -0.00248
O24 -0.06156 -0.00270 -0.04052
Na1 0.00372 -0.00516 -0.00018
Na2 -0.00097 -0.00005 0.00244
Na3 0.00128 -0.00042 0.00363
P1 -0.18851 -0.01314 -0.13358
V1 0.00023 -0.00329 0.00446
V2 -0.00010 0.00023 0.00342
As1 -0.00264 0.00441 0.00246
Nb1 0.00118 -0.00133 0.00489
Nb2 0.00266 0.00098 -0.00893
Cs1 0.00050 -0.00064 -0.00178
Cs2 0.00046 0.00027 0.00188
Cs3 0.00201 0.00350 0.00053
Cs4 0.00024 0.00071 -0.00127
Cs5 0.00008 -0.00039 0.00299
Cs6 -0.00061 -0.00083 -0.00291
Cs7 0.00117 0.00095 0.00130
Cs8 0.00055 -0.00080 0.00155
Cs9 -0.00315 0.00675 -0.00850
Cs10 -0.00186 0.00102 -0.00557
Cs11 -0.00136 -0.00276 -0.00495
Cs12 -0.00257 0.00276 -0.00080
Cs13 0.00294 0.00004 -0.00371
Cs14 -0.00076 0.00021 0.00169
Cs15 0.00018 -0.00078 0.00565

O17 moved by 0.01500 0.00000 0.00000
O1 0.00064 0.00005 0.00148
O2 0.00091 -0.00103 -0.00150
O3 0.00110 0.00076 -0.00105
O4 -0.00133 -0.00243 0.00082
O5 0.00319 -0.00188 0.00007
O6 -0.00385 0.00021 0.00132
O7 0.00580 0.00087 0.00031
O8 0.00130 0.00139 0.00178
O9 -0.00345 0.00066 0.00025
O10 0.00056 -0.00119 0.00137
O11 0.00133 0.00162 0.00140
O12 -0.00090 0.00149 0.00192
O13 0.00044 -0.00029 0.00003
O14 0.00173 0.00492 0.05673
O15 0.00164 0.00076 0.00151
O16 -0.00004 -0.00091 0.00127
O17 -0.40733 0.01979 -0.04952
O18 0.00095 0.00069 0.00105
O19 0.01223 -0.04866 -0.01952
O20 -0.00172 -0.00007 -0.00448
O21 0.00181 0.00023 0.00017
O22 0.02656 0.03894 -0.02995
O23 -0.00141 0.00072 -0.00220
O24 0.00037 0.00022 -0.00205
Na1 0.00056 -0.00185 0.00094
Na2 -0.00595 0.00132 0.00252
Na3 -0.00259 -0.00159 0.00426
P1 -0.00234 0.00114 -0.00109
V1 -0.00148 -0.00367 -0.00289
V2 0.00291 -0.00072 0.00279
As1 -0.00476 0.00335 -0.00165
Nb1 0.35444 -0.01559 0.03971
Nb2 0.00150 0.00117 -0.00227
Cs1 0.00543 -0.00196 0.00062
Cs2 0.00572 0.00139 -0.00132
Cs3 -0.00075 0.00088 0.00076
Cs4 0.00469 0.00043 0.00198
Cs5 0.00571 -0.00145 0.00070
Cs6 -0.00029 -0.00066 -0.00033
Cs7 0.00211 0.00043 -0.00158
Cs8 -0.00001 -0.00063 0.00041
Cs9 -0.00382 -0.00114 -0.00311
Cs10 -0.00053 0.00011 -0.00009
Cs11 -0.00298 0.00179 -0.00201
Cs12 0.00032 0.00026 0.00025
Cs13 0.00247 0.00044 -0.00218
Cs14 -0.00113 0.00025 -0.00146
Cs15 0.00023 -0.00058 0.00385

O17 moved by -0.01500 0.00000 0.00000
O1 0.00155 0.00006 0.00005
O2 0.00071 0.00167 -0.00031
O3 0.00080 0.00084 -0.00035
O4 0.00041 -0.00387 0.00062
O5 -0.00293 -0.00083 -0.00090
O6 0.00389 -0.00004 -0.00311
O7 -0.00250 -0.00489 0.00152
O8 -0.00206 0.00209 -0.00104
O9 0.00289 -0.00053 0.00059
O10 -0.00462 -0.00118 0.00508
O11 -0.00237 -0.00049 -0.00328
O12 -0.00047 0.00183 0.00098
O13 -0.00136 0.00095 0.00233
O14 -0.00139 -0.00385 -0.05352
O15 0.00049 0.00003 -0.00333
O16 -0.00329 -0.00087 -0.00087
O17 0.43329 -0.02137 0.05515
O18 -0.00100 -0.00027 -0.00420
O19 -0.01252 0.05022 0.01961
O20 0.00052 0.00297 0.00310
O21 -0.00041 -0.00004 0.00128
O22 -0.02445 -0.03898 0.02925
O23 0.00039 -0.00134 -0.00026
O24 -0.00036 0.00019 -0.00126
Na1 0.00076 -0.00207 0.00114
Na2 0.00373 -0.00111 -0.00139
Na3 0.00478 0.00067 -0.00032
P1 0.00218 0.00081 -0.00167
V1 0.00367 -0.00314 0.00502
V2 -0.00536 0.00000 -0.00143
As1 0.00291 0.00404 -0.00290
Nb1 -0.38504 0.01523 -0.04613
Nb2 -0.00078 0.00152 -0.00251
Cs1 -0.00381 0.00058 -0.00374
Cs2 -0.00452 -0.00120 0.00141
Cs3 -0.00028 0.00097 0.00111
Cs4 -0.00452 0.00090 -0.00339
Cs5 -0.00536 0.00091 0.00151
Cs6 0.00093 -0.00059 -0.00083
Cs7 -0.00137 0.00128 0.00066
Cs8 0.00137 -0.00066 0.00136
Cs9 0.00287 0.00269 -0.00037
Cs10 -0.00093 -0.00001 0.00118
Cs11 0.00305 -0.00233 0.00086
Cs12 -0.00009 0.00041 0.00174
Cs13 -0.00010 -0.00040 0.00202
Cs14 0.00129 -0.00006 0.00096
Cs15 -0.00062 -0.00078 -0.00141

O17 moved by 0.00041 0.01499 0.00000
O1 0.00103 0.00023 0.00070
O2 -0.00023 0.00587 -0.00089
O3 0.00101 0.00091 -0.00080
O4 0.00033 -0.00228 0.00140
O5 -0.00041 0.00027 -0.00002
O6 -0.00021 0.00286 -0.00020
O7 0.00292 0.00112 0.00107
O8 -0.00072 0.00028 -0.00049
O9 -0.00130 0.00241 -0.00057
O10 -0.00265 0.00052 0.00303
O11 0.00003 -0.00060 -0.00004
O12 -0.00072 0.00179 0.00138
O13 0.00052 -0.00100 -0.00040
O14 0.00161 -0.00333 0.00055
O15 0.00127 -0.00121 -0.00064
O16 -0.00155 -0.00146 0.00014
O17 0.00641 -0.04989 0.00565
O18 -0.00006 0.00011 -0.00166
O19 -0.01638 -0.01024 -0.00484
O20 -0.00083 0.00217 -0.00038
O21 0.00006 -0.00122 0.00159
O22 0.01309 -0.01092 0.00614
O23 -0.00002 0.00062 -0.00182
O24 0.00011 -0.00039 -0.00186
Na1 0.00069 -0.00202 0.00119
Na2 -0.00130 -0.00018 0.00040
Na3 0.00112 -0.00067 0.00224
P1 -0.00056 0.00347 -0.00113
V1 0.00089 -0.00142 0.00083
V2 -0.00113 -0.00164 0.00082
As1 0.00073 -0.00186 -0.00242
Nb1 -0.00621 0.06065 -0.00277
Nb2 0.00023 -0.00004 -0.00169
Cs1 0.00188 0.00149 -0.00287
Cs2 0.00093 0.00229 0.00020
Cs3 -0.00049 0.00098 0.00089
Cs4 0.00031 0.00082 -0.00286
Cs5 -0.00068 0.00217 0.00028
Cs6 0.00025 -0.00131 -0.00048
Cs7 -0.00027 -0.00179 -0.00059
Cs8 0.00061 -0.00117 0.00079
Cs9 -0.00047 0.00080 -0.00212
Cs10 -0.00074 0.00004 0.00039
Cs11 -0.00004 -0.00044 -0.00024
Cs12 0.00007 0.00044 0.00135
Cs13 0.00135 0.00068 0.00005
Cs14 -0.00053 0.00204 -0.00021
Cs15 0.00003 0.00001 0.00096

O17 moved by -0.00041 -0.01499 0.00000
O1 0.00115 -0.00012 0.00085
O2 0.00196 -0.00529 -0.00095
O3 0.00089 0.00068 -0.00059
O4 -0.00127 -0.00400 0.00005
O5 0.00076 -0.00295 -0.00081
O6 0.00012 -0.00267 -0.00150
O7 0.00050 -0.00520 0.00076
O8 0.00002 0.00319 0.00118
O9 0.00066 -0.00226 0.00139
O10 -0.00133 -0.00287 0.00340
O11 -0.00101 0.00172 -0.00191
O12 -0.00065 0.00152 0.00152
O13 -0.00141 0.00163 0.00273
O14 -0.00161 0.00458 0.00437
O15 0.00095 0.00200 -0.00113
O16 -0.00173 -0.00032 0.00029
O17 -0.01174 0.05020 -0.00486
O18 0.00002 0.00032 -0.00148
O19 0.01583 0.01028 0.00437
O20 -0.00041 0.00070 -0.00107
O21 0.00137 0.00142 -0.00015
O22 -0.01093 0.01213 -0.00765
O23 -0.00104 -0.00121 -0.00065
O24 -0.00010 0.00080 -0.00145
Na1 0.00064 -0.00190 0.00089
Na2 -0.00097 0.00045 0.00078
Na3 0.00104 -0.00032 0.00179
P1 0.00034 -0.00150 -0.00163
V1 0.00119 -0.00539 0.00133
V2 -0.00118 0.00091 0.00057
As1 -0.00281 0.00927 -0.00212
Nb1 0.00833 -0.06305 0.00081
Nb2 0.00054 0.00272 -0.00307
Cs1 -0.00021 -0.00276 -0.00036
Cs2 0.00028 -0.00220 -0.00001
Cs3 -0.00053 0.00086 0.00099
Cs4 -0.00012 0.00047 0.00150
Cs5 0.00106 -0.00251 0.00206
Cs6 0.00036 0.00006 -0.00067
Cs7 0.00111 0.00352 -0.00035
Cs8 0.00072 -0.00012 0.00098
Cs9 -0.00053 0.00069 -0.00142
Cs10 -0.00072 0.00007 0.00068
Cs11 0.00007 -0.00003 -0.00096
Cs12 0.00016 0.00022 0.00061
Cs13 0.00105 -0.00063 -0.00024
Cs14 -0.00042 -0.00177 -0.00035
Cs15 -0.00037 -0.00136 0.00151

O17 moved by 0.00404 0.00005 0.01445
O1 0.00165 0.00026 0.00210
O2 0.00106 -0.00002 -0.00540
O3 0.00018 0.00015 0.00159
O4 -0.00021 -0.00292 0.00240
O5 0.00148 -0.00239 -0.00286
O6 -0.00389 -0.00021 0.00266
O7 0.00269 -0.00151 -0.00190
O8 0.00126 0.00132 0.00126
O9 0.00108 -0.00077 0.00291
O10 -0.00151 -0.00046 0.00037
O11 0.00120 0.00119 -0.00062
O12 -0.00136 0.00246 0.00379
O13 -0.00111 0.00089 0.00305
O14 0.02161 0.00080 0.01268
O15 0.00425 0.00093 0.00309
O16 -0.00156 -0.00099 0.00183
O17 -0.16356 0.01188 -0.06787
O18 0.00111 0.00092 0.00226
O19 -0.00095 -0.02232 -0.01437
O20 -0.00178 0.00106 -0.00266
O21 0.00025 -0.00044 0.00267
O22 0.00258 0.02042 -0.02135
O23 -0.00155 -0.00014 -0.00054
O24 0.00008 0.00017 0.00114
Na1 0.00059 -0.00198 -0.00029
Na2 -0.00296 0.00044 0.00224
Na3 -0.00013 -0.00080 0.00350
P1 0.00046 0.00096 -0.00496
V1 -0.00369 -0.00412 -0.00281
V2 0.00318 0.00002 -0.00008
As1 -0.00234 0.00409 0.00281
Nb1 0.13561 -0.00728 0.07802
Nb2 -0.00001 0.00080 -0.00613
Cs1 0.00147 -0.00166 0.00267
Cs2 0.00197 -0.00035 0.00284
Cs3 -0.00053 0.00101 -0.00072
Cs4 0.00215 -0.00151 0.00056
Cs5 0.00150 0.00003 0.00362
Cs6 0.00052 -0.00065 -0.00182
Cs7 0.00089 0.00069 0.00102
Cs8 -0.00008 -0.00064 -0.00025
Cs9 -0.00165 -0.00007 -0.00249
Cs10 -0.00060 0.00003 -0.00126
Cs11 -0.00099 0.00071 -0.00103
Cs12 0.00017 0.00032 -0.00100
Cs13 0.00125 0.00027 -0.00244
Cs14 -0.00128 0.00023 0.00139
Cs15 0.00149 -0.00085 0.00038

O17 moved by -0.00404 -0.00005 -0.01445
O1 0.00054 -0.00016 -0.00055
O2 0.00065 0.00064 0.00355
O3 0.00171 0.00144 -0.00297
O4 -0.00072 -0.00337 -0.00095
O5 -0.00115 -0.00030 0.00200
O6 0.00382 0.00038 -0.00437
O7 0.00070 -0.00258 0.00373
O8 -0.00196 0.00214 -0.00056
O9 -0.00169 0.00090 -0.00207
O10 -0.00250 -0.00190 0.00608
O11 -0.00218 -0.00005 -0.00136
O12 -0.00001 0.00086 -0.00088
O13 0.00021 -0.00023 -0.00070
O14 -0.02217 0.00041 -0.00812
O15 -0.00199 -0.00013 -0.00481
O16 -0.00174 -0.00079 -0.00140
O17 0.16323 -0.01175 0.06795
O18 -0.00115 -0.00049 -0.00538
O19 0.00074 0.02261 0.01388
O20 0.00054 0.00182 0.00120
O21 0.00117 0.00063 -0.00122
O22 -0.00021 -0.01956 0.01988
O23 0.00049 -0.00046 -0.00192
O24 -0.00006 0.00024 -0.00443
Na1 0.00074 -0.00194 0.00236
Na2 0.00069 -0.00017 -0.00105
Na3 0.00230 -0.00018 0.00053
P1 -0.00066 0.00100 0.00217
V1 0.00571 -0.00271 0.00495
V2 -0.00550 -0.00075 0.00147
As1 0.00033 0.00333 -0.00733
Nb1 -0.13861 0.00539 -0.07888
Nb2 0.00076 0.00188 0.00134
Cs1 0.00019 0.00039 -0.00586
Cs2 -0.00076 0.00042 -0.00263
Cs3 -0.00049 0.00083 0.00258
Cs4 -0.00198 0.00279 -0.00202
Cs5 -0.00112 -0.00050 -0.00135
Cs6 0.00010 -0.00060 0.00067
Cs7 -0.00009 0.00103 -0.00195
Cs8 0.00142 -0.00065 0.00201
Cs9 0.00066 0.00158 -0.00104
Cs10 -0.00087 0.00007 0.00232
Cs11 0.00103 -0.00121 -0.00017
Cs12 0.00006 0.00034 0.00295
Cs13 0.00114 -0.00023 0.00225
Cs14 0.00048 0.00001 -0.00196
Cs15 -0.00181 -0.00050 0.00207

O18 moved by 0.01500 0.00000 0.00000
O1 -0.00006 -0.00050 -0.00017
O2 0.00085 0.00023 0.00000
O3 0.00424 0.00288 -0.00327
O4 -0.00148 -0.00328 0.00123
O5 0.00012 -0.00105 0.00039
O6 0.00257 -0.00073 -0.00094
O7 0.00171 -0.00231 0.00195
O8 -0.01660 0.01849 -0.00556
O9 -0.00016 -0.00019 0.00156
O10 -0.00223 -0.00144 0.00430
O11 -0.01744 -0.01715 0.00060
O12 -0.00342 0.00373 0.00301
O13 0.00030 0.00067 0.00357
O14 0.00013 0.00064 0.00357
O15 0.01554 0.00600 0.02311
O16 0.00152 -0.00045 0.00150
O17 -0.00049 0.00008 0.00159
O18 -0.10038 -0.03156 -0.11842
O19 -0.00033 0.00030 -0.00029
O20 -0.00122 0.00139 -0.00200
O21 0.00126 -0.00081 0.00267
O22 0.00070 0.00014 -0.00076
O23 0.00028 -0.00102 -0.00235
O24 0.00763 -0.00113 0.00375
Na1 0.00562 -0.00192 0.00157
Na2 0.00002 0.00066 0.00026
Na3 0.00241 -0.00106 0.00179
P1 -0.00344 0.00139 -0.00870
V1 0.10773 0.02274 0.09002
V2 -0.00414 -0.00078 0.00380
As1 -0.00097 0.00405 -0.00382
Nb1 -0.00087 -0.00092 -0.00200
Nb2 0.00248 0.00127 -0.00368
Cs1 0.00071 -0.00072 -0.00246
Cs2 -0.00070 -0.00094 -0.00080
Cs3 0.00237 0.00100 0.00197
Cs4 0.00007 0.00076 -0.00149
Cs5 -0.00117 0.00079 -0.00003
Cs6 -0.00052 -0.00072 -0.00106
Cs7 0.00037 0.00082 -0.00085
Cs8 0.00306 -0.00131 0.00293
Cs9 -0.00057 0.00091 -0.00228
Cs10 -0.00186 0.00226 0.00300
Cs11 0.00002 -0.00034 -0.00117
Cs12 -0.00228 -0.00137 0.00270
Cs13 0.00332 0.00033 -0.00183
Cs14 -0.00010 -0.00015 -0.00177
Cs15 -0.00459 0.00029 0.00490

O18 moved by -0.01500 0.00000 0.00000
O1 0.00225 0.00061 0.00171
O2 0.00086 0.00038 -0.00182
O3 -0.00232 -0.00124 0.00183
O4 0.00055 -0.00301 0.00021
O5 0.00020 -0.00163 -0.00121
O6 -0.00259 0.00091 -0.00081
O7 0.00166 -0.00177 -0.00009
O8 0.01579 -0.01490 0.00641
O9 -0.00044 0.00032 -0.00072
O10 -0.00179 -0.00092 0.00216
O11 0.01637 0.01823 -0.00230
O12 0.00204 -0.00043 -0.00013
O13 -0.00120 -0.00001 -0.00120
O14 -0.00016 0.00054 0.00086
O15 -0.01332 -0.00539 -0.02557
O16 -0.00479 -0.00132 -0.00104
O17 -0.00245 0.00021 -0.00020
O18 0.09922 0.03207 0.11644
O19 -0.00002 0.00011 -0.00010
O20 -0.00002 0.00150 0.00054
O21 0.00016 0.00099 -0.00119
O22 0.00152 0.00070 -0.00061
O23 -0.00133 0.00041 -0.00013
O24 -0.00751 0.00151 -0.00696
Na1 -0.00386 -0.00163 0.00082
Na2 -0.00224 -0.00039 0.00090
Na3 -0.00021 0.00008 0.00220
P1 0.00324 0.00058 0.00582
V1 -0.10479 -0.02993 -0.08917
V2 0.00176 0.00004 -0.00237
As1 -0.00104 0.00337 -0.00075
Nb1 0.00039 -0.00121 -0.00016
Nb2 -0.00174 0.00141 -0.00110
Cs1 0.00089 -0.00072 -0.00061
Cs2 0.00185 0.00120 0.00080
Cs3 -0.00333 0.00077 -0.00004
Cs4 0.00009 0.00063 0.00017
Cs5 0.00149 -0.00140 0.00218
Cs6 0.00114 -0.00053 -0.00010
Cs7 0.00042 0.00090 -0.00008
Cs8 -0.00171 0.00005 -0.00113
Cs9 -0.00041 0.00061 -0.00125
Cs10 0.00021 -0.00208 -0.00187
Cs11 0.00003 -0.00016 -0.00003
Cs12 0.00249 0.00204 -0.00072
Cs13 -0.00091 -0.00028 0.00166
Cs14 -0.00072 0.00039 0.00119
Cs15 0.00428 -0.00163 -0.00243

O18 moved by 0.00041 0.01499 0.00000
O1 -0.00046 0.00081 0.00091
O2 0.00079 0.00031 -0.00034
O3 0.00290 0.00467 -0.00275
O4 0.00075 0.00023 -0.00100
O5 0.00014 -0.00086 -0.00037
O6 -0.00120 0.00111 -0.00190
O7 0.00172 -0.00228 0.00161
O8 0.00397 0.00938 0.02037
O9 0.00012 -0.00032 0.00249
O10 -0.00219 -0.00131 0.00380
O11 -0.01529 -0.02296 -0.00839
O12 -0.00245 0.01001 0.00899
O13 0.00031 -0.00061 0.00204
O14 0.00006 0.00060 0.00356
O15 0.01571 -0.00449 -0.00151
O16 -0.00184 -0.00188 0.00064
O17 -0.00096 0.00003 0.00132
O18 -0.03488 -0.08774 -0.09824
O19 -0.00033 0.00012 0.00011
O20 -0.00045 0.00124 -0.00174
O21 -0.00003 -0.00136 0.00033
O22 0.00070 0.00025 -0.00016
O23 -0.00161 0.00310 -0.00064
O24 0.00031 -0.00289 -0.00141
Na1 0.00118 0.00263 0.00144
Na2 -0.00074 0.00083 0.00059
Na3 0.00192 -0.00179 0.00159
P1 0.00009 0.00359 -0.00211
V1 0.03104 0.09197 0.07860
V2 -0.00140 -0.00414 0.00331
As1 -0.00084 0.00405 -0.00306
Nb1 -0.00040 -0.00084 -0.00239
Nb2 0.00257 -0.00389 -0.00645
Cs1 0.00062 -0.00058 -0.00226
Cs2 -0.00030 -0.00124 -0.00071
Cs3 -0.00118 0.00677 0.00266
Cs4 -0.00006 0.00062 -0.00105
Cs5 -0.00005 0.00049 0.00118
Cs6 0.00030 -0.00174 -0.00077
Cs7 0.00039 0.00076 -0.00083
Cs8 0.00095 -0.00714 0.00395
Cs9 -0.00034 0.00067 -0.00206
Cs10 0.00154 0.00122 0.00073
Cs11 0.00015 -0.00016 -0.00127
Cs12 -0.00157 -0.00105 0.00239
Cs13 0.00162 0.00250 -0.00180
Cs14 -0.00033 0.00004 -0.00178
Cs15 -0.00093 0.00123 0.00236

O18 moved by -0.00041 -0.01499 0.00000
O1 0.00262 -0.00071 0.00062
O2 0.00091 0.00031 -0.00148
O3 -0.00095 -0.00305 0.00131
O4 -0.00168 -0.00650 0.00245
O5 0.00018 -0.00182 -0.00047
O6 0.00116 -0.00094 0.00015
O7 0.00165 -0.00181 0.00025
O8 -0.00487 -0.00572 -0.02019
O9 -0.00072 0.00044 -0.00162
O10 -0.00182 -0.00105 0.00266
O11 0.01435 0.02396 0.00654
O12 0.00106 -0.00661 -0.00598
O13 -0.00121 0.00125 0.00030
O14 -0.00009 0.00058 0.00088
O15 -0.01315 0.00527 -0.00026
O16 -0.00146 0.00010 -0.00023
O17 -0.00198 0.00027 0.00008
O18 0.03424 0.08723 0.09527
O19 -0.00002 0.00028 -0.00049
O20 -0.00078 0.00163 0.00027
O21 0.00145 0.00156 0.00111
O22 0.00152 0.00060 -0.00120
O23 0.00057 -0.00366 -0.00185
O24 -0.00030 0.00330 -0.00193
Na1 0.00046 -0.00632 0.00085
Na2 -0.00150 -0.00056 0.00058
Na3 0.00027 0.00080 0.00241
P1 -0.00030 -0.00163 -0.00064
V1 -0.02912 -0.09784 -0.07662
V2 -0.00099 0.00339 -0.00187
As1 -0.00115 0.00337 -0.00150
Nb1 -0.00008 -0.00129 0.00021
Nb2 -0.00178 0.00655 0.00161
Cs1 0.00099 -0.00085 -0.00081
Cs2 0.00147 0.00147 0.00071
Cs3 0.00039 -0.00541 -0.00065
Cs4 0.00022 0.00076 -0.00028
Cs5 0.00038 -0.00107 0.00096
Cs6 0.00032 0.00049 -0.00040
Cs7 0.00040 0.00096 -0.00011
Cs8 0.00041 0.00589 -0.00215
Cs9 -0.00064 0.00084 -0.00147
Cs10 -0.00304 -0.00105 0.00038
Cs11 -0.00010 -0.00033 0.00007
Cs12 0.00180 0.00169 -0.00040
Cs13 0.00078 -0.00245 0.00161
Cs14 -0.00048 0.00020 0.00119
Cs15 0.00060 -0.00257 0.00009

O18 moved by 0.00404 0.00005 0.01445
O1 -0.00224 0.00026 0.00016
O2 0.00111 -0.00003 0.00255
O3 0.00461 0.00432 -0.00879
O4 -0.00155 -0.00600 0.00199
O5 0.00047 -0.00022 0.00308
O6 0.00203 0.00016 -0.00398
O7 0.00195 -0.00314 0.00533
O8 -0.02115 0.04840 0.00307
O9 0.00065 -0.00048 0.00608
O10 -0.00286 -0.00223 0.00760
O11 -0.01515 -0.02919 0.03391
O12 -0.00316 0.01156 0.00545
O13 0.00186 0.00072 0.00405
O14 -0.00005 0.00035 0.01220
O15 0.05300 -0.00020 -0.00636
O16 -0.00117 -0.00128 0.00200
O17 0.00131 -0.00003 0.00404
O18 -0.13543 -0.09440 -0.38380
O19 -0.00126 0.00129 0.00229
O20 -0.00296 -0.00066 -0.00430
O21 0.00155 -0.00197 0.00270
O22 -0.00092 -0.00074 0.00208
O23 -0.00055 0.00157 -0.00525
O24 0.00753 -0.00182 -0.00060
Na1 -0.00080 -0.00463 0.00540
Na2 0.00190 0.00296 -0.00211
Na3 0.00456 -0.00325 0.00034
P1 -0.00277 0.00314 -0.00612
V1 0.10999 0.06958 0.33121
V2 -0.00339 -0.00235 0.00946
As1 -0.00145 0.00491 -0.00868
Nb1 -0.00087 -0.00104 -0.00982
Nb2 0.00502 -0.00026 -0.00842
Cs1 -0.00022 -0.00088 -0.00557
Cs2 -0.00246 -0.00302 -0.00213
Cs3 0.00024 0.00225 0.00941
Cs4 -0.00061 0.00127 -0.00411
Cs5 -0.00309 0.00294 -0.00183
Cs6 -0.00063 -0.00118 -0.00135
Cs7 0.00051 0.00070 -0.00263
Cs8 0.00164 0.00013 0.00860
Cs9 0.00010 0.00163 -0.00440
Cs10 0.00132 0.00022 0.00719
Cs11 0.00079 -0.00077 -0.00389
Cs12 0.00068 0.00052 0.00653
Cs13 0.00311 0.00227 -0.00340
Cs14 -0.00019 -0.00105 -0.00606
Cs15 -0.00101 -0.00038 0.00688

O18 moved by -0.00404 -0.00005 -0.01445
O1 0.00443 -0.00016 0.00135
O2 0.00059 0.00065 -0.00439
O3 -0.00276 -0.00279 0.00745
O4 0.00062 -0.00030 -0.00058
O5 -0.00015 -0.00248 -0.00392
O6 -0.00206 0.00000 0.00229
O7 0.00143 -0.00092 -0.00352
O8 0.02111 -0.04603 -0.00206
O9 -0.00126 0.00064 -0.00531
O10 -0.00115 -0.00012 -0.00118
O11 0.01464 0.03116 -0.03654
O12 0.00181 -0.00827 -0.00265
O13 -0.00275 -0.00008 -0.00174
O14 0.00001 0.00082 -0.00779
O15 -0.05201 0.00110 0.00507
O16 -0.00215 -0.00049 -0.00163
O17 -0.00428 0.00032 -0.00267
O18 0.14501 0.10372 0.40786
O19 0.00092 -0.00087 -0.00267
O20 0.00176 0.00356 0.00294
O21 -0.00013 0.00218 -0.00129
O22 0.00316 0.00158 -0.00344
O23 -0.00049 -0.00219 0.00282
O24 -0.00751 0.00225 -0.00280
Na1 0.00268 0.00117 -0.00294
Na2 -0.00419 -0.00275 0.00328
Na3 -0.00242 0.00231 0.00366
P1 0.00255 -0.00118 0.00346
V1 -0.11805 -0.08552 -0.35702
V2 0.00104 0.00166 -0.00818
As1 -0.00054 0.00248 0.00415
Nb1 0.00040 -0.00109 0.00767
Nb2 -0.00430 0.00297 0.00374
Cs1 0.00183 -0.00057 0.00253
Cs2 0.00367 0.00332 0.00213
Cs3 -0.00117 -0.00058 -0.00750
Cs4 0.00076 0.00012 0.00282
Cs5 0.00348 -0.00359 0.00398
Cs6 0.00125 -0.00007 0.00022
Cs7 0.00028 0.00102 0.00170
Cs8 -0.00031 -0.00128 -0.00694
Cs9 -0.00107 -0.00011 0.00090
Cs10 -0.00289 -0.00007 -0.00610
Cs11 -0.00073 0.00026 0.00273
Cs12 -0.00049 0.00011 -0.00458
Cs13 -0.00075 -0.00223 0.00362
Cs14 -0.00063 0.00132 0.00557
Cs15 0.00079 -0.00101 -0.00453

O19 moved by 0.01500 0.00000 0.00000
O1 0.00058 -0.00044 0.00097
O2 0.00421 -0.00074 -0.00130
O3 0.00099 0.00084 -0.00099
O4 -0.00059 -0.00360 0.00038
O5 0.00117 -0.00334 -0.00075
O6 -0.00163 0.00081 0.00013
O7 0.01042 -0.00750 0.00283
O8 -0.00045 0.00244 0.00018
O9 -0.00115 0.00017 0.00009
O10 -0.00158 -0.00293 0.00448
O11 0.00410 0.00207 -0.00512
O12 -0.00060 0.00164 0.00114
O13 0.00019 0.00019 0.00068
O14 -0.01006 0.00585 -0.01578
O15 0.00321 0.00000 -0.00004
O16 -0.00148 -0.00038 0.00044
O17 0.01081 -0.01652 -0.00367
O18 -0.00018 0.00006 -0.00265
O19 -0.09663 0.12223 0.04997
O20 -0.00339 -0.00067 -0.00336
O21 0.00093 0.00032 0.00031
O22 -0.01726 -0.00456 0.01647
O23 -0.00058 -0.00086 -0.00091
O24 0.00005 0.00019 -0.00225
Na1 0.00065 -0.00196 0.00132
Na2 0.01094 -0.00439 -0.00398
Na3 0.00208 0.00011 0.00167
P1 -0.00076 0.00092 -0.00091
V1 -0.00129 -0.00538 0.00332
V2 0.00085 0.00032 0.00201
As1 -0.00535 0.01059 -0.00302
Nb1 0.09250 -0.09735 -0.03707
Nb2 0.00097 0.00182 -0.00196
Cs1 -0.00135 -0.00195 0.00038
Cs2 -0.00033 0.00076 -0.00084
Cs3 -0.00051 0.00088 0.00122
Cs4 -0.00085 0.00179 -0.00008
Cs5 0.00155 -0.00139 -0.00014
Cs6 0.00008 -0.00052 -0.00054
Cs7 0.00260 0.00403 -0.00091
Cs8 0.00006 -0.00043 0.00125
Cs9 0.00029 0.00122 -0.00170
Cs10 -0.00071 0.00009 0.00045
Cs11 0.00055 0.00006 -0.00500
Cs12 0.00015 0.00028 0.00109
Cs13 0.00122 -0.00015 0.00074
Cs14 -0.00608 -0.00307 -0.00068
Cs15 0.00165 -0.00156 0.00214

O19 moved by -0.01500 0.00000 0.00000
O1 0.00161 0.00056 0.00057
O2 -0.00254 0.00139 -0.00054
O3 0.00091 0.00076 -0.00041
O4 -0.00035 -0.00269 0.00107
O5 -0.00084 0.00068 -0.00008
O6 0.00157 -0.00063 -0.00186
O7 -0.00715 0.00351 -0.00103
O8 -0.00026 0.00101 0.00053
O9 0.00054 -0.00003 0.00075
O10 -0.00242 0.00059 0.00195
O11 -0.00512 -0.00098 0.00324
O12 -0.00077 0.00168 0.00177
O13 -0.00109 0.00045 0.00165
O14 0.01010 -0.00459 0.02042
O15 -0.00101 0.00078 -0.00172
O16 -0.00182 -0.00140 -0.00002
O17 -0.01395 0.01637 0.00488
O18 0.00014 0.00036 -0.00047
O19 0.09800 -0.12123 -0.05071
O20 0.00217 0.00354 0.00189
O21 0.00049 -0.00013 0.00114
O22 0.01957 0.00556 -0.01782
O23 -0.00046 0.00026 -0.00157
O24 -0.00004 0.00022 -0.00106
Na1 0.00067 -0.00196 0.00076
Na2 -0.01405 0.00531 0.00582
Na3 0.00007 -0.00108 0.00234
P1 0.00056 0.00105 -0.00186
V1 0.00340 -0.00140 -0.00120
V2 -0.00320 -0.00105 -0.00062
As1 0.00337 -0.00327 -0.00151
Nb1 -0.09391 0.09410 0.03440
Nb2 -0.00023 0.00086 -0.00282
Cs1 0.00298 0.00053 -0.00343
Cs2 0.00152 -0.00050 0.00085
Cs3 -0.00051 0.00097 0.00065
Cs4 0.00103 -0.00043 -0.00124
Cs5 -0.00094 0.00084 0.00242
Cs6 0.00054 -0.00073 -0.00061
Cs7 -0.00183 -0.00235 -0.00001
Cs8 0.00128 -0.00086 0.00051
Cs9 -0.00129 0.00029 -0.00183
Cs10 -0.00076 0.00001 0.00062
Cs11 -0.00054 -0.00055 0.00382
Cs12 0.00008 0.00039 0.00087
Cs13 0.00117 0.00020 -0.00093
Cs14 0.00527 0.00335 0.00012
Cs15 -0.00200 0.00022 0.00033

O19 moved by 0.00041 0.01499 0.00000
O1 0.00088 0.00065 0.00110
O2 0.00199 0.00329 -0.00186
O3 0.00006 -0.00006 0.00174
O4 -0.00017 -0.00109 0.00168
O5 -0.00112 0.00231 -0.00028
O6 0.00253 0.00069 -0.00065
O7 -0.00388 -0.00094 -0.00134
O8 0.00025 0.00041 -0.00126
O9 0.00070 0.00057 -0.00275
O10 -0.00261 0.00143 0.00076
O11 -0.00158 -0.00338 0.00100
O12 -0.00081 0.00141 0.00204
O13 -0.00067 -0.00035 0.00114
O14 0.01048 -0.00640 0.04984
O15 0.00087 -0.00075 -0.00111
O16 -0.00125 -0.00179 0.00071
O17 -0.05010 -0.00901 -0.00874
O18 0.00007 0.00012 -0.00053
O19 0.11463 -0.34309 -0.11431
O20 0.00174 0.00897 0.01089
O21 0.00055 -0.00052 0.00186
O22 0.01803 0.03985 -0.02025
O23 -0.00082 0.00421 -0.00219
O24 0.00008 -0.00008 -0.00068
Na1 0.00088 -0.00152 0.00047
Na2 -0.00342 0.00571 0.00203
Na3 -0.00012 -0.00432 0.00413
P1 -0.00017 0.00221 -0.00271
V1 0.00146 -0.00049 0.00021
V2 -0.00491 -0.00505 -0.00588
As1 0.00054 -0.00170 0.00007
Nb1 -0.08455 0.30429 0.08702
Nb2 0.00055 -0.00064 -0.00155
Cs1 -0.00024 0.00282 -0.00017
Cs2 0.00165 -0.00321 0.00257
Cs3 -0.00028 0.00057 0.00032
Cs4 0.00159 -0.00291 -0.00219
Cs5 -0.00221 0.00459 0.00157
Cs6 0.00039 -0.00100 -0.00101
Cs7 0.00050 -0.00284 -0.00215
Cs8 0.00097 -0.00109 -0.00004
Cs9 -0.00238 -0.00188 -0.00303
Cs10 -0.00088 0.00055 -0.00021
Cs11 0.00012 0.00336 0.00297
Cs12 -0.00007 0.00002 0.00047
Cs13 0.00168 0.00071 -0.00237
Cs14 -0.00081 0.00293 0.00066
Cs15 -0.00014 0.00242 0.00204

O19 moved by -0.00041 -0.01499 0.00000
O1 0.00130 -0.00055 0.00043
O2 -0.00024 -0.00272 0.00006
O3 0.00184 0.00165 -0.00315
O4 -0.00076 -0.00521 -0.00026
O5 0.00141 -0.00502 -0.00053
O6 -0.00255 -0.00053 -0.00109
O7 0.00730 -0.00323 0.00321
O8 -0.00097 0.00310 0.00198
O9 -0.00130 -0.00045 0.00354
O10 -0.00143 -0.00382 0.00571
O11 0.00065 0.00455 -0.00301
O12 -0.00054 0.00190 0.00083
O13 -0.00023 0.00100 0.00119
O14 -0.01083 0.00798 -0.04623
O15 0.00134 0.00155 -0.00066
O16 -0.00206 0.00003 -0.00031
O17 0.04807 0.00972 0.01044
O18 -0.00011 0.00030 -0.00266
O19 -0.12355 0.36268 0.12242
O20 -0.00298 -0.00612 -0.01227
O21 0.00087 0.00074 -0.00044
O22 -0.01609 -0.03953 0.01925
O23 -0.00023 -0.00480 -0.00027
O24 -0.00007 0.00050 -0.00268
Na1 0.00045 -0.00240 0.00163
Na2 0.00069 -0.00520 -0.00056
Na3 0.00233 0.00336 -0.00017
P1 -0.00002 -0.00026 -0.00001
V1 0.00062 -0.00639 0.00201
V2 0.00254 0.00434 0.00727
As1 -0.00253 0.00921 -0.00464
Nb1 0.09271 -0.32656 -0.09778
Nb2 0.00020 0.00333 -0.00318
Cs1 0.00187 -0.00424 -0.00293
Cs2 -0.00050 0.00347 -0.00261
Cs3 -0.00075 0.00126 0.00157
Cs4 -0.00148 0.00431 0.00091
Cs5 0.00265 -0.00515 0.00062
Cs6 0.00023 -0.00025 -0.00014
Cs7 0.00034 0.00510 0.00109
Cs8 0.00037 -0.00019 0.00182
Cs9 0.00143 0.00339 -0.00046
Cs10 -0.00058 -0.00044 0.00130
Cs11 -0.00010 -0.00382 -0.00424
Cs12 0.00031 0.00064 0.00151
Cs13 0.00070 -0.00068 0.00222
Cs14 -0.00010 -0.00277 -0.00124
Cs15 -0.00019 -0.00383 0.00052

O19 moved by 0.00404 0.00005 0.01445
O1 0.00120 -0.00019 0.00234
O2 0.00163 0.00065 -0.00314
O3 0.00001 0.00036 0.00214
O4 -0.00072 -0.00336 0.00202
O5 -0.00012 -0.00101 -0.00296
O6 0.00166 0.00078 -0.00007
O7 0.00443 -0.00399 -0.00199
O8 -0.00045 0.00006 -0.00067
O9 -0.00038 -0.00126 0.00300
O10 -0.00130 -0.00137 0.00186
O11 -0.00229 -0.00158 0.00017
O12 -0.00149 0.00246 0.00363
O13 -0.00060 0.00109 0.00320
O14 -0.00687 0.01892 0.00754
O15 0.00236 -0.00054 -0.00020
O16 -0.00074 -0.00044 0.00252
O17 -0.01728 -0.00822 -0.00939
O18 -0.00016 0.00046 0.00065
O19 0.02237 -0.08372 -0.07293
O20 0.00007 0.00844 0.00484
O21 0.00080 -0.00027 0.00244
O22 0.01155 0.00298 -0.01823
O23 -0.00050 0.00069 -0.00105
O24 0.00044 0.00009 0.00263
Na1 0.00099 -0.00209 -0.00050
Na2 -0.00255 0.00149 0.00772
Na3 0.00123 -0.00104 0.00398
P1 -0.00081 0.00057 -0.00580
V1 0.00107 -0.00114 -0.00066
V2 -0.00324 -0.00252 -0.00403
As1 -0.00209 0.00543 0.00145
Nb1 -0.00818 0.06437 0.08416
Nb2 0.00083 0.00139 -0.00595
Cs1 0.00209 0.00007 -0.00184
Cs2 0.00031 -0.00010 0.00181
Cs3 -0.00005 0.00114 -0.00065
Cs4 0.00068 -0.00007 -0.00123
Cs5 -0.00086 0.00003 0.00405
Cs6 0.00011 -0.00052 -0.00185
Cs7 0.00063 -0.00190 0.00296
Cs8 0.00085 -0.00124 0.00006
Cs9 -0.00127 0.00008 -0.00286
Cs10 -0.00103 0.00002 -0.00128
Cs11 -0.00285 0.00208 -0.00532
Cs12 -0.00028 0.00047 -0.00043
Cs13 0.00156 0.00007 -0.00199
Cs14 -0.00065 0.00058 0.00254
Cs15 -0.00010 0.00174 -0.00267

O19 moved by -0.00404 -0.00005 -0.01445
O1 0.00100 0.00031 -0.00080
O2 0.00007 -0.00002 0.00130
O3 0.00188 0.00124 -0.00352
O4 -0.00021 -0.00292 -0.00057
O5 0.00045 -0.00166 0.00212
O6 -0.00167 -0.00060 -0.00167
O7 -0.00106 -0.00008 0.00382
O8 -0.00027 0.00339 0.00136
O9 -0.00021 0.00140 -0.00216
O10 -0.00271 -0.00098 0.00460
O11 0.00129 0.00269 -0.00213
O12 0.00012 0.00086 -0.00072
O13 -0.00031 -0.00044 -0.00085
O14 0.00706 -0.01813 -0.00292
O15 -0.00013 0.00132 -0.00158
O16 -0.00256 -0.00135 -0.00209
O17 0.01406 0.00855 0.01066
O18 0.00011 -0.00004 -0.00378
O19 -0.02291 0.08351 0.07129
O20 -0.00131 -0.00547 -0.00623
O21 0.00062 0.00045 -0.00097
O22 -0.00925 -0.00193 0.01667
O23 -0.00054 -0.00129 -0.00143
O24 -0.00042 0.00032 -0.00589
Na1 0.00034 -0.00183 0.00257
Na2 0.00025 -0.00122 -0.00658
Na3 0.00095 0.00006 0.00005
P1 0.00062 0.00140 0.00299
V1 0.00103 -0.00565 0.00283
V2 0.00086 0.00177 0.00539
As1 0.00010 0.00196 -0.00599
Nb1 0.00779 -0.06588 -0.08508
Nb2 -0.00009 0.00129 0.00116
Cs1 -0.00048 -0.00149 -0.00124
Cs2 0.00087 0.00036 -0.00177
Cs3 -0.00097 0.00070 0.00251
Cs4 -0.00051 0.00143 -0.00011
Cs5 0.00134 -0.00058 -0.00179
Cs6 0.00052 -0.00074 0.00069
Cs7 0.00017 0.00360 -0.00387
Cs8 0.00050 -0.00006 0.00171
Cs9 0.00028 0.00143 -0.00067
Cs10 -0.00045 0.00008 0.00235
Cs11 0.00290 -0.00258 0.00411
Cs12 0.00051 0.00020 0.00239
Cs13 0.00083 -0.00002 0.00180
Cs14 -0.00017 -0.00032 -0.00308
Cs15 -0.00023 -0.00309 0.00517

O20 moved by 0.01500 0.00000 0.00000
O1 0.00214 0.00017 0.00188
O2 0.00415 0.00075 -0.00054
O3 -0.02275 -0.01718 0.00897
O4 -0.00062 -0.00347 0.00147
O5 0.00839 -0.00315 0.00777
O6 0.02397 0.00529 0.01751
O7 0.00363 -0.00061 0.00284
O8 -0.00015 0.00093 -0.00068
O9 -0.00016 -0.00022 0.00214
O10 -0.00185 -0.00138 0.00629
O11 0.00416 0.00614 -0.00367
O12 -0.00141 0.00181 0.00062
O13 -0.00068 0.00034 0.00208
O14 0.00009 0.00069 0.00334
O15 0.00449 0.00030 -0.00109
O16 -0.00156 -0.00095 0.00126
O17 -0.00260 -0.00003 -0.00020
O18 -0.00062 0.00039 -0.00385
O19 -0.00295 0.00266 0.00131
O20 -0.13558 -0.06832 -0.15197
O21 0.00058 -0.00012 0.00158
O22 0.00001 -0.00027 -0.00118
O23 -0.01357 0.02291 -0.00717
O24 -0.00017 -0.00006 -0.00070
Na1 0.00222 -0.00103 0.00111
Na2 0.00669 0.00254 0.00404
Na3 0.00502 0.00536 0.00270
P1 -0.00004 0.00113 -0.00299
V1 -0.00239 -0.00574 0.00519
V2 0.13193 0.05040 0.11630
As1 -0.00590 0.00091 -0.00925
Nb1 0.00153 -0.00230 -0.00169
Nb2 -0.00053 0.00184 -0.00375
Cs1 0.00067 -0.00083 -0.00208
Cs2 -0.00218 -0.00173 0.00219
Cs3 0.00098 0.00042 0.00070
Cs4 0.00003 0.00087 -0.00140
Cs5 -0.00220 0.00290 0.00473
Cs6 0.00029 -0.00083 -0.00235
Cs7 0.00293 0.00119 -0.00253
Cs8 -0.00411 -0.00024 0.00441
Cs9 -0.00051 0.00101 -0.00266
Cs10 -0.00223 0.00154 -0.00076
Cs11 0.00008 -0.00043 -0.00165
Cs12 -0.00119 -0.00089 -0.00032
Cs13 0.00116 -0.00002 -0.00052
Cs14 -0.00111 0.00021 -0.00044
Cs15 0.00192 -0.00292 0.00303

O20 moved by -0.01500 0.00000 0.00000
O1 0.00003 -0.00006 -0.00034
O2 -0.00249 -0.00014 -0.00129
O3 0.02454 0.01859 -0.01053
O4 -0.00030 -0.00280 -0.00003
O5 -0.00815 0.00050 -0.00871
O6 -0.02389 -0.00486 -0.01863
O7 -0.00026 -0.00348 -0.00103
O8 -0.00056 0.00256 0.00139
O9 -0.00044 0.00036 -0.00129
O10 -0.00216 -0.00097 0.00012
O11 -0.00518 -0.00509 0.00174
O12 0.00005 0.00151 0.00230
O13 -0.00022 0.00031 0.00026
O14 -0.00012 0.00049 0.00109
O15 -0.00231 0.00049 -0.00068
O16 -0.00174 -0.00082 -0.00084
O17 -0.00036 0.00032 0.00159
O18 0.00058 0.00002 0.00072
O19 0.00261 -0.00222 -0.00166
O20 0.13456 0.06975 0.14671
O21 0.00084 0.00031 -0.00014
O22 0.00222 0.00110 -0.00017
O23 0.01245 -0.02363 0.00450
O24 0.00018 0.00047 -0.00262
Na1 -0.00092 -0.00290 0.00097
Na2 -0.00946 -0.00277 -0.00341
Na3 -0.00299 -0.00618 0.00124
P1 -0.00015 0.00083 0.00024
V1 0.00452 -0.00104 -0.00306
V2 -0.13369 -0.04926 -0.11068
As1 0.00394 0.00653 0.00475
Nb1 -0.00199 0.00016 -0.00048
Nb2 0.00128 0.00083 -0.00105
Cs1 0.00094 -0.00061 -0.00098
Cs2 0.00338 0.00199 -0.00219
Cs3 -0.00202 0.00142 0.00118
Cs4 0.00013 0.00051 0.00009
Cs5 0.00268 -0.00355 -0.00260
Cs6 0.00033 -0.00042 0.00121
Cs7 -0.00215 0.00054 0.00157
Cs8 0.00533 -0.00103 -0.00261
Cs9 -0.00047 0.00050 -0.00086
Cs10 0.00079 -0.00144 0.00184
Cs11 -0.00004 -0.00007 0.00047
Cs12 0.00143 0.00155 0.00230
Cs13 0.00124 0.00007 0.00035
Cs14 0.00030 0.00004 -0.00011
Cs15 -0.00228 0.00156 -0.00059

O20 moved by 0.00041 0.01499 0.00000
O1 0.00148 -0.00004 0.00151
O2 0.00076 -0.00070 -0.00093
O3 -0.01585 -0.01970 0.00479
O4 -0.00054 -0.00323 0.00150
O5 -0.00057 -0.00337 -0.00167
O6 0.01883 -0.01183 -0.00813
O7 0.00229 -0.00329 0.00228
O8 -0.00145 0.00519 0.00073
O9 -0.00007 -0.00037 0.00161
O10 -0.00213 -0.00165 0.00374
O11 0.00382 0.00500 -0.00451
O12 -0.00139 0.00168 0.00202
O13 -0.00058 0.00024 0.00169
O14 0.00025 0.00103 0.00447
O15 0.00125 0.00135 -0.00184
O16 -0.00173 -0.00082 0.00078
O17 -0.00302 0.00092 0.00070
O18 -0.00010 0.00003 -0.00380
O19 -0.00235 0.00785 0.00758
O20 -0.07371 -0.11763 -0.13191
O21 0.00074 0.00028 0.00119
O22 0.00242 0.00424 -0.00333
O23 0.01076 0.02237 0.02418
O24 -0.00016 0.00046 -0.00219
Na1 0.00119 -0.00071 0.00151
Na2 0.00201 0.00700 0.00339
Na3 0.00412 0.00126 0.00509
P1 -0.00001 0.00084 -0.00172
V1 -0.00028 -0.00779 0.00489
V2 0.05142 0.11620 0.09806
As1 -0.00127 0.00622 -0.00244
Nb1 0.00121 -0.00788 -0.00315
Nb2 0.00025 0.00147 -0.00392
Cs1 0.00083 -0.00053 -0.00240
Cs2 -0.00146 -0.00164 0.00173
Cs3 0.00065 -0.00052 -0.00012
Cs4 0.00017 0.00051 -0.00124
Cs5 0.00340 0.00068 0.00075
Cs6 0.00025 -0.00067 -0.00190
Cs7 0.00057 0.00324 -0.00169
Cs8 -0.00092 0.00180 0.00271
Cs9 -0.00063 0.00065 -0.00238
Cs10 -0.00089 0.00126 0.00068
Cs11 -0.00009 -0.00005 -0.00154
Cs12 -0.00069 -0.00095 0.00001
Cs13 0.00119 -0.00007 -0.00051
Cs14 -0.00063 -0.00092 -0.00046
Cs15 0.00066 -0.00744 0.00420

O20 moved by -0.00041 -0.01499 0.00000
O1 0.00070 0.00015 0.00002
O2 0.00094 0.00133 -0.00089
O3 0.01766 0.02133 -0.00638
O4 -0.00039 -0.00306 -0.00006
O5 0.00089 0.00068 0.00084
O6 -0.01905 0.01206 0.00629
O7 0.00109 -0.00077 -0.00045
O8 0.00073 -0.00175 -0.00002
O9 -0.00053 0.00051 -0.00079
O10 -0.00188 -0.00071 0.00270
O11 -0.00487 -0.00390 0.00258
O12 0.00003 0.00164 0.00086
O13 -0.00033 0.00042 0.00066
O14 -0.00029 0.00015 -0.00008
O15 0.00098 -0.00056 0.00008
O16 -0.00157 -0.00095 -0.00036
O17 0.00009 -0.00063 0.00069
O18 0.00005 0.00040 0.00068
O19 0.00201 -0.00749 -0.00807
O20 0.07175 0.12070 0.12825
O21 0.00068 -0.00009 0.00026
O22 -0.00019 -0.00341 0.00195
O23 -0.01149 -0.02276 -0.02595
O24 0.00018 -0.00005 -0.00109
Na1 0.00013 -0.00324 0.00056
Na2 -0.00461 -0.00693 -0.00252
Na3 -0.00219 -0.00165 -0.00120
P1 -0.00019 0.00112 -0.00105
V1 0.00240 0.00100 -0.00277
V2 -0.05246 -0.11765 -0.09431
As1 -0.00073 0.00117 -0.00212
Nb1 -0.00171 0.00579 0.00103
Nb2 0.00050 0.00123 -0.00083
Cs1 0.00078 -0.00091 -0.00065
Cs2 0.00263 0.00193 -0.00174
Cs3 -0.00168 0.00239 0.00200
Cs4 -0.00001 0.00088 -0.00007
Cs5 -0.00303 -0.00135 0.00137
Cs6 0.00037 -0.00057 0.00076
Cs7 0.00022 -0.00153 0.00073
Cs8 0.00225 -0.00311 -0.00095
Cs9 -0.00035 0.00086 -0.00113
Cs10 -0.00058 -0.00119 0.00040
Cs11 0.00014 -0.00045 0.00036
Cs12 0.00092 0.00163 0.00196
Cs13 0.00120 0.00011 0.00035
Cs14 -0.00018 0.00118 -0.00008
Cs15 -0.00101 0.00606 -0.00177

O20 moved by 0.00404 0.00005 0.01445
O1 0.00338 0.00037 0.00391
O2 0.00191 0.00018 0.00028
O3 -0.01433 -0.01224 0.03959
O4 -0.00096 -0.00370 0.00332
O5 0.01079 -0.00388 0.00571
O6 0.04928 -0.01080 -0.00975
O7 0.00367 -0.00036 0.00375
O8 -0.00115 0.00218 -0.00248
O9 -0.00016 -0.00079 0.00921
O10 -0.00156 -0.00193 0.00808
O11 0.00321 0.00591 -0.00781
O12 -0.00336 0.00290 0.00476
O13 -0.00102 0.00045 0.00411
O14 0.00066 0.00089 0.00757
O15 0.00340 0.00065 -0.00326
O16 -0.00107 -0.00111 0.00339
O17 -0.00543 0.00054 -0.00045
O18 -0.00141 -0.00067 -0.00550
O19 -0.00346 0.01211 0.00646
O20 -0.18709 -0.14446 -0.36844
O21 0.00058 -0.00049 0.00363
O22 0.00070 -0.00266 -0.00304
O23 -0.01178 0.04844 -0.01436
O24 0.00000 -0.00029 0.00158
Na1 0.00332 0.00107 -0.00083
Na2 0.00174 0.00109 0.00790
Na3 0.00173 0.00749 0.01095
P1 -0.00036 0.00129 -0.00653
V1 -0.00125 -0.00616 0.00811
V2 0.14761 0.11050 0.32302
As1 -0.00483 0.00144 -0.01036
Nb1 0.00434 -0.00621 -0.00507
Nb2 -0.00054 0.00153 -0.01062
Cs1 0.00106 -0.00105 -0.00411
Cs2 0.00005 0.00007 0.00618
Cs3 0.00248 -0.00169 -0.00152
Cs4 0.00057 0.00116 -0.00343
Cs5 0.00299 -0.00014 0.00723
Cs6 0.00011 -0.00106 -0.00529
Cs7 0.00318 0.00177 -0.00545
Cs8 -0.00137 0.00009 0.00731
Cs9 -0.00101 0.00145 -0.00474
Cs10 -0.00315 0.00359 -0.00225
Cs11 -0.00040 -0.00077 -0.00397
Cs12 -0.00223 -0.00233 -0.00178
Cs13 0.00129 0.00005 -0.00211
Cs14 -0.00128 0.00008 0.00036
Cs15 0.00114 -0.00450 0.00673

O20 moved by -0.00404 -0.00005 -0.01445
O1 -0.00118 -0.00026 -0.00236
O2 -0.00021 0.00043 -0.00208
O3 0.01580 0.01347 -0.04011
O4 0.00003 -0.00258 -0.00188
O5 -0.01050 0.00122 -0.00649
O6 -0.04829 0.01061 0.00757
O7 -0.00030 -0.00371 -0.00188
O8 0.00043 0.00129 0.00317
O9 -0.00044 0.00091 -0.00838
O10 -0.00246 -0.00044 -0.00160
O11 -0.00414 -0.00469 0.00582
O12 0.00198 0.00041 -0.00189
O13 0.00012 0.00019 -0.00176
O14 -0.00068 0.00030 -0.00312
O15 -0.00117 0.00016 0.00146
O16 -0.00223 -0.00066 -0.00297
O17 0.00248 -0.00024 0.00185
O18 0.00136 0.00110 0.00229
O19 0.00311 -0.01170 -0.00680
O20 0.17409 0.13647 0.34610
O21 0.00083 0.00069 -0.00219
O22 0.00152 0.00351 0.00169
O23 0.01023 -0.04813 0.01118
O24 0.00001 0.00070 -0.00490
Na1 -0.00196 -0.00496 0.00293
Na2 -0.00490 -0.00156 -0.00743
Na3 0.00033 -0.00817 -0.00704
P1 0.00017 0.00068 0.00377
V1 0.00330 -0.00071 -0.00586
V2 -0.13724 -0.10001 -0.29950
As1 0.00283 0.00597 0.00574
Nb1 -0.00481 0.00403 0.00285
Nb2 0.00128 0.00116 0.00584
Cs1 0.00054 -0.00038 0.00104
Cs2 0.00114 0.00022 -0.00617
Cs3 -0.00347 0.00351 0.00340
Cs4 -0.00042 0.00022 0.00211
Cs5 -0.00255 -0.00051 -0.00512
Cs6 0.00051 -0.00020 0.00410
Cs7 -0.00237 0.00000 0.00427
Cs8 0.00255 -0.00136 -0.00546
Cs9 0.00003 0.00006 0.00122
Cs10 0.00166 -0.00344 0.00333
Cs11 0.00045 0.00027 0.00277
Cs12 0.00243 0.00295 0.00374
Cs13 0.00110 0.00000 0.00194
Cs14 0.00047 0.00016 -0.00093
Cs15 -0.00147 0.00299 -0.00424

O21 moved by 0.01500 0.00000 0.00000
O1 0.00378 -0.00007 0.00080
O2 -0.00048 0.00140 -0.00203
O3 0.00024 0.00154 -0.00023
O4 0.00521 -0.00004 0.00059
O5 -0.00016 -0.00136 -0.00035
O6 -0.00101 0.00058 -0.00171
O7 0.00092 -0.00180 0.00133
O8 0.00046 0.00058 0.00120
O9 0.00140 0.00044 0.00030
O10 -0.00423 -0.00148 0.00406
O11 -0.00058 0.00051 -0.00085
O12 -0.00006 0.00191 0.00177
O13 -0.01874 -0.01617 0.00216
O14 0.00293 0.00092 0.00325
O15 0.00244 0.00040 -0.00159
O16 0.04182 0.05188 -0.01021
O17 -0.00036 -0.00053 -0.00009
O18 0.00053 -0.00054 -0.00086
O19 0.00004 0.00004 -0.00015
O20 -0.00074 0.00148 -0.00080
O21 -0.15863 -0.15848 0.05902
O22 0.00130 0.00041 -0.00070
O23 -0.00181 0.00026 -0.00088
O24 -0.01728 0.00633 -0.00696
Na1 0.00135 -0.00196 0.00026
Na2 -0.00106 0.00008 0.00055
Na3 0.00119 -0.00049 0.00180
P1 0.14377 0.11249 -0.04811
V1 -0.00043 -0.00259 0.00104
V2 0.00010 -0.00099 0.00070
As1 0.00094 0.00324 -0.00280
Nb1 -0.00200 -0.00049 -0.00149
Nb2 -0.00469 -0.00100 -0.00206
Cs1 0.00076 0.00009 -0.00055
Cs2 0.00050 0.00017 0.00042
Cs3 0.00194 0.00202 0.00011
Cs4 0.00264 0.00092 -0.00105
Cs5 0.00011 -0.00033 0.00135
Cs6 0.00281 -0.00150 -0.00075
Cs7 -0.00033 0.00084 -0.00060
Cs8 0.00030 -0.00098 0.00079
Cs9 0.00482 0.00215 -0.00150
Cs10 -0.00151 -0.00187 0.00231
Cs11 -0.00014 -0.00206 -0.00267
Cs12 -0.00138 0.00235 0.00443
Cs13 -0.00690 0.00204 -0.00055
Cs14 0.00001 0.00013 -0.00041
Cs15 0.00021 -0.00047 0.00170

O21 moved by -0.01500 0.00000 0.00000
O1 -0.00162 0.00018 0.00072
O2 0.00219 -0.00081 0.00022
O3 0.00165 0.00003 -0.00114
O4 -0.00619 -0.00632 0.00084
O5 0.00048 -0.00133 -0.00048
O6 0.00097 -0.00040 -0.00003
O7 0.00245 -0.00229 0.00051
O8 -0.00118 0.00291 -0.00050
O9 -0.00200 -0.00032 0.00052
O10 0.00022 -0.00089 0.00239
O11 -0.00042 0.00062 -0.00109
O12 -0.00127 0.00139 0.00110
O13 0.01789 0.01625 0.00026
O14 -0.00297 0.00027 0.00120
O15 -0.00024 0.00040 -0.00018
O16 -0.04392 -0.05224 0.01043
O17 -0.00258 0.00084 0.00148
O18 -0.00056 0.00097 -0.00230
O19 -0.00039 0.00037 -0.00022
O20 -0.00048 0.00141 -0.00062
O21 0.15946 0.15423 -0.05632
O22 0.00092 0.00044 -0.00065
O23 0.00077 -0.00086 -0.00159
O24 0.01706 -0.00622 0.00401
Na1 -0.00008 -0.00194 0.00180
Na2 -0.00118 0.00017 0.00062
Na3 0.00099 -0.00047 0.00219
P1 -0.14453 -0.10633 0.04357
V1 0.00253 -0.00424 0.00112
V2 -0.00245 0.00028 0.00066
As1 -0.00294 0.00418 -0.00175
Nb1 0.00153 -0.00166 -0.00071
Nb2 0.00544 0.00374 -0.00269
Cs1 0.00083 -0.00152 -0.00249
Cs2 0.00067 0.00009 -0.00043
Cs3 -0.00306 -0.00025 0.00167
Cs4 -0.00258 0.00040 -0.00014
Cs5 0.00024 -0.00028 0.00080
Cs6 -0.00217 0.00026 -0.00040
Cs7 0.00112 0.00089 -0.00034
Cs8 0.00104 -0.00030 0.00098
Cs9 -0.00542 -0.00076 -0.00176
Cs10 0.00007 0.00198 -0.00122
Cs11 0.00021 0.00156 0.00148
Cs12 0.00165 -0.00169 -0.00246
Cs13 0.00924 -0.00201 0.00039
Cs14 -0.00082 0.00011 -0.00015
Cs15 -0.00056 -0.00089 0.00071

O21 moved by 0.00041 0.01499 0.00000
O1 -0.00041 0.00305 0.00164
O2 0.00064 0.00195 -0.00205
O3 0.00082 0.00328 -0.00049
O4 0.00295 -0.00122 0.00186
O5 0.00003 -0.00107 -0.00134
O6 -0.00063 0.00101 -0.00159
O7 0.00165 -0.00040 0.00130
O8 0.00050 -0.00037 0.00101
O9 0.00006 0.00270 0.00012
O10 -0.00236 0.00109 0.00118
O11 -0.00062 0.00083 -0.00156
O12 -0.00187 0.00545 0.00306
O13 -0.00010 0.07404 -0.00424
O14 -0.00019 -0.00271 0.00168
O15 0.00193 -0.00022 -0.00149
O16 0.03351 0.01057 -0.00671
O17 -0.00131 -0.00119 0.00008
O18 -0.00091 -0.00125 -0.00344
O19 0.00006 -0.00044 -0.00063
O20 -0.00083 0.00163 -0.00127
O21 -0.16817 -0.47482 0.16524
O22 0.00123 0.00023 -0.00145
O23 -0.00124 0.00023 -0.00066
O24 0.00842 0.00756 -0.03310
Na1 0.00371 -0.00506 0.00415
Na2 -0.00107 -0.00011 0.00090
Na3 0.00120 -0.00039 0.00222
P1 0.12195 0.37940 -0.11828
V1 0.00052 -0.00164 0.00296
V2 -0.00044 -0.00159 0.00109
As1 -0.00098 0.00114 -0.00021
Nb1 -0.00085 0.00058 0.00056
Nb2 0.00036 -0.00461 -0.00417
Cs1 0.00216 -0.00218 -0.00500
Cs2 0.00050 0.00026 0.00056
Cs3 0.00093 0.00531 -0.00052
Cs4 0.00070 0.00212 -0.00031
Cs5 0.00011 -0.00048 0.00148
Cs6 0.00013 -0.00884 -0.00139
Cs7 0.00025 0.00007 0.00004
Cs8 0.00048 -0.00132 0.00101
Cs9 -0.00095 0.00587 -0.00381
Cs10 -0.00285 -0.00302 0.00267
Cs11 -0.00140 -0.00260 -0.00358
Cs12 0.00073 0.00341 -0.00044
Cs13 0.00175 0.00332 -0.00067
Cs14 -0.00035 0.00070 0.00015
Cs15 0.00026 -0.00026 0.00346

O21 moved by -0.00041 -0.01499 0.00000
O1 0.00265 -0.00294 -0.00010
O2 0.00106 -0.00133 0.00022
O3 0.00109 -0.00169 -0.00096
O4 -0.00390 -0.00501 -0.00042
O5 0.00029 -0.00161 0.00052
O6 0.00060 -0.00084 -0.00014
O7 0.00173 -0.00367 0.00055
O8 -0.00121 0.00384 -0.00030
O9 -0.00068 -0.00256 0.00073
O10 -0.00164 -0.00344 0.00529
O11 -0.00038 0.00030 -0.00039
O12 0.00046 -0.00213 -0.00017
O13 -0.00093 -0.07093 0.00650
O14 0.00016 0.00389 0.00273
O15 0.00029 0.00102 -0.00028
O16 -0.03638 -0.01252 0.00700
O17 -0.00164 0.00149 0.00130
O18 0.00087 0.00167 0.00031
O19 -0.00040 0.00084 0.00024
O20 -0.00039 0.00125 -0.00017
O21 0.15374 0.44118 -0.14803
O22 0.00099 0.00062 0.00008
O23 0.00019 -0.00081 -0.00180
O24 -0.00830 -0.00742 0.02954
Na1 -0.00237 0.00118 -0.00203
Na2 -0.00118 0.00036 0.00026
Na3 0.00099 -0.00057 0.00178
P1 -0.10662 -0.34533 0.10018
V1 0.00157 -0.00518 -0.00080
V2 -0.00193 0.00084 0.00032
As1 -0.00101 0.00628 -0.00435
Nb1 0.00038 -0.00271 -0.00271
Nb2 0.00040 0.00726 -0.00063
Cs1 -0.00055 0.00078 0.00191
Cs2 0.00067 0.00000 -0.00056
Cs3 -0.00200 -0.00351 0.00234
Cs4 -0.00061 -0.00080 -0.00092
Cs5 0.00023 -0.00013 0.00067
Cs6 0.00046 0.00737 0.00025
Cs7 0.00054 0.00165 -0.00097
Cs8 0.00087 0.00003 0.00077
Cs9 0.00002 -0.00440 0.00033
Cs10 0.00137 0.00314 -0.00158
Cs11 0.00143 0.00212 0.00238
Cs12 -0.00047 -0.00279 0.00238
Cs13 0.00060 -0.00324 0.00049
Cs14 -0.00046 -0.00045 -0.00070
Cs15 -0.00060 -0.00109 -0.00102

O21 moved by 0.00404 0.00005 0.01445
O1 0.00133 -0.00087 -0.00176
O2 0.00100 -0.00066 0.00143
O3 0.00037 -0.00017 -0.00006
O4 0.00132 -0.00252 -0.00379
O5 0.00071 -0.00113 0.00215
O6 -0.00100 0.00033 -0.00012
O7 0.00178 -0.00278 0.00226
O8 0.00053 0.00118 0.00284
O9 -0.00100 -0.00058 -0.00308
O10 -0.00236 -0.00347 0.00588
O11 -0.00070 -0.00051 0.00153
O12 0.00039 0.00049 -0.00144
O13 -0.00532 0.00469 -0.02001
O14 0.00086 0.00317 0.00523
O15 0.00121 0.00027 0.00019
O16 0.00835 0.01058 -0.02261
O17 -0.00171 0.00082 0.00258
O18 0.00198 -0.00041 0.00010
O19 -0.00052 0.00128 0.00163
O20 0.00018 0.00188 0.00194
O21 0.01260 0.10554 -0.13473
O22 0.00063 -0.00025 0.00172
O23 -0.00163 0.00160 0.00057
O24 -0.01907 -0.04636 0.03524
Na1 -0.00162 0.00093 0.00238
Na2 -0.00125 0.00032 -0.00089
Na3 0.00097 -0.00057 0.00027
P1 -0.00394 -0.06951 0.12702
V1 0.00043 -0.00235 -0.00183
V2 -0.00040 -0.00197 -0.00201
As1 -0.00131 0.00483 -0.00646
Nb1 0.00063 -0.00205 -0.00595
Nb2 -0.00094 0.00220 0.00365
Cs1 0.00158 -0.00209 -0.00194
Cs2 0.00066 -0.00001 -0.00189
Cs3 -0.00062 0.00003 0.00453
Cs4 -0.00123 0.00029 0.00237
Cs5 0.00023 -0.00020 -0.00061
Cs6 0.00089 -0.00041 0.00248
Cs7 0.00049 0.00146 -0.00191
Cs8 0.00032 -0.00091 0.00019
Cs9 0.00310 -0.00006 0.00227
Cs10 0.00092 0.00140 0.00150
Cs11 -0.00050 -0.00114 -0.00039
Cs12 0.00313 -0.00145 0.00151
Cs13 -0.00063 -0.00008 0.00312
Cs14 -0.00060 -0.00037 -0.00251
Cs15 -0.00023 -0.00042 -0.00257

O21 moved by -0.00404 -0.00005 -0.01445
O1 0.00083 0.00096 0.00328
O2 0.00072 0.00126 -0.00324
O3 0.00153 0.00175 -0.00132
O4 -0.00224 -0.00377 0.00521
O5 -0.00039 -0.00156 -0.00297
O6 0.00098 -0.00016 -0.00160
O7 0.00160 -0.00130 -0.00043
O8 -0.00126 0.00232 -0.00215
O9 0.00039 0.00069 0.00387
O10 -0.00165 0.00108 0.00058
O11 -0.00029 0.00163 -0.00347
O12 -0.00173 0.00280 0.00434
O13 0.00438 -0.00461 0.02239
O14 -0.00090 -0.00195 -0.00081
O15 0.00100 0.00053 -0.00195
O16 -0.01203 -0.01272 0.02296
O17 -0.00125 -0.00051 -0.00119
O18 -0.00203 0.00085 -0.00322
O19 0.00017 -0.00087 -0.00201
O20 -0.00141 0.00101 -0.00336
O21 -0.01180 -0.10555 0.13594
O22 0.00159 0.00110 -0.00308
O23 0.00060 -0.00221 -0.00303
O24 0.01958 0.04784 -0.03954
Na1 0.00293 -0.00484 -0.00035
Na2 -0.00100 -0.00007 0.00206
Na3 0.00121 -0.00038 0.00373
P1 0.00432 0.07191 -0.12843
V1 0.00168 -0.00448 0.00397
V2 -0.00197 0.00126 0.00337
As1 -0.00069 0.00260 0.00190
Nb1 -0.00110 -0.00010 0.00378
Nb2 0.00169 0.00053 -0.00837
Cs1 0.00002 0.00064 -0.00108
Cs2 0.00051 0.00028 0.00188
Cs3 -0.00066 0.00165 -0.00306
Cs4 0.00126 0.00102 -0.00354
Cs5 0.00011 -0.00041 0.00276
Cs6 -0.00027 -0.00082 -0.00363
Cs7 0.00031 0.00027 0.00097
Cs8 0.00103 -0.00037 0.00157
Cs9 -0.00375 0.00141 -0.00557
Cs10 -0.00237 -0.00128 -0.00047
Cs11 0.00055 0.00065 -0.00075
Cs12 -0.00289 0.00210 0.00042
Cs13 0.00302 0.00011 -0.00329
Cs14 -0.00022 0.00061 0.00194
Cs15 -0.00011 -0.00093 0.00501

O22 moved by 0.01500 0.00000 0.00000
O1 0.00091 0.00011 0.00047
O2 0.00378 -0.00037 -0.00047
O3 0.00094 0.00085 -0.00116
O4 -0.00060 -0.00347 0.00015
O5 0.00497 0.00331 0.00088
O6 -0.00116 -0.00005 -0.00023
O7 0.00223 -0.00235 0.00240
O8 0.00313 -0.00020 -0.00319
O9 -0.00069 0.00046 0.00008
O10 -0.00075 -0.00018 0.00550
O11 0.00009 -0.00049 -0.00296
O12 -0.00045 0.00151 0.00068
O13 -0.00019 0.00011 0.00059
O14 -0.01232 -0.00896 -0.02136
O15 0.00376 0.00064 -0.00025
O16 -0.00189 -0.00104 -0.00023
O17 0.02397 0.01167 -0.00518
O18 -0.00043 -0.00019 -0.00356
O19 -0.01861 0.01772 0.01577
O20 -0.00172 0.00278 -0.00084
O21 0.00090 0.00021 0.00017
O22 -0.12150 -0.12032 0.09188
O23 -0.00212 0.00077 -0.00204
O24 -0.00012 0.00020 -0.00265
Na1 0.00070 -0.00192 0.00154
Na2 0.00075 -0.00002 0.00003
Na3 0.00787 0.00105 -0.00026
P1 -0.00010 0.00116 -0.00030
V1 -0.00196 -0.00115 0.00397
V2 0.00033 -0.00123 0.00108
As1 -0.00618 0.00127 -0.00626
Nb1 0.11545 0.09669 -0.07026
Nb2 0.00052 0.00154 -0.00143
Cs1 -0.00064 -0.00181 -0.00124
Cs2 -0.00169 0.00208 -0.00317
Cs3 -0.00046 0.00086 0.00183
Cs4 -0.00159 0.00189 0.00034
Cs5 -0.00159 -0.00099 -0.00003
Cs6 0.00025 -0.00068 -0.00031
Cs7 0.00302 -0.00303 -0.00221
Cs8 0.00026 -0.00069 0.00137
Cs9 0.00033 0.00132 -0.00375
Cs10 -0.00077 0.00012 0.00097
Cs11 0.00105 -0.00092 -0.00067
Cs12 0.00011 0.00026 0.00123
Cs13 0.00097 -0.00014 0.00130
Cs14 -0.00061 0.00132 0.00015
Cs15 0.00185 0.00027 0.00166

O22 moved by -0.01500 0.00000 0.00000
O1 0.00128 -0.00001 0.00107
O2 -0.00211 0.00099 -0.00136
O3 0.00097 0.00074 -0.00024
O4 -0.00033 -0.00282 0.00129
O5 -0.00468 -0.00605 -0.00171
O6 0.00111 0.00023 -0.00151
O7 0.00115 -0.00170 -0.00058
O8 -0.00386 0.00368 0.00394
O9 0.00008 -0.00032 0.00076
O10 -0.00327 -0.00219 0.00093
O11 -0.00108 0.00163 0.00105
O12 -0.00091 0.00181 0.00222
O13 -0.00072 0.00054 0.00174
O14 0.01227 0.01002 0.02584
O15 -0.00157 0.00016 -0.00152
O16 -0.00141 -0.00074 0.00065
O17 -0.02703 -0.01098 0.00628
O18 0.00039 0.00062 0.00044
O19 0.01822 -0.01739 -0.01602
O20 0.00050 0.00010 -0.00060
O21 0.00052 -0.00001 0.00127
O22 0.12409 0.11787 -0.09116
O23 0.00107 -0.00136 -0.00044
O24 0.00014 0.00021 -0.00066
Na1 0.00062 -0.00200 0.00054
Na2 -0.00303 0.00027 0.00114
Na3 -0.00590 -0.00230 0.00463
P1 -0.00010 0.00080 -0.00246
V1 0.00407 -0.00569 -0.00185
V2 -0.00268 0.00049 0.00031
As1 0.00422 0.00615 0.00175
Nb1 -0.11556 -0.09557 0.06573
Nb2 0.00022 0.00115 -0.00335
Cs1 0.00228 0.00038 -0.00181
Cs2 0.00302 -0.00183 0.00320
Cs3 -0.00057 0.00099 0.00005
Cs4 0.00176 -0.00051 -0.00165
Cs5 0.00196 0.00037 0.00218
Cs6 0.00037 -0.00057 -0.00084
Cs7 -0.00226 0.00477 0.00128
Cs8 0.00108 -0.00060 0.00040
Cs9 -0.00133 0.00019 0.00023
Cs10 -0.00070 -0.00002 0.00011
Cs11 -0.00102 0.00043 -0.00052
Cs12 0.00012 0.00041 0.00074
Cs13 0.00143 0.00019 -0.00148
Cs14 -0.00063 -0.00093 -0.00079
Cs15 -0.00220 -0.00162 0.00082

O22 moved by 0.00041 0.01499 0.00000
O1 0.00155 0.00018 0.00014
O2 -0.00077 0.00182 0.00082
O3 0.00189 0.00205 -0.00323
O4 -0.00063 -0.00441 -0.00010
O5 0.00550 0.00303 0.00172
O6 -0.00209 0.00133 -0.00098
O7 0.00128 0.00250 0.00222
O8 0.00116 -0.00207 -0.00163
O9 -0.00133 0.00113 0.00329
O10 -0.00053 -0.00067 0.00639
O11 -0.00133 0.00000 0.00095
O12 -0.00049 0.00189 0.00069
O13 -0.00013 0.00022 0.00026
O14 -0.01310 -0.01448 -0.03713
O15 0.00178 -0.00036 -0.00057
O16 -0.00204 -0.00104 -0.00064
O17 0.03841 -0.01229 0.01057
O18 -0.00031 0.00003 -0.00277
O19 -0.00570 0.04072 0.00402
O20 -0.00132 0.00532 -0.00371
O21 0.00070 -0.00009 0.00000
O22 -0.12499 -0.25532 0.14926
O23 -0.00131 0.00180 -0.00542
O24 -0.00007 0.00007 -0.00257
Na1 0.00055 -0.00244 0.00165
Na2 0.00041 -0.00403 -0.00051
Na3 0.00199 0.00528 0.00076
P1 0.00000 0.00137 0.00015
V1 0.00049 0.00008 0.00106
V2 0.00065 -0.00391 0.00492
As1 -0.00330 -0.00213 -0.00767
Nb1 0.10352 0.22456 -0.12021
Nb2 -0.00012 0.00224 -0.00259
Cs1 -0.00045 -0.00410 -0.00028
Cs2 0.00348 0.00363 -0.00015
Cs3 -0.00074 0.00142 0.00206
Cs4 -0.00002 0.00355 -0.00144
Cs5 -0.00105 -0.00368 -0.00084
Cs6 0.00034 -0.00072 0.00004
Cs7 0.00170 0.00232 0.00034
Cs8 0.00030 -0.00139 0.00155
Cs9 0.00033 0.00312 -0.00298
Cs10 -0.00066 -0.00042 0.00119
Cs11 0.00105 -0.00314 0.00005
Cs12 0.00027 0.00076 0.00195
Cs13 0.00077 -0.00023 0.00210
Cs14 -0.00557 0.00492 -0.00206
Cs15 -0.00007 0.00160 -0.00066

O22 moved by -0.00041 -0.01499 0.00000
O1 0.00063 -0.00008 0.00138
O2 0.00250 -0.00119 -0.00263
O3 0.00000 -0.00046 0.00183
O4 -0.00030 -0.00187 0.00153
O5 -0.00521 -0.00570 -0.00252
O6 0.00205 -0.00115 -0.00076
O7 0.00210 -0.00660 -0.00037
O8 -0.00185 0.00553 0.00230
O9 0.00074 -0.00098 -0.00254
O10 -0.00350 -0.00169 0.00007
O11 0.00035 0.00111 -0.00292
O12 -0.00087 0.00142 0.00218
O13 -0.00077 0.00042 0.00206
O14 0.01274 0.01532 0.04108
O15 0.00043 0.00115 -0.00121
O16 -0.00128 -0.00074 0.00104
O17 -0.04085 0.01227 -0.00891
O18 0.00026 0.00039 -0.00041
O19 0.00540 -0.03988 -0.00449
O20 0.00011 -0.00244 0.00234
O21 0.00072 0.00030 0.00142
O22 0.12000 0.24756 -0.14173
O23 0.00025 -0.00233 0.00293
O24 0.00007 0.00034 -0.00078
Na1 0.00077 -0.00148 0.00045
Na2 -0.00263 0.00431 0.00165
Na3 -0.00017 -0.00655 0.00371
P1 -0.00019 0.00060 -0.00287
V1 0.00159 -0.00686 0.00114
V2 -0.00302 0.00312 -0.00358
As1 0.00130 0.00955 0.00310
Nb1 -0.09658 -0.21701 0.10922
Nb2 0.00087 0.00043 -0.00213
Cs1 0.00203 0.00267 -0.00276
Cs2 -0.00226 -0.00341 0.00018
Cs3 -0.00029 0.00042 -0.00016
Cs4 0.00017 -0.00218 0.00012
Cs5 0.00137 0.00309 0.00296
Cs6 0.00028 -0.00053 -0.00118
Cs7 -0.00086 -0.00121 -0.00153
Cs8 0.00105 0.00011 0.00022
Cs9 -0.00131 -0.00163 -0.00056
Cs10 -0.00080 0.00053 -0.00009
Cs11 -0.00098 0.00266 -0.00123
Cs12 -0.00004 -0.00011 0.00004
Cs13 0.00161 0.00027 -0.00226
Cs14 0.00461 -0.00465 0.00147
Cs15 -0.00026 -0.00288 0.00320

O22 moved by 0.00404 0.00005 0.01445
O1 0.00140 0.00028 0.00230
O2 0.00089 -0.00042 -0.00338
O3 -0.00016 0.00007 0.00232
O4 -0.00074 -0.00299 0.00245
O5 -0.00032 -0.00267 -0.00459
O6 0.00213 -0.00111 -0.00060
O7 0.00226 -0.00366 -0.00045
O8 -0.00294 0.00431 0.00206
O9 0.00005 -0.00057 0.00286
O10 -0.00107 -0.00031 0.00186
O11 -0.00110 0.00192 -0.00404
O12 -0.00153 0.00240 0.00366
O13 -0.00082 0.00081 0.00308
O14 -0.00651 -0.01062 0.01664
O15 0.00225 0.00127 -0.00070
O16 -0.00077 -0.00110 0.00245
O17 -0.02301 0.01051 -0.01348
O18 -0.00021 0.00061 0.00067
O19 0.01133 -0.01449 -0.01790
O20 -0.00141 -0.00072 -0.00300
O21 0.00074 -0.00061 0.00299
O22 0.05505 0.10435 -0.11999
O23 0.00060 -0.00737 0.00478
O24 0.00041 0.00000 0.00272
Na1 0.00115 -0.00208 -0.00063
Na2 -0.00162 0.00068 0.00341
Na3 0.00060 -0.00243 0.01058
P1 -0.00060 0.00108 -0.00610
V1 0.00149 -0.00710 0.00083
V2 -0.00197 0.00650 -0.00083
As1 -0.00157 0.00510 0.00223
Nb1 -0.03562 -0.08527 0.12126
Nb2 0.00061 0.00090 -0.00604
Cs1 0.00176 0.00062 -0.00258
Cs2 -0.00351 0.00089 0.00207
Cs3 0.00011 0.00098 -0.00130
Cs4 0.00132 -0.00049 -0.00188
Cs5 0.00007 0.00021 0.00399
Cs6 0.00020 -0.00071 -0.00200
Cs7 0.00038 0.00581 0.00447
Cs8 0.00104 -0.00030 0.00048
Cs9 -0.00261 -0.00053 -0.00575
Cs10 -0.00116 0.00001 -0.00103
Cs11 -0.00081 0.00086 -0.00200
Cs12 -0.00039 0.00036 -0.00103
Cs13 0.00155 0.00022 -0.00236
Cs14 0.00336 -0.00151 0.00351
Cs15 -0.00031 -0.00372 -0.00199

O22 moved by -0.00404 -0.00005 -0.01445
O1 0.00079 -0.00017 -0.00075
O2 0.00081 0.00103 0.00153
O3 0.00204 0.00152 -0.00369
O4 -0.00019 -0.00331 -0.00100
O5 0.00065 -0.00002 0.00374
O6 -0.00214 0.00127 -0.00114
O7 0.00112 -0.00043 0.00229
O8 0.00221 -0.00083 -0.00135
O9 -0.00065 0.00070 -0.00200
O10 -0.00294 -0.00205 0.00459
O11 0.00010 -0.00077 0.00206
O12 0.00015 0.00092 -0.00075
O13 -0.00009 -0.00016 -0.00072
O14 0.00676 0.01216 -0.01212
O15 -0.00002 -0.00047 -0.00108
O16 -0.00253 -0.00067 -0.00202
O17 0.02000 -0.01035 0.01487
O18 0.00016 -0.00018 -0.00380
O19 -0.01173 0.01473 0.01752
O20 0.00016 0.00359 0.00152
O21 0.00068 0.00080 -0.00152
O22 -0.05433 -0.10528 0.11808
O23 -0.00163 0.00667 -0.00718
O24 -0.00040 0.00041 -0.00598
Na1 0.00019 -0.00184 0.00270
Na2 -0.00064 -0.00042 -0.00221
Na3 0.00129 0.00119 -0.00629
P1 0.00041 0.00089 0.00329
V1 0.00060 0.00027 0.00135
V2 -0.00040 -0.00715 0.00223
As1 -0.00043 0.00232 -0.00677
Nb1 0.03676 0.08523 -0.12354
Nb2 0.00013 0.00178 0.00123
Cs1 -0.00015 -0.00205 -0.00049
Cs2 0.00473 -0.00064 -0.00199
Cs3 -0.00113 0.00087 0.00316
Cs4 -0.00116 0.00187 0.00055
Cs5 0.00027 -0.00082 -0.00180
Cs6 0.00042 -0.00054 0.00083
Cs7 0.00044 -0.00419 -0.00539
Cs8 0.00031 -0.00099 0.00129
Cs9 0.00164 0.00206 0.00226
Cs10 -0.00031 0.00009 0.00210
Cs11 0.00086 -0.00136 0.00080
Cs12 0.00061 0.00030 0.00298
Cs13 0.00084 -0.00018 0.00217
Cs14 -0.00425 0.00179 -0.00402
Cs15 -0.00002 0.00237 0.00449

O23 moved by 0.01500 0.00000 0.00000
O1 0.00212 -0.00021 0.00159
O2 0.00147 -0.00030 -0.00170
O3 -0.00994 0.00867 0.00821
O4 0.00220 -0.00197 -0.00054
O5 0.00138 -0.00118 0.00017
O6 -0.00048 -0.03019 -0.00174
O7 0.00193 -0.00214 0.00098
O8 0.00732 -0.00452 0.00086
O9 -0.00034 0.00014 -0.00001
O10 -0.00181 -0.00110 0.00316
O11 -0.00067 -0.00035 0.00020
O12 -0.00040 0.00180 0.00107
O13 -0.00067 0.00008 0.00105
O14 -0.00003 0.00059 0.00209
O15 0.00577 0.00142 -0.00090
O16 -0.00277 -0.00074 0.00059
O17 -0.00238 0.00069 -0.00012
O18 0.00079 -0.00088 -0.00182
O19 -0.00023 -0.00007 -0.00014
O20 -0.01348 0.01297 -0.00843
O21 -0.00058 -0.00057 -0.00007
O22 -0.00047 -0.00032 0.00092
O23 -0.07726 0.05258 -0.00203
O24 -0.00179 -0.00036 -0.00205
Na1 0.00110 -0.00133 0.00107
Na2 -0.00083 0.00038 0.00042
Na3 0.00623 -0.00027 0.00223
P1 0.00161 0.00193 -0.00102
V1 -0.00415 0.00141 0.00141
V2 0.07936 -0.03841 0.00296
As1 -0.00219 0.00396 -0.00223
Nb1 0.00109 -0.00066 -0.00109
Nb2 -0.00114 0.00055 -0.00223
Cs1 0.00084 -0.00065 -0.00133
Cs2 0.00129 -0.00116 0.00137
Cs3 0.00556 0.00019 -0.00317
Cs4 0.00011 0.00059 -0.00022
Cs5 -0.00020 0.00053 0.00149
Cs6 0.00087 -0.00097 -0.00060
Cs7 0.00074 0.00078 -0.00030
Cs8 -0.00249 -0.00251 0.00075
Cs9 -0.00047 0.00071 -0.00195
Cs10 -0.00112 0.00073 0.00002
Cs11 0.00000 -0.00020 -0.00056
Cs12 0.00269 -0.00040 0.00084
Cs13 0.00058 0.00032 0.00029
Cs14 -0.00105 0.00014 -0.00069
Cs15 0.00190 0.00032 0.00120

O23 moved by -0.01500 0.00000 0.00000
O1 0.00005 0.00031 -0.00006
O2 0.00024 0.00090 -0.00013
O3 0.01211 -0.00698 -0.00986
O4 -0.00314 -0.00436 0.00201
O5 -0.00105 -0.00152 -0.00100
O6 0.00027 0.02975 -0.00001
O7 0.00145 -0.00193 0.00086
O8 -0.00815 0.00811 -0.00017
O9 -0.00026 0.00000 0.00084
O10 -0.00220 -0.00126 0.00330
O11 -0.00030 0.00153 -0.00218
O12 -0.00094 0.00151 0.00181
O13 -0.00023 0.00058 0.00129
O14 0.00000 0.00060 0.00234
O15 -0.00358 -0.00060 -0.00087
O16 -0.00054 -0.00102 -0.00017
O17 -0.00058 -0.00038 0.00150
O18 -0.00083 0.00134 -0.00131
O19 -0.00012 0.00051 -0.00022
O20 0.01254 -0.00998 0.00723
O21 0.00201 0.00078 0.00152
O22 0.00271 0.00116 -0.00229
O23 0.07707 -0.05504 -0.00032
O24 0.00181 0.00080 -0.00127
Na1 0.00020 -0.00262 0.00103
Na2 -0.00145 -0.00015 0.00073
Na3 -0.00443 -0.00066 0.00130
P1 -0.00180 0.00000 -0.00174
V1 0.00626 -0.00833 0.00075
V2 -0.08266 0.03976 -0.00155
As1 0.00019 0.00345 -0.00232
Nb1 -0.00155 -0.00149 -0.00108
Nb2 0.00189 0.00218 -0.00255
Cs1 0.00077 -0.00078 -0.00173
Cs2 0.00007 0.00146 -0.00150
Cs3 -0.00681 0.00177 0.00534
Cs4 0.00005 0.00080 -0.00110
Cs5 0.00056 -0.00116 0.00065
Cs6 -0.00024 -0.00027 -0.00053
Cs7 0.00006 0.00095 -0.00065
Cs8 0.00385 0.00126 0.00102
Cs9 -0.00051 0.00080 -0.00158
Cs10 -0.00033 -0.00066 0.00108
Cs11 0.00005 -0.00030 -0.00063
Cs12 -0.00229 0.00113 0.00130
Cs13 0.00182 -0.00029 -0.00047
Cs14 0.00023 0.00011 0.00014
Cs15 -0.00224 -0.00177 0.00126

O23 moved by 0.00041 0.01499 0.00000
O1 -0.00016 -0.00121 0.00007
O2 0.00107 -0.00064 -0.00080
O3 0.02309 0.02007 -0.04383
O4 -0.00192 -0.00776 0.00416
O5 0.00222 -0.00320 0.00110
O6 -0.05398 0.00346 -0.00017
O7 0.00169 -0.00165 0.00155
O8 -0.00727 0.00554 0.00025
O9 -0.00028 0.00006 0.00077
O10 -0.00205 -0.00153 0.00369
O11 -0.00066 0.00599 -0.00377
O12 0.00177 0.00057 -0.00202
O13 -0.00108 0.00272 0.00222
O14 -0.00003 0.00073 0.00123
O15 0.00320 0.00382 -0.00111
O16 -0.00056 0.00063 0.00088
O17 -0.00047 0.00104 0.00054
O18 -0.00072 0.00356 0.00056
O19 -0.00073 0.00468 0.00095
O20 0.02198 0.02366 0.04205
O21 0.00122 0.00057 0.00252
O22 0.00212 0.00239 -0.00819
O23 0.04869 -0.42220 -0.00176
O24 0.00067 0.00446 0.00281
Na1 -0.00152 -0.00713 0.00262
Na2 -0.00384 -0.00374 -0.00173
Na3 0.00367 0.01018 0.00592
P1 -0.00075 -0.00157 -0.00578
V1 0.00197 -0.01124 0.00102
V2 -0.03613 0.36197 -0.00024
As1 -0.00181 0.00346 -0.00367
Nb1 -0.00194 -0.00590 0.00211
Nb2 0.00043 0.00680 -0.00097
Cs1 0.00074 -0.00121 -0.00168
Cs2 -0.00139 0.00552 0.00076
Cs3 -0.00079 0.00516 -0.00088
Cs4 -0.00005 0.00121 -0.00083
Cs5 0.00219 -0.00443 -0.00161
Cs6 0.00050 0.00088 0.00215
Cs7 0.00086 0.00212 -0.00255
Cs8 -0.00043 -0.00023 0.00104
Cs9 -0.00032 0.00134 -0.00215
Cs10 0.00104 -0.00540 0.00350
Cs11 0.00014 -0.00078 -0.00060
Cs12 -0.00201 0.00410 -0.00143
Cs13 0.00137 -0.00112 -0.00058
Cs14 0.00015 -0.00048 0.00062
Cs15 0.00013 -0.00528 0.00124

O23 moved by -0.00041 -0.01499 0.00000
O1 0.00236 0.00134 0.00147
O2 0.00064 0.00128 -0.00102
O3 -0.02179 -0.01857 0.04352
O4 0.00102 0.00154 -0.00277
O5 -0.00192 0.00055 -0.00194
O6 0.05527 -0.00284 -0.00158
O7 0.00169 -0.00241 0.00028
O8 0.00663 -0.00223 0.00044
O9 -0.00033 0.00008 0.00005
O10 -0.00196 -0.00082 0.00276
O11 -0.00038 -0.00491 0.00185
O12 -0.00316 0.00277 0.00494
O13 0.00018 -0.00209 0.00013
O14 0.00000 0.00044 0.00319
O15 -0.00093 -0.00307 -0.00066
O16 -0.00274 -0.00243 -0.00046
O17 -0.00248 -0.00077 0.00084
O18 0.00066 -0.00319 -0.00370
O19 0.00040 -0.00433 -0.00140
O20 -0.02385 -0.02081 -0.04460
O21 0.00018 -0.00040 -0.00109
O22 0.00008 -0.00163 0.00690
O23 -0.05469 0.45392 -0.00115
O24 -0.00067 -0.00411 -0.00608
Na1 0.00289 0.00325 -0.00058
Na2 0.00164 0.00400 0.00294
Na3 -0.00163 -0.01113 -0.00211
P1 0.00056 0.00359 0.00299
V1 0.00011 0.00457 0.00114
V2 0.03873 -0.39590 0.00220
As1 -0.00018 0.00393 -0.00089
Nb1 0.00147 0.00386 -0.00427
Nb2 0.00031 -0.00419 -0.00381
Cs1 0.00087 -0.00022 -0.00137
Cs2 0.00266 -0.00524 -0.00084
Cs3 -0.00031 -0.00328 0.00289
Cs4 0.00021 0.00017 -0.00048
Cs5 -0.00189 0.00384 0.00381
Cs6 0.00012 -0.00216 -0.00332
Cs7 -0.00008 -0.00043 0.00162
Cs8 0.00172 -0.00113 0.00072
Cs9 -0.00065 0.00017 -0.00136
Cs10 -0.00255 0.00555 -0.00248
Cs11 -0.00009 0.00028 -0.00059
Cs12 0.00231 -0.00339 0.00348
Cs13 0.00102 0.00118 0.00042
Cs14 -0.00097 0.00075 -0.00118
Cs15 -0.00049 0.00457 0.00113

O23 moved by 0.00404 0.00005 0.01445
O1 0.00151 -0.00064 0.00189
O2 0.00079 0.00068 0.00021
O3 0.00366 -0.01594 -0.01056
O4 -0.00081 -0.00523 0.00359
O5 0.00075 -0.00012 0.00103
O6 -0.00035 -0.00822 -0.00580
O7 0.00175 -0.00169 0.00174
O8 0.00342 -0.00215 -0.00283
O9 0.00007 -0.00055 0.00288
O10 -0.00223 -0.00144 0.00479
O11 0.00006 0.00070 -0.00180
O12 -0.00056 0.00110 0.00096
O13 -0.00093 0.00105 0.00229
O14 0.00040 0.00072 0.00567
O15 0.00218 0.00056 -0.00282
O16 -0.00150 -0.00016 0.00144
O17 -0.00264 -0.00024 0.00143
O18 -0.00088 0.00055 -0.00538
O19 0.00012 -0.00077 -0.00006
O20 -0.00962 0.02875 -0.01385
O21 0.00070 0.00046 0.00222
O22 -0.00008 -0.00374 0.00588
O23 -0.02128 0.01126 -0.07166
O24 -0.00027 0.00198 -0.00078
Na1 0.00103 -0.00200 0.00153
Na2 -0.00154 0.00009 0.00049
Na3 0.00290 0.00014 0.00808
P1 0.00002 -0.00021 -0.00365
V1 -0.00047 -0.00063 0.00543
V2 0.02289 -0.01454 0.07583
As1 -0.00104 0.00318 -0.00470
Nb1 0.00162 0.00227 -0.00545
Nb2 -0.00011 0.00381 -0.00456
Cs1 0.00079 -0.00056 -0.00264
Cs2 0.00207 0.00018 0.00151
Cs3 -0.00516 0.00139 0.00833
Cs4 0.00014 0.00064 -0.00203
Cs5 0.00060 -0.00040 0.00132
Cs6 0.00053 0.00005 -0.00189
Cs7 0.00052 0.00004 -0.00230
Cs8 -0.00017 -0.00090 0.00272
Cs9 -0.00067 0.00085 -0.00328
Cs10 -0.00116 0.00032 0.00099
Cs11 -0.00004 -0.00020 -0.00173
Cs12 0.00213 -0.00017 0.00302
Cs13 0.00116 -0.00059 -0.00097
Cs14 -0.00080 0.00072 -0.00083
Cs15 0.00048 -0.00042 0.00430

O23 moved by -0.00404 -0.00005 -0.01445
O1 0.00067 0.00074 -0.00035
O2 0.00091 -0.00007 -0.00203
O3 -0.00170 0.01736 0.00876
O4 -0.00012 -0.00110 -0.00211
O5 -0.00044 -0.00259 -0.00186
O6 -0.00014 0.00840 0.00399
O7 0.00162 -0.00239 0.00011
O8 -0.00417 0.00565 0.00355
O9 -0.00067 0.00069 -0.00205
O10 -0.00179 -0.00092 0.00166
O11 -0.00105 0.00047 -0.00016
O12 -0.00078 0.00220 0.00190
O13 0.00002 -0.00039 0.00005
O14 -0.00043 0.00046 -0.00126
O15 0.00002 0.00026 0.00104
O16 -0.00181 -0.00160 -0.00102
O17 -0.00029 0.00054 -0.00004
O18 0.00083 -0.00010 0.00222
O19 -0.00048 0.00122 -0.00030
O20 0.00846 -0.02618 0.01263
O21 0.00071 -0.00025 -0.00077
O22 0.00232 0.00465 -0.00736
O23 0.02160 -0.01429 0.07011
O24 0.00027 -0.00153 -0.00252
Na1 0.00028 -0.00195 0.00057
Na2 -0.00073 0.00014 0.00065
Na3 -0.00152 -0.00109 -0.00498
P1 -0.00021 0.00215 0.00087
V1 0.00256 -0.00624 -0.00325
V2 -0.02550 0.01659 -0.07447
As1 -0.00095 0.00423 0.00015
Nb1 -0.00213 -0.00447 0.00331
Nb2 0.00085 -0.00107 -0.00021
Cs1 0.00081 -0.00088 -0.00042
Cs2 -0.00088 0.00012 -0.00155
Cs3 0.00391 0.00055 -0.00631
Cs4 0.00001 0.00075 0.00072
Cs5 -0.00024 -0.00024 0.00080
Cs6 0.00011 -0.00129 0.00075
Cs7 0.00027 0.00170 0.00137
Cs8 0.00151 -0.00038 -0.00095
Cs9 -0.00030 0.00067 -0.00024
Cs10 -0.00029 -0.00026 0.00012
Cs11 0.00009 -0.00030 0.00055
Cs12 -0.00166 0.00091 -0.00088
Cs13 0.00123 0.00062 0.00080
Cs14 0.00000 -0.00048 0.00027
Cs15 -0.00082 -0.00104 -0.00184

O24 moved by 0.01500 0.00000 0.00000
O1 0.00281 0.00079 0.00234
O2 0.00062 0.00024 -0.00090
O3 -0.00157 -0.00012 0.00092
O4 0.00184 -0.00276 0.00008
O5 0.00020 -0.00128 -0.00008
O6 -0.00263 0.00091 -0.00264
O7 0.00129 -0.00210 0.00129
O8 0.00030 0.00205 0.00127
O9 0.00046 0.00000 0.00053
O10 -0.00273 -0.00129 0.00372
O11 -0.00054 -0.00012 -0.00011
O12 0.00238 0.00072 0.00047
O13 -0.01530 -0.01148 -0.02637
O14 0.00091 0.00055 0.00327
O15 0.00540 0.00035 -0.00237
O16 0.02103 0.00055 0.05743
O17 -0.00111 0.00024 0.00065
O18 0.00751 0.00031 0.00408
O19 -0.00012 0.00028 0.00023
O20 -0.00079 0.00127 -0.00068
O21 -0.01638 0.00901 -0.01475
O22 0.00098 0.00036 -0.00024
O23 -0.00232 0.00042 -0.00102
O24 -0.11760 0.00673 -0.05752
Na1 0.00958 -0.00781 0.00059
Na2 -0.00107 0.00027 0.00029
Na3 0.00122 -0.00067 0.00161
P1 0.10199 -0.00195 0.03593
V1 -0.00374 -0.00400 -0.00312
V2 0.00218 -0.00072 -0.00012
As1 -0.00069 0.00371 -0.00287
Nb1 -0.00062 -0.00114 -0.00213
Nb2 -0.00353 0.00125 -0.00221
Cs1 0.00056 -0.00050 -0.00082
Cs2 0.00047 0.00003 0.00024
Cs3 0.00400 0.00433 0.00087
Cs4 -0.00033 0.00046 -0.00011
Cs5 0.00010 -0.00017 0.00124
Cs6 0.00192 -0.00036 -0.00043
Cs7 0.00022 0.00086 -0.00070
Cs8 -0.00051 -0.00064 0.00081
Cs9 -0.00012 0.00263 -0.00329
Cs10 0.00368 0.00080 0.00228
Cs11 0.00039 -0.00134 -0.00207
Cs12 0.00337 0.00006 0.00232
Cs13 -0.00514 -0.00009 0.00167
Cs14 -0.00034 0.00008 -0.00061
Cs15 0.00178 -0.00076 0.00103

O24 moved by -0.01500 0.00000 0.00000
O1 -0.00064 -0.00068 -0.00078
O2 0.00108 0.00037 -0.00095
O3 0.00348 0.00170 -0.00229
O4 -0.00277 -0.00354 0.00140
O5 0.00011 -0.00141 -0.00077
O6 0.00258 -0.00073 0.00088
O7 0.00208 -0.00198 0.00053
O8 -0.00101 0.00140 -0.00059
O9 -0.00105 0.00013 0.00032
O10 -0.00128 -0.00106 0.00271
O11 -0.00045 0.00126 -0.00187
O12 -0.00374 0.00260 0.00247
O13 0.01467 0.01209 0.02842
O14 -0.00094 0.00062 0.00113
O15 -0.00321 0.00044 0.00059
O16 -0.02389 -0.00226 -0.05590
O17 -0.00184 0.00005 0.00071
O18 -0.00764 0.00011 -0.00730
O19 -0.00022 0.00012 -0.00064
O20 -0.00044 0.00161 -0.00077
O21 0.01796 -0.00866 0.01581
O22 0.00125 0.00049 -0.00115
O23 0.00128 -0.00103 -0.00146
O24 0.11802 -0.00704 0.05626
Na1 -0.00879 0.00465 0.00138
Na2 -0.00118 -0.00002 0.00090
Na3 0.00096 -0.00029 0.00240
P1 -0.10314 0.00392 -0.04084
V1 0.00585 -0.00281 0.00535
V2 -0.00453 0.00001 0.00150
As1 -0.00129 0.00370 -0.00163
Nb1 0.00013 -0.00099 0.00002
Nb2 0.00428 0.00144 -0.00263
Cs1 0.00103 -0.00092 -0.00221
Cs2 0.00070 0.00024 -0.00023
Cs3 -0.00523 -0.00276 0.00090
Cs4 0.00047 0.00091 -0.00118
Cs5 0.00025 -0.00044 0.00093
Cs6 -0.00129 -0.00088 -0.00075
Cs7 0.00057 0.00085 -0.00022
Cs8 0.00186 -0.00064 0.00097
Cs9 -0.00083 -0.00113 -0.00021
Cs10 -0.00486 -0.00045 -0.00127
Cs11 -0.00032 0.00086 0.00090
Cs12 -0.00296 0.00041 -0.00041
Cs13 0.00755 0.00013 -0.00190
Cs14 -0.00047 0.00017 0.00008
Cs15 -0.00213 -0.00060 0.00140

O24 moved by 0.00041 0.01499 0.00000
O1 0.00157 0.00210 0.00108
O2 0.00084 0.00101 -0.00112
O3 0.00176 0.00746 -0.00493
O4 0.00089 -0.00029 -0.00132
O5 0.00014 -0.00116 -0.00049
O6 0.00035 0.00158 -0.00122
O7 0.00187 -0.00151 0.00114
O8 0.00035 -0.00031 0.00140
O9 -0.00053 0.00111 0.00010
O10 -0.00202 -0.00042 0.00281
O11 -0.00068 0.00047 -0.00094
O12 -0.00202 0.00495 0.00293
O13 -0.01078 0.00073 0.04999
O14 -0.00014 -0.00033 0.00187
O15 0.00134 -0.00096 -0.00091
O16 0.00110 -0.01989 0.00394
O17 -0.00145 -0.00044 0.00065
O18 -0.00113 -0.00285 -0.00314
O19 -0.00019 -0.00009 -0.00030
O20 -0.00089 0.00170 -0.00117
O21 0.00642 0.00767 -0.05002
O22 0.00111 0.00029 -0.00090
O23 -0.00115 0.00402 0.00074
O24 0.00453 -0.11546 0.00992
Na1 -0.00545 0.00944 0.00194
Na2 -0.00104 0.00008 0.00067
Na3 0.00118 -0.00054 0.00176
P1 -0.00058 0.10086 -0.01422
V1 0.00085 -0.00094 0.00228
V2 -0.00216 -0.00573 0.00377
As1 -0.00109 0.00284 -0.00192
Nb1 -0.00024 -0.00039 -0.00058
Nb2 0.00038 -0.00359 -0.00280
Cs1 0.00100 -0.00081 -0.00247
Cs2 0.00051 0.00008 -0.00029
Cs3 0.00406 0.00834 -0.00001
Cs4 -0.00048 0.00032 0.00062
Cs5 0.00006 -0.00032 0.00123
Cs6 0.00012 -0.00643 -0.00119
Cs7 0.00040 0.00056 -0.00034
Cs8 0.00067 -0.00192 0.00101
Cs9 0.00090 0.00052 -0.00068
Cs10 0.00044 0.00207 0.00094
Cs11 -0.00066 -0.00061 -0.00140
Cs12 -0.00110 0.00268 0.00035
Cs13 0.00148 0.00234 -0.00016
Cs14 -0.00040 0.00036 -0.00019
Cs15 -0.00010 0.00137 0.00160

O24 moved by -0.00041 -0.01499 0.00000
O1 0.00061 -0.00199 0.00049
O2 0.00087 -0.00039 -0.00073
O3 0.00015 -0.00582 0.00351
O4 -0.00182 -0.00599 0.00280
O5 0.00017 -0.00153 -0.00036
O6 -0.00037 -0.00141 -0.00053
O7 0.00150 -0.00256 0.00068
O8 -0.00107 0.00379 -0.00071
O9 -0.00007 -0.00099 0.00075
O10 -0.00198 -0.00194 0.00361
O11 -0.00032 0.00066 -0.00103
O12 0.00066 -0.00163 0.00001
O13 0.00964 -0.00031 -0.04731
O14 0.00010 0.00151 0.00251
O15 0.00089 0.00176 -0.00087
O16 -0.00469 0.01807 -0.00395
O17 -0.00150 0.00074 0.00072
O18 0.00110 0.00327 0.00002
O19 -0.00016 0.00048 -0.00011
O20 -0.00035 0.00118 -0.00029
O21 -0.00520 -0.00746 0.05213
O22 0.00113 0.00057 -0.00050
O23 0.00011 -0.00462 -0.00322
O24 -0.00275 0.11549 -0.01059
Na1 0.00594 -0.01257 0.00002
Na2 -0.00120 0.00017 0.00051
Na3 0.00100 -0.00042 0.00225
P1 0.00018 -0.09865 0.00858
V1 0.00124 -0.00590 -0.00012
V2 -0.00022 0.00500 -0.00235
As1 -0.00091 0.00457 -0.00259
Nb1 -0.00024 -0.00174 -0.00152
Nb2 0.00037 0.00628 -0.00204
Cs1 0.00059 -0.00062 -0.00056
Cs2 0.00067 0.00019 0.00030
Cs3 -0.00548 -0.00688 0.00176
Cs4 0.00062 0.00105 -0.00191
Cs5 0.00028 -0.00029 0.00093
Cs6 0.00051 0.00517 -0.00001
Cs7 0.00039 0.00116 -0.00057
Cs8 0.00068 0.00064 0.00077
Cs9 -0.00186 0.00095 -0.00281
Cs10 -0.00173 -0.00184 0.00006
Cs11 0.00073 0.00014 0.00025
Cs12 0.00151 -0.00217 0.00154
Cs13 0.00092 -0.00231 -0.00003
Cs14 -0.00042 -0.00011 -0.00035
Cs15 -0.00024 -0.00272 0.00083

O24 moved by 0.00404 0.00005 0.01445
O1 0.00262 0.00003 -0.00242
O2 0.00058 0.00034 0.00218
O3 0.00030 -0.00302 -0.00205
O4 0.00027 -0.00384 -0.00356
O5 0.00099 -0.00063 0.00328
O6 -0.00257 0.00036 -0.00082
O7 0.00165 -0.00198 0.00422
O8 0.00050 0.00379 0.00205
O9 -0.00100 0.00135 -0.00196
O10 -0.00299 -0.00211 0.00712
O11 0.00068 -0.00110 0.00212
O12 0.00014 0.00065 -0.00425
O13 -0.01649 0.02526 0.04171
O14 0.00138 0.00106 0.00875
O15 -0.00013 0.00049 0.00008
O16 0.03959 -0.00015 0.04464
O17 -0.00175 -0.00002 0.00358
O18 0.00715 0.00035 -0.00036
O19 -0.00073 0.00120 0.00433
O20 0.00027 0.00086 0.00229
O21 -0.00935 -0.02787 0.03572
O22 0.00012 -0.00044 0.00405
O23 -0.00138 0.00418 -0.00019
O24 -0.08895 0.01396 -0.58175
Na1 0.00279 -0.00295 0.01028
Na2 -0.00175 0.00103 -0.00207
Na3 0.00058 -0.00122 -0.00024
P1 0.06363 -0.00776 0.43881
V1 -0.00049 -0.00409 -0.00326
V2 0.00091 -0.00219 -0.00147
As1 -0.00097 0.00335 -0.00839
Nb1 0.00132 -0.00123 -0.01035
Nb2 -0.00089 0.00145 0.00366
Cs1 0.00196 -0.00184 -0.00513
Cs2 0.00105 -0.00055 -0.00241
Cs3 0.00124 0.00195 0.00809
Cs4 0.00159 0.00197 -0.00344
Cs5 0.00071 0.00031 -0.00179
Cs6 0.00035 -0.00172 0.00314
Cs7 0.00041 0.00082 -0.00279
Cs8 -0.00010 -0.00018 0.00079
Cs9 -0.00305 0.00435 -0.00504
Cs10 0.00055 -0.00006 0.00747
Cs11 -0.00175 -0.00279 -0.00432
Cs12 0.00174 -0.00032 0.00763
Cs13 0.00006 0.00020 0.00361
Cs14 -0.00078 -0.00010 -0.00317
Cs15 -0.00001 -0.00116 0.00162

O24 moved by -0.00404 -0.00005 -0.01445
O1 -0.00044 0.00007 0.00392
O2 0.00113 0.00028 -0.00400
O3 0.00159 0.00458 0.00072
O4 -0.00121 -0.00245 0.00497
O5 -0.00068 -0.00205 -0.00410
O6 0.00256 -0.00019 -0.00088
O7 0.00172 -0.00209 -0.00237
O8 -0.00123 -0.00033 -0.00132
O9 0.00039 -0.00120 0.00274
O10 -0.00103 -0.00024 -0.00067
O11 -0.00171 0.00222 -0.00404
O12 -0.00150 0.00264 0.00711
O13 0.01508 -0.02396 -0.03861
O14 -0.00141 0.00012 -0.00433
O15 0.00236 0.00030 -0.00182
O16 -0.04154 -0.00158 -0.04293
O17 -0.00119 0.00031 -0.00219
O18 -0.00723 0.00009 -0.00273
O19 0.00039 -0.00079 -0.00474
O20 -0.00148 0.00206 -0.00369
O21 0.01044 0.02740 -0.03364
O22 0.00210 0.00127 -0.00543
O23 0.00034 -0.00482 -0.00225
O24 0.08413 -0.01201 0.52863
Na1 -0.00155 -0.00087 -0.00816
Na2 -0.00048 -0.00079 0.00324
Na3 0.00160 0.00027 0.00423
P1 -0.05922 0.00811 -0.39401
V1 0.00261 -0.00271 0.00537
V2 -0.00330 0.00148 0.00279
As1 -0.00102 0.00405 0.00383
Nb1 -0.00182 -0.00089 0.00822
Nb2 0.00164 0.00124 -0.00837
Cs1 -0.00035 0.00040 0.00207
Cs2 0.00012 0.00083 0.00240
Cs3 -0.00232 -0.00018 -0.00623
Cs4 -0.00144 -0.00058 0.00213
Cs5 -0.00038 -0.00093 0.00393
Cs6 0.00027 0.00048 -0.00425
Cs7 0.00038 0.00090 0.00185
Cs8 0.00145 -0.00111 0.00095
Cs9 0.00206 -0.00281 0.00152
Cs10 -0.00203 0.00016 -0.00640
Cs11 0.00180 0.00227 0.00312
Cs12 -0.00153 0.00098 -0.00567
Cs13 0.00227 -0.00016 -0.00374
Cs14 -0.00003 0.00035 0.00261
Cs15 -0.00035 -0.00015 0.00026

Na1 moved by 0.01500 0.00000 0.00000
O1 -0.00380 -0.00047 -0.00007
O2 0.00082 0.00030 -0.00098
O3 0.00582 0.00160 0.00096
O4 0.00013 -0.00124 0.00052
O5 0.00023 -0.00137 -0.00092
O6 -0.00363 0.00035 -0.00056
O7 0.00166 -0.00195 0.00068
O8 0.00099 -0.00086 -0.00057
O9 0.00038 -0.00041 0.00341
O10 -0.00202 -0.00117 0.00276
O11 0.00075 0.00189 -0.00334
O12 0.01007 -0.00382 0.00008
O13 0.00302 0.00070 -0.00315
O14 -0.00019 0.00050 0.00319
O15 -0.00331 0.00047 -0.00075
O16 -0.00540 -0.00027 -0.00192
O17 -0.00158 0.00018 0.00065
O18 0.00448 0.00025 -0.00487
O19 -0.00018 0.00042 0.00015
O20 0.00095 0.00193 0.00158
O21 0.00142 0.00312 -0.00185
O22 0.00115 0.00031 -0.00020
O23 -0.00008 -0.00251 -0.00096
O24 0.00946 -0.00610 -0.00188
Na1 -0.05350 0.01199 0.00344
Na2 -0.00176 -0.00005 0.00068
Na3 0.00029 -0.00029 0.00194
P1 0.00711 -0.00968 0.01175
V1 0.00493 -0.00041 0.00939
V2 0.00253 0.00332 -0.00591
As1 -0.00089 0.00364 -0.00174
Nb1 -0.00016 -0.00114 -0.00176
Nb2 0.00625 -0.00406 -0.00866
Cs1 0.00022 -0.00050 -0.00142
Cs2 0.00126 0.00041 -0.00005
Cs3 -0.00289 0.00117 0.00089
Cs4 -0.00046 0.00063 -0.00063
Cs5 0.00084 -0.00063 0.00105
Cs6 0.00041 0.00366 0.00284
Cs7 0.00046 0.00086 -0.00080
Cs8 0.00169 -0.00399 0.00520
Cs9 0.00027 0.00049 -0.00160
Cs10 0.00655 0.00037 0.00030
Cs11 0.00074 -0.00004 -0.00034
Cs12 0.00160 -0.00010 0.00099
Cs13 0.00443 0.00444 -0.00536
Cs14 -0.00045 0.00022 0.00013
Cs15 -0.00064 -0.00219 -0.00226

Na1 moved by -0.01500 0.00000 0.00000
O1 0.00597 0.00057 0.00160
O2 0.00088 0.00032 -0.00085
O3 -0.00371 0.00033 -0.00258
O4 -0.00106 -0.00504 0.00092
O5 0.00009 -0.00131 0.00009
O6 0.00362 -0.00019 -0.00117
O7 0.00171 -0.00212 0.00116
O8 -0.00171 0.00434 0.00128
O9 -0.00098 0.00054 -0.00258
O10 -0.00199 -0.00119 0.00369
O11 -0.00174 -0.00075 0.00139
O12 -0.01217 0.00793 0.00327
O13 -0.00384 -0.00009 0.00555
O14 0.00016 0.00068 0.00122
O15 0.00552 0.00033 -0.00101
O16 0.00214 -0.00149 0.00233
O17 -0.00137 0.00012 0.00074
O18 -0.00500 -0.00022 0.00140
O19 -0.00016 -0.00001 -0.00053
O20 -0.00219 0.00095 -0.00302
O21 0.00000 -0.00293 0.00330
O22 0.00107 0.00053 -0.00117
O23 -0.00097 0.00192 -0.00151
O24 -0.00891 0.00580 -0.00129
Na1 0.05521 -0.01579 -0.00157
Na2 -0.00048 0.00030 0.00049
Na3 0.00189 -0.00067 0.00206
P1 -0.00736 0.01151 -0.01446
V1 -0.00284 -0.00644 -0.00724
V2 -0.00491 -0.00403 0.00731
As1 -0.00110 0.00377 -0.00281
Nb1 -0.00032 -0.00099 -0.00040
Nb2 -0.00552 0.00678 0.00390
Cs1 0.00139 -0.00093 -0.00165
Cs2 -0.00009 -0.00014 0.00005
Cs3 0.00188 0.00069 0.00099
Cs4 0.00061 0.00075 -0.00068
Cs5 -0.00049 0.00001 0.00109
Cs6 0.00016 -0.00491 -0.00399
Cs7 0.00033 0.00086 -0.00013
Cs8 -0.00032 0.00273 -0.00346
Cs9 -0.00125 0.00103 -0.00192
Cs10 -0.00797 -0.00026 0.00077
Cs11 -0.00069 -0.00046 -0.00084
Cs12 -0.00137 0.00076 0.00098
Cs13 -0.00204 -0.00447 0.00527
Cs14 -0.00036 0.00003 -0.00069
Cs15 0.00027 0.00084 0.00470

Na1 moved by 0.00041 0.01499 0.00000
O1 0.00235 0.00026 0.00089
O2 0.00094 0.00042 -0.00092
O3 0.00183 0.00721 0.00123
O4 -0.00120 -0.00778 0.00132
O5 0.00034 -0.00144 -0.00001
O6 -0.00292 0.00074 -0.00059
O7 0.00170 -0.00163 0.00090
O8 0.00041 -0.00156 -0.00057
O9 -0.00046 0.00099 -0.00232
O10 -0.00205 -0.00118 0.00291
O11 0.00014 0.00345 -0.00301
O12 -0.00686 0.01136 0.00284
O13 0.00013 0.00571 0.00514
O14 -0.00009 0.00041 0.00292
O15 -0.00136 0.00046 -0.00126
O16 0.00104 -0.00095 0.00270
O17 -0.00137 0.00009 0.00064
O18 -0.00021 0.00456 -0.00477
O19 -0.00017 0.00064 -0.00032
O20 0.00036 0.00269 0.00220
O21 0.00071 -0.00296 0.00366
O22 0.00115 -0.00006 -0.00081
O23 0.00013 -0.00556 -0.00141
O24 -0.00557 0.01082 -0.00096
Na1 0.01285 -0.06090 0.00180
Na2 -0.00139 -0.00061 0.00038
Na3 0.00068 0.00041 0.00180
P1 -0.00924 0.00667 -0.01646
V1 0.00408 -0.00118 0.00904
V2 0.00330 0.00536 -0.00763
As1 -0.00128 0.00306 -0.00234
Nb1 -0.00039 -0.00105 -0.00113
Nb2 -0.00406 0.00727 0.00347
Cs1 0.00098 -0.00139 -0.00159
Cs2 0.00091 0.00096 -0.00009
Cs3 -0.00006 0.00765 0.00129
Cs4 0.00014 0.00138 -0.00066
Cs5 0.00042 -0.00110 0.00097
Cs6 0.00470 0.00398 0.00540
Cs7 0.00041 0.00091 -0.00054
Cs8 -0.00287 0.00054 -0.00401
Cs9 -0.00055 0.00173 -0.00191
Cs10 -0.00069 -0.00277 0.00065
Cs11 -0.00008 -0.00106 -0.00069
Cs12 -0.00018 0.00215 0.00114
Cs13 0.00539 0.00135 -0.00429
Cs14 -0.00036 0.00026 0.00007
Cs15 -0.00165 -0.00034 0.00496

Na1 moved by -0.00041 -0.01499 0.00000
O1 -0.00019 -0.00015 0.00065
O2 0.00077 0.00020 -0.00091
O3 0.00056 -0.00495 -0.00305
O4 0.00029 0.00151 0.00010
O5 -0.00002 -0.00124 -0.00082
O6 0.00288 -0.00056 -0.00115
O7 0.00168 -0.00244 0.00094
O8 -0.00112 0.00502 0.00128
O9 -0.00013 -0.00086 0.00315
O10 -0.00196 -0.00118 0.00354
O11 -0.00113 -0.00231 0.00105
O12 0.00483 -0.00756 0.00041
O13 -0.00101 -0.00512 -0.00279
O14 0.00006 0.00077 0.00150
O15 0.00357 0.00033 -0.00051
O16 -0.00434 -0.00083 -0.00227
O17 -0.00158 0.00020 0.00075
O18 -0.00017 -0.00440 0.00137
O19 -0.00017 -0.00024 -0.00006
O20 -0.00160 0.00019 -0.00364
O21 0.00069 0.00312 -0.00222
O22 0.00107 0.00091 -0.00056
O23 -0.00118 0.00497 -0.00105
O24 0.00638 -0.01120 -0.00219
Na1 -0.01194 0.05693 0.00032
Na2 -0.00086 0.00086 0.00079
Na3 0.00150 -0.00137 0.00219
P1 0.00919 -0.00466 0.01375
V1 -0.00200 -0.00563 -0.00686
V2 -0.00563 -0.00607 0.00900
As1 -0.00071 0.00434 -0.00220
Nb1 -0.00009 -0.00108 -0.00103
Nb2 0.00478 -0.00459 -0.00825
Cs1 0.00063 -0.00004 -0.00147
Cs2 0.00026 -0.00069 0.00009
Cs3 -0.00097 -0.00587 0.00057
Cs4 0.00002 0.00001 -0.00065
Cs5 -0.00008 0.00048 0.00118
Cs6 -0.00399 -0.00520 -0.00645
Cs7 0.00038 0.00080 -0.00039
Cs8 0.00418 -0.00185 0.00573
Cs9 -0.00042 -0.00022 -0.00161
Cs10 -0.00079 0.00287 0.00043
Cs11 0.00013 0.00056 -0.00049
Cs12 0.00041 -0.00149 0.00083
Cs13 -0.00303 -0.00128 0.00415
Cs14 -0.00045 -0.00001 -0.00063
Cs15 0.00132 -0.00099 -0.00252

Na1 moved by 0.00404 0.00005 0.01445
O1 0.00033 -0.00005 0.00146
O2 0.00080 0.00023 -0.00239
O3 0.00171 -0.00001 0.00459
O4 -0.00042 -0.00332 0.00153
O5 -0.00026 -0.00162 -0.00262
O6 0.00056 -0.00009 -0.00053
O7 0.00154 -0.00212 -0.00072
O8 0.00027 -0.00060 -0.00043
O9 0.00016 -0.00030 -0.00046
O10 -0.00180 -0.00094 0.00115
O11 -0.00108 0.00064 -0.00357
O12 -0.00145 0.00335 0.00778
O13 -0.00312 0.00420 0.00177
O14 -0.00024 0.00061 -0.00069
O15 -0.00203 0.00029 -0.00073
O16 -0.00538 0.00092 0.00160
O17 -0.00160 0.00030 -0.00062
O18 0.00141 0.00038 0.00150
O19 0.00010 -0.00030 -0.00171
O20 -0.00014 0.00202 -0.00200
O21 0.00016 0.00390 0.00161
O22 0.00161 0.00096 -0.00236
O23 -0.00038 0.00063 -0.00070
O24 0.00206 -0.00040 0.00761
Na1 -0.01155 0.00248 -0.03661
Na2 -0.00123 -0.00011 0.00216
Na3 0.00090 -0.00045 0.00298
P1 0.01421 -0.01726 -0.00340
V1 0.00563 0.00020 0.00765
V2 -0.00331 -0.00265 0.00283
As1 -0.00074 0.00391 0.00088
Nb1 -0.00073 -0.00118 0.00248
Nb2 -0.00114 0.00298 -0.00184
Cs1 0.00053 -0.00054 0.00100
Cs2 0.00076 0.00026 0.00097
Cs3 -0.00103 0.00138 -0.00221
Cs4 -0.00017 0.00054 0.00059
Cs5 0.00037 -0.00047 0.00240
Cs6 0.00417 0.00683 0.00185
Cs7 0.00029 0.00094 0.00068
Cs8 0.00514 -0.00583 0.00459
Cs9 -0.00011 0.00045 -0.00087
Cs10 0.00100 0.00021 -0.00258
Cs11 0.00055 -0.00001 0.00081
Cs12 0.00043 0.00015 -0.00102
Cs13 -0.00335 -0.00319 0.00046
Cs14 -0.00030 0.00026 0.00107
Cs15 -0.00311 0.00238 0.00406

Na1 moved by -0.00404 -0.00005 -0.01445
O1 0.00182 0.00016 0.00008
O2 0.00090 0.00039 0.00056
O3 0.00028 0.00171 -0.00605
O4 -0.00051 -0.00295 -0.00009
O5 0.00057 -0.00106 0.00179
O6 -0.00055 0.00026 -0.00122
O7 0.00183 -0.00196 0.00256
O8 -0.00099 0.00407 0.00113
O9 -0.00075 0.00042 0.00131
O10 -0.00221 -0.00142 0.00530
O11 0.00013 0.00054 0.00161
O12 0.00010 -0.00006 -0.00492
O13 0.00251 -0.00376 0.00120
O14 0.00021 0.00057 0.00512
O15 0.00424 0.00050 -0.00105
O16 0.00207 -0.00268 -0.00117
O17 -0.00135 -0.00001 0.00200
O18 -0.00187 -0.00031 -0.00493
O19 -0.00044 0.00071 0.00133
O20 -0.00112 0.00084 0.00054
O21 0.00125 -0.00370 -0.00015
O22 0.00062 -0.00011 0.00099
O23 -0.00067 -0.00121 -0.00178
O24 -0.00208 0.00085 -0.01088
Na1 0.01282 -0.00591 0.03835
Na2 -0.00101 0.00036 -0.00100
Na3 0.00129 -0.00051 0.00103
P1 -0.01424 0.01902 0.00064
V1 -0.00358 -0.00708 -0.00542
V2 0.00093 0.00191 -0.00135
As1 -0.00126 0.00350 -0.00543
Nb1 0.00025 -0.00096 -0.00464
Nb2 0.00191 -0.00032 -0.00300
Cs1 0.00108 -0.00090 -0.00405
Cs2 0.00041 0.00000 -0.00097
Cs3 0.00001 0.00048 0.00409
Cs4 0.00032 0.00084 -0.00191
Cs5 -0.00003 -0.00014 -0.00025
Cs6 -0.00350 -0.00797 -0.00299
Cs7 0.00051 0.00077 -0.00161
Cs8 -0.00387 0.00465 -0.00286
Cs9 -0.00086 0.00106 -0.00265
Cs10 -0.00248 -0.00011 0.00366
Cs11 -0.00050 -0.00049 -0.00200
Cs12 -0.00021 0.00051 0.00299
Cs13 0.00572 0.00322 -0.00067
Cs14 -0.00051 -0.00001 -0.00162
Cs15 0.00281 -0.00377 -0.00163

Na2 moved by 0.01500 0.00000 0.00000
O1 0.00106 0.00010 0.00066
O2 -0.00299 0.00176 -0.00157
O3 0.00260 0.00172 -0.00357
O4 -0.00046 -0.00316 0.00074
O5 0.00328 0.00164 -0.00160
O6 -0.00468 0.00085 -0.00067
O7 0.00904 -0.00118 0.00448
O8 0.00087 -0.00036 0.00031
O9 -0.00053 0.00028 0.00129
O10 -0.00129 0.00098 0.00016
O11 0.00703 0.00288 -0.00335
O12 -0.00070 0.00185 0.00219
O13 -0.00036 0.00024 0.00089
O14 0.00054 0.00089 0.00577
O15 -0.00270 0.00032 -0.00082
O16 -0.00171 -0.00091 0.00006
O17 -0.00631 0.00012 0.00016
O18 0.00111 0.00056 0.00127
O19 0.01278 -0.00253 -0.00547
O20 0.00774 0.00477 0.00073
O21 0.00077 0.00015 0.00057
O22 0.00300 0.00189 -0.00172
O23 -0.00022 -0.00304 -0.00173
O24 0.00006 0.00028 -0.00233
Na1 0.00002 -0.00221 0.00111
Na2 -0.06259 -0.00268 0.00027
Na3 -0.00125 0.00013 0.00183
P1 -0.00012 0.00101 -0.00086
V1 0.00444 0.00190 -0.00469
V2 0.00429 0.00325 0.00886
As1 0.00793 -0.00883 0.01021
Nb1 0.00453 -0.00911 -0.00519
Nb2 0.00048 0.00121 -0.00297
Cs1 0.00201 -0.00041 -0.00105
Cs2 0.00218 0.00001 -0.00016
Cs3 -0.00119 0.00119 0.00099
Cs4 0.00077 0.00036 -0.00062
Cs5 0.00713 -0.00040 0.00090
Cs6 0.00033 -0.00058 -0.00014
Cs7 0.00327 0.00585 -0.00554
Cs8 0.00042 -0.00236 -0.00370
Cs9 -0.00100 0.00048 -0.00174
Cs10 -0.00012 -0.00031 0.00060
Cs11 -0.00103 0.00011 -0.00052
Cs12 0.00063 0.00060 0.00110
Cs13 0.00129 0.00011 -0.00043
Cs14 -0.00068 0.00399 0.00109
Cs15 0.00032 -0.00345 0.00422

Na2 moved by -0.01500 0.00000 0.00000
O1 0.00113 0.00001 0.00088
O2 0.00467 -0.00115 -0.00024
O3 -0.00071 -0.00013 0.00218
O4 -0.00047 -0.00314 0.00070
O5 -0.00307 -0.00423 0.00073
O6 0.00465 -0.00069 -0.00108
O7 -0.00613 -0.00287 -0.00324
O8 -0.00158 0.00382 0.00039
O9 -0.00007 -0.00014 -0.00046
O10 -0.00272 -0.00334 0.00629
O11 -0.00835 -0.00220 0.00184
O12 -0.00066 0.00147 0.00071
O13 -0.00055 0.00041 0.00145
O14 -0.00057 0.00029 -0.00135
O15 0.00489 0.00048 -0.00097
O16 -0.00160 -0.00086 0.00035
O17 0.00337 0.00018 0.00124
O18 -0.00115 -0.00013 -0.00441
O19 -0.01222 0.00227 0.00442
O20 -0.00842 -0.00141 -0.00162
O21 0.00065 0.00004 0.00087
O22 -0.00078 -0.00105 0.00036
O23 -0.00083 0.00244 -0.00074
O24 -0.00005 0.00013 -0.00098
Na1 0.00130 -0.00171 0.00097
Na2 0.05977 0.00330 0.00141
Na3 0.00342 -0.00110 0.00216
P1 -0.00008 0.00095 -0.00191
V1 -0.00234 -0.00872 0.00685
V2 -0.00665 -0.00395 -0.00746
As1 -0.00990 0.01635 -0.01490
Nb1 -0.00499 0.00696 0.00299
Nb2 0.00027 0.00147 -0.00181
Cs1 -0.00040 -0.00103 -0.00202
Cs2 -0.00101 0.00027 0.00016
Cs3 0.00016 0.00066 0.00089
Cs4 -0.00061 0.00103 -0.00069
Cs5 -0.00682 -0.00023 0.00126
Cs6 0.00029 -0.00067 -0.00101
Cs7 -0.00248 -0.00406 0.00454
Cs8 0.00096 0.00107 0.00548
Cs9 0.00002 0.00103 -0.00178
Cs10 -0.00135 0.00041 0.00048
Cs11 0.00107 -0.00061 -0.00066
Cs12 -0.00040 0.00006 0.00087
Cs13 0.00111 -0.00007 0.00026
Cs14 -0.00010 -0.00375 -0.00165
Cs15 -0.00069 0.00208 -0.00176

Na2 moved by 0.00041 0.01499 0.00000
O1 0.00123 0.00014 0.00078
O2 0.00270 0.00148 0.00050
O3 0.00160 0.00200 -0.00284
O4 -0.00055 -0.00362 0.00078
O5 0.00364 0.00086 0.00319
O6 -0.00232 0.00071 -0.00095
O7 0.00289 0.00517 0.00284
O8 0.00053 -0.00247 -0.00024
O9 -0.00039 0.00034 0.00128
O10 -0.00146 -0.00085 0.00622
O11 0.00298 0.00740 -0.00338
O12 -0.00058 0.00194 0.00100
O13 -0.00048 0.00054 0.00131
O14 -0.00009 0.00003 -0.00029
O15 -0.00128 0.00016 -0.00068
O16 -0.00156 -0.00092 0.00036
O17 -0.00037 -0.00021 0.00066
O18 0.00053 0.00090 0.00132
O19 -0.00449 0.00564 0.00229
O20 0.00244 0.00852 0.00008
O21 0.00067 -0.00013 0.00094
O22 0.00099 -0.00371 -0.00006
O23 -0.00026 -0.00424 -0.00133
O24 0.00015 0.00016 -0.00077
Na1 0.00047 -0.00269 0.00085
Na2 -0.00579 -0.04976 0.00285
Na3 0.00184 0.00508 0.00333
P1 -0.00014 0.00104 -0.00202
V1 0.00441 0.00323 -0.00514
V2 0.00269 0.00320 0.00708
As1 -0.01303 0.00123 -0.01768
Nb1 -0.00422 0.00613 0.00249
Nb2 0.00014 0.00177 -0.00262
Cs1 0.00075 -0.00144 -0.00134
Cs2 0.00042 0.00177 0.00020
Cs3 -0.00075 0.00169 0.00080
Cs4 -0.00003 0.00144 -0.00077
Cs5 0.00058 -0.00249 0.00105
Cs6 0.00033 -0.00066 -0.00050
Cs7 0.00568 0.00312 -0.00534
Cs8 -0.00106 -0.00171 0.00463
Cs9 -0.00029 0.00142 -0.00185
Cs10 -0.00058 -0.00072 0.00045
Cs11 0.00021 -0.00117 -0.00018
Cs12 0.00027 0.00097 0.00091
Cs13 0.00119 0.00002 -0.00016
Cs14 0.00339 0.00702 0.00272
Cs15 -0.00301 0.00165 -0.00273

Na2 moved by -0.00041 -0.01499 0.00000
O1 0.00096 -0.00003 0.00076
O2 -0.00099 -0.00085 -0.00232
O3 0.00030 -0.00041 0.00145
O4 -0.00038 -0.00267 0.00066
O5 -0.00360 -0.00290 -0.00415
O6 0.00229 -0.00054 -0.00079
O7 0.00054 -0.00919 -0.00093
O8 -0.00123 0.00591 0.00092
O9 -0.00022 -0.00020 -0.00044
O10 -0.00255 -0.00149 0.00024
O11 -0.00446 -0.00665 0.00194
O12 -0.00078 0.00138 0.00190
O13 -0.00042 0.00011 0.00103
O14 0.00005 0.00115 0.00470
O15 0.00348 0.00063 -0.00109
O16 -0.00175 -0.00086 0.00006
O17 -0.00254 0.00049 0.00073
O18 -0.00057 -0.00047 -0.00446
O19 0.00451 -0.00541 -0.00293
O20 -0.00331 -0.00543 -0.00120
O21 0.00075 0.00033 0.00051
O22 0.00118 0.00454 -0.00127
O23 -0.00079 0.00366 -0.00114
O24 -0.00014 0.00025 -0.00254
Na1 0.00085 -0.00123 0.00123
Na2 0.00355 0.04970 -0.00211
Na3 0.00036 -0.00596 0.00071
P1 -0.00005 0.00093 -0.00074
V1 -0.00233 -0.01001 0.00731
V2 -0.00504 -0.00393 -0.00570
As1 0.01094 0.00609 0.01305
Nb1 0.00378 -0.00818 -0.00469
Nb2 0.00060 0.00092 -0.00216
Cs1 0.00086 0.00001 -0.00172
Cs2 0.00075 -0.00151 -0.00020
Cs3 -0.00027 0.00016 0.00108
Cs4 0.00018 -0.00005 -0.00055
Cs5 -0.00023 0.00188 0.00110
Cs6 0.00030 -0.00059 -0.00065
Cs7 -0.00482 -0.00142 0.00434
Cs8 0.00240 0.00038 -0.00286
Cs9 -0.00069 0.00009 -0.00168
Cs10 -0.00088 0.00082 0.00063
Cs11 -0.00016 0.00068 -0.00099
Cs12 -0.00004 -0.00030 0.00106
Cs13 0.00120 0.00002 -0.00001
Cs14 -0.00429 -0.00686 -0.00333
Cs15 0.00270 -0.00300 0.00522

Na2 moved by 0.00404 0.00005 0.01445
O1 0.00105 0.00012 -0.00057
O2 -0.00220 0.00267 -0.00016
O3 0.00149 0.00143 -0.00418
O4 -0.00028 -0.00296 -0.00047
O5 0.00079 0.00209 0.00600
O6 -0.00344 0.00063 -0.00041
O7 0.00713 0.00003 0.01169
O8 -0.00038 0.00345 0.00186
O9 -0.00058 0.00093 -0.00256
O10 -0.00213 0.00190 0.00100
O11 -0.00234 -0.00176 0.00687
O12 0.00016 0.00084 -0.00122
O13 -0.00027 -0.00017 -0.00050
O14 0.00016 0.00034 0.00107
O15 0.00256 0.00063 -0.00042
O16 -0.00215 -0.00103 -0.00156
O17 -0.00089 -0.00010 0.00167
O18 -0.00002 0.00033 -0.00340
O19 -0.00150 0.00092 0.00695
O20 0.00555 0.00536 0.00654
O21 0.00069 0.00042 -0.00079
O22 0.00108 -0.00023 0.00201
O23 -0.00059 -0.00329 -0.00140
O24 -0.00027 0.00031 -0.00441
Na1 0.00058 -0.00223 0.00262
Na2 -0.01783 0.00127 -0.05825
Na3 0.00030 0.00085 -0.00072
P1 0.00022 0.00116 0.00193
V1 -0.00151 -0.00757 0.00415
V2 0.00462 0.00395 0.00877
As1 0.01155 -0.01444 0.00458
Nb1 -0.00224 0.00237 -0.00125
Nb2 -0.00012 0.00153 0.00141
Cs1 0.00166 -0.00049 -0.00010
Cs2 0.00115 0.00010 -0.00233
Cs3 -0.00075 0.00112 0.00229
Cs4 0.00026 0.00042 0.00041
Cs5 0.00196 -0.00037 -0.00234
Cs6 0.00048 -0.00060 0.00091
Cs7 -0.00358 -0.00224 -0.00044
Cs8 -0.00349 0.00235 0.00571
Cs9 -0.00058 0.00043 -0.00057
Cs10 -0.00064 -0.00023 0.00186
Cs11 -0.00062 0.00031 0.00311
Cs12 0.00035 0.00048 0.00210
Cs13 0.00106 0.00001 0.00116
Cs14 0.00085 0.00408 -0.00196
Cs15 0.00270 -0.00516 0.00335

Na2 moved by -0.00404 -0.00005 -0.01445
O1 0.00114 -0.00001 0.00211
O2 0.00391 -0.00206 -0.00167
O3 0.00038 0.00014 0.00279
O4 -0.00065 -0.00333 0.00191
O5 -0.00050 -0.00477 -0.00688
O6 0.00341 -0.00046 -0.00133
O7 -0.00482 -0.00405 -0.01103
O8 -0.00032 0.00000 -0.00115
O9 -0.00003 -0.00079 0.00337
O10 -0.00186 -0.00427 0.00544
O11 0.00110 0.00266 -0.00867
O12 -0.00152 0.00247 0.00411
O13 -0.00063 0.00082 0.00284
O14 -0.00020 0.00084 0.00332
O15 -0.00037 0.00016 -0.00134
O16 -0.00116 -0.00074 0.00198
O17 -0.00204 0.00039 -0.00028
O18 -0.00001 0.00011 0.00028
O19 0.00122 -0.00057 -0.00733
O20 -0.00600 -0.00185 -0.00740
O21 0.00073 -0.00022 0.00223
O22 0.00114 0.00106 -0.00336
O23 -0.00046 0.00270 -0.00107
O24 0.00029 0.00010 0.00109
Na1 0.00075 -0.00170 -0.00053
Na2 0.01627 -0.00161 0.05993
Na3 0.00188 -0.00182 0.00470
P1 -0.00042 0.00080 -0.00469
V1 0.00361 0.00078 -0.00203
V2 -0.00694 -0.00463 -0.00741
As1 -0.01377 0.02202 -0.00920
Nb1 0.00176 -0.00446 -0.00089
Nb2 0.00087 0.00116 -0.00618
Cs1 -0.00006 -0.00095 -0.00296
Cs2 0.00003 0.00017 0.00233
Cs3 -0.00027 0.00073 -0.00041
Cs4 -0.00011 0.00097 -0.00172
Cs5 -0.00160 -0.00024 0.00449
Cs6 0.00014 -0.00065 -0.00206
Cs7 0.00439 0.00396 -0.00044
Cs8 0.00476 -0.00359 -0.00390
Cs9 -0.00039 0.00108 -0.00294
Cs10 -0.00083 0.00033 -0.00078
Cs11 0.00068 -0.00082 -0.00434
Cs12 -0.00012 0.00018 -0.00013
Cs13 0.00133 0.00003 -0.00134
Cs14 -0.00166 -0.00384 0.00144
Cs15 -0.00300 0.00374 -0.00089

Na3 moved by 0.01500 0.00000 0.00000
O1 0.00093 0.00008 0.00059
O2 -0.00261 0.00019 -0.00190
O3 0.00325 0.00256 -0.00445
O4 -0.00048 -0.00314 0.00066
O5 0.00822 0.00246 0.00337
O6 -0.00512 0.00122 -0.00109
O7 0.00095 -0.00444 -0.00098
O8 0.00534 0.00389 -0.00065
O9 -0.00047 0.00016 0.00105
O10 -0.00198 -0.00104 -0.00020
O11 0.00078 0.00226 -0.00223
O12 -0.00063 0.00191 0.00222
O13 -0.00037 0.00031 0.00094
O14 0.00038 0.00053 0.00471
O15 -0.00348 0.00037 -0.00094
O16 -0.00169 -0.00090 0.00003
O17 -0.00515 0.00028 0.00047
O18 0.00128 0.00100 0.00168
O19 0.00083 -0.00104 -0.00032
O20 0.00345 0.00446 -0.00109
O21 0.00081 0.00020 0.00056
O22 0.00811 0.00148 -0.00317
O23 0.00501 0.00218 -0.00022
O24 0.00014 0.00029 -0.00222
Na1 -0.00014 -0.00235 0.00107
Na2 -0.00345 0.00093 0.00042
Na3 -0.04699 -0.00208 -0.00198
P1 -0.00013 0.00092 -0.00088
V1 0.00510 -0.01163 -0.00209
V2 0.00658 -0.01363 0.01319
As1 0.00455 0.00692 0.00486
Nb1 0.00350 0.00388 -0.00543
Nb2 0.00058 0.00121 -0.00284
Cs1 0.00138 -0.00055 -0.00135
Cs2 0.00762 0.00032 -0.00019
Cs3 -0.00197 0.00141 0.00059
Cs4 0.00063 0.00045 -0.00055
Cs5 0.00188 -0.00067 0.00088
Cs6 0.00032 -0.00056 -0.00005
Cs7 0.00062 -0.00149 -0.00472
Cs8 0.00152 0.00245 -0.00259
Cs9 -0.00093 0.00051 -0.00167
Cs10 0.00001 -0.00044 0.00064
Cs11 -0.00043 -0.00008 -0.00040
Cs12 0.00095 0.00075 0.00133
Cs13 0.00128 0.00009 -0.00041
Cs14 0.00056 -0.00370 0.00273
Cs15 -0.00054 0.00203 0.00262

Na3 moved by -0.01500 0.00000 0.00000
O1 0.00126 0.00002 0.00095
O2 0.00430 0.00043 0.00007
O3 -0.00136 -0.00097 0.00306
O4 -0.00045 -0.00316 0.00078
O5 -0.00844 -0.00560 -0.00473
O6 0.00512 -0.00104 -0.00067
O7 0.00243 0.00036 0.00281
O8 -0.00654 0.00000 0.00175
O9 -0.00014 -0.00002 -0.00022
O10 -0.00204 -0.00132 0.00666
O11 -0.00178 -0.00113 0.00027
O12 -0.00073 0.00141 0.00067
O13 -0.00054 0.00034 0.00140
O14 -0.00041 0.00065 -0.00030
O15 0.00568 0.00041 -0.00084
O16 -0.00161 -0.00088 0.00039
O17 0.00223 0.00000 0.00093
O18 -0.00133 -0.00058 -0.00483
O19 -0.00118 0.00146 -0.00006
O20 -0.00456 -0.00164 -0.00029
O21 0.00061 0.00000 0.00088
O22 -0.00566 -0.00031 0.00141
O23 -0.00565 -0.00282 -0.00180
O24 -0.00013 0.00012 -0.00109
Na1 0.00147 -0.00157 0.00101
Na2 0.00122 -0.00067 0.00075
Na3 0.04948 0.00111 0.00585
P1 -0.00007 0.00105 -0.00189
V1 -0.00301 0.00482 0.00428
V2 -0.00897 0.01278 -0.01164
As1 -0.00655 0.00046 -0.00940
Nb1 -0.00399 -0.00602 0.00326
Nb2 0.00016 0.00148 -0.00193
Cs1 0.00022 -0.00089 -0.00171
Cs2 -0.00643 -0.00004 0.00019
Cs3 0.00095 0.00043 0.00127
Cs4 -0.00048 0.00094 -0.00076
Cs5 -0.00154 0.00005 0.00126
Cs6 0.00030 -0.00069 -0.00111
Cs7 0.00014 0.00321 0.00378
Cs8 -0.00016 -0.00377 0.00439
Cs9 -0.00005 0.00100 -0.00185
Cs10 -0.00148 0.00054 0.00044
Cs11 0.00048 -0.00042 -0.00078
Cs12 -0.00072 -0.00009 0.00064
Cs13 0.00111 -0.00005 0.00024
Cs14 -0.00134 0.00397 -0.00330
Cs15 0.00018 -0.00338 -0.00017

Na3 moved by 0.00041 0.01499 0.00000
O1 0.00102 0.00005 0.00088
O2 -0.00105 -0.00007 -0.00200
O3 0.00056 -0.00056 0.00209
O4 -0.00032 -0.00259 0.00073
O5 0.00403 0.00505 0.00233
O6 0.00271 -0.00034 -0.00069
O7 0.00136 -0.00503 -0.00004
O8 -0.00154 0.00469 0.00115
O9 -0.00018 -0.00012 -0.00002
O10 -0.00210 -0.00095 0.00068
O11 -0.00057 -0.00320 -0.00021
O12 -0.00090 0.00153 0.00228
O13 -0.00043 0.00006 0.00110
O14 0.00013 0.00062 0.00491
O15 0.00318 -0.00003 -0.00101
O16 -0.00177 -0.00096 0.00018
O17 -0.00270 0.00001 0.00068
O18 -0.00055 -0.00104 -0.00421
O19 0.00044 -0.00367 -0.00091
O20 0.00537 0.00252 0.00583
O21 0.00070 0.00020 0.00062
O22 0.00314 0.00644 -0.00333
O23 -0.00020 0.01037 -0.00068
O24 -0.00018 0.00016 -0.00239
Na1 0.00083 -0.00108 0.00102
Na2 -0.00058 0.00561 0.00176
Na3 -0.00178 -0.04466 0.00693
P1 -0.00001 0.00112 -0.00092
V1 -0.00240 0.00441 0.00395
V2 -0.01355 -0.00305 -0.01510
As1 0.00216 0.00760 0.00327
Nb1 0.00336 0.00521 -0.00586
Nb2 0.00059 0.00073 -0.00264
Cs1 0.00087 -0.00005 -0.00165
Cs2 0.00085 -0.00197 0.00011
Cs3 -0.00025 -0.00024 0.00184
Cs4 0.00024 0.00007 -0.00075
Cs5 -0.00014 0.00136 0.00132
Cs6 0.00030 -0.00067 -0.00082
Cs7 -0.00191 0.00114 0.00354
Cs8 0.00384 0.00217 -0.00274
Cs9 -0.00072 0.00022 -0.00198
Cs10 -0.00084 0.00094 0.00044
Cs11 -0.00011 0.00035 -0.00065
Cs12 -0.00009 -0.00036 0.00104
Cs13 0.00119 0.00008 -0.00010
Cs14 -0.00474 0.00352 -0.00443
Cs15 0.00273 0.00440 0.00445

Na3 moved by -0.00041 -0.01499 0.00000
O1 0.00117 0.00006 0.00066
O2 0.00275 0.00069 0.00017
O3 0.00132 0.00215 -0.00349
O4 -0.00061 -0.00371 0.00071
O5 -0.00405 -0.00793 -0.00346
O6 -0.00274 0.00051 -0.00105
O7 0.00202 0.00093 0.00188
O8 0.00050 -0.00097 -0.00019
O9 -0.00043 0.00025 0.00084
O10 -0.00191 -0.00141 0.00577
O11 -0.00038 0.00435 -0.00178
O12 -0.00046 0.00178 0.00060
O13 -0.00047 0.00059 0.00124
O14 -0.00017 0.00056 -0.00050
O15 -0.00099 0.00083 -0.00076
O16 -0.00154 -0.00081 0.00024
O17 -0.00023 0.00029 0.00070
O18 0.00051 0.00147 0.00106
O19 -0.00081 0.00410 0.00055
O20 -0.00637 -0.00024 -0.00716
O21 0.00072 0.00001 0.00082
O22 -0.00058 -0.00534 0.00152
O23 -0.00088 -0.01105 -0.00183
O24 0.00019 0.00026 -0.00093
Na1 0.00049 -0.00284 0.00107
Na2 -0.00168 -0.00544 -0.00062
Na3 0.00405 0.04406 -0.00260
P1 -0.00018 0.00084 -0.00183
V1 0.00447 -0.01130 -0.00176
V2 0.01130 0.00239 0.01659
As1 -0.00417 -0.00018 -0.00780
Nb1 -0.00383 -0.00738 0.00369
Nb2 0.00015 0.00196 -0.00213
Cs1 0.00074 -0.00139 -0.00141
Cs2 0.00033 0.00224 -0.00011
Cs3 -0.00077 0.00207 0.00002
Cs4 -0.00008 0.00132 -0.00056
Cs5 0.00048 -0.00197 0.00083
Cs6 0.00033 -0.00058 -0.00033
Cs7 0.00271 0.00062 -0.00448
Cs8 -0.00253 -0.00346 0.00455
Cs9 -0.00026 0.00130 -0.00154
Cs10 -0.00063 -0.00084 0.00064
Cs11 0.00016 -0.00085 -0.00054
Cs12 0.00032 0.00102 0.00093
Cs13 0.00120 -0.00004 -0.00007
Cs14 0.00387 -0.00326 0.00381
Cs15 -0.00302 -0.00569 -0.00195

Na3 moved by 0.00404 0.00005 0.01445
O1 0.00083 -0.00004 -0.00045
O2 -0.00170 0.00001 -0.00159
O3 0.00168 0.00280 -0.00434
O4 -0.00001 -0.00269 -0.00083
O5 0.00590 0.00215 0.00831
O6 -0.00485 0.00137 -0.00023
O7 0.00091 -0.00440 -0.00042
O8 0.00009 0.00100 0.00622
O9 -0.00061 0.00061 -0.00288
O10 -0.00261 -0.00141 -0.00013
O11 -0.00086 -0.00043 0.00275
O12 0.00013 0.00105 -0.00055
O13 -0.00020 -0.00009 -0.00028
O14 -0.00022 0.00051 -0.00067
O15 0.00217 0.00027 -0.00010
O16 -0.00211 -0.00085 -0.00135
O17 -0.00026 0.00034 0.00150
O18 0.00014 0.00004 -0.00230
O19 -0.00023 0.00194 0.00182
O20 0.00121 0.00528 0.00802
O21 0.00055 0.00034 -0.00100
O22 0.00077 -0.00052 0.00763
O23 0.00178 0.00424 0.00584
O24 -0.00034 0.00000 -0.00393
Na1 0.00039 -0.00225 0.00204
Na2 -0.00191 0.00163 -0.00212
Na3 -0.01597 0.00387 -0.05236
P1 0.00018 0.00116 0.00164
V1 -0.00060 0.00069 0.00029
V2 0.01177 -0.01958 0.00833
As1 0.00445 0.00774 0.00478
Nb1 -0.00354 -0.00606 0.00213
Nb2 0.00013 0.00120 0.00122
Cs1 0.00098 -0.00070 -0.00040
Cs2 0.00254 0.00019 -0.00339
Cs3 -0.00143 0.00205 0.00568
Cs4 0.00017 0.00052 0.00072
Cs5 0.00080 -0.00045 -0.00137
Cs6 0.00047 -0.00062 0.00094
Cs7 -0.00367 0.00463 0.00307
Cs8 -0.00196 -0.00302 0.00084
Cs9 -0.00047 0.00041 -0.00007
Cs10 -0.00050 -0.00032 0.00157
Cs11 -0.00006 -0.00008 0.00081
Cs12 0.00065 0.00067 0.00223
Cs13 0.00104 0.00004 0.00116
Cs14 0.00343 -0.00581 0.00082
Cs15 0.00095 0.00254 0.00040

Na3 moved by -0.00404 -0.00005 -0.01445
O1 0.00136 0.00015 0.00199
O2 0.00338 0.00061 -0.00026
O3 0.00020 -0.00119 0.00294
O4 -0.00092 -0.00360 0.00226
O5 -0.00628 -0.00538 -0.00970
O6 0.00481 -0.00120 -0.00151
O7 0.00247 0.00031 0.00225
O8 -0.00090 0.00257 -0.00546
O9 0.00000 -0.00047 0.00372
O10 -0.00139 -0.00094 0.00658
O11 -0.00013 0.00158 -0.00473
O12 -0.00149 0.00227 0.00345
O13 -0.00070 0.00074 0.00262
O14 0.00019 0.00067 0.00508
O15 0.00003 0.00053 -0.00167
O16 -0.00120 -0.00093 0.00177
O17 -0.00267 -0.00005 -0.00011
O18 -0.00017 0.00039 -0.00083
O19 -0.00013 -0.00152 -0.00220
O20 -0.00239 -0.00239 -0.00938
O21 0.00087 -0.00015 0.00244
O22 0.00177 0.00167 -0.00932
O23 -0.00200 -0.00489 -0.00738
O24 0.00035 0.00040 0.00063
Na1 0.00094 -0.00167 0.00004
Na2 -0.00033 -0.00137 0.00330
Na3 0.01759 -0.00439 0.05605
P1 -0.00037 0.00080 -0.00441
V1 0.00271 -0.00756 0.00186
V2 -0.01387 0.01863 -0.00683
As1 -0.00650 -0.00038 -0.00929
Nb1 0.00306 0.00391 -0.00427
Nb2 0.00061 0.00149 -0.00600
Cs1 0.00062 -0.00074 -0.00266
Cs2 -0.00137 0.00008 0.00340
Cs3 0.00039 -0.00019 -0.00374
Cs4 -0.00002 0.00086 -0.00204
Cs5 -0.00046 -0.00016 0.00353
Cs6 0.00015 -0.00063 -0.00209
Cs7 0.00453 -0.00296 -0.00402
Cs8 0.00329 0.00172 0.00090
Cs9 -0.00051 0.00111 -0.00345
Cs10 -0.00097 0.00042 -0.00050
Cs11 0.00011 -0.00042 -0.00200
Cs12 -0.00041 -0.00001 -0.00027
Cs13 0.00135 0.00000 -0.00133
Cs14 -0.00428 0.00614 -0.00137
Cs15 -0.00129 -0.00388 0.00202

P1 moved by 0.01500 0.00000 0.00000
O1 -0.00065 -0.00265 0.00045
O2 0.00240 0.00045 0.00016
O3 0.00362 0.00205 -0.00503
O4 -0.00573 -0.00165 0.00082
O5 0.00048 -0.00130 -0.00044
O6 0.00401 -0.00168 0.00174
O7 0.00403 -0.00202 0.00032
O8 -0.00132 0.00261 -0.00033
O9 -0.00445 0.00039 -0.00019
O10 0.00169 -0.00084 0.00232
O11 -0.00080 0.00056 -0.00096
O12 -0.00661 0.00392 0.00200
O13 0.18113 -0.12815 -0.06155
O14 -0.00444 0.00110 -0.00124
O15 -0.00113 0.00079 0.00079
O16 0.45081 0.02751 0.07758
O17 -0.00374 -0.00024 0.00191
O18 -0.00335 0.00050 -0.00336
O19 -0.00083 0.00014 -0.00075
O20 -0.00056 0.00153 -0.00100
O21 0.14529 0.10842 -0.04347
O22 0.00112 0.00052 -0.00121
O23 0.00118 -0.00100 -0.00158
O24 0.10318 -0.00302 0.03489
Na1 0.00789 -0.01128 0.01373
Na2 -0.00114 0.00008 0.00091
Na3 0.00106 -0.00040 0.00229
P1 -0.92172 0.00284 -0.01402
V1 0.00413 -0.00392 0.00141
V2 -0.00592 -0.00046 0.00286
As1 -0.00329 0.00396 -0.00168
Nb1 0.00287 -0.00088 0.00092
Nb2 0.00904 -0.00002 -0.00345
Cs1 0.00309 -0.00297 -0.00796
Cs2 0.00061 0.00015 -0.00054
Cs3 0.00556 0.00738 0.00998
Cs4 0.00338 0.00307 -0.00542
Cs5 0.00018 -0.00036 0.00032
Cs6 -0.00446 -0.00166 0.00041
Cs7 0.00148 0.00081 -0.00007
Cs8 0.00185 -0.00043 0.00109
Cs9 -0.00116 -0.01299 0.00830
Cs10 0.00308 0.01115 -0.01156
Cs11 -0.00088 0.00707 0.00771
Cs12 0.00184 -0.00955 -0.00890
Cs13 0.02895 0.00108 -0.00063
Cs14 -0.00108 0.00019 -0.00021
Cs15 -0.00066 -0.00082 0.00266

P1 moved by -0.01500 0.00000 0.00000
O1 0.00287 0.00275 0.00107
O2 -0.00069 0.00017 -0.00198
O3 -0.00172 -0.00045 0.00363
O4 0.00481 -0.00457 0.00061
O5 -0.00017 -0.00138 -0.00038
O6 -0.00403 0.00185 -0.00346
O7 -0.00066 -0.00206 0.00153
O8 0.00060 0.00088 0.00105
O9 0.00384 -0.00025 0.00097
O10 -0.00570 -0.00151 0.00413
O11 -0.00021 0.00055 -0.00096
O12 0.00526 -0.00065 0.00088
O13 -0.18469 0.13769 0.06848
O14 0.00441 0.00008 0.00563
O15 0.00336 0.00001 -0.00254
O16 -0.40536 -0.02521 -0.06532
O17 0.00079 0.00053 -0.00052
O18 0.00333 -0.00007 0.00029
O19 0.00049 0.00026 0.00036
O20 -0.00066 0.00136 -0.00042
O21 -0.14300 -0.11173 0.04649
O22 0.00111 0.00033 -0.00016
O23 -0.00223 0.00040 -0.00087
O24 -0.10196 0.00339 -0.03520
Na1 -0.00658 0.00756 -0.01183
Na2 -0.00110 0.00017 0.00025
Na3 0.00112 -0.00056 0.00170
P1 0.87349 -0.01037 -0.00954
V1 -0.00204 -0.00291 0.00070
V2 0.00353 -0.00028 -0.00148
As1 0.00131 0.00345 -0.00288
Nb1 -0.00335 -0.00124 -0.00307
Nb2 -0.00832 0.00268 -0.00127
Cs1 -0.00148 0.00155 0.00494
Cs2 0.00056 0.00012 0.00053
Cs3 -0.00660 -0.00566 -0.00821
Cs4 -0.00322 -0.00172 0.00414
Cs5 0.00016 -0.00025 0.00182
Cs6 0.00510 0.00043 -0.00156
Cs7 -0.00069 0.00091 -0.00086
Cs8 -0.00050 -0.00085 0.00067
Cs9 0.00020 0.01441 -0.01172
Cs10 -0.00451 -0.01090 0.01252
Cs11 0.00095 -0.00752 -0.00882
Cs12 -0.00159 0.01008 0.01076
Cs13 -0.02680 -0.00103 0.00050
Cs14 0.00026 0.00006 -0.00036
Cs15 0.00033 -0.00053 -0.00024

P1 moved by 0.00041 0.01499 0.00000
O1 0.00064 -0.00478 0.00051
O2 0.00107 -0.00280 -0.00011
O3 0.00031 -0.00275 0.00285
O4 -0.00474 -0.00931 0.00021
O5 0.00008 -0.00208 -0.00022
O6 0.00010 -0.00098 -0.00050
O7 0.00109 -0.00461 -0.00073
O8 -0.00140 0.00392 -0.00089
O9 0.00053 -0.00478 0.00118
O10 -0.00194 -0.00516 0.00491
O11 -0.00045 0.00089 -0.00106
O12 0.00438 -0.00456 0.00064
O13 -0.13670 0.30538 0.10688
O14 0.00057 0.00550 0.00287
O15 0.00086 0.00152 -0.00084
O16 0.03453 0.10001 0.00848
O17 -0.00138 0.00262 0.00066
O18 0.00029 0.00282 0.00050
O19 -0.00026 0.00144 -0.00062
O20 -0.00046 0.00131 -0.00043
O21 0.10645 0.34608 -0.09821
O22 0.00129 0.00081 -0.00065
O23 0.00049 -0.00293 -0.00271
O24 0.00000 0.09980 -0.00642
Na1 -0.00985 0.00376 -0.01460
Na2 -0.00109 0.00018 0.00077
Na3 0.00102 -0.00034 0.00221
P1 -0.00053 -0.88684 -0.00603
V1 0.00132 -0.00568 -0.00018
V2 -0.00090 0.00297 -0.00085
As1 -0.00080 0.00791 -0.00343
Nb1 -0.00049 -0.00418 -0.00191
Nb2 -0.00141 0.01233 -0.00046
Cs1 -0.00158 0.00022 0.00587
Cs2 0.00065 0.00023 -0.00001
Cs3 0.00732 0.00486 0.01302
Cs4 0.00423 0.00358 -0.00790
Cs5 0.00018 -0.00029 0.00155
Cs6 0.00221 0.02410 -0.00067
Cs7 0.00037 0.00231 -0.00061
Cs8 0.00079 0.00027 0.00054
Cs9 -0.01238 0.00496 -0.01095
Cs10 0.00798 0.00484 -0.00879
Cs11 0.00552 0.00272 0.00615
Cs12 -0.00834 0.00437 0.00989
Cs13 0.00117 -0.00751 -0.00004
Cs14 -0.00036 -0.00088 -0.00062
Cs15 -0.00036 -0.00124 0.00076

P1 moved by -0.00041 -0.01499 0.00000
O1 0.00145 0.00488 0.00102
O2 0.00066 0.00342 -0.00170
O3 0.00158 0.00431 -0.00417
O4 0.00381 0.00299 0.00121
O5 0.00024 -0.00060 -0.00060
O6 -0.00015 0.00116 -0.00122
O7 0.00230 0.00055 0.00257
O8 0.00068 -0.00046 0.00161
O9 -0.00115 0.00493 -0.00042
O10 -0.00206 0.00281 0.00152
O11 -0.00056 0.00024 -0.00087
O12 -0.00571 0.00787 0.00223
O13 0.11982 -0.28479 -0.09221
O14 -0.00062 -0.00432 0.00154
O15 0.00135 -0.00073 -0.00092
O16 -0.04135 -0.10270 -0.00858
O17 -0.00158 -0.00232 0.00075
O18 -0.00034 -0.00239 -0.00364
O19 -0.00010 -0.00103 0.00024
O20 -0.00076 0.00159 -0.00097
O21 -0.12081 -0.37872 0.11521
O22 0.00093 0.00003 -0.00071
O23 -0.00153 0.00232 0.00027
O24 0.00022 -0.09971 0.00696
Na1 0.01093 -0.00764 0.01647
Na2 -0.00115 0.00007 0.00039
Na3 0.00115 -0.00062 0.00178
P1 0.03550 0.90297 -0.02778
V1 0.00078 -0.00112 0.00233
V2 -0.00144 -0.00369 0.00217
As1 -0.00122 -0.00051 -0.00111
Nb1 0.00004 0.00205 -0.00027
Nb2 0.00221 -0.00963 -0.00424
Cs1 0.00314 -0.00165 -0.00886
Cs2 0.00053 0.00004 -0.00001
Cs3 -0.00848 -0.00305 -0.01127
Cs4 -0.00414 -0.00222 0.00665
Cs5 0.00016 -0.00033 0.00058
Cs6 -0.00162 -0.02528 -0.00044
Cs7 0.00043 -0.00059 -0.00032
Cs8 0.00055 -0.00156 0.00121
Cs9 0.01153 -0.00349 0.00759
Cs10 -0.00931 -0.00472 0.00973
Cs11 -0.00542 -0.00322 -0.00724
Cs12 0.00871 -0.00374 -0.00806
Cs13 0.00124 0.00755 -0.00011
Cs14 -0.00046 0.00113 0.00005
Cs15 0.00002 -0.00011 0.00166

P1 moved by 0.00404 0.00005 0.01445
O1 -0.00081 -0.00010 0.00625
O2 0.00162 0.00020 -0.00454
O3 0.00187 0.00647 -0.00124
O4 -0.00167 -0.00200 0.00682
O5 -0.00080 -0.00223 -0.00519
O6 0.00275 -0.00046 -0.00168
O7 0.00225 -0.00244 -0.00333
O8 -0.00075 -0.00056 -0.00229
O9 -0.00006 -0.00178 0.00397
O10 -0.00009 0.00011 -0.00175
O11 -0.00082 0.00282 -0.00556
O12 -0.00154 0.00314 0.00963
O13 -0.01651 0.06656 0.13256
O14 -0.00267 0.00013 -0.00570
O15 0.00267 0.00044 -0.00312
O16 0.18809 0.01330 0.13192
O17 -0.00180 0.00028 -0.00263
O18 -0.00788 -0.00022 -0.00487
O19 0.00011 -0.00112 -0.00487
O20 -0.00216 0.00119 -0.00551
O21 -0.00437 -0.07272 0.12781
O22 0.00216 0.00188 -0.00583
O23 0.00028 -0.00473 -0.00367
O24 0.06227 -0.01165 0.38951
Na1 0.01507 -0.01921 -0.00113
Na2 -0.00062 -0.00052 0.00385
Na3 0.00157 -0.00003 0.00497
P1 -0.24553 0.00926 -0.80665
V1 0.00158 -0.00287 0.00770
V2 -0.00335 0.00173 0.00555
As1 -0.00162 0.00446 0.00546
Nb1 -0.00086 -0.00110 0.00941
Nb2 0.00231 0.00106 -0.01132
Cs1 -0.00235 0.00195 0.00453
Cs2 0.00021 0.00067 0.00329
Cs3 0.01074 0.01464 0.00024
Cs4 -0.00272 -0.00180 0.00339
Cs5 -0.00020 -0.00074 0.00462
Cs6 0.00008 -0.00020 -0.00603
Cs7 0.00067 0.00089 0.00245
Cs8 0.00134 -0.00101 0.00155
Cs9 0.00833 -0.01234 0.00763
Cs10 -0.01095 -0.00656 -0.00404
Cs11 0.00533 0.00730 0.00805
Cs12 -0.00969 0.00872 -0.00292
Cs13 0.00791 -0.00006 -0.00647
Cs14 -0.00027 0.00037 0.00352
Cs15 0.00084 -0.00116 0.01566

P1 moved by -0.00404 -0.00005 -0.01445
O1 0.00299 0.00022 -0.00469
O2 0.00009 0.00041 0.00270
O3 0.00001 -0.00490 -0.00014
O4 0.00073 -0.00430 -0.00537
O5 0.00111 -0.00046 0.00435
O6 -0.00280 0.00064 -0.00008
O7 0.00113 -0.00165 0.00516
O8 0.00004 0.00404 0.00299
O9 -0.00056 0.00190 -0.00310
O10 -0.00391 -0.00247 0.00818
O11 -0.00018 -0.00170 0.00360
O12 0.00017 0.00018 -0.00674
O13 0.01543 -0.06616 -0.13199
O14 0.00261 0.00105 0.01010
O15 -0.00045 0.00035 0.00134
O16 -0.18257 -0.01436 -0.13231
O17 -0.00115 0.00001 0.00400
O18 0.00790 0.00064 0.00176
O19 -0.00046 0.00152 0.00447
O20 0.00093 0.00170 0.00407
O21 0.00555 0.07318 -0.12812
O22 0.00007 -0.00103 0.00444
O23 -0.00133 0.00413 0.00121
O24 -0.06701 0.01363 -0.44160
Na1 -0.01400 0.01561 0.00309
Na2 -0.00162 0.00077 -0.00267
Na3 0.00061 -0.00093 -0.00096
P1 0.24176 -0.00966 0.85701
V1 0.00049 -0.00395 -0.00557
V2 0.00101 -0.00246 -0.00418
As1 -0.00038 0.00296 -0.00998
Nb1 0.00038 -0.00103 -0.01153
Nb2 -0.00154 0.00162 0.00649
Cs1 0.00391 -0.00335 -0.00757
Cs2 0.00096 -0.00040 -0.00328
Cs3 -0.01189 -0.01293 0.00158
Cs4 0.00284 0.00317 -0.00471
Cs5 0.00053 0.00012 -0.00246
Cs6 0.00054 -0.00104 0.00486
Cs7 0.00012 0.00083 -0.00337
Cs8 -0.00001 -0.00027 0.00022
Cs9 -0.00913 0.01363 -0.01106
Cs10 0.00950 0.00668 0.00517
Cs11 -0.00518 -0.00768 -0.00916
Cs12 0.00995 -0.00808 0.00493
Cs13 -0.00548 0.00010 0.00629
Cs14 -0.00055 -0.00012 -0.00406
Cs15 -0.00117 -0.00019 -0.01329

V1 moved by 0.01500 0.00000 0.00000
O1 0.00421 0.00072 0.00369
O2 0.00378 0.00025 -0.00346
O3 -0.00230 0.00011 0.00030
O4 0.00123 -0.00227 0.00042
O5 0.00200 -0.00110 0.00183
O6 -0.00474 0.00255 -0.00049
O7 0.00335 -0.00330 0.00259
O8 0.10777 -0.09335 -0.02558
O9 -0.00026 -0.00008 0.00022
O10 -0.00139 -0.00129 0.00382
O11 0.10759 0.07112 -0.07161
O12 0.00107 -0.00045 -0.00134
O13 -0.00155 0.00061 0.00118
O14 -0.00029 0.00071 0.00112
O15 0.37379 0.00061 0.00438
O16 -0.00336 -0.00116 0.00152
O17 -0.00405 0.00007 -0.00343
O18 0.10547 0.02784 0.08846
O19 -0.00251 0.00068 0.00051
O20 -0.00404 0.00018 -0.00209
O21 -0.00076 -0.00038 0.00047
O22 -0.00188 -0.00004 0.00065
O23 -0.00570 0.00084 -0.00136
O24 -0.00477 0.00014 -0.00199
Na1 0.00450 0.00098 0.00474
Na2 0.00222 0.00341 -0.00303
Na3 0.00509 -0.00404 -0.00085
P1 0.00297 0.00116 -0.00161
V1 -0.73304 -0.00094 -0.00577
V2 0.00673 -0.00084 0.00106
As1 -0.00589 0.00490 -0.00375
Nb1 0.00536 -0.00098 0.00000
Nb2 -0.00406 0.00183 -0.00168
Cs1 0.00066 -0.00056 -0.00101
Cs2 0.00269 0.01188 0.00845
Cs3 0.00507 -0.00777 0.01101
Cs4 0.00000 0.00054 -0.00025
Cs5 0.00280 -0.01125 0.01255
Cs6 0.00137 -0.00077 -0.00068
Cs7 0.00138 0.00076 -0.00026
Cs8 -0.00331 0.00179 0.00219
Cs9 -0.00050 0.00070 -0.00243
Cs10 0.00227 -0.00823 -0.00972
Cs11 0.00008 -0.00013 -0.00107
Cs12 0.00273 0.00683 -0.00683
Cs13 -0.00017 -0.00044 0.00190
Cs14 -0.00458 -0.00100 -0.00419
Cs15 0.03295 -0.00090 0.00144

V1 moved by -0.01500 0.00000 0.00000
O1 -0.00209 -0.00063 -0.00220
O2 -0.00214 0.00037 0.00168
O3 0.00426 0.00147 -0.00175
O4 -0.00218 -0.00403 0.00102
O5 -0.00172 -0.00160 -0.00273
O6 0.00470 -0.00241 -0.00125
O7 0.00000 -0.00074 -0.00081
O8 -0.10987 0.09332 0.02528
O9 -0.00035 0.00022 0.00062
O10 -0.00263 -0.00106 0.00260
O11 -0.10973 -0.06729 0.06692
O12 -0.00246 0.00383 0.00431
O13 0.00068 0.00001 0.00113
O14 0.00026 0.00047 0.00336
O15 -0.40735 0.00014 -0.00689
O16 0.00004 -0.00061 -0.00115
O17 0.00110 0.00023 0.00489
O18 -0.10702 -0.02648 -0.08840
O19 0.00219 -0.00028 -0.00084
O20 0.00287 0.00267 0.00069
O21 0.00220 0.00060 0.00094
O22 0.00415 0.00090 -0.00197
O23 0.00470 -0.00131 -0.00112
O24 0.00482 0.00028 -0.00146
Na1 -0.00327 -0.00489 -0.00263
Na2 -0.00457 -0.00315 0.00420
Na3 -0.00302 0.00306 0.00484
P1 -0.00320 0.00080 -0.00102
V1 0.77504 -0.00596 0.00924
V2 -0.00917 0.00007 0.00033
As1 0.00401 0.00247 -0.00076
Nb1 -0.00589 -0.00116 -0.00226
Nb2 0.00489 0.00083 -0.00312
Cs1 0.00095 -0.00088 -0.00206
Cs2 -0.00149 -0.01185 -0.00863
Cs3 -0.00618 0.00953 -0.00905
Cs4 0.00015 0.00084 -0.00107
Cs5 -0.00242 0.01085 -0.01063
Cs6 -0.00076 -0.00048 -0.00047
Cs7 -0.00060 0.00096 -0.00068
Cs8 0.00464 -0.00310 -0.00044
Cs9 -0.00047 0.00081 -0.00108
Cs10 -0.00373 0.00852 0.01101
Cs11 -0.00003 -0.00037 -0.00010
Cs12 -0.00249 -0.00631 0.00896
Cs13 0.00258 0.00050 -0.00211
Cs14 0.00376 0.00127 0.00368
Cs15 -0.03318 -0.00046 0.00100

V1 moved by 0.00041 0.01499 0.00000
O1 0.00159 -0.00083 0.00091
O2 0.00102 -0.00170 -0.00189
O3 -0.00069 -0.00172 0.00087
O4 -0.00133 -0.00458 0.00248
O5 -0.00069 -0.00740 -0.00413
O6 0.00248 -0.00393 -0.00062
O7 0.00197 -0.00588 0.00361
O8 -0.08367 0.31135 0.06361
O9 -0.00034 -0.00022 0.00014
O10 -0.00211 -0.00191 0.00272
O11 0.07437 0.21021 -0.14102
O12 -0.00036 -0.00097 -0.00116
O13 -0.00099 0.00084 0.00101
O14 0.00001 0.00092 0.00120
O15 0.01012 0.07622 -0.00074
O16 -0.00113 0.00016 -0.00002
O17 -0.00182 0.00213 -0.00009
O18 0.03006 0.09466 0.07424
O19 -0.00222 0.00323 0.00271
O20 -0.00309 -0.00291 -0.00292
O21 0.00149 0.00181 0.00159
O22 0.00328 0.00379 -0.00510
O23 0.00415 -0.00831 0.00032
O24 -0.00070 0.00268 -0.00219
Na1 0.00378 0.00021 0.00408
Na2 0.00434 0.00669 -0.00541
Na3 -0.00690 0.00744 0.00839
P1 -0.00051 -0.00126 -0.00072
V1 -0.02686 -0.72985 0.00317
V2 -0.00120 0.00934 0.00086
As1 -0.00049 0.00917 0.00017
Nb1 0.00022 -0.00680 0.00005
Nb2 -0.00034 0.00445 -0.00158
Cs1 0.00078 -0.00071 -0.00174
Cs2 0.01236 0.00801 0.00881
Cs3 -0.00893 0.00443 -0.01390
Cs4 0.00010 0.00060 -0.00053
Cs5 -0.01054 0.00530 -0.00686
Cs6 0.00024 0.00017 -0.00077
Cs7 0.00038 0.00201 -0.00002
Cs8 0.00274 0.02529 0.00448
Cs9 -0.00059 0.00069 -0.00189
Cs10 -0.00732 0.00308 0.00596
Cs11 -0.00002 -0.00020 -0.00066
Cs12 0.00476 0.00165 -0.00438
Cs13 0.00090 -0.00117 0.00168
Cs14 -0.00082 -0.00821 0.00370
Cs15 0.00251 -0.00800 0.00159

V1 moved by -0.00041 -0.01499 0.00000
O1 0.00062 0.00095 0.00064
O2 0.00073 0.00233 0.00008
O3 0.00257 0.00337 -0.00234
O4 0.00041 -0.00173 -0.00105
O5 0.00103 0.00476 0.00344
O6 -0.00247 0.00413 -0.00114
O7 0.00142 0.00184 -0.00171
O8 0.09342 -0.33219 -0.07092
O9 -0.00026 0.00036 0.00070
O10 -0.00190 -0.00047 0.00379
O11 -0.06900 -0.20142 0.12776
O12 -0.00100 0.00432 0.00398
O13 0.00009 -0.00018 0.00136
O14 -0.00004 0.00026 0.00326
O15 -0.00680 -0.07627 -0.00188
O16 -0.00218 -0.00195 0.00047
O17 -0.00114 -0.00185 0.00147
O18 -0.02847 -0.09518 -0.07605
O19 0.00187 -0.00281 -0.00310
O20 0.00180 0.00581 0.00147
O21 -0.00009 -0.00165 -0.00014
O22 -0.00109 -0.00300 0.00377
O23 -0.00529 0.00771 -0.00283
O24 0.00075 -0.00231 -0.00105
Na1 -0.00246 -0.00423 -0.00198
Na2 -0.00648 -0.00644 0.00648
Na3 0.00932 -0.00851 -0.00457
P1 0.00033 0.00326 -0.00213
V1 0.00937 0.74132 0.01794
V2 -0.00113 -0.01011 0.00059
As1 -0.00158 -0.00179 -0.00486
Nb1 -0.00068 0.00470 -0.00222
Nb2 0.00105 -0.00176 -0.00319
Cs1 0.00083 -0.00073 -0.00134
Cs2 -0.01141 -0.00777 -0.00897
Cs3 0.00805 -0.00254 0.01602
Cs4 0.00005 0.00080 -0.00081
Cs5 0.01074 -0.00595 0.00892
Cs6 0.00039 -0.00143 -0.00038
Cs7 0.00042 -0.00030 -0.00093
Cs8 -0.00138 -0.02634 -0.00260
Cs9 -0.00039 0.00084 -0.00165
Cs10 0.00581 -0.00305 -0.00484
Cs11 0.00008 -0.00031 -0.00055
Cs12 -0.00458 -0.00091 0.00640
Cs13 0.00150 0.00122 -0.00192
Cs14 -0.00002 0.00850 -0.00432
Cs15 -0.00277 0.00668 0.00091

V1 moved by 0.00404 0.00005 0.01445
O1 0.00362 -0.00020 0.00025
O2 0.00048 0.00101 -0.00391
O3 -0.00270 -0.00317 0.00680
O4 0.00058 -0.00064 -0.00199
O5 0.00041 -0.00139 -0.00205
O6 -0.00203 0.00011 0.00341
O7 0.00146 0.00065 -0.00381
O8 0.00508 0.04354 0.08466
O9 -0.00142 0.00118 -0.00596
O10 -0.00109 -0.00003 -0.00102
O11 -0.03586 -0.10492 0.17875
O12 0.00123 -0.00608 -0.00336
O13 -0.00145 -0.00048 -0.00222
O14 -0.00026 0.00047 -0.00643
O15 0.11183 0.00146 0.07690
O16 -0.00219 -0.00053 -0.00280
O17 -0.00596 0.00000 -0.00325
O18 0.12036 0.08519 0.35654
O19 0.00137 -0.00059 -0.00237
O20 0.00244 0.00468 0.00477
O21 0.00026 0.00180 -0.00224
O22 0.00312 0.00022 -0.00143
O23 -0.00157 -0.00014 0.00302
O24 -0.00543 0.00147 -0.00490
Na1 0.00987 0.00640 0.00636
Na2 -0.00573 -0.00479 0.00428
Na3 -0.00094 0.00145 0.00137
P1 0.00109 -0.00021 0.00510
V1 -0.21637 -0.02112 -0.73081
V2 0.00093 -0.00013 -0.00935
As1 -0.00079 0.00092 0.00314
Nb1 0.00107 -0.00034 0.00623
Nb2 -0.00332 0.00208 0.00486
Cs1 0.00177 -0.00093 0.00256
Cs2 0.00798 0.00966 0.00320
Cs3 0.01096 -0.01625 0.00726
Cs4 0.00067 0.00050 0.00292
Cs5 0.01142 -0.01137 0.00823
Cs6 0.00101 -0.00029 0.00080
Cs7 0.00031 0.00086 0.00138
Cs8 -0.00015 0.00362 -0.00859
Cs9 -0.00085 0.00017 0.00129
Cs10 -0.00931 0.00554 0.00004
Cs11 -0.00058 -0.00006 0.00298
Cs12 -0.00439 -0.00286 -0.00116
Cs13 -0.00042 -0.00135 0.01054
Cs14 -0.00324 0.00518 0.01765
Cs15 0.00669 -0.00032 -0.00764

V1 moved by -0.00404 -0.00005 -0.01445
O1 -0.00137 0.00031 0.00132
O2 0.00123 -0.00040 0.00204
O3 0.00454 0.00471 -0.00807
O4 -0.00149 -0.00560 0.00343
O5 -0.00012 -0.00132 0.00112
O6 0.00198 0.00006 -0.00513
O7 0.00192 -0.00479 0.00564
O8 -0.00481 -0.03996 -0.08250
O9 0.00081 -0.00104 0.00674
O10 -0.00291 -0.00233 0.00742
O11 0.03957 0.11371 -0.18470
O12 -0.00256 0.00925 0.00622
O13 0.00050 0.00113 0.00454
O14 0.00023 0.00071 0.01075
O15 -0.11166 0.00014 -0.07644
O16 -0.00113 -0.00124 0.00321
O17 0.00305 0.00030 0.00463
O18 -0.10992 -0.07507 -0.33103
O19 -0.00171 0.00098 0.00194
O20 -0.00363 -0.00178 -0.00620
O21 0.00114 -0.00157 0.00367
O22 -0.00088 0.00068 -0.00002
O23 0.00056 -0.00053 -0.00542
O24 0.00532 -0.00103 0.00160
Na1 -0.00828 -0.01008 -0.00418
Na2 0.00353 0.00509 -0.00307
Na3 0.00307 -0.00236 0.00274
P1 -0.00124 0.00214 -0.00783
V1 0.20424 -0.00395 0.70477
V2 -0.00328 -0.00052 0.01064
As1 -0.00120 0.00655 -0.00760
Nb1 -0.00158 -0.00180 -0.00828
Nb2 0.00399 0.00062 -0.00959
Cs1 -0.00015 -0.00049 -0.00559
Cs2 -0.00686 -0.00949 -0.00314
Cs3 -0.01178 0.01775 -0.00537
Cs4 -0.00051 0.00087 -0.00421
Cs5 -0.01124 0.01094 -0.00610
Cs6 -0.00036 -0.00095 -0.00196
Cs7 0.00048 0.00087 -0.00228
Cs8 0.00147 -0.00480 0.01026
Cs9 -0.00014 0.00133 -0.00480
Cs10 0.00771 -0.00536 0.00096
Cs11 0.00062 -0.00043 -0.00415
Cs12 0.00458 0.00349 0.00303
Cs13 0.00278 0.00136 -0.01055
Cs14 0.00249 -0.00502 -0.01846
Cs15 -0.00699 -0.00106 0.01001

V2 moved by 0.01500 0.00000 0.00000
O1 -0.00008 -0.00052 -0.00248
O2 -0.00104 0.00016 0.00126
O3 0.12673 0.05032 -0.10086
O4 -0.00176 -0.00290 0.00054
O5 -0.00469 -0.00099 -0.00232
O6 0.39270 -0.05710 -0.00208
O7 -0.00002 -0.00276 0.00100
O8 -0.00446 0.00393 0.00024
O9 -0.00049 -0.00008 -0.00070
O10 -0.00274 -0.00138 0.00350
O11 -0.00436 -0.00127 -0.00007
O12 -0.00494 0.00181 0.00278
O13 0.00035 -0.00107 0.00190
O14 0.00006 0.00064 0.00184
O15 -0.00426 0.00164 -0.00113
O16 0.00161 -0.00019 -0.00183
O17 0.00270 0.00006 0.00407
O18 -0.00300 0.00010 -0.00306
O19 0.00186 -0.00361 -0.00290
O20 0.13200 0.04821 0.10680
O21 0.00199 0.00081 0.00119
O22 0.00262 0.00224 -0.00196
O23 0.08143 -0.04010 0.00136
O24 0.00338 -0.00087 -0.00038
Na1 0.00442 0.00239 -0.00220
Na2 0.00439 0.00383 0.00503
Na3 0.00892 -0.01304 0.01310
P1 -0.00486 0.00138 -0.00235
V1 0.00902 -0.00368 0.00106
V2 -0.78331 0.01227 -0.00740
As1 0.00325 0.00505 -0.00190
Nb1 -0.00530 0.00015 -0.00049
Nb2 0.00469 0.00073 -0.00094
Cs1 0.00072 -0.00049 -0.00235
Cs2 0.00571 0.01119 -0.01137
Cs3 0.00511 -0.00724 -0.00581
Cs4 0.00009 0.00042 -0.00112
Cs5 0.00159 -0.00861 -0.00984
Cs6 -0.00133 -0.00123 -0.00400
Cs7 -0.00146 0.00035 0.00221
Cs8 0.03259 0.00020 0.00080
Cs9 -0.00061 0.00035 -0.00124
Cs10 -0.00055 -0.01114 0.01290
Cs11 -0.00003 0.00007 -0.00014
Cs12 0.00101 0.00904 0.00837
Cs13 0.00224 -0.00015 0.00024
Cs14 0.00102 -0.00002 -0.00050
Cs15 -0.00295 0.00108 0.00127

V2 moved by -0.01500 0.00000 0.00000
O1 0.00229 0.00061 0.00398
O2 0.00275 0.00045 -0.00304
O3 -0.12480 -0.05190 0.10457
O4 0.00081 -0.00342 0.00091
O5 0.00498 -0.00170 0.00156
O6 -0.35918 0.05049 0.00015
O7 0.00338 -0.00131 0.00086
O8 0.00368 -0.00048 0.00047
O9 -0.00012 0.00022 0.00149
O10 -0.00128 -0.00099 0.00299
O11 0.00332 0.00248 -0.00186
O12 0.00357 0.00150 0.00000
O13 -0.00125 0.00170 0.00046
O14 -0.00010 0.00054 0.00256
O15 0.00648 -0.00081 -0.00065
O16 -0.00486 -0.00157 0.00223
O17 -0.00557 0.00023 -0.00263
O18 0.00291 0.00036 -0.00012
O19 -0.00219 0.00395 0.00246
O20 -0.13359 -0.04841 -0.11402
O21 -0.00056 -0.00061 0.00027
O22 -0.00039 -0.00135 0.00053
O23 -0.08056 0.03913 -0.00385
O24 -0.00333 0.00126 -0.00288
Na1 -0.00301 -0.00633 0.00431
Na2 -0.00655 -0.00361 -0.00390
Na3 -0.00664 0.01225 -0.00925
P1 0.00459 0.00059 -0.00047
V1 -0.00688 -0.00317 0.00114
V2 0.74586 0.00033 0.00990
As1 -0.00522 0.00235 -0.00272
Nb1 0.00472 -0.00228 -0.00162
Nb2 -0.00394 0.00200 -0.00375
Cs1 0.00088 -0.00095 -0.00072
Cs2 -0.00457 -0.01071 0.01117
Cs3 -0.00607 0.00917 0.00773
Cs4 0.00006 0.00096 -0.00021
Cs5 -0.00127 0.00783 0.01178
Cs6 0.00195 -0.00002 0.00281
Cs7 0.00224 0.00137 -0.00311
Cs8 -0.03138 -0.00152 0.00099
Cs9 -0.00037 0.00116 -0.00227
Cs10 -0.00098 0.01102 -0.01160
Cs11 0.00008 -0.00057 -0.00104
Cs12 -0.00086 -0.00824 -0.00630
Cs13 0.00016 0.00018 -0.00040
Cs14 -0.00181 0.00027 -0.00006
Cs15 0.00261 -0.00247 0.00119

V2 moved by 0.00041 0.01499 0.00000
O1 0.00234 0.00180 0.00107
O2 0.00040 0.00169 -0.00051
O3 0.05244 0.12404 -0.09731
O4 0.00070 0.00177 -0.00291
O5 -0.00246 0.00105 -0.00148
O6 -0.04694 0.08336 -0.00040
O7 0.00159 -0.00213 0.00035
O8 0.00613 -0.00563 -0.00001
O9 -0.00036 0.00009 -0.00008
O10 -0.00206 -0.00082 0.00314
O11 -0.00222 -0.00487 0.00195
O12 -0.00371 0.00309 0.00496
O13 0.00018 -0.00217 0.00076
O14 0.00002 0.00040 0.00313
O15 0.00083 -0.00406 -0.00073
O16 -0.00189 -0.00268 -0.00038
O17 -0.00174 -0.00112 0.00129
O18 -0.00050 -0.00357 -0.00359
O19 0.00057 -0.00463 -0.00265
O20 0.05164 0.11899 0.09533
O21 0.00011 -0.00107 -0.00079
O22 0.00029 -0.00303 0.00669
O23 -0.03994 0.39568 -0.00807
O24 -0.00028 -0.00519 -0.00348
Na1 0.00442 0.00381 -0.00244
Na2 0.00262 0.00375 0.00414
Na3 -0.01206 -0.00324 -0.01400
P1 -0.00031 0.00434 0.00086
V1 0.00081 0.00638 0.00137
V2 -0.01092 -0.75286 0.01267
As1 0.00015 0.00358 -0.00159
Nb1 0.00057 0.00490 -0.00342
Nb2 0.00081 -0.00457 -0.00348
Cs1 0.00085 -0.00021 -0.00151
Cs2 0.01188 0.00214 -0.00996
Cs3 -0.01050 0.00433 0.01396
Cs4 0.00020 0.00017 -0.00063
Cs5 -0.00657 0.00508 0.00817
Cs6 -0.00029 -0.00268 -0.00345
Cs7 -0.00032 -0.00077 0.00104
Cs8 0.00446 -0.00425 0.00099
Cs9 -0.00067 0.00016 -0.00126
Cs10 -0.00979 0.00948 -0.00870
Cs11 -0.00010 0.00028 -0.00060
Cs12 0.00911 0.00459 0.01179
Cs13 0.00115 0.00135 0.00044
Cs14 -0.00060 0.00106 -0.00110
Cs15 -0.00006 0.02215 0.00044

V2 moved by -0.00041 -0.01499 0.00000
O1 -0.00013 -0.00168 0.00049
O2 0.00129 -0.00107 -0.00132
O3 -0.05340 -0.12192 0.10059
O4 -0.00160 -0.00798 0.00430
O5 0.00270 -0.00370 0.00058
O6 0.04685 -0.08097 -0.00129
O7 0.00179 -0.00197 0.00148
O8 -0.00673 0.00906 0.00073
O9 -0.00024 0.00004 0.00090
O10 -0.00195 -0.00153 0.00330
O11 0.00125 0.00590 -0.00386
O12 0.00228 0.00022 -0.00199
O13 -0.00107 0.00277 0.00154
O14 -0.00005 0.00078 0.00133
O15 0.00131 0.00482 -0.00104
O16 -0.00144 0.00088 0.00077
O17 -0.00124 0.00141 0.00010
O18 0.00048 0.00394 0.00040
O19 -0.00091 0.00500 0.00231
O20 -0.05529 -0.11474 -0.10032
O21 0.00131 0.00128 0.00218
O22 0.00192 0.00386 -0.00792
O23 0.03381 -0.36216 0.00484
O24 0.00027 0.00557 0.00003
Na1 -0.00313 -0.00765 0.00456
Na2 -0.00489 -0.00340 -0.00298
Na3 0.01392 0.00217 0.01765
P1 0.00013 -0.00234 -0.00347
V1 0.00128 -0.01308 0.00079
V2 0.01911 0.71384 -0.01167
As1 -0.00212 0.00387 -0.00292
Nb1 -0.00100 -0.00699 0.00117
Nb2 -0.00006 0.00715 -0.00133
Cs1 0.00076 -0.00121 -0.00155
Cs2 -0.01054 -0.00195 0.00981
Cs3 0.00926 -0.00247 -0.01183
Cs4 -0.00004 0.00120 -0.00069
Cs5 0.00698 -0.00563 -0.00607
Cs6 0.00090 0.00142 0.00227
Cs7 0.00111 0.00248 -0.00195
Cs8 -0.00314 0.00299 0.00078
Cs9 -0.00031 0.00133 -0.00225
Cs10 0.00844 -0.00933 0.00987
Cs11 0.00014 -0.00076 -0.00058
Cs12 -0.00872 -0.00394 -0.00962
Cs13 0.00123 -0.00130 -0.00061
Cs14 -0.00023 -0.00081 0.00052
Cs15 -0.00030 -0.02346 0.00198

V2 moved by 0.00404 0.00005 0.01445
O1 -0.00334 -0.00052 -0.00362
O2 0.00085 0.00024 -0.00361
O3 -0.06825 -0.08451 0.24387
O4 -0.00068 -0.00498 -0.00059
O5 -0.00629 -0.00082 -0.00600
O6 0.09775 -0.01400 0.07196
O7 0.00071 -0.00328 -0.00232
O8 -0.00184 0.00406 0.00396
O9 -0.00072 0.00135 -0.00811
O10 -0.00188 -0.00034 -0.00238
O11 -0.00484 -0.00470 0.00484
O12 0.00391 0.00031 -0.00207
O13 -0.00011 0.00157 -0.00183
O14 -0.00092 0.00016 -0.00467
O15 -0.00031 0.00099 0.00288
O16 -0.00245 -0.00034 -0.00259
O17 0.00164 0.00019 0.00022
O18 0.00215 0.00258 0.00602
O19 0.00161 -0.00712 -0.00593
O20 0.13801 0.09875 0.29831
O21 0.00108 0.00065 -0.00184
O22 0.00189 0.00495 -0.00267
O23 0.02292 -0.01171 0.07369
O24 0.00014 0.00288 -0.00321
Na1 -0.00473 -0.00866 0.00404
Na2 0.00811 0.00698 0.00761
Na3 0.01494 -0.01924 0.00922
P1 0.00072 -0.00042 0.00262
V1 0.00353 -0.00336 -0.00901
V2 -0.20465 0.02172 -0.71614
As1 0.00061 0.00513 0.00592
Nb1 -0.00427 0.00138 0.00598
Nb2 0.00220 0.00335 0.00612
Cs1 0.00065 -0.00080 0.00177
Cs2 -0.00680 -0.00461 -0.00086
Cs3 -0.00612 0.00834 0.00098
Cs4 -0.00038 0.00064 0.00261
Cs5 -0.00882 0.00525 0.00210
Cs6 0.00006 0.00050 0.00907
Cs7 -0.00115 0.00001 0.00937
Cs8 0.00779 -0.00053 -0.00869
Cs9 0.00016 0.00053 0.00142
Cs10 0.01014 -0.01362 0.00744
Cs11 0.00046 -0.00023 0.00311
Cs12 0.00623 0.01017 0.00463
Cs13 0.00108 -0.00043 0.00168
Cs14 0.00031 -0.00006 0.00013
Cs15 -0.00109 0.00155 -0.00541

V2 moved by -0.00404 -0.00005 -0.01445
O1 0.00546 0.00063 0.00514
O2 0.00087 0.00037 0.00176
O3 0.06203 0.07880 -0.23496
O4 -0.00026 -0.00136 0.00207
O5 0.00675 -0.00190 0.00521
O6 -0.09647 0.01277 -0.07511
O7 0.00270 -0.00077 0.00417
O8 0.00107 -0.00055 -0.00328
O9 0.00012 -0.00121 0.00900
O10 -0.00212 -0.00202 0.00884
O11 0.00389 0.00589 -0.00687
O12 -0.00527 0.00303 0.00502
O13 -0.00080 -0.00088 0.00420
O14 0.00089 0.00102 0.00911
O15 0.00255 -0.00019 -0.00464
O16 -0.00086 -0.00143 0.00305
O17 -0.00466 0.00011 0.00111
O18 -0.00221 -0.00215 -0.00914
O19 -0.00201 0.00769 0.00561
O20 -0.15279 -0.10761 -0.32255
O21 0.00035 -0.00047 0.00332
O22 0.00033 -0.00416 0.00124
O23 -0.02480 0.00966 -0.07675
O24 -0.00011 -0.00245 -0.00002
Na1 0.00598 0.00464 -0.00197
Na2 -0.01059 -0.00693 -0.00656
Na3 -0.01307 0.01878 -0.00527
P1 -0.00090 0.00236 -0.00547
V1 -0.00146 -0.00352 0.01120
V2 0.22381 -0.00064 0.73210
As1 -0.00268 0.00224 -0.01052
Nb1 0.00387 -0.00359 -0.00814
Nb2 -0.00143 -0.00063 -0.01096
Cs1 0.00096 -0.00065 -0.00483
Cs2 0.00799 0.00489 0.00099
Cs3 0.00506 -0.00645 0.00079
Cs4 0.00053 0.00076 -0.00394
Cs5 0.00928 -0.00593 0.00011
Cs6 0.00054 -0.00175 -0.01017
Cs7 0.00199 0.00173 -0.01045
Cs8 -0.00657 -0.00072 0.01049
Cs9 -0.00113 0.00100 -0.00496
Cs10 -0.01145 0.01352 -0.00637
Cs11 -0.00041 -0.00029 -0.00431
Cs12 -0.00593 -0.00940 -0.00269
Cs13 0.00131 0.00046 -0.00188
Cs14 -0.00114 0.00031 -0.00066
Cs15 0.00077 -0.00303 0.00791

As1 moved by 0.01500 0.00000 0.00000
O1 -0.00146 -0.00006 0.00170
O2 0.35659 -0.05023 -0.01175
O3 0.00024 0.00070 0.00003
O4 -0.00165 -0.00318 0.00014
O5 0.12817 0.05252 0.11985
O6 -0.00256 0.00062 0.00142
O7 0.07391 -0.05141 0.00271
O8 0.00119 -0.00153 -0.00189
O9 -0.00481 0.00004 -0.00401
O10 0.10544 0.04704 -0.10069
O11 0.00158 0.00256 -0.00334
O12 -0.00004 0.00135 -0.00003
O13 0.00127 0.00020 -0.00028
O14 -0.00323 0.00084 0.00122
O15 0.00606 0.00035 0.00160
O16 -0.00032 -0.00071 0.00156
O17 -0.00532 0.00203 0.00037
O18 0.00001 0.00037 -0.00205
O19 -0.00454 0.00189 -0.00012
O20 -0.00554 0.00130 -0.00335
O21 0.00265 0.00007 -0.00015
O22 -0.00409 -0.00175 0.00018
O23 -0.00171 -0.00109 -0.00095
O24 0.00031 0.00011 -0.00171
Na1 0.00077 -0.00225 0.00128
Na2 0.00779 -0.01219 0.01138
Na3 0.00664 0.00255 0.00615
P1 -0.00240 0.00125 -0.00138
V1 -0.00389 -0.00273 0.00267
V2 0.00305 0.00067 0.00123
As1 -0.70597 0.00369 -0.01261
Nb1 0.00828 -0.00147 -0.00146
Nb2 0.00290 0.00134 0.00066
Cs1 0.00332 0.01024 0.00804
Cs2 -0.00002 -0.00595 -0.00870
Cs3 -0.00043 0.00114 0.00133
Cs4 0.00103 -0.00648 0.00980
Cs5 0.00263 0.00919 -0.00914
Cs6 -0.00094 -0.00108 -0.00142
Cs7 0.02942 0.00064 -0.00112
Cs8 -0.00041 -0.00146 0.00320
Cs9 0.00304 0.00521 -0.00596
Cs10 -0.00081 -0.00008 0.00007
Cs11 0.00402 -0.00565 -0.00670
Cs12 0.00012 0.00039 0.00034
Cs13 0.00210 -0.00012 0.00050
Cs14 -0.00337 0.00181 0.00040
Cs15 0.00097 -0.00072 0.00100

As1 moved by -0.01500 0.00000 0.00000
O1 0.00366 0.00017 -0.00016
O2 -0.39277 0.05799 0.01136
O3 0.00167 0.00090 -0.00144
O4 0.00072 -0.00312 0.00130
O5 -0.12709 -0.05266 -0.11501
O6 0.00252 -0.00045 -0.00317
O7 -0.07167 0.04846 -0.00088
O8 -0.00191 0.00502 0.00261
O9 0.00421 0.00009 0.00490
O10 -0.11018 -0.04784 0.10394
O11 -0.00257 -0.00144 0.00140
O12 -0.00134 0.00198 0.00294
O13 -0.00218 0.00045 0.00263
O14 0.00321 0.00034 0.00323
O15 -0.00388 0.00045 -0.00339
O16 -0.00298 -0.00107 -0.00113
O17 0.00235 -0.00172 0.00101
O18 -0.00006 0.00006 -0.00109
O19 0.00419 -0.00142 -0.00027
O20 0.00430 0.00157 0.00186
O21 -0.00123 0.00014 0.00159
O22 0.00631 0.00256 -0.00156
O23 0.00067 0.00048 -0.00152
O24 -0.00029 0.00031 -0.00159
Na1 0.00056 -0.00167 0.00080
Na2 -0.01004 0.01228 -0.01002
Na3 -0.00446 -0.00347 -0.00209
P1 0.00220 0.00070 -0.00138
V1 0.00601 -0.00409 -0.00052
V2 -0.00542 -0.00138 0.00019
As1 0.74271 -0.00844 0.00400
Nb1 -0.00875 -0.00069 -0.00072
Nb2 -0.00216 0.00136 -0.00548
Cs1 -0.00170 -0.01176 -0.01119
Cs2 0.00121 0.00625 0.00873
Cs3 -0.00059 0.00070 0.00055
Cs4 -0.00087 0.00791 -0.01116
Cs5 -0.00229 -0.00987 0.01139
Cs6 0.00157 -0.00016 0.00028
Cs7 -0.02838 0.00109 0.00018
Cs8 0.00175 0.00017 -0.00144
Cs9 -0.00402 -0.00368 0.00242
Cs10 -0.00065 0.00018 0.00101
Cs11 -0.00399 0.00511 0.00545
Cs12 0.00011 0.00027 0.00163
Cs13 0.00029 0.00016 -0.00068
Cs14 0.00254 -0.00159 -0.00096
Cs15 -0.00132 -0.00064 0.00146

As1 moved by 0.00041 0.01499 0.00000
O1 0.00020 0.00173 0.00077
O2 -0.04128 0.07135 0.00082
O3 0.00078 0.00126 -0.00067
O4 -0.00009 -0.00238 0.00160
O5 0.05785 0.10748 0.10020
O6 -0.00084 0.00183 -0.00042
O7 -0.04639 0.33727 -0.00093
O8 0.00043 -0.00296 -0.00121
O9 -0.00096 0.00506 -0.00098
O10 0.04945 0.11545 -0.11135
O11 -0.00144 -0.00420 0.00711
O12 -0.00023 0.00208 0.00058
O13 0.00036 -0.00110 -0.00156
O14 -0.00022 -0.00333 0.00054
O15 0.00000 -0.00090 -0.00054
O16 -0.00199 -0.00331 -0.00038
O17 -0.00190 -0.00536 0.00119
O18 0.00032 0.00054 -0.00043
O19 0.00663 -0.00540 -0.00031
O20 -0.00355 0.00403 -0.00235
O21 0.00029 -0.00246 0.00200
O22 -0.00148 -0.00541 0.00148
O23 -0.00030 -0.00056 -0.00184
O24 0.00002 -0.00066 -0.00201
Na1 0.00060 -0.00260 0.00128
Na2 -0.01339 -0.00229 -0.01445
Na3 0.00449 0.00340 0.00543
P1 0.00010 0.00519 -0.00069
V1 0.00212 0.00205 -0.00213
V2 0.00027 -0.00052 0.00183
As1 -0.02099 -0.66070 0.01410
Nb1 -0.00048 0.00903 -0.00112
Nb2 0.00034 -0.00090 -0.00078
Cs1 0.01353 0.00359 0.01079
Cs2 -0.00445 0.00457 0.00580
Cs3 -0.00064 0.00151 0.00091
Cs4 -0.00725 0.00704 -0.00760
Cs5 0.00961 0.00066 -0.00845
Cs6 -0.00008 -0.00241 -0.00171
Cs7 0.00197 -0.00443 -0.00080
Cs8 0.00030 -0.00252 0.00192
Cs9 0.00393 0.00669 -0.00671
Cs10 -0.00069 -0.00046 0.00066
Cs11 -0.00549 -0.00001 0.00939
Cs12 0.00020 0.00081 0.00102
Cs13 0.00125 0.00121 0.00052
Cs14 -0.00063 0.02087 -0.00096
Cs15 -0.00030 0.00011 0.00048

As1 moved by -0.00041 -0.01499 0.00000
O1 0.00199 -0.00162 0.00076
O2 0.04470 -0.07189 -0.00272
O3 0.00112 0.00034 -0.00073
O4 -0.00084 -0.00390 -0.00015
O5 -0.05577 -0.11077 -0.09784
O6 0.00081 -0.00166 -0.00133
O7 0.05686 -0.37714 0.00251
O8 -0.00116 0.00644 0.00191
O9 0.00037 -0.00494 0.00181
O10 -0.05157 -0.11810 0.11345
O11 0.00045 0.00536 -0.00913
O12 -0.00114 0.00124 0.00232
O13 -0.00127 0.00176 0.00392
O14 0.00020 0.00451 0.00391
O15 0.00221 0.00169 -0.00124
O16 -0.00132 0.00154 0.00080
O17 -0.00100 0.00565 0.00019
O18 -0.00037 -0.00013 -0.00273
O19 -0.00698 0.00580 -0.00008
O20 0.00234 -0.00117 0.00093
O21 0.00112 0.00266 -0.00055
O22 0.00368 0.00627 -0.00286
O23 -0.00074 -0.00003 -0.00062
O24 -0.00001 0.00107 -0.00129
Na1 0.00073 -0.00131 0.00080
Na2 0.01130 0.00255 0.01575
Na3 -0.00227 -0.00437 -0.00139
P1 -0.00029 -0.00323 -0.00208
V1 -0.00004 -0.00889 0.00433
V2 -0.00265 -0.00022 -0.00045
As1 0.00658 0.70589 -0.01717
Nb1 -0.00004 -0.01117 -0.00106
Nb2 0.00040 0.00357 -0.00399
Cs1 -0.01202 -0.00506 -0.01398
Cs2 0.00559 -0.00431 -0.00574
Cs3 -0.00038 0.00033 0.00097
Cs4 0.00734 -0.00565 0.00620
Cs5 -0.00933 -0.00126 0.01068
Cs6 0.00070 0.00117 0.00056
Cs7 -0.00123 0.00614 -0.00014
Cs8 0.00105 0.00124 -0.00016
Cs9 -0.00488 -0.00517 0.00317
Cs10 -0.00078 0.00057 0.00042
Cs11 0.00557 -0.00048 -0.01061
Cs12 0.00003 -0.00015 0.00094
Cs13 0.00114 -0.00117 -0.00070
Cs14 -0.00016 -0.02054 0.00042
Cs15 -0.00003 -0.00147 0.00198

As1 moved by 0.00404 0.00005 0.01445
O1 0.00290 -0.00068 -0.00270
O2 0.09033 -0.01188 0.06167
O3 0.00203 0.00261 -0.00762
O4 -0.00020 -0.00352 -0.00284
O5 0.15684 0.11100 0.31199
O6 0.00015 0.00074 -0.00279
O7 0.02198 -0.00962 0.06746
O8 0.00071 -0.00436 -0.00455
O9 -0.00188 0.00010 -0.00236
O10 -0.06710 -0.08957 0.26025
O11 0.00047 0.00535 -0.00281
O12 0.00063 -0.00052 -0.00511
O13 -0.00032 -0.00081 -0.00181
O14 0.00105 0.00227 0.01187
O15 0.00406 0.00015 -0.00198
O16 -0.00232 0.00029 -0.00390
O17 -0.00191 0.00047 0.00550
O18 -0.00149 -0.00046 -0.00769
O19 -0.00205 0.00292 0.00375
O20 -0.00871 0.00144 -0.00759
O21 0.00072 0.00209 -0.00355
O22 -0.00414 -0.00525 0.00516
O23 -0.00080 -0.00186 -0.00359
O24 -0.00051 0.00051 -0.00761
Na1 0.00121 -0.00213 0.00411
Na2 0.01348 -0.01846 0.00703
Na3 0.00949 0.00552 0.00824
P1 -0.00012 -0.00007 0.00618
V1 -0.00173 -0.00076 0.00727
V2 0.00036 0.00055 0.00894
As1 -0.21606 0.00651 -0.72527
Nb1 0.00302 -0.00041 -0.01366
Nb2 -0.00165 0.00362 0.00496
Cs1 0.00948 0.01088 0.00213
Cs2 -0.00737 0.00502 0.00161
Cs3 -0.00027 0.00104 0.00492
Cs4 0.00919 -0.00852 0.00476
Cs5 -0.00732 -0.00549 0.00067
Cs6 0.00102 0.00037 0.00571
Cs7 0.00824 0.00050 -0.00881
Cs8 0.00044 -0.00238 0.00967
Cs9 -0.00541 -0.00587 0.00272
Cs10 -0.00121 -0.00024 0.00387
Cs11 -0.00527 0.00656 0.00192
Cs12 0.00005 0.00052 0.00454
Cs13 0.00106 -0.00053 0.00229
Cs14 -0.00145 0.00314 -0.00532
Cs15 0.00039 -0.00079 0.00241

As1 moved by -0.00404 -0.00005 -0.01445
O1 -0.00072 0.00079 0.00423
O2 -0.08827 0.01262 -0.06238
O3 -0.00014 -0.00102 0.00625
O4 -0.00072 -0.00278 0.00428
O5 -0.14154 -0.10081 -0.28807
O6 -0.00017 -0.00056 0.00105
O7 -0.01894 0.00790 -0.06572
O8 -0.00144 0.00784 0.00528
O9 0.00132 0.00004 0.00319
O10 0.07204 0.09579 -0.26834
O11 -0.00144 -0.00415 0.00084
O12 -0.00199 0.00384 0.00800
O13 -0.00059 0.00147 0.00415
O14 -0.00107 -0.00109 -0.00748
O15 -0.00183 0.00064 0.00022
O16 -0.00101 -0.00206 0.00430
O17 -0.00104 -0.00018 -0.00413
O18 0.00144 0.00089 0.00455
O19 0.00171 -0.00251 -0.00412
O20 0.00744 0.00143 0.00614
O21 0.00069 -0.00190 0.00500
O22 0.00639 0.00611 -0.00652
O23 -0.00024 0.00125 0.00113
O24 0.00052 -0.00010 0.00431
Na1 0.00012 -0.00180 -0.00203
Na2 -0.01542 0.01842 -0.00575
Na3 -0.00725 -0.00642 -0.00419
P1 -0.00004 0.00203 -0.00895
V1 0.00381 -0.00609 -0.00510
V2 -0.00271 -0.00126 -0.00756
As1 0.18999 -0.02281 0.70946
Nb1 -0.00351 -0.00173 0.01154
Nb2 0.00237 -0.00091 -0.00973
Cs1 -0.00800 -0.01250 -0.00521
Cs2 0.00852 -0.00471 -0.00162
Cs3 -0.00075 0.00081 -0.00305
Cs4 -0.00914 0.01005 -0.00612
Cs5 0.00761 0.00484 0.00143
Cs6 -0.00038 -0.00162 -0.00691
Cs7 -0.00751 0.00122 0.00788
Cs8 0.00091 0.00110 -0.00785
Cs9 0.00448 0.00742 -0.00625
Cs10 -0.00026 0.00034 -0.00280
Cs11 0.00538 -0.00710 -0.00309
Cs12 0.00018 0.00014 -0.00258
Cs13 0.00133 0.00057 -0.00246
Cs14 0.00063 -0.00292 0.00475
Cs15 -0.00072 -0.00057 0.00003

Nb1 moved by 0.01500 0.00000 0.00000
O1 0.00203 0.00027 0.00013
O2 -0.00247 0.00256 -0.00098
O3 0.00073 0.00076 0.00030
O4 0.00082 -0.00332 0.00134
O5 -0.00417 -0.00239 -0.00101
O6 0.00476 -0.00026 -0.00347
O7 -0.00489 -0.00129 0.00024
O8 -0.00286 0.00251 0.00140
O9 0.00395 -0.00082 0.00096
O10 -0.00591 -0.00143 0.00322
O11 -0.00394 -0.00003 0.00100
O12 -0.00062 0.00193 0.00176
O13 -0.00224 0.00146 0.00338
O14 0.07035 0.00460 0.05332
O15 -0.00255 0.00008 -0.00415
O16 -0.00343 -0.00098 -0.00079
O17 0.38328 -0.01821 0.04197
O18 -0.00067 0.00006 -0.00211
O19 0.09364 -0.08959 -0.03353
O20 0.00116 0.00288 0.00359
O21 -0.00107 -0.00047 0.00212
O22 0.11656 0.09503 -0.06912
O23 0.00081 -0.00206 0.00036
O24 -0.00037 0.00021 0.00009
Na1 0.00075 -0.00211 0.00052
Na2 0.00370 -0.00399 -0.00280
Na3 0.00488 0.00300 -0.00248
P1 0.00304 0.00063 -0.00290
V1 0.00670 -0.00311 0.00095
V2 -0.00625 0.00056 -0.00217
As1 0.00755 0.00327 -0.00129
Nb1 -0.70856 0.00533 0.00589
Nb2 -0.00151 0.00110 -0.00346
Cs1 0.00451 0.01055 -0.01185
Cs2 0.00116 -0.00862 0.00990
Cs3 -0.00030 0.00105 0.00031
Cs4 0.00221 -0.00761 -0.01120
Cs5 0.00187 0.01113 0.01052
Cs6 0.00120 -0.00062 -0.00122
Cs7 -0.00400 0.00225 0.00141
Cs8 0.00161 -0.00080 0.00098
Cs9 0.00319 0.00389 0.00345
Cs10 -0.00092 -0.00005 0.00078
Cs11 0.00403 -0.00523 0.00586
Cs12 -0.00010 0.00046 0.00133
Cs13 -0.00006 -0.00017 0.00037
Cs14 0.03538 -0.00141 -0.00018
Cs15 -0.00297 -0.00104 -0.00272

Nb1 moved by -0.01500 0.00000 0.00000
O1 0.00016 -0.00016 0.00139
O2 0.00420 -0.00192 -0.00083
O3 0.00117 0.00084 -0.00168
O4 -0.00174 -0.00300 0.00009
O5 0.00443 -0.00026 0.00017
O6 -0.00470 0.00042 0.00168
O7 0.00821 -0.00290 0.00163
O8 0.00211 0.00096 -0.00076
O9 -0.00448 0.00094 -0.00014
O10 0.00185 -0.00093 0.00329
O11 0.00292 0.00114 -0.00305
O12 -0.00074 0.00139 0.00112
O13 0.00131 -0.00079 -0.00101
O14 -0.06863 -0.00369 -0.04926
O15 0.00476 0.00071 0.00231
O16 0.00009 -0.00080 0.00120
O17 -0.35618 0.01658 -0.03637
O18 0.00059 0.00035 -0.00114
O19 -0.09273 0.09269 0.03462
O20 -0.00237 0.00005 -0.00492
O21 0.00247 0.00066 -0.00067
O22 -0.11442 -0.09867 0.07130
O23 -0.00183 0.00143 -0.00280
O24 0.00038 0.00020 -0.00338
Na1 0.00058 -0.00181 0.00157
Na2 -0.00582 0.00427 0.00399
Na3 -0.00260 -0.00399 0.00650
P1 -0.00319 0.00133 0.00013
V1 -0.00455 -0.00370 0.00134
V2 0.00378 -0.00128 0.00350
As1 -0.00949 0.00419 -0.00330
Nb1 0.67514 -0.00355 -0.01686
Nb2 0.00224 0.00160 -0.00131
Cs1 -0.00298 -0.01181 0.00861
Cs2 -0.00006 0.00872 -0.00971
Cs3 -0.00071 0.00079 0.00158
Cs4 -0.00214 0.00888 0.00971
Cs5 -0.00162 -0.01155 -0.00822
Cs6 -0.00057 -0.00063 0.00006
Cs7 0.00479 -0.00055 -0.00235
Cs8 -0.00025 -0.00049 0.00081
Cs9 -0.00409 -0.00235 -0.00698
Cs10 -0.00056 0.00016 0.00031
Cs11 -0.00391 0.00474 -0.00708
Cs12 0.00033 0.00020 0.00065
Cs13 0.00243 0.00020 -0.00048
Cs14 -0.03620 0.00169 -0.00034
Cs15 0.00263 -0.00031 0.00511

Nb1 moved by 0.00041 0.01499 0.00000
O1 0.00097 -0.00083 0.00103
O2 0.00252 -0.00559 -0.00096
O3 0.00095 0.00059 -0.00078
O4 -0.00090 -0.00457 0.00006
O5 -0.00153 -0.00671 -0.00155
O6 -0.00006 -0.00173 -0.00113
O7 0.00580 -0.00794 0.00137
O8 -0.00221 0.00571 0.00353
O9 -0.00017 -0.00317 0.00188
O10 -0.00259 -0.00476 0.00346
O11 0.00162 0.00462 -0.00453
O12 -0.00073 0.00167 0.00155
O13 -0.00103 0.00182 0.00290
O14 0.00568 0.06519 0.02412
O15 0.00075 0.00238 -0.00106
O16 -0.00177 0.00060 0.00045
O17 -0.00712 0.06217 -0.00029
O18 0.00011 0.00043 -0.00163
O19 -0.09792 0.32590 0.09675
O20 -0.00182 -0.00536 -0.00566
O21 0.00124 0.00172 -0.00044
O22 0.09642 0.21637 -0.11398
O23 -0.00007 -0.00526 0.00219
O24 -0.00008 0.00088 -0.00178
Na1 0.00058 -0.00196 0.00095
Na2 -0.00914 0.00742 0.00634
Na3 0.00608 0.00577 -0.00464
P1 0.00018 -0.00216 -0.00146
V1 0.00128 -0.00916 0.00185
V2 -0.00007 0.00559 0.00292
As1 -0.00115 0.01382 -0.00155
Nb1 -0.00534 -0.70641 -0.00829
Nb2 0.00065 0.00325 -0.00328
Cs1 0.00965 0.00400 -0.01010
Cs2 -0.00757 0.00495 -0.00838
Cs3 -0.00056 0.00082 0.00075
Cs4 -0.00686 0.00563 0.00779
Cs5 0.01188 0.00632 0.01085
Cs6 0.00021 0.00016 -0.00071
Cs7 0.00066 0.02716 0.00139
Cs8 0.00071 0.00028 0.00125
Cs9 0.00277 0.00243 0.00331
Cs10 -0.00068 0.00000 0.00066
Cs11 -0.00452 0.00258 -0.00884
Cs12 0.00017 0.00025 0.00071
Cs13 0.00102 -0.00079 0.00016
Cs14 0.00248 -0.00808 -0.00049
Cs15 -0.00049 -0.00602 0.00336

Nb1 moved by -0.00041 -0.01499 0.00000
O1 0.00123 0.00092 0.00048
O2 -0.00091 0.00618 -0.00082
O3 0.00097 0.00103 -0.00070
O4 -0.00004 -0.00178 0.00135
O5 0.00192 0.00401 0.00074
O6 -0.00003 0.00190 -0.00062
O7 -0.00235 0.00389 0.00053
O8 0.00151 -0.00226 -0.00282
O9 -0.00046 0.00330 -0.00094
O10 -0.00140 0.00236 0.00309
O11 -0.00258 -0.00343 0.00255
O12 -0.00064 0.00165 0.00132
O13 0.00012 -0.00115 -0.00056
O14 -0.00662 -0.06334 -0.01925
O15 0.00147 -0.00157 -0.00071
O16 -0.00156 -0.00236 -0.00006
O17 0.00345 -0.06139 0.00252
O18 -0.00016 0.00000 -0.00157
O19 0.08852 -0.30519 -0.08824
O20 0.00055 0.00816 0.00400
O21 0.00017 -0.00151 0.00185
O22 -0.10227 -0.22522 0.12220
O23 -0.00097 0.00462 -0.00470
O24 0.00009 -0.00047 -0.00157
Na1 0.00074 -0.00198 0.00116
Na2 0.00666 -0.00710 -0.00501
Na3 -0.00402 -0.00674 0.00877
P1 -0.00035 0.00410 -0.00124
V1 0.00079 0.00233 0.00035
V2 -0.00222 -0.00628 -0.00137
As1 -0.00084 -0.00638 -0.00311
Nb1 0.02371 0.69253 -0.01380
Nb2 0.00008 -0.00051 -0.00152
Cs1 -0.00797 -0.00553 0.00694
Cs2 0.00885 -0.00460 0.00843
Cs3 -0.00047 0.00103 0.00115
Cs4 0.00705 -0.00415 -0.00916
Cs5 -0.01136 -0.00699 -0.00858
Cs6 0.00041 -0.00140 -0.00043
Cs7 0.00015 -0.02548 -0.00239
Cs8 0.00063 -0.00157 0.00055
Cs9 -0.00373 -0.00083 -0.00685
Cs10 -0.00078 0.00009 0.00045
Cs11 0.00452 -0.00316 0.00752
Cs12 0.00007 0.00043 0.00128
Cs13 0.00135 0.00081 -0.00024
Cs14 -0.00343 0.00833 -0.00014
Cs15 0.00016 0.00464 -0.00086

Nb1 moved by 0.00404 0.00005 0.01445
O1 0.00137 -0.00063 -0.00290
O2 -0.00128 0.00053 0.00580
O3 0.00279 0.00213 -0.00669
O4 0.00034 -0.00608 -0.00326
O5 0.00173 0.00107 0.00443
O6 0.00022 0.00041 -0.00428
O7 0.00148 -0.00241 0.00762
O8 0.00025 0.00122 -0.00205
O9 0.00057 0.00136 0.00018
O10 -0.00380 -0.00351 0.01204
O11 0.00074 0.00110 -0.00284
O12 0.00103 0.00069 -0.00349
O13 -0.00028 0.00037 -0.00158
O14 0.06424 0.01810 0.34820
O15 -0.00276 0.00012 -0.00505
O16 -0.00491 -0.00017 -0.00522
O17 0.14132 -0.00746 0.07706
O18 -0.00106 -0.00105 -0.01013
O19 -0.01026 0.06711 0.08404
O20 -0.00070 -0.00019 -0.00331
O21 -0.00012 0.00154 -0.00366
O22 -0.03427 -0.08332 0.12120
O23 -0.00017 0.00231 -0.00517
O24 -0.00112 0.00069 -0.01016
Na1 0.00003 -0.00203 0.00463
Na2 -0.00378 0.00258 0.00054
Na3 -0.00207 -0.00400 0.00510
P1 0.00262 0.00005 0.00812
V1 0.00368 -0.00229 0.00791
V2 -0.00200 -0.00234 0.00679
As1 0.00094 0.00357 -0.01442
Nb1 -0.17366 0.00291 -0.65710
Nb2 -0.00135 0.00404 0.00295
Cs1 -0.00701 -0.00630 -0.00567
Cs2 0.00879 -0.00959 0.00816
Cs3 -0.00123 0.00083 0.00529
Cs4 -0.00904 0.00875 -0.00218
Cs5 0.00881 0.01085 0.00702
Cs6 0.00094 -0.00030 0.00184
Cs7 0.00037 0.00132 -0.00749
Cs8 0.00078 -0.00045 0.00337
Cs9 0.00845 0.00898 0.00394
Cs10 -0.00032 -0.00010 0.00476
Cs11 0.00748 -0.01074 0.00188
Cs12 0.00069 0.00035 0.00548
Cs13 -0.00118 -0.00140 0.00960
Cs14 0.00505 0.00044 -0.00647
Cs15 -0.00233 0.00089 0.01519

Nb1 moved by -0.00404 -0.00005 -0.01445
O1 0.00080 0.00075 0.00447
O2 0.00302 0.00009 -0.00766
O3 -0.00092 -0.00056 0.00537
O4 -0.00129 -0.00011 0.00474
O5 -0.00148 -0.00378 -0.00527
O6 -0.00024 -0.00025 0.00257
O7 0.00184 -0.00161 -0.00588
O8 -0.00098 0.00228 0.00282
O9 -0.00122 -0.00122 0.00053
O10 -0.00018 0.00120 -0.00575
O11 -0.00177 -0.00002 0.00101
O12 -0.00241 0.00262 0.00642
O13 -0.00060 0.00025 0.00390
O14 -0.06862 -0.01900 -0.37262
O15 0.00492 0.00067 0.00328
O16 0.00169 -0.00163 0.00570
O17 -0.14012 0.00722 -0.07779
O18 0.00104 0.00148 0.00711
O19 0.00895 -0.06552 -0.08605
O20 -0.00048 0.00309 0.00201
O21 0.00157 -0.00135 0.00513
O22 0.03387 0.08043 -0.12235
O23 -0.00088 -0.00286 0.00273
O24 0.00115 -0.00029 0.00690
Na1 0.00130 -0.00188 -0.00257
Na2 0.00159 -0.00237 0.00051
Na3 0.00425 0.00304 -0.00121
P1 -0.00290 0.00194 -0.01094
V1 -0.00154 -0.00453 -0.00589
V2 -0.00040 0.00158 -0.00553
As1 -0.00293 0.00379 0.01003
Nb1 0.17697 0.00016 0.68729
Nb2 0.00213 -0.00142 -0.00770
Cs1 0.00868 0.00491 0.00278
Cs2 -0.00754 0.00974 -0.00817
Cs3 0.00021 0.00100 -0.00346
Cs4 0.00932 -0.00749 0.00100
Cs5 -0.00842 -0.01137 -0.00492
Cs6 -0.00033 -0.00096 -0.00300
Cs7 0.00042 0.00039 0.00662
Cs8 0.00057 -0.00084 -0.00164
Cs9 -0.00962 -0.00767 -0.00753
Cs10 -0.00115 0.00022 -0.00372
Cs11 -0.00759 0.01048 -0.00303
Cs12 -0.00046 0.00030 -0.00355
Cs13 0.00363 0.00147 -0.00994
Cs14 -0.00581 -0.00019 0.00593
Cs15 0.00194 -0.00222 -0.01267

Nb2 moved by 0.01500 0.00000 0.00000
O1 0.35361 0.02980 0.04588
O2 -0.00123 0.00064 -0.00151
O3 -0.00422 0.00028 0.00090
O4 0.07434 0.06719 -0.00716
O5 0.00019 -0.00138 0.00112
O6 -0.00227 0.00071 -0.00344
O7 0.00007 -0.00173 0.00217
O8 0.00012 0.00119 0.00105
O9 0.07200 -0.01866 0.05934
O10 -0.00522 -0.00153 0.00636
O11 -0.00049 0.00124 -0.00029
O12 0.13349 -0.08689 -0.10621
O13 -0.00602 0.00339 0.00146
O14 0.00425 0.00086 0.00339
O15 0.00539 0.00020 -0.00307
O16 -0.00611 -0.00181 -0.00094
O17 -0.00033 -0.00004 -0.00002
O18 0.00209 0.00232 0.00263
O19 0.00042 0.00035 0.00012
O20 -0.00150 0.00135 -0.00137
O21 -0.00433 0.00019 0.00077
O22 0.00126 -0.00007 -0.00047
O23 -0.00202 -0.00023 -0.00131
O24 -0.00389 0.00032 -0.00186
Na1 0.00651 -0.00657 -0.00219
Na2 -0.00102 -0.00011 0.00004
Na3 0.00130 -0.00027 0.00169
P1 0.00858 -0.00108 -0.00183
V1 -0.00340 -0.00398 -0.00144
V2 0.00313 -0.00002 0.00130
As1 0.00151 0.00359 -0.00503
Nb1 -0.00211 -0.00073 -0.00237
Nb2 -0.67893 0.00546 0.01072
Cs1 0.00448 -0.00436 0.00292
Cs2 0.00041 0.00029 0.00040
Cs3 0.00514 0.00638 -0.00530
Cs4 0.00514 0.00604 0.00662
Cs5 0.00001 -0.00041 0.00138
Cs6 0.03655 0.00032 -0.00023
Cs7 -0.00100 0.00122 0.00009
Cs8 -0.00084 -0.00055 -0.00318
Cs9 0.00269 -0.01193 -0.01047
Cs10 -0.00033 0.00897 0.01062
Cs11 0.00310 0.00763 -0.01062
Cs12 0.00154 -0.00715 0.00807
Cs13 -0.00279 0.00007 0.00073
Cs14 0.00005 0.00009 -0.00088
Cs15 0.00070 -0.00066 0.00140

Nb2 moved by -0.01500 0.00000 0.00000
O1 -0.38106 -0.03300 -0.04918
O2 0.00299 -0.00002 -0.00031
O3 0.00612 0.00129 -0.00212
O4 -0.07695 -0.07226 0.00793
O5 0.00012 -0.00130 -0.00197
O6 0.00222 -0.00055 0.00175
O7 0.00333 -0.00233 -0.00035
O8 -0.00083 0.00228 -0.00035
O9 -0.07421 0.01801 -0.05759
O10 0.00123 -0.00083 -0.00002
O11 -0.00051 -0.00012 -0.00166
O12 -0.13399 0.08576 0.10357
O13 0.00516 -0.00265 0.00086
O14 -0.00435 0.00031 0.00103
O15 -0.00325 0.00060 0.00133
O16 0.00277 0.00006 0.00136
O17 -0.00261 0.00033 0.00142
O18 -0.00214 -0.00192 -0.00585
O19 -0.00078 0.00004 -0.00050
O20 0.00031 0.00155 0.00002
O21 0.00580 -0.00004 0.00066
O22 0.00096 0.00093 -0.00088
O23 0.00100 -0.00042 -0.00115
O24 0.00392 0.00011 -0.00142
Na1 -0.00526 0.00259 0.00423
Na2 -0.00122 0.00036 0.00112
Na3 0.00088 -0.00070 0.00230
P1 -0.00877 0.00302 -0.00098
V1 0.00556 -0.00283 0.00364
V2 -0.00550 -0.00065 -0.00006
As1 -0.00355 0.00379 0.00056
Nb1 0.00164 -0.00140 0.00020
Nb2 0.71171 0.00455 -0.00540
Cs1 -0.00295 0.00295 -0.00597
Cs2 0.00077 -0.00002 -0.00042
Cs3 -0.00623 -0.00448 0.00715
Cs4 -0.00505 -0.00462 -0.00789
Cs5 0.00033 -0.00020 0.00075
Cs6 -0.03598 -0.00157 -0.00092
Cs7 0.00182 0.00048 -0.00108
Cs8 0.00218 -0.00073 0.00497
Cs9 -0.00354 0.01359 0.00708
Cs10 -0.00108 -0.00904 -0.00973
Cs11 -0.00299 -0.00827 0.00961
Cs12 -0.00125 0.00793 -0.00621
Cs13 0.00518 -0.00006 -0.00088
Cs14 -0.00087 0.00016 0.00032
Cs15 -0.00106 -0.00070 0.00103

Nb2 moved by 0.00041 0.01499 0.00000
O1 0.04047 0.06476 0.00571
O2 0.00140 0.00204 -0.00155
O3 0.00418 0.00352 -0.00468
O4 0.07620 0.36589 -0.03383
O5 -0.00003 -0.00072 -0.00148
O6 -0.00094 0.00168 -0.00141
O7 0.00145 -0.00058 0.00165
O8 0.00052 0.00008 0.00147
O9 -0.01603 0.08436 -0.07476
O10 -0.00166 0.00267 0.00108
O11 -0.00058 -0.00087 -0.00095
O12 -0.07984 0.15424 0.11244
O13 0.00298 -0.00598 0.00017
O14 -0.00044 -0.00390 -0.00118
O15 0.00063 -0.00120 -0.00068
O16 -0.00140 -0.00741 0.00048
O17 -0.00163 -0.00125 0.00017
O18 -0.00003 -0.00495 -0.00302
O19 0.00032 -0.00182 -0.00026
O20 -0.00013 0.00155 -0.00068
O21 -0.00183 -0.00577 0.00228
O22 0.00131 0.00133 -0.00120
O23 -0.00139 0.00527 0.00153
O24 -0.00020 -0.00474 -0.00150
Na1 -0.00455 0.00402 0.00413
Na2 -0.00125 0.00056 0.00079
Na3 0.00096 -0.00109 0.00187
P1 -0.00123 0.01198 -0.00136
V1 0.00140 -0.00033 0.00157
V2 -0.00170 -0.00625 0.00300
As1 -0.00094 0.00148 0.00001
Nb1 -0.00054 0.00084 0.00182
Nb2 -0.02534 -0.71028 -0.01045
Cs1 -0.00318 0.00365 -0.00619
Cs2 0.00068 -0.00034 -0.00010
Cs3 0.00683 0.00288 -0.00921
Cs4 0.00650 0.00144 0.00995
Cs5 0.00028 0.00007 0.00129
Cs6 0.00071 -0.00666 -0.00132
Cs7 0.00093 -0.00068 -0.00176
Cs8 0.00076 -0.00241 0.00474
Cs9 -0.01307 0.00610 0.00849
Cs10 0.00693 0.00733 0.00860
Cs11 0.00732 0.00590 -0.00790
Cs12 -0.00723 0.00365 -0.00780
Cs13 0.00291 0.02871 -0.00100
Cs14 -0.00042 0.00081 0.00020
Cs15 -0.00011 0.00042 0.00085

Nb2 moved by -0.00041 -0.01499 0.00000
O1 -0.03803 -0.06309 -0.00462
O2 0.00033 -0.00140 -0.00026
O3 -0.00225 -0.00192 0.00321
O4 -0.06966 -0.34447 0.03186
O5 0.00034 -0.00196 0.00066
O6 0.00089 -0.00150 -0.00034
O7 0.00193 -0.00350 0.00020
O8 -0.00124 0.00341 -0.00073
O9 0.01665 -0.08295 0.07744
O10 -0.00235 -0.00498 0.00537
O11 -0.00043 0.00195 -0.00096
O12 0.08364 -0.15329 -0.11616
O13 -0.00391 0.00654 0.00214
O14 0.00042 0.00505 0.00545
O15 0.00162 0.00198 -0.00109
O16 -0.00184 0.00558 -0.00007
O17 -0.00134 0.00152 0.00122
O18 0.00000 0.00537 0.00003
O19 -0.00066 0.00217 -0.00013
O20 -0.00109 0.00134 -0.00074
O21 0.00320 0.00597 -0.00084
O22 0.00092 -0.00044 -0.00018
O23 0.00032 -0.00577 -0.00395
O24 0.00020 0.00511 -0.00179
Na1 0.00595 -0.00788 -0.00210
Na2 -0.00099 -0.00029 0.00037
Na3 0.00122 0.00011 0.00211
P1 0.00099 -0.00994 -0.00143
V1 0.00065 -0.00648 0.00049
V2 -0.00067 0.00542 -0.00158
As1 -0.00106 0.00594 -0.00456
Nb1 0.00007 -0.00295 -0.00390
Nb2 0.01195 0.68482 0.01434
Cs1 0.00478 -0.00500 0.00316
Cs2 0.00050 0.00059 0.00009
Cs3 -0.00768 -0.00104 0.01088
Cs4 -0.00623 -0.00014 -0.01107
Cs5 0.00006 -0.00066 0.00085
Cs6 0.00000 0.00539 0.00019
Cs7 -0.00012 0.00238 0.00077
Cs8 0.00059 0.00113 -0.00296
Cs9 0.01192 -0.00470 -0.01186
Cs10 -0.00847 -0.00714 -0.00759
Cs11 -0.00732 -0.00632 0.00677
Cs12 0.00733 -0.00304 0.00964
Cs13 -0.00052 -0.02862 0.00085
Cs14 -0.00040 -0.00055 -0.00076
Cs15 -0.00022 -0.00176 0.00158

Nb2 moved by 0.00404 0.00005 0.01445
O1 0.14105 0.01211 0.08191
O2 -0.00235 -0.00021 -0.00585
O3 0.00403 0.00262 -0.00527
O4 0.01263 -0.01551 0.06436
O5 -0.00079 -0.00233 -0.00597
O6 -0.00291 0.00055 -0.00534
O7 0.00041 -0.00262 -0.00272
O8 0.00019 0.00092 -0.00265
O9 0.07914 -0.08311 0.34675
O10 -0.00213 -0.00150 0.00213
O11 0.00042 0.00119 -0.00593
O12 -0.06342 0.08954 0.17228
O13 -0.00070 0.00035 0.00832
O14 0.00131 0.00095 0.00100
O15 0.00119 0.00012 -0.00420
O16 -0.00189 -0.00204 0.00621
O17 -0.00104 0.00076 -0.00329
O18 -0.00071 -0.00308 -0.00621
O19 0.00041 0.00104 -0.00379
O20 -0.00217 -0.00005 -0.00881
O21 -0.00035 -0.00159 0.00669
O22 0.00208 0.00002 -0.00453
O23 -0.00077 0.00109 -0.00349
O24 -0.00083 -0.00015 0.00423
Na1 -0.00381 0.00262 0.00246
Na2 -0.00166 -0.00015 0.00440
Na3 0.00071 -0.00065 0.00567
P1 0.00119 0.00231 -0.01009
V1 0.00055 -0.00280 0.00748
V2 0.00132 -0.00135 0.00909
As1 0.00269 0.00514 0.00348
Nb1 -0.00180 -0.00180 0.00418
Nb2 -0.18225 -0.00483 -0.69135
Cs1 0.00913 -0.00917 0.00361
Cs2 0.00093 0.00017 0.00423
Cs3 -0.00486 -0.00403 0.00261
Cs4 0.00898 0.01105 0.00366
Cs5 0.00066 -0.00038 0.00574
Cs6 0.00984 -0.00111 -0.00795
Cs7 -0.00215 0.00248 0.01006
Cs8 -0.00069 0.00008 0.01116
Cs9 -0.00801 0.00702 -0.00594
Cs10 0.00763 0.01124 0.00813
Cs11 -0.00833 -0.00611 -0.00269
Cs12 0.00651 -0.00896 0.00691
Cs13 0.00081 0.00051 -0.00718
Cs14 -0.00010 0.00014 0.00254
Cs15 -0.00008 -0.00052 0.00396

Nb2 moved by -0.00404 -0.00005 -0.01445
O1 -0.14343 -0.01322 -0.07878
O2 0.00397 0.00081 0.00397
O3 -0.00209 -0.00101 0.00378
O4 -0.01324 0.00854 -0.06169
O5 0.00110 -0.00037 0.00512
O6 0.00294 -0.00038 0.00360
O7 0.00294 -0.00145 0.00455
O8 -0.00091 0.00253 0.00332
O9 -0.07429 0.07486 -0.32084
O10 -0.00191 -0.00089 0.00439
O11 -0.00140 -0.00001 0.00393
O12 0.06705 -0.09176 -0.17285
O13 -0.00020 0.00029 -0.00590
O14 -0.00129 0.00025 0.00353
O15 0.00100 0.00068 0.00240
O16 -0.00143 0.00027 -0.00579
O17 -0.00189 -0.00046 0.00464
O18 0.00063 0.00351 0.00295
O19 -0.00075 -0.00058 0.00338
O20 0.00091 0.00292 0.00729
O21 0.00179 0.00181 -0.00521
O22 0.00015 0.00078 0.00315
O23 -0.00026 -0.00173 0.00098
O24 0.00087 0.00057 -0.00757
Na1 0.00514 -0.00657 -0.00033
Na2 -0.00059 0.00039 -0.00321
Na3 0.00147 -0.00030 -0.00163
P1 -0.00138 -0.00037 0.00737
V1 0.00157 -0.00402 -0.00521
V2 -0.00372 0.00066 -0.00761
As1 -0.00459 0.00228 -0.00805
Nb1 0.00129 -0.00035 -0.00639
Nb2 0.17667 0.02346 0.66211
Cs1 -0.00736 0.00754 -0.00662
Cs2 0.00025 0.00011 -0.00420
Cs3 0.00382 0.00587 -0.00062
Cs4 -0.00867 -0.00945 -0.00500
Cs5 -0.00031 -0.00025 -0.00356
Cs6 -0.00919 -0.00010 0.00677
Cs7 0.00288 -0.00073 -0.01082
Cs8 0.00207 -0.00138 -0.00942
Cs9 0.00703 -0.00549 0.00226
Cs10 -0.00918 -0.01128 -0.00704
Cs11 0.00826 0.00553 0.00139
Cs12 -0.00633 0.00971 -0.00493
Cs13 0.00156 -0.00055 0.00696
Cs14 -0.00071 0.00010 -0.00309
Cs15 -0.00027 -0.00084 -0.00148

Cs1 moved by 0.01500 0.00000 0.00000
O1 -0.00245 -0.00022 0.00056
O2 0.00485 -0.00142 -0.00134
O3 0.00097 0.00077 -0.00045
O4 -0.00004 -0.00136 0.00033
O5 -0.00076 -0.00289 -0.00226
O6 0.00005 0.00008 -0.00102
O7 0.00814 -0.00156 0.00556
O8 -0.00036 0.00158 -0.00008
O9 0.00658 -0.00634 0.00167
O10 -0.00347 -0.00475 0.00307
O11 -0.00043 0.00087 -0.00202
O12 0.00032 0.00127 -0.00079
O13 0.00268 -0.00047 -0.00197
O14 -0.00147 -0.00095 0.00381
O15 0.00130 0.00038 -0.00102
O16 -0.00319 -0.00035 0.00097
O17 0.00312 0.00105 0.00008
O18 -0.00011 0.00003 -0.00261
O19 -0.00236 -0.00078 0.00175
O20 -0.00075 0.00147 -0.00041
O21 0.00068 0.00145 0.00154
O22 -0.00035 -0.00078 0.00072
O23 -0.00049 -0.00037 -0.00125
O24 -0.00022 0.00041 -0.00040
Na1 0.00008 -0.00177 0.00092
Na2 0.00009 0.00003 0.00115
Na3 0.00167 -0.00043 0.00203
P1 0.00216 -0.00143 -0.00526
V1 0.00090 -0.00343 0.00212
V2 -0.00126 -0.00031 0.00055
As1 0.00149 0.01649 0.00611
Nb1 0.00354 0.00759 -0.01026
Nb2 0.00409 -0.00272 0.00512
Cs1 -0.03931 -0.00273 -0.00928
Cs2 0.00012 0.00033 0.00013
Cs3 -0.00089 0.00081 0.00111
Cs4 -0.00195 0.00073 -0.00103
Cs5 -0.00141 -0.00043 0.00115
Cs6 0.00046 0.00105 -0.00269
Cs7 0.00275 -0.00174 -0.00289
Cs8 0.00067 -0.00065 0.00138
Cs9 0.00082 0.00070 -0.00195
Cs10 -0.00035 0.00025 0.00065
Cs11 0.01004 -0.00003 -0.00219
Cs12 0.00042 0.00013 0.00114
Cs13 0.00275 0.00303 0.00483
Cs14 0.00105 -0.00192 0.00174
Cs15 -0.00014 -0.00069 0.00100

Cs1 moved by -0.01500 0.00000 0.00000
O1 0.00464 0.00032 0.00099
O2 -0.00310 0.00202 -0.00047
O3 0.00093 0.00082 -0.00095
O4 -0.00089 -0.00494 0.00111
O5 0.00108 0.00019 0.00142
O6 -0.00009 0.00010 -0.00071
O7 -0.00438 -0.00238 -0.00339
O8 -0.00036 0.00189 0.00078
O9 -0.00746 0.00687 -0.00107
O10 -0.00052 0.00235 0.00338
O11 -0.00057 0.00027 0.00006
O12 -0.00170 0.00205 0.00369
O13 -0.00354 0.00107 0.00415
O14 0.00131 0.00206 0.00061
O15 0.00092 0.00041 -0.00075
O16 -0.00009 -0.00142 -0.00053
O17 -0.00612 -0.00080 0.00135
O18 0.00007 0.00040 -0.00054
O19 0.00198 0.00121 -0.00214
O20 -0.00048 0.00141 -0.00103
O21 0.00075 -0.00126 -0.00010
O22 0.00257 0.00162 -0.00209
O23 -0.00056 -0.00023 -0.00121
O24 0.00025 -0.00001 -0.00292
Na1 0.00125 -0.00215 0.00117
Na2 -0.00233 0.00022 0.00003
Na3 0.00051 -0.00053 0.00198
P1 -0.00241 0.00342 0.00249
V1 0.00119 -0.00339 0.00005
V2 -0.00110 -0.00041 0.00084
As1 -0.00353 -0.00893 -0.01054
Nb1 -0.00395 -0.00983 0.00819
Nb2 -0.00334 0.00546 -0.00996
Cs1 0.04080 0.00087 0.00616
Cs2 0.00105 -0.00006 -0.00013
Cs3 -0.00013 0.00103 0.00076
Cs4 0.00212 0.00067 -0.00028
Cs5 0.00175 -0.00019 0.00096
Cs6 0.00014 -0.00230 0.00153
Cs7 -0.00197 0.00351 0.00200
Cs8 0.00068 -0.00064 0.00039
Cs9 -0.00179 0.00082 -0.00157
Cs10 -0.00112 -0.00015 0.00042
Cs11 -0.00985 -0.00046 0.00095
Cs12 -0.00019 0.00053 0.00083
Cs13 -0.00034 -0.00302 -0.00507
Cs14 -0.00187 0.00214 -0.00227
Cs15 -0.00020 -0.00067 0.00145

Cs1 moved by 0.00041 0.01499 0.00000
O1 0.00279 0.00018 0.00119
O2 0.00023 0.00198 -0.00138
O3 0.00079 0.00088 -0.00009
O4 -0.00097 -0.00679 0.00096
O5 -0.00117 -0.00186 -0.00209
O6 -0.00012 0.00012 -0.00078
O7 0.00296 0.00250 0.00257
O8 -0.00040 0.00155 0.00063
O9 -0.00712 0.00908 -0.00117
O10 -0.00474 -0.00336 0.00258
O11 -0.00060 0.00097 -0.00065
O12 -0.00094 0.00285 0.00355
O13 -0.00064 0.00189 0.00161
O14 -0.00277 -0.00048 0.00211
O15 0.00097 0.00045 -0.00077
O16 -0.00080 -0.00103 -0.00009
O17 -0.00265 0.00223 0.00004
O18 -0.00003 0.00034 -0.00177
O19 -0.00147 0.00372 0.00101
O20 -0.00073 0.00164 -0.00103
O21 0.00150 -0.00139 -0.00088
O22 -0.00002 -0.00296 0.00105
O23 -0.00046 -0.00080 -0.00109
O24 0.00021 0.00010 -0.00285
Na1 0.00086 -0.00264 0.00118
Na2 -0.00079 -0.00061 0.00076
Na3 0.00128 0.00018 0.00197
P1 -0.00231 0.00198 0.00190
V1 0.00120 -0.00340 0.00084
V2 -0.00096 0.00013 0.00055
As1 0.01015 0.00806 0.00707
Nb1 0.01097 0.00364 -0.01023
Nb2 -0.00320 0.00566 -0.00988
Cs1 -0.00184 -0.03819 -0.00037
Cs2 0.00036 0.00114 -0.00006
Cs3 -0.00034 0.00142 0.00091
Cs4 0.00026 0.00922 -0.00069
Cs5 -0.00011 -0.00221 0.00150
Cs6 0.00200 0.00040 -0.00337
Cs7 -0.00242 0.00276 0.00200
Cs8 0.00067 -0.00073 0.00077
Cs9 -0.00042 0.00235 -0.00176
Cs10 -0.00087 -0.00048 0.00049
Cs11 0.00002 -0.00281 -0.00063
Cs12 -0.00004 0.00078 0.00092
Cs13 0.00413 0.00116 0.00468
Cs14 -0.00225 0.00112 -0.00211
Cs15 -0.00019 -0.00074 0.00093

Cs1 moved by -0.00041 -0.01499 0.00000
O1 -0.00060 -0.00006 0.00034
O2 0.00151 -0.00111 -0.00028
O3 0.00111 0.00072 -0.00131
O4 0.00005 0.00050 0.00049
O5 0.00149 -0.00080 0.00126
O6 0.00008 0.00006 -0.00096
O7 0.00045 -0.00652 -0.00067
O8 -0.00031 0.00192 0.00007
O9 0.00609 -0.00860 0.00176
O10 0.00069 0.00103 0.00386
O11 -0.00039 0.00016 -0.00130
O12 -0.00043 0.00048 -0.00065
O13 -0.00023 -0.00128 0.00067
O14 0.00273 0.00159 0.00234
O15 0.00125 0.00034 -0.00100
O16 -0.00249 -0.00077 0.00051
O17 -0.00036 -0.00213 0.00151
O18 -0.00002 0.00008 -0.00139
O19 0.00113 -0.00335 -0.00139
O20 -0.00050 0.00125 -0.00041
O21 -0.00010 0.00155 0.00235
O22 0.00225 0.00382 -0.00244
O23 -0.00059 0.00020 -0.00138
O24 -0.00019 0.00029 -0.00048
Na1 0.00047 -0.00129 0.00092
Na2 -0.00147 0.00086 0.00041
Na3 0.00090 -0.00115 0.00203
P1 0.00208 0.00011 -0.00465
V1 0.00090 -0.00341 0.00133
V2 -0.00141 -0.00085 0.00084
As1 -0.01198 -0.00069 -0.01146
Nb1 -0.01159 -0.00576 0.00819
Nb2 0.00390 -0.00297 0.00504
Cs1 0.00396 0.03640 -0.00298
Cs2 0.00081 -0.00088 0.00007
Cs3 -0.00068 0.00043 0.00096
Cs4 -0.00011 -0.00791 -0.00066
Cs5 0.00046 0.00159 0.00062
Cs6 -0.00136 -0.00166 0.00219
Cs7 0.00316 -0.00104 -0.00290
Cs8 0.00068 -0.00055 0.00100
Cs9 -0.00055 -0.00083 -0.00177
Cs10 -0.00060 0.00059 0.00060
Cs11 -0.00002 0.00230 -0.00055
Cs12 0.00027 -0.00012 0.00105
Cs13 -0.00176 -0.00109 -0.00491
Cs14 0.00145 -0.00086 0.00157
Cs15 -0.00015 -0.00061 0.00152

Cs1 moved by 0.00404 0.00005 0.01445
O1 -0.00108 0.00007 0.00043
O2 0.00175 -0.00207 0.00104
O3 0.00193 0.00173 -0.00384
O4 -0.00029 -0.00147 0.00047
O5 -0.00148 -0.00307 -0.00226
O6 0.00072 -0.00036 -0.00270
O7 0.00663 -0.00163 0.00807
O8 -0.00042 0.00146 -0.00114
O9 0.00413 -0.00421 0.00432
O10 -0.00407 -0.00434 0.00766
O11 -0.00038 0.00186 -0.00392
O12 -0.00151 0.00265 -0.00225
O13 -0.00153 0.00022 0.00659
O14 0.00028 0.00008 0.01023
O15 0.00069 0.00073 -0.00252
O16 0.00070 -0.00213 -0.00010
O17 0.00184 -0.00095 0.00429
O18 -0.00094 -0.00051 -0.00565
O19 0.00107 0.00122 -0.00046
O20 -0.00118 0.00063 -0.00305
O21 0.00163 -0.00288 0.00025
O22 0.00098 0.00127 -0.00142
O23 -0.00032 -0.00048 -0.00240
O24 0.00061 -0.00068 -0.00510
Na1 0.00062 -0.00197 0.00350
Na2 -0.00032 0.00027 0.00203
Na3 0.00143 -0.00059 0.00309
P1 -0.00568 0.00757 0.00533
V1 0.00151 -0.00362 0.00530
V2 -0.00199 -0.00031 0.00417
As1 0.00904 0.01895 0.00105
Nb1 -0.00904 -0.00663 -0.00510
Nb2 0.00560 -0.00432 0.00357
Cs1 -0.01762 0.00000 -0.04800
Cs2 0.00033 0.00025 0.00153
Cs3 -0.00062 0.00091 0.00269
Cs4 -0.00064 0.00096 -0.00440
Cs5 -0.00092 0.00031 0.00896
Cs6 -0.00237 -0.00384 0.00157
Cs7 -0.00071 0.00180 -0.00191
Cs8 0.00086 -0.00056 0.00268
Cs9 -0.00027 0.00114 -0.00378
Cs10 -0.00077 0.00001 0.00232
Cs11 0.00268 -0.00038 -0.00480
Cs12 0.00019 0.00038 0.00244
Cs13 0.00705 0.00593 0.00686
Cs14 0.00213 -0.00257 0.00162
Cs15 -0.00025 -0.00084 0.00278

Cs1 moved by -0.00404 -0.00005 -0.01445
O1 0.00326 0.00003 0.00110
O2 0.00002 0.00277 -0.00275
O3 -0.00003 -0.00014 0.00245
O4 -0.00064 -0.00482 0.00096
O5 0.00178 0.00037 0.00144
O6 -0.00075 0.00052 0.00096
O7 -0.00280 -0.00229 -0.00589
O8 -0.00030 0.00201 0.00185
O9 -0.00498 0.00465 -0.00365
O10 0.00006 0.00197 -0.00117
O11 -0.00062 -0.00072 0.00197
O12 0.00019 0.00062 0.00517
O13 0.00086 0.00030 -0.00468
O14 -0.00036 0.00106 -0.00578
O15 0.00152 0.00007 0.00074
O16 -0.00402 0.00036 0.00051
O17 -0.00484 0.00107 -0.00272
O18 0.00090 0.00093 0.00250
O19 -0.00143 -0.00082 0.00011
O20 -0.00004 0.00226 0.00163
O21 -0.00022 0.00311 0.00118
O22 0.00122 -0.00044 0.00007
O23 -0.00073 -0.00013 -0.00006
O24 -0.00060 0.00109 0.00179
Na1 0.00072 -0.00195 -0.00143
Na2 -0.00191 -0.00001 -0.00086
Na3 0.00076 -0.00037 0.00091
P1 0.00553 -0.00566 -0.00813
V1 0.00058 -0.00320 -0.00313
V2 -0.00038 -0.00041 -0.00279
As1 -0.01091 -0.01129 -0.00558
Nb1 0.00857 0.00453 0.00281
Nb2 -0.00493 0.00710 -0.00831
Cs1 0.01884 -0.00171 0.04496
Cs2 0.00084 0.00002 -0.00154
Cs3 -0.00041 0.00093 -0.00082
Cs4 0.00080 0.00043 0.00310
Cs5 0.00123 -0.00090 -0.00665
Cs6 0.00303 0.00263 -0.00273
Cs7 0.00152 -0.00010 0.00094
Cs8 0.00048 -0.00073 -0.00091
Cs9 -0.00070 0.00037 0.00027
Cs10 -0.00070 0.00010 -0.00124
Cs11 -0.00265 -0.00012 0.00362
Cs12 0.00004 0.00028 -0.00047
Cs13 -0.00483 -0.00606 -0.00724
Cs14 -0.00291 0.00277 -0.00217
Cs15 -0.00009 -0.00051 -0.00034

Cs2 moved by 0.01500 0.00000 0.00000
O1 0.00124 0.00001 0.00087
O2 0.00371 0.00049 -0.00050
O3 -0.00089 -0.00058 0.00216
O4 -0.00043 -0.00314 0.00072
O5 0.00002 0.00066 0.00209
O6 0.00422 -0.00037 -0.00127
O7 0.00199 -0.00078 0.00212
O8 0.00054 -0.00137 -0.00143
O9 -0.00018 0.00002 -0.00006
O10 -0.00233 -0.00115 0.00533
O11 -0.00186 -0.00122 -0.00031
O12 -0.00071 0.00145 0.00084
O13 -0.00053 0.00034 0.00134
O14 -0.00040 0.00072 0.00015
O15 0.00638 -0.00062 -0.00149
O16 -0.00162 -0.00087 0.00033
O17 0.00362 0.00033 0.00067
O18 -0.00130 -0.00064 -0.00440
O19 -0.00110 0.00131 -0.00022
O20 -0.00340 -0.00051 -0.00051
O21 0.00062 0.00002 0.00082
O22 -0.00133 0.00337 -0.00433
O23 -0.00003 -0.00236 0.00022
O24 -0.00011 0.00013 -0.00114
Na1 0.00134 -0.00166 0.00104
Na2 0.00048 -0.00008 0.00072
Na3 0.00811 -0.00042 0.00207
P1 -0.00007 0.00104 -0.00177
V1 0.00312 0.00850 0.00821
V2 0.00396 0.01064 -0.00840
As1 -0.00165 -0.00132 -0.01037
Nb1 0.00041 -0.00926 0.00722
Nb2 0.00019 0.00144 -0.00198
Cs1 0.00034 -0.00093 -0.00166
Cs2 -0.03102 -0.00683 0.00366
Cs3 0.00059 0.00045 0.00111
Cs4 -0.00055 0.00094 -0.00076
Cs5 -0.00181 0.00029 0.00116
Cs6 0.00031 -0.00068 -0.00095
Cs7 0.00210 0.00284 0.00212
Cs8 0.00242 -0.00289 0.00325
Cs9 -0.00013 0.00093 -0.00180
Cs10 -0.00140 0.00056 0.00047
Cs11 0.00038 -0.00036 -0.00070
Cs12 -0.00121 -0.00011 0.00021
Cs13 0.00112 -0.00004 0.00024
Cs14 0.00476 0.00503 -0.00472
Cs15 0.00210 -0.00334 -0.00034

Cs2 moved by -0.01500 0.00000 0.00000
O1 0.00095 0.00009 0.00066
O2 -0.00197 0.00012 -0.00131
O3 0.00279 0.00217 -0.00358
O4 -0.00050 -0.00315 0.00072
O5 0.00049 -0.00340 -0.00296
O6 -0.00428 0.00057 -0.00045
O7 0.00140 -0.00329 -0.00027
O8 -0.00096 0.00491 0.00226
O9 -0.00042 0.00012 0.00088
O10 -0.00167 -0.00121 0.00113
O11 0.00087 0.00234 -0.00164
O12 -0.00065 0.00187 0.00205
O13 -0.00038 0.00031 0.00100
O14 0.00037 0.00046 0.00428
O15 -0.00410 0.00137 -0.00028
O16 -0.00169 -0.00090 0.00009
O17 -0.00662 -0.00004 0.00071
O18 0.00125 0.00106 0.00124
O19 0.00075 -0.00090 -0.00016
O20 0.00216 0.00342 -0.00094
O21 0.00080 0.00018 0.00061
O22 0.00338 -0.00250 0.00292
O23 -0.00125 0.00173 -0.00252
O24 0.00012 0.00028 -0.00217
Na1 -0.00001 -0.00227 0.00105
Na2 -0.00272 0.00033 0.00044
Na3 -0.00594 -0.00056 0.00193
P1 -0.00013 0.00092 -0.00098
V1 -0.00105 -0.01516 -0.00595
V2 -0.00632 -0.01150 0.00991
As1 -0.00042 0.00869 0.00576
Nb1 -0.00081 0.00720 -0.00945
Nb2 0.00055 0.00125 -0.00279
Cs1 0.00127 -0.00050 -0.00140
Cs2 0.03203 0.00694 -0.00384
Cs3 -0.00161 0.00139 0.00078
Cs4 0.00071 0.00045 -0.00054
Cs5 0.00215 -0.00088 0.00099
Cs6 0.00032 -0.00057 -0.00020
Cs7 -0.00131 -0.00115 -0.00309
Cs8 -0.00107 0.00157 -0.00145
Cs9 -0.00085 0.00058 -0.00172
Cs10 -0.00007 -0.00046 0.00060
Cs11 -0.00033 -0.00014 -0.00048
Cs12 0.00145 0.00077 0.00174
Cs13 0.00127 0.00008 -0.00041
Cs14 -0.00550 -0.00466 0.00404
Cs15 -0.00245 0.00203 0.00281

Cs2 moved by 0.00041 0.01499 0.00000
O1 0.00105 0.00006 0.00078
O2 0.00112 0.00218 0.00053
O3 -0.00006 -0.00064 0.00190
O4 -0.00042 -0.00266 0.00067
O5 0.00179 -0.00039 -0.00135
O6 -0.00123 0.00346 -0.00314
O7 0.00269 -0.00486 0.00038
O8 -0.00253 0.00578 0.00013
O9 -0.00028 -0.00007 -0.00006
O10 -0.00084 -0.00074 0.00123
O11 -0.00164 -0.00326 0.00026
O12 -0.00087 0.00143 0.00196
O13 -0.00043 0.00007 0.00103
O14 0.00041 0.00069 0.00470
O15 0.00001 0.00339 0.00039
O16 -0.00172 -0.00095 0.00009
O17 -0.00006 0.00248 -0.00020
O18 -0.00113 -0.00114 -0.00465
O19 0.00044 -0.00312 -0.00058
O20 -0.00254 -0.00035 -0.00027
O21 0.00075 0.00023 0.00056
O22 0.00299 0.00400 -0.00057
O23 -0.00182 0.00503 -0.00080
O24 -0.00010 0.00015 -0.00233
Na1 0.00096 -0.00113 0.00110
Na2 -0.00121 0.00176 0.00058
Na3 0.00146 -0.00258 0.00201
P1 -0.00008 0.00107 -0.00084
V1 0.01306 0.00450 0.00794
V2 0.00985 0.00171 -0.00751
As1 -0.00710 0.00819 0.00423
Nb1 -0.00893 0.00370 -0.00852
Nb2 0.00052 0.00088 -0.00239
Cs1 0.00099 0.00028 -0.00148
Cs2 -0.00721 -0.04417 0.00370
Cs3 -0.00011 0.00006 0.00115
Cs4 0.00031 -0.00039 -0.00054
Cs5 0.00003 0.00934 0.00140
Cs6 0.00029 -0.00066 -0.00074
Cs7 0.00237 0.00122 0.00143
Cs8 -0.00164 0.00154 -0.00125
Cs9 -0.00071 0.00025 -0.00179
Cs10 -0.00110 0.00133 0.00047
Cs11 -0.00015 0.00031 -0.00057
Cs12 -0.00023 -0.00130 0.00173
Cs13 0.00121 0.00004 0.00002
Cs14 0.00446 0.00194 -0.00362
Cs15 -0.00262 0.00132 0.00283

Cs2 moved by -0.00041 -0.01499 0.00000
O1 0.00114 0.00005 0.00075
O2 0.00063 -0.00170 -0.00255
O3 0.00195 0.00224 -0.00330
O4 -0.00051 -0.00364 0.00077
O5 -0.00144 -0.00234 0.00049
O6 0.00111 -0.00356 0.00167
O7 0.00068 0.00077 0.00147
O8 0.00181 -0.00223 0.00062
O9 -0.00033 0.00020 0.00088
O10 -0.00318 -0.00162 0.00522
O11 0.00063 0.00440 -0.00223
O12 -0.00049 0.00189 0.00093
O13 -0.00047 0.00058 0.00131
O14 -0.00044 0.00050 -0.00028
O15 0.00229 -0.00224 -0.00189
O16 -0.00159 -0.00083 0.00032
O17 -0.00293 -0.00195 0.00134
O18 0.00108 0.00156 0.00148
O19 -0.00077 0.00354 0.00022
O20 0.00133 0.00322 -0.00118
O21 0.00067 -0.00003 0.00088
O22 -0.00079 -0.00310 -0.00084
O23 0.00076 -0.00569 -0.00164
O24 0.00011 0.00026 -0.00098
Na1 0.00037 -0.00279 0.00099
Na2 -0.00104 -0.00151 0.00058
Na3 0.00073 0.00163 0.00198
P1 -0.00011 0.00089 -0.00192
V1 -0.01078 -0.01127 -0.00564
V2 -0.01232 -0.00238 0.00898
As1 0.00514 -0.00075 -0.00882
Nb1 0.00837 -0.00587 0.00628
Nb2 0.00023 0.00181 -0.00238
Cs1 0.00062 -0.00171 -0.00159
Cs2 0.00829 0.04426 -0.00382
Cs3 -0.00091 0.00178 0.00072
Cs4 -0.00015 0.00177 -0.00076
Cs5 0.00030 -0.01005 0.00072
Cs6 0.00033 -0.00059 -0.00041
Cs7 -0.00159 0.00052 -0.00237
Cs8 0.00302 -0.00283 0.00305
Cs9 -0.00027 0.00126 -0.00173
Cs10 -0.00037 -0.00123 0.00062
Cs11 0.00020 -0.00081 -0.00062
Cs12 0.00046 0.00195 0.00021
Cs13 0.00118 0.00000 -0.00019
Cs14 -0.00520 -0.00171 0.00301
Cs15 0.00224 -0.00267 -0.00036

Cs2 moved by 0.00404 0.00005 0.01445
O1 0.00056 0.00013 -0.00085
O2 0.00202 0.00155 0.00377
O3 0.00151 0.00160 -0.00238
O4 -0.00068 -0.00281 -0.00114
O5 0.00253 -0.00168 0.00336
O6 0.00144 -0.00088 0.00242
O7 0.00289 -0.00345 0.00126
O8 -0.00183 0.00092 0.00280
O9 -0.00101 0.00060 -0.00315
O10 -0.00044 -0.00131 0.00186
O11 -0.00194 -0.00208 0.00364
O12 -0.00009 0.00091 -0.00080
O13 0.00001 -0.00022 -0.00048
O14 -0.00097 0.00089 -0.00166
O15 0.00167 -0.00009 0.00190
O16 -0.00165 -0.00101 -0.00164
O17 -0.00143 0.00044 0.00367
O18 -0.00114 -0.00069 -0.00425
O19 -0.00123 0.00300 0.00180
O20 0.00073 0.00251 0.00492
O21 0.00109 0.00060 -0.00125
O22 -0.00260 0.00118 0.00117
O23 0.00101 -0.00012 0.00031
O24 0.00020 -0.00011 -0.00398
Na1 0.00080 -0.00196 0.00202
Na2 -0.00085 0.00028 -0.00166
Na3 0.00280 -0.00036 -0.00132
P1 -0.00060 0.00102 0.00194
V1 0.00992 0.00822 0.00386
V2 -0.01062 -0.00660 0.00030
As1 -0.00954 0.00814 -0.00046
Nb1 0.00926 -0.01153 0.00665
Nb2 0.00072 0.00126 0.00182
Cs1 0.00081 -0.00084 -0.00007
Cs2 -0.00432 0.00153 -0.04039
Cs3 -0.00032 0.00095 0.00256
Cs4 0.00006 0.00052 0.00313
Cs5 -0.00035 0.00033 -0.00298
Cs6 0.00023 -0.00060 0.00079
Cs7 0.00346 0.00347 0.00129
Cs8 0.00304 -0.00321 0.00179
Cs9 -0.00032 0.00056 -0.00014
Cs10 -0.00090 0.00007 0.00186
Cs11 0.00010 -0.00020 0.00076
Cs12 -0.00063 0.00109 0.00767
Cs13 0.00123 -0.00004 0.00155
Cs14 -0.00359 -0.00218 -0.00176
Cs15 -0.00104 0.00018 -0.00052

Cs2 moved by -0.00404 -0.00005 -0.01445
O1 0.00163 -0.00002 0.00239
O2 -0.00024 -0.00117 -0.00589
O3 0.00038 -0.00002 0.00102
O4 -0.00025 -0.00348 0.00258
O5 -0.00221 -0.00103 -0.00425
O6 -0.00155 0.00091 -0.00402
O7 0.00048 -0.00062 0.00057
O8 0.00122 0.00264 -0.00198
O9 0.00041 -0.00046 0.00398
O10 -0.00358 -0.00104 0.00458
O11 0.00095 0.00321 -0.00558
O12 -0.00129 0.00242 0.00370
O13 -0.00091 0.00087 0.00282
O14 0.00094 0.00029 0.00608
O15 0.00062 0.00102 -0.00355
O16 -0.00165 -0.00077 0.00206
O17 -0.00158 0.00006 -0.00251
O18 0.00109 0.00111 0.00111
O19 0.00089 -0.00261 -0.00220
O20 -0.00198 0.00036 -0.00636
O21 0.00032 -0.00041 0.00270
O22 0.00479 -0.00028 -0.00265
O23 -0.00208 -0.00051 -0.00271
O24 -0.00019 0.00051 0.00068
Na1 0.00053 -0.00196 0.00006
Na2 -0.00140 -0.00002 0.00284
Na3 -0.00061 -0.00061 0.00533
P1 0.00041 0.00096 -0.00471
V1 -0.00772 -0.01488 -0.00169
V2 0.00825 0.00588 0.00100
As1 0.00762 -0.00077 -0.00404
Nb1 -0.00990 0.00959 -0.00889
Nb2 0.00003 0.00142 -0.00661
Cs1 0.00081 -0.00060 -0.00299
Cs2 0.00548 -0.00153 0.04059
Cs3 -0.00069 0.00089 -0.00070
Cs4 0.00010 0.00086 -0.00449
Cs5 0.00070 -0.00091 0.00515
Cs6 0.00040 -0.00065 -0.00195
Cs7 -0.00273 -0.00179 -0.00224
Cs8 -0.00167 0.00188 -0.00002
Cs9 -0.00066 0.00095 -0.00338
Cs10 -0.00057 0.00004 -0.00079
Cs11 -0.00005 -0.00030 -0.00195
Cs12 0.00083 -0.00041 -0.00557
Cs13 0.00116 0.00009 -0.00172
Cs14 0.00277 0.00242 0.00125
Cs15 0.00071 -0.00154 0.00295

Cs3 moved by 0.01500 0.00000 0.00000
O1 -0.00282 -0.00015 0.00035
O2 0.00082 0.00032 -0.00086
O3 0.00258 0.00414 -0.00112
O4 0.00385 -0.00382 -0.00367
O5 0.00030 -0.00141 -0.00068
O6 -0.00401 0.00090 -0.00052
O7 0.00167 -0.00192 0.00082
O8 0.00225 0.00121 -0.00020
O9 0.00014 -0.00052 0.00287
O10 -0.00201 -0.00116 0.00297
O11 0.00063 0.00225 -0.00313
O12 0.00010 -0.00116 0.00208
O13 0.00072 -0.00210 -0.00118
O14 -0.00014 0.00050 0.00304
O15 -0.00274 0.00072 -0.00123
O16 -0.00506 -0.00166 -0.00146
O17 -0.00171 0.00018 0.00074
O18 0.00280 -0.00059 -0.00166
O19 -0.00017 0.00044 0.00029
O20 0.00089 0.00257 0.00196
O21 0.00326 0.00154 0.00008
O22 0.00117 0.00020 -0.00006
O23 0.00580 -0.00078 -0.00785
O24 0.00474 0.00501 -0.00105
Na1 -0.00172 -0.00144 0.00116
Na2 -0.00180 -0.00010 0.00053
Na3 -0.00037 -0.00018 0.00147
P1 0.00598 0.00876 0.00869
V1 0.00671 -0.01202 0.01130
V2 0.00441 -0.01046 -0.00669
As1 -0.00092 0.00357 -0.00205
Nb1 -0.00003 -0.00111 -0.00188
Nb2 0.00606 0.00841 -0.00846
Cs1 0.00042 -0.00054 -0.00153
Cs2 0.00169 0.00050 -0.00012
Cs3 -0.05022 0.00227 0.00546
Cs4 -0.00064 0.00053 -0.00083
Cs5 0.00082 -0.00066 0.00099
Cs6 0.00103 -0.00522 0.00411
Cs7 0.00048 0.00084 -0.00091
Cs8 0.00123 0.00332 0.00409
Cs9 0.00050 0.00046 -0.00156
Cs10 0.00107 0.00006 0.00068
Cs11 0.00046 -0.00007 -0.00057
Cs12 0.01002 -0.00016 0.00183
Cs13 0.00222 -0.00385 -0.00404
Cs14 -0.00045 0.00018 0.00018
Cs15 0.00000 0.00218 -0.00235

Cs3 moved by -0.01500 0.00000 0.00000
O1 0.00501 0.00027 0.00117
O2 0.00089 0.00029 -0.00097
O3 -0.00062 -0.00254 -0.00030
O4 -0.00500 -0.00255 0.00542
O5 0.00002 -0.00127 -0.00016
O6 0.00398 -0.00072 -0.00121
O7 0.00171 -0.00216 0.00101
O8 -0.00304 0.00232 0.00080
O9 -0.00074 0.00066 -0.00205
O10 -0.00201 -0.00120 0.00348
O11 -0.00163 -0.00112 0.00118
O12 -0.00150 0.00449 0.00084
O13 -0.00162 0.00273 0.00351
O14 0.00011 0.00068 0.00138
O15 0.00491 0.00006 -0.00052
O16 0.00177 -0.00012 0.00186
O17 -0.00124 0.00012 0.00065
O18 -0.00290 0.00113 -0.00154
O19 -0.00017 -0.00003 -0.00067
O20 -0.00211 0.00032 -0.00338
O21 -0.00175 -0.00126 0.00145
O22 0.00106 0.00065 -0.00131
O23 -0.00657 0.00004 0.00502
O24 -0.00448 -0.00428 -0.00215
Na1 0.00304 -0.00249 0.00092
Na2 -0.00045 0.00035 0.00064
Na3 0.00255 -0.00078 0.00255
P1 -0.00618 -0.00671 -0.01135
V1 -0.00455 0.00527 -0.00922
V2 -0.00677 0.00962 0.00798
As1 -0.00107 0.00383 -0.00250
Nb1 -0.00044 -0.00102 -0.00027
Nb2 -0.00531 -0.00580 0.00377
Cs1 0.00119 -0.00089 -0.00153
Cs2 -0.00051 -0.00023 0.00011
Cs3 0.04883 -0.00075 -0.00355
Cs4 0.00079 0.00086 -0.00049
Cs5 -0.00048 0.00005 0.00116
Cs6 -0.00045 0.00394 -0.00524
Cs7 0.00032 0.00088 -0.00002
Cs8 0.00014 -0.00464 -0.00234
Cs9 -0.00148 0.00105 -0.00195
Cs10 -0.00254 0.00005 0.00039
Cs11 -0.00041 -0.00043 -0.00062
Cs12 -0.00974 0.00082 0.00013
Cs13 0.00020 0.00393 0.00391
Cs14 -0.00036 0.00007 -0.00073
Cs15 -0.00037 -0.00351 0.00477

Cs3 moved by 0.00041 0.01499 0.00000
O1 0.00051 -0.00033 0.00089
O2 0.00079 0.00019 -0.00088
O3 0.00390 -0.00288 -0.00323
O4 0.00034 -0.00026 0.00013
O5 -0.00004 -0.00125 -0.00081
O6 0.00214 -0.00068 -0.00129
O7 0.00169 -0.00242 0.00100
O8 -0.00141 0.00835 0.00178
O9 -0.00024 -0.00075 0.00242
O10 -0.00197 -0.00119 0.00347
O11 -0.00101 -0.00258 0.00126
O12 -0.00355 -0.00288 0.00412
O13 -0.00043 -0.00262 -0.00162
O14 0.00004 0.00075 0.00180
O15 0.00365 0.00025 -0.00038
O16 -0.00384 -0.00121 -0.00192
O17 -0.00153 0.00021 0.00080
O18 0.00004 0.00656 -0.00025
O19 -0.00022 -0.00013 0.00006
O20 -0.00107 0.00003 -0.00320
O21 0.00193 0.00454 -0.00047
O22 0.00105 0.00092 -0.00060
O23 -0.00116 0.00390 -0.00075
O24 0.00388 0.00808 -0.00148
Na1 0.00085 0.00485 0.00143
Na2 -0.00088 0.00088 0.00071
Na3 0.00154 -0.00164 0.00303
P1 0.00664 0.00496 0.01144
V1 -0.00751 0.00007 -0.01397
V2 -0.00917 0.00302 0.01038
As1 -0.00077 0.00429 -0.00221
Nb1 -0.00010 -0.00118 -0.00123
Nb2 0.00593 0.00339 -0.00918
Cs1 0.00068 -0.00021 -0.00151
Cs2 0.00015 -0.00070 0.00016
Cs3 -0.00046 -0.05040 0.00188
Cs4 -0.00009 0.00006 -0.00084
Cs5 -0.00006 0.00047 0.00110
Cs6 -0.00491 0.00579 -0.00861
Cs7 0.00038 0.00083 -0.00039
Cs8 0.00509 0.00675 0.00674
Cs9 -0.00026 -0.00003 -0.00168
Cs10 -0.00072 0.00227 0.00043
Cs11 0.00008 0.00037 -0.00054
Cs12 0.00072 -0.00247 0.00090
Cs13 -0.00248 0.00266 0.00498
Cs14 -0.00046 -0.00001 -0.00072
Cs15 0.00232 0.00140 -0.00314

Cs3 moved by -0.00041 -0.01499 0.00000
O1 0.00167 0.00044 0.00064
O2 0.00092 0.00042 -0.00094
O3 -0.00199 0.00435 0.00184
O4 -0.00127 -0.00606 0.00131
O5 0.00035 -0.00143 -0.00002
O6 -0.00218 0.00085 -0.00045
O7 0.00169 -0.00165 0.00084
O8 0.00068 -0.00481 -0.00106
O9 -0.00037 0.00089 -0.00159
O10 -0.00204 -0.00117 0.00298
O11 0.00002 0.00371 -0.00321
O12 0.00223 0.00618 -0.00128
O13 -0.00050 0.00328 0.00393
O14 -0.00007 0.00043 0.00263
O15 -0.00142 0.00054 -0.00139
O16 0.00053 -0.00056 0.00233
O17 -0.00142 0.00008 0.00059
O18 -0.00035 -0.00557 -0.00307
O19 -0.00013 0.00054 -0.00044
O20 -0.00016 0.00285 0.00177
O21 -0.00047 -0.00429 0.00192
O22 0.00117 -0.00007 -0.00077
O23 0.00009 -0.00455 -0.00168
O24 -0.00346 -0.00721 -0.00170
Na1 0.00049 -0.00870 0.00068
Na2 -0.00137 -0.00063 0.00046
Na3 0.00064 0.00069 0.00099
P1 -0.00672 -0.00302 -0.01406
V1 0.00947 -0.00689 0.01595
V2 0.00693 -0.00370 -0.00914
As1 -0.00122 0.00312 -0.00234
Nb1 -0.00037 -0.00096 -0.00094
Nb2 -0.00524 -0.00062 0.00448
Cs1 0.00092 -0.00122 -0.00155
Cs2 0.00103 0.00097 -0.00016
Cs3 -0.00077 0.05139 0.00007
Cs4 0.00025 0.00132 -0.00049
Cs5 0.00040 -0.00108 0.00104
Cs6 0.00566 -0.00714 0.00765
Cs7 0.00041 0.00089 -0.00055
Cs8 -0.00387 -0.00818 -0.00513
Cs9 -0.00071 0.00154 -0.00184
Cs10 -0.00075 -0.00216 0.00065
Cs11 -0.00002 -0.00087 -0.00064
Cs12 -0.00049 0.00313 0.00107
Cs13 0.00480 -0.00260 -0.00505
Cs14 -0.00036 0.00026 0.00017
Cs15 -0.00262 -0.00275 0.00552

Cs3 moved by 0.00404 0.00005 0.01445
O1 0.00188 0.00065 0.00170
O2 0.00070 0.00049 -0.00285
O3 0.00061 -0.00191 0.00565
O4 -0.00207 -0.00125 0.00603
O5 -0.00047 -0.00199 -0.00311
O6 0.00180 -0.00068 -0.00036
O7 0.00160 -0.00194 -0.00084
O8 -0.00133 0.00434 0.00352
O9 -0.00023 0.00084 -0.00203
O10 -0.00177 -0.00049 0.00063
O11 0.00000 0.00279 -0.00399
O12 -0.00060 0.00445 0.00574
O13 -0.00069 -0.00249 0.00094
O14 -0.00030 0.00011 -0.00142
O15 -0.00310 0.00093 -0.00066
O16 -0.00514 -0.00282 0.00087
O17 -0.00171 0.00011 -0.00090
O18 0.00169 0.00158 0.00654
O19 0.00010 -0.00035 -0.00172
O20 -0.00045 0.00073 -0.00241
O21 0.00077 -0.00078 0.00476
O22 0.00198 0.00141 -0.00298
O23 -0.00284 -0.00213 0.00541
O24 0.00126 0.00065 0.00570
Na1 -0.00003 -0.00146 -0.00207
Na2 -0.00126 -0.00007 0.00191
Na3 0.00038 0.00047 0.00662
P1 0.01040 0.01465 -0.00182
V1 0.01209 -0.02024 0.00741
V2 -0.00621 0.00954 0.00066
As1 -0.00060 0.00363 0.00167
Nb1 -0.00080 -0.00125 0.00325
Nb2 -0.00408 -0.00626 -0.00076
Cs1 0.00087 -0.00070 0.00018
Cs2 0.00103 0.00043 0.00156
Cs3 -0.00954 0.00176 -0.05739
Cs4 -0.00020 0.00035 0.00286
Cs5 0.00037 -0.00048 0.00242
Cs6 0.00550 -0.01011 0.00488
Cs7 0.00023 0.00091 0.00106
Cs8 0.00374 0.00517 0.00248
Cs9 0.00014 0.00048 -0.00018
Cs10 -0.00011 0.00020 -0.00215
Cs11 0.00009 -0.00019 0.00073
Cs12 0.00210 0.00010 -0.00308
Cs13 -0.00249 0.00458 0.00148
Cs14 -0.00024 0.00015 0.00161
Cs15 -0.00305 -0.00394 0.00248

Cs3 moved by -0.00404 -0.00005 -0.01445
O1 0.00030 -0.00054 -0.00015
O2 0.00101 0.00012 0.00102
O3 0.00131 0.00348 -0.00708
O4 0.00094 -0.00509 -0.00440
O5 0.00079 -0.00069 0.00229
O6 -0.00182 0.00085 -0.00139
O7 0.00178 -0.00213 0.00268
O8 0.00038 -0.00073 -0.00338
O9 -0.00036 -0.00071 0.00288
O10 -0.00224 -0.00187 0.00583
O11 -0.00100 -0.00168 0.00206
O12 -0.00078 -0.00114 -0.00281
O13 -0.00022 0.00311 0.00141
O14 0.00027 0.00107 0.00584
O15 0.00534 -0.00014 -0.00111
O16 0.00182 0.00103 -0.00044
O17 -0.00124 0.00018 0.00228
O18 -0.00178 -0.00114 -0.00980
O19 -0.00045 0.00075 0.00133
O20 -0.00080 0.00216 0.00095
O21 0.00092 0.00115 -0.00288
O22 0.00024 -0.00057 0.00162
O23 0.00202 0.00147 -0.00807
O24 -0.00121 -0.00020 -0.00893
Na1 0.00136 -0.00248 0.00414
Na2 -0.00099 0.00032 -0.00074
Na3 0.00182 -0.00146 -0.00269
P1 -0.01044 -0.01247 -0.00098
V1 -0.01021 0.01376 -0.00535
V2 0.00387 -0.01028 0.00080
As1 -0.00139 0.00378 -0.00622
Nb1 0.00032 -0.00087 -0.00541
Nb2 0.00481 0.00893 -0.00406
Cs1 0.00074 -0.00073 -0.00324
Cs2 0.00013 -0.00017 -0.00156
Cs3 0.00847 -0.00025 0.05944
Cs4 0.00035 0.00102 -0.00414
Cs5 -0.00003 -0.00013 -0.00026
Cs6 -0.00475 0.00861 -0.00590
Cs7 0.00057 0.00080 -0.00199
Cs8 -0.00245 -0.00658 -0.00072
Cs9 -0.00111 0.00103 -0.00334
Cs10 -0.00136 -0.00010 0.00322
Cs11 -0.00004 -0.00031 -0.00192
Cs12 -0.00188 0.00056 0.00504
Cs13 0.00483 -0.00449 -0.00166
Cs14 -0.00057 0.00010 -0.00217
Cs15 0.00275 0.00262 -0.00002

Cs4 moved by 0.01500 0.00000 0.00000
O1 -0.00243 -0.00013 0.00048
O2 0.00432 0.00082 -0.00190
O3 0.00088 0.00073 -0.00001
O4 0.00024 -0.00330 -0.00097
O5 -0.00058 -0.00097 -0.00263
O6 -0.00001 0.00009 -0.00092
O7 0.00166 -0.00017 0.00006
O8 -0.00035 0.00156 0.00011
O9 0.00045 -0.00237 -0.00020
O10 -0.00033 -0.00120 0.00256
O11 -0.00044 0.00061 -0.00160
O12 0.00065 0.00072 -0.00013
O13 -0.00016 -0.00112 0.00176
O14 0.00156 -0.00010 0.00366
O15 0.00121 0.00039 -0.00093
O16 -0.00368 -0.00173 0.00062
O17 0.00310 0.00026 0.00156
O18 -0.00004 0.00007 -0.00228
O19 -0.00112 0.00176 0.00069
O20 -0.00066 0.00154 -0.00019
O21 0.00338 0.00073 -0.00139
O22 -0.00057 0.00037 0.00107
O23 -0.00049 -0.00043 -0.00117
O24 -0.00039 -0.00033 0.00003
Na1 0.00013 -0.00189 0.00094
Na2 -0.00043 0.00000 0.00058
Na3 0.00165 -0.00034 0.00195
P1 0.00319 0.00508 -0.00522
V1 0.00097 -0.00338 0.00172
V2 -0.00117 -0.00024 0.00021
As1 -0.00010 -0.00366 0.00706
Nb1 0.00197 -0.00804 -0.01115
Nb2 0.00548 0.00753 0.00529
Cs1 -0.00123 -0.00048 -0.00171
Cs2 -0.00004 0.00038 0.00015
Cs3 -0.00123 0.00077 0.00086
Cs4 -0.03250 0.00939 0.00362
Cs5 -0.00033 -0.00053 0.00111
Cs6 0.00141 -0.00471 -0.00519
Cs7 0.00337 0.00354 -0.00376
Cs8 0.00066 -0.00067 0.00124
Cs9 0.00847 0.00180 -0.00201
Cs10 -0.00038 0.00020 0.00061
Cs11 0.00147 -0.00061 -0.00072
Cs12 0.00062 0.00013 0.00104
Cs13 0.00122 -0.00270 0.00277
Cs14 0.00076 0.00132 0.00145
Cs15 -0.00015 -0.00070 0.00090

Cs4 moved by -0.01500 0.00000 0.00000
O1 0.00461 0.00025 0.00107
O2 -0.00256 -0.00023 0.00007
O3 0.00102 0.00087 -0.00138
O4 -0.00126 -0.00302 0.00233
O5 0.00091 -0.00171 0.00178
O6 -0.00002 0.00008 -0.00082
O7 0.00173 -0.00390 0.00176
O8 -0.00037 0.00191 0.00059
O9 -0.00115 0.00246 0.00097
O10 -0.00340 -0.00132 0.00397
O11 -0.00055 0.00052 -0.00036
O12 -0.00202 0.00260 0.00303
O13 -0.00073 0.00176 0.00057
O14 -0.00185 0.00150 0.00080
O15 0.00101 0.00041 -0.00084
O16 0.00039 -0.00006 -0.00018
O17 -0.00611 0.00008 -0.00015
O18 -0.00001 0.00035 -0.00087
O19 0.00077 -0.00136 -0.00107
O20 -0.00056 0.00135 -0.00124
O21 -0.00184 -0.00044 0.00265
O22 0.00278 0.00047 -0.00245
O23 -0.00055 -0.00017 -0.00129
O24 0.00041 0.00075 -0.00334
Na1 0.00120 -0.00204 0.00114
Na2 -0.00181 0.00025 0.00058
Na3 0.00054 -0.00063 0.00206
P1 -0.00341 -0.00311 0.00242
V1 0.00112 -0.00344 0.00045
V2 -0.00119 -0.00049 0.00117
As1 -0.00199 0.01100 -0.01151
Nb1 -0.00237 0.00598 0.00909
Nb2 -0.00471 -0.00493 -0.01014
Cs1 0.00284 -0.00096 -0.00135
Cs2 0.00122 -0.00012 -0.00017
Cs3 0.00020 0.00107 0.00102
Cs4 0.03269 -0.00794 -0.00480
Cs5 0.00067 -0.00008 0.00104
Cs6 -0.00081 0.00342 0.00400
Cs7 -0.00260 -0.00189 0.00290
Cs8 0.00069 -0.00062 0.00053
Cs9 -0.00941 -0.00027 -0.00155
Cs10 -0.00109 -0.00009 0.00047
Cs11 -0.00142 0.00012 -0.00047
Cs12 -0.00039 0.00053 0.00092
Cs13 0.00119 0.00276 -0.00295
Cs14 -0.00158 -0.00105 -0.00199
Cs15 -0.00019 -0.00066 0.00155

Cs4 moved by 0.00041 0.01499 0.00000
O1 0.00024 -0.00013 0.00030
O2 0.00066 0.00332 -0.00286
O3 0.00107 0.00069 -0.00131
O4 -0.00018 0.00236 0.00014
O5 0.00152 -0.00109 0.00175
O6 0.00012 0.00002 -0.00086
O7 0.00245 -0.00516 0.00128
O8 -0.00034 0.00202 0.00030
O9 -0.00223 -0.00072 -0.00213
O10 -0.00092 0.00030 0.00332
O11 -0.00043 0.00017 -0.00110
O12 -0.00045 0.00007 0.00007
O13 -0.00128 -0.00218 0.00240
O14 0.00060 0.00184 0.00148
O15 0.00124 0.00038 -0.00091
O16 -0.00258 -0.00147 0.00044
O17 -0.00161 0.00038 -0.00143
O18 0.00004 0.00014 -0.00102
O19 0.00091 -0.00339 -0.00125
O20 -0.00043 0.00126 -0.00027
O21 0.00107 0.00160 0.00016
O22 0.00227 0.00326 -0.00221
O23 -0.00062 0.00021 -0.00126
O24 -0.00022 -0.00015 -0.00023
Na1 0.00059 -0.00127 0.00089
Na2 -0.00144 0.00088 0.00039
Na3 0.00086 -0.00109 0.00189
P1 0.00239 0.00387 -0.00475
V1 0.00090 -0.00350 0.00095
V2 -0.00145 -0.00086 0.00070
As1 -0.00812 0.01005 -0.00964
Nb1 -0.00847 0.00385 0.00943
Nb2 0.00581 0.00219 0.00692
Cs1 0.00079 0.00789 -0.00129
Cs2 0.00081 -0.00095 -0.00024
Cs3 -0.00070 0.00029 0.00065
Cs4 0.00796 -0.03308 -0.00124
Cs5 0.00046 0.00073 0.00094
Cs6 -0.00316 0.00279 0.00501
Cs7 0.00364 0.00184 -0.00340
Cs8 0.00069 -0.00054 0.00086
Cs9 -0.00089 -0.00173 -0.00152
Cs10 -0.00068 0.00061 0.00050
Cs11 -0.00019 0.00153 -0.00047
Cs12 0.00028 -0.00014 0.00091
Cs13 -0.00143 0.00328 -0.00461
Cs14 0.00062 0.00024 0.00088
Cs15 -0.00016 -0.00062 0.00140

Cs4 moved by -0.00041 -0.01499 0.00000
O1 0.00195 0.00023 0.00124
O2 0.00109 -0.00289 0.00128
O3 0.00083 0.00091 -0.00010
O4 -0.00079 -0.00871 0.00128
O5 -0.00121 -0.00160 -0.00259
O6 -0.00016 0.00015 -0.00088
O7 0.00091 0.00107 0.00055
O8 -0.00038 0.00145 0.00040
O9 0.00152 0.00065 0.00294
O10 -0.00303 -0.00273 0.00318
O11 -0.00057 0.00097 -0.00086
O12 -0.00091 0.00325 0.00283
O13 0.00035 0.00285 -0.00002
O14 -0.00073 -0.00054 0.00299
O15 0.00098 0.00041 -0.00087
O16 -0.00071 -0.00029 -0.00002
O17 -0.00139 0.00001 0.00287
O18 -0.00009 0.00028 -0.00214
O19 -0.00126 0.00379 0.00086
O20 -0.00080 0.00163 -0.00117
O21 0.00041 -0.00134 0.00118
O22 -0.00004 -0.00241 0.00084
O23 -0.00042 -0.00082 -0.00121
O24 0.00024 0.00059 -0.00309
Na1 0.00074 -0.00265 0.00119
Na2 -0.00081 -0.00062 0.00078
Na3 0.00132 0.00013 0.00211
P1 -0.00258 -0.00202 0.00197
V1 0.00120 -0.00331 0.00122
V2 -0.00091 0.00014 0.00069
As1 0.00622 -0.00263 0.00515
Nb1 0.00790 -0.00599 -0.01147
Nb2 -0.00513 0.00056 -0.01180
Cs1 0.00084 -0.00926 -0.00176
Cs2 0.00036 0.00121 0.00023
Cs3 -0.00032 0.00155 0.00125
Cs4 -0.00757 0.03464 -0.00029
Cs5 -0.00012 -0.00134 0.00122
Cs6 0.00386 -0.00406 -0.00627
Cs7 -0.00289 -0.00012 0.00250
Cs8 0.00066 -0.00074 0.00091
Cs9 -0.00010 0.00324 -0.00200
Cs10 -0.00079 -0.00051 0.00058
Cs11 0.00024 -0.00203 -0.00072
Cs12 -0.00006 0.00081 0.00106
Cs13 0.00377 -0.00321 0.00435
Cs14 -0.00143 0.00000 -0.00144
Cs15 -0.00018 -0.00073 0.00105

Cs4 moved by 0.00404 0.00005 0.01445
O1 -0.00118 -0.00053 0.00057
O2 0.00093 -0.00073 0.00315
O3 0.00180 0.00143 -0.00337
O4 -0.00299 -0.00581 0.00022
O5 -0.00184 -0.00076 -0.00261
O6 0.00041 0.00023 -0.00232
O7 0.00034 0.00049 0.00139
O8 -0.00054 0.00123 -0.00142
O9 -0.00049 -0.00338 0.00688
O10 -0.00364 -0.00136 0.00742
O11 -0.00013 0.00125 -0.00329
O12 -0.00016 0.00045 -0.00111
O13 -0.00003 0.00228 0.00157
O14 0.00120 0.00097 0.00995
O15 0.00076 0.00027 -0.00230
O16 0.00019 0.00041 0.00027
O17 0.00234 -0.00193 0.00159
O18 -0.00083 -0.00017 -0.00500
O19 0.00013 -0.00090 -0.00067
O20 -0.00134 0.00093 -0.00313
O21 0.00105 0.00061 0.00316
O22 0.00162 -0.00037 -0.00168
O23 -0.00009 -0.00051 -0.00271
O24 0.00041 0.00126 -0.00414
Na1 0.00055 -0.00195 0.00225
Na2 -0.00090 -0.00002 0.00163
Na3 0.00134 -0.00054 0.00333
P1 -0.00380 -0.00479 0.00294
V1 0.00142 -0.00327 0.00470
V2 -0.00162 -0.00029 0.00396
As1 0.00939 -0.00525 0.00285
Nb1 -0.00976 0.00551 -0.00263
Nb2 0.00868 0.01286 0.00204
Cs1 -0.00011 -0.00064 -0.00523
Cs2 0.00031 0.00031 0.00390
Cs3 -0.00086 0.00071 0.00444
Cs4 -0.00460 0.00256 -0.03747
Cs5 0.00004 -0.00053 0.00261
Cs6 -0.00361 0.00427 0.00258
Cs7 -0.00236 -0.00108 -0.00064
Cs8 0.00080 -0.00062 0.00250
Cs9 0.00149 0.00149 -0.00500
Cs10 -0.00069 0.00005 0.00186
Cs11 0.00059 -0.00049 -0.00306
Cs12 0.00028 0.00027 0.00265
Cs13 0.00395 -0.00514 0.00295
Cs14 0.00175 0.00186 0.00172
Cs15 -0.00022 -0.00071 0.00269

Cs4 moved by -0.00404 -0.00005 -0.01445
O1 0.00340 0.00064 0.00097
O2 0.00084 0.00106 -0.00467
O3 0.00010 0.00016 0.00197
O4 0.00189 -0.00051 0.00095
O5 0.00214 -0.00191 0.00178
O6 -0.00044 -0.00005 0.00058
O7 0.00303 -0.00456 0.00045
O8 -0.00018 0.00223 0.00212
O9 -0.00017 0.00351 -0.00617
O10 -0.00031 -0.00107 -0.00090
O11 -0.00087 -0.00012 0.00134
O12 -0.00121 0.00288 0.00401
O13 -0.00087 -0.00165 0.00075
O14 -0.00125 0.00024 -0.00550
O15 0.00145 0.00052 0.00053
O16 -0.00349 -0.00218 0.00014
O17 -0.00531 0.00236 -0.00001
O18 0.00078 0.00059 0.00186
O19 -0.00049 0.00131 0.00029
O20 0.00012 0.00196 0.00171
O21 0.00051 -0.00032 -0.00191
O22 0.00060 0.00119 0.00034
O23 -0.00096 -0.00009 0.00025
O24 -0.00041 -0.00085 0.00081
Na1 0.00079 -0.00197 -0.00017
Na2 -0.00134 0.00027 -0.00047
Na3 0.00084 -0.00042 0.00066
P1 0.00362 0.00676 -0.00570
V1 0.00067 -0.00354 -0.00254
V2 -0.00075 -0.00044 -0.00258
As1 -0.01126 0.01250 -0.00738
Nb1 0.00926 -0.00762 0.00036
Nb2 -0.00808 -0.01037 -0.00686
Cs1 0.00171 -0.00082 0.00216
Cs2 0.00086 -0.00004 -0.00386
Cs3 -0.00015 0.00113 -0.00260
Cs4 0.00478 -0.00077 0.03633
Cs5 0.00030 -0.00009 -0.00047
Cs6 0.00431 -0.00560 -0.00376
Cs7 0.00314 0.00279 -0.00032
Cs8 0.00055 -0.00067 -0.00073
Cs9 -0.00250 0.00002 0.00150
Cs10 -0.00078 0.00006 -0.00079
Cs11 -0.00054 -0.00001 0.00188
Cs12 -0.00005 0.00039 -0.00068
Cs13 -0.00161 0.00530 -0.00317
Cs14 -0.00253 -0.00158 -0.00227
Cs15 -0.00012 -0.00064 -0.00024

Cs5 moved by 0.01500 0.00000 0.00000
O1 0.00118 0.00005 0.00083
O2 0.00407 0.00057 -0.00185
O3 -0.00061 0.00029 0.00164
O4 -0.00047 -0.00313 0.00064
O5 -0.00195 -0.00391 0.00073
O6 0.00412 0.00017 -0.00031
O7 0.00265 -0.00327 0.00277
O8 -0.00178 0.00421 0.00039
O9 -0.00014 -0.00003 -0.00028
O10 -0.00252 -0.00258 0.00504
O11 0.00271 0.00175 -0.00256
O12 -0.00063 0.00143 0.00075
O13 -0.00053 0.00036 0.00133
O14 -0.00052 0.00028 -0.00048
O15 0.00697 0.00153 -0.00204
O16 -0.00160 -0.00088 0.00029
O17 0.00403 -0.00086 0.00051
O18 -0.00135 0.00003 -0.00462
O19 0.00090 -0.00229 -0.00175
O20 -0.00313 0.00473 0.00283
O21 0.00065 0.00004 0.00080
O22 -0.00066 -0.00073 -0.00028
O23 -0.00091 0.00175 -0.00070
O24 -0.00007 0.00010 -0.00107
Na1 0.00133 -0.00173 0.00106
Na2 0.00587 0.00035 0.00047
Na3 0.00280 -0.00084 0.00218
P1 -0.00009 0.00099 -0.00176
V1 0.00365 -0.01420 0.01223
V2 0.00029 -0.00714 -0.00903
As1 0.00145 0.01316 -0.01080
Nb1 0.00153 0.01044 0.00729
Nb2 0.00021 0.00146 -0.00184
Cs1 -0.00078 -0.00096 -0.00219
Cs2 -0.00139 0.00004 0.00001
Cs3 0.00014 0.00067 0.00096
Cs4 -0.00042 0.00100 -0.00065
Cs5 -0.03817 -0.00270 -0.00111
Cs6 0.00031 -0.00066 -0.00087
Cs7 0.00279 -0.00247 0.00285
Cs8 0.00357 0.00180 0.00478
Cs9 -0.00013 0.00092 -0.00175
Cs10 -0.00161 0.00055 0.00036
Cs11 0.00072 -0.00050 -0.00067
Cs12 -0.00040 -0.00003 0.00093
Cs13 0.00111 -0.00006 0.00030
Cs14 0.00207 -0.00339 -0.00224
Cs15 0.00475 0.00362 -0.00311

Cs5 moved by -0.01500 0.00000 0.00000
O1 0.00100 0.00006 0.00071
O2 -0.00236 0.00003 0.00002
O3 0.00251 0.00130 -0.00303
O4 -0.00046 -0.00316 0.00080
O5 0.00229 0.00120 -0.00155
O6 -0.00424 0.00001 -0.00146
O7 0.00092 -0.00078 -0.00106
O8 0.00107 -0.00073 0.00032
O9 -0.00047 0.00017 0.00110
O10 -0.00148 0.00022 0.00142
O11 -0.00324 -0.00079 0.00076
O12 -0.00074 0.00188 0.00215
O13 -0.00037 0.00028 0.00101
O14 0.00049 0.00090 0.00492
O15 -0.00468 -0.00072 0.00024
O16 -0.00170 -0.00090 0.00013
O17 -0.00704 0.00118 0.00087
O18 0.00130 0.00039 0.00146
O19 -0.00159 0.00264 0.00122
O20 0.00175 -0.00183 -0.00427
O21 0.00078 0.00016 0.00064
O22 0.00289 0.00159 -0.00108
O23 -0.00015 -0.00235 -0.00177
O24 0.00008 0.00031 -0.00224
Na1 0.00000 -0.00219 0.00102
Na2 -0.00808 -0.00008 0.00068
Na3 -0.00062 -0.00012 0.00183
P1 -0.00011 0.00097 -0.00100
V1 -0.00158 0.00723 -0.00992
V2 -0.00258 0.00649 0.01053
As1 -0.00348 -0.00566 0.00615
Nb1 -0.00196 -0.01271 -0.00954
Nb2 0.00053 0.00123 -0.00294
Cs1 0.00238 -0.00047 -0.00084
Cs2 0.00256 0.00020 -0.00001
Cs3 -0.00116 0.00117 0.00091
Cs4 0.00057 0.00039 -0.00066
Cs5 0.03837 0.00241 0.00329
Cs6 0.00031 -0.00059 -0.00028
Cs7 -0.00201 0.00425 -0.00383
Cs8 -0.00221 -0.00305 -0.00295
Cs9 -0.00085 0.00059 -0.00178
Cs10 0.00014 -0.00044 0.00070
Cs11 -0.00067 0.00001 -0.00052
Cs12 0.00062 0.00069 0.00103
Cs13 0.00128 0.00010 -0.00047
Cs14 -0.00288 0.00358 0.00165
Cs15 -0.00518 -0.00509 0.00567

Cs5 moved by 0.00041 0.01499 0.00000
O1 0.00113 0.00010 0.00072
O2 0.00112 0.00489 -0.00395
O3 0.00207 0.00206 -0.00331
O4 -0.00053 -0.00358 0.00071
O5 -0.00242 -0.00258 0.00071
O6 0.00033 0.00343 0.00193
O7 0.00056 0.00198 0.00129
O8 0.00074 -0.00200 0.00003
O9 -0.00039 0.00032 0.00095
O10 -0.00316 -0.00160 0.00501
O11 0.00080 0.00440 -0.00169
O12 -0.00052 0.00192 0.00105
O13 -0.00042 0.00050 0.00122
O14 -0.00056 0.00015 -0.00056
O15 0.00192 0.00237 -0.00125
O16 -0.00157 -0.00088 0.00028
O17 -0.00253 0.00232 0.00116
O18 0.00103 0.00095 0.00142
O19 -0.00127 0.00500 0.00035
O20 0.00255 0.00249 -0.00132
O21 0.00068 -0.00007 0.00084
O22 0.00039 -0.00298 0.00007
O23 0.00031 -0.00440 -0.00153
O24 0.00014 0.00018 -0.00103
Na1 0.00036 -0.00274 0.00096
Na2 -0.00103 -0.00206 0.00055
Na3 0.00078 0.00118 0.00195
P1 -0.00015 0.00100 -0.00182
V1 -0.00986 0.00224 -0.00707
V2 -0.00940 0.00502 0.00855
As1 0.00864 0.00463 -0.01058
Nb1 0.01107 0.00560 0.00742
Nb2 0.00026 0.00171 -0.00241
Cs1 0.00064 -0.00262 -0.00086
Cs2 0.00112 0.00986 0.00046
Cs3 -0.00084 0.00170 0.00085
Cs4 -0.00016 0.00174 -0.00083
Cs5 -0.00342 -0.04702 0.00179
Cs6 0.00032 -0.00063 -0.00039
Cs7 -0.00285 0.00250 -0.00332
Cs8 0.00289 -0.00115 0.00305
Cs9 -0.00027 0.00129 -0.00174
Cs10 -0.00038 -0.00143 0.00050
Cs11 0.00023 -0.00086 -0.00055
Cs12 0.00038 0.00124 0.00100
Cs13 0.00119 0.00002 -0.00013
Cs14 -0.00364 0.00282 0.00146
Cs15 0.00372 0.00097 -0.00194

Cs5 moved by -0.00041 -0.01499 0.00000
O1 0.00106 0.00001 0.00081
O2 0.00067 -0.00401 0.00186
O3 -0.00017 -0.00046 0.00191
O4 -0.00040 -0.00271 0.00073
O5 0.00271 -0.00008 -0.00153
O6 -0.00044 -0.00308 -0.00344
O7 0.00283 -0.00602 0.00052
O8 -0.00147 0.00546 0.00066
O9 -0.00021 -0.00018 -0.00013
O10 -0.00086 -0.00075 0.00145
O11 -0.00178 -0.00333 -0.00020
O12 -0.00084 0.00140 0.00185
O13 -0.00048 0.00015 0.00112
O14 0.00053 0.00102 0.00500
O15 0.00036 -0.00181 -0.00029
O16 -0.00173 -0.00090 0.00014
O17 -0.00047 -0.00237 -0.00003
O18 -0.00108 -0.00053 -0.00458
O19 0.00089 -0.00466 -0.00080
O20 -0.00377 0.00045 -0.00009
O21 0.00074 0.00027 0.00060
O22 0.00185 0.00382 -0.00142
O23 -0.00135 0.00381 -0.00095
O24 -0.00012 0.00023 -0.00227
Na1 0.00096 -0.00119 0.00112
Na2 -0.00123 0.00230 0.00062
Na3 0.00140 -0.00214 0.00205
P1 -0.00004 0.00096 -0.00094
V1 0.01209 -0.00903 0.00935
V2 0.00696 -0.00576 -0.00708
As1 -0.01054 0.00272 0.00594
Nb1 -0.01170 -0.00772 -0.00972
Nb2 0.00048 0.00097 -0.00236
Cs1 0.00097 0.00119 -0.00216
Cs2 0.00006 -0.00949 -0.00043
Cs3 -0.00018 0.00015 0.00102
Cs4 0.00032 -0.00036 -0.00050
Cs5 0.00380 0.04653 0.00041
Cs6 0.00031 -0.00062 -0.00076
Cs7 0.00360 -0.00079 0.00235
Cs8 -0.00153 -0.00016 -0.00128
Cs9 -0.00071 0.00022 -0.00179
Cs10 -0.00109 0.00154 0.00057
Cs11 -0.00018 0.00037 -0.00063
Cs12 -0.00015 -0.00058 0.00097
Cs13 0.00120 0.00002 -0.00005
Cs14 0.00288 -0.00257 -0.00204
Cs15 -0.00413 -0.00232 0.00443

Cs5 moved by 0.00404 0.00005 0.01445
O1 0.00048 -0.00032 -0.00090
O2 0.00139 -0.00139 0.00315
O3 0.00154 0.00089 -0.00269
O4 -0.00040 -0.00293 -0.00067
O5 0.00158 -0.00050 0.00390
O6 0.00194 0.00323 0.00616
O7 0.00354 -0.00150 0.00264
O8 -0.00178 0.00527 0.00202
O9 -0.00136 0.00133 -0.00366
O10 -0.00084 -0.00009 0.00216
O11 -0.00122 -0.00042 0.00395
O12 -0.00001 0.00058 -0.00141
O13 0.00035 -0.00054 -0.00118
O14 -0.00100 -0.00009 -0.00112
O15 0.00160 0.00040 0.00191
O16 -0.00156 -0.00071 -0.00172
O17 -0.00042 -0.00104 0.00317
O18 -0.00144 0.00031 -0.00498
O19 -0.00116 0.00000 0.00261
O20 0.00227 0.00195 0.00545
O21 0.00096 0.00047 -0.00102
O22 -0.00043 -0.00170 0.00262
O23 -0.00022 -0.00239 -0.00093
O24 0.00013 0.00032 -0.00439
Na1 0.00082 -0.00200 0.00238
Na2 0.00057 0.00016 -0.00281
Na3 0.00137 -0.00033 -0.00036
P1 -0.00082 0.00147 0.00226
V1 0.01297 -0.01429 0.00814
V2 -0.01127 0.00499 0.00195
As1 -0.01018 -0.00271 -0.00213
Nb1 0.00923 0.01110 0.00462
Nb2 0.00063 0.00158 0.00233
Cs1 0.00048 -0.00038 0.00599
Cs2 0.00013 0.00046 -0.00409
Cs3 -0.00042 0.00089 0.00231
Cs4 -0.00002 0.00064 0.00088
Cs5 -0.01228 -0.00032 -0.04974
Cs6 0.00021 -0.00063 0.00090
Cs7 0.00413 -0.00281 0.00113
Cs8 0.00503 0.00215 0.00398
Cs9 -0.00030 0.00060 -0.00052
Cs10 -0.00120 -0.00016 0.00497
Cs11 0.00005 -0.00019 0.00104
Cs12 0.00004 0.00021 0.00236
Cs13 0.00129 -0.00005 0.00168
Cs14 -0.00175 0.00090 -0.00267
Cs15 -0.00268 -0.00241 0.00034

Cs5 moved by -0.00404 -0.00005 -0.01445
O1 0.00171 0.00042 0.00243
O2 0.00039 0.00220 -0.00514
O3 0.00035 0.00069 0.00131
O4 -0.00053 -0.00336 0.00211
O5 -0.00125 -0.00217 -0.00475
O6 -0.00208 -0.00273 -0.00753
O7 -0.00011 -0.00255 -0.00088
O8 0.00106 -0.00178 -0.00131
O9 0.00076 -0.00120 0.00448
O10 -0.00317 -0.00226 0.00427
O11 0.00034 0.00144 -0.00579
O12 -0.00136 0.00274 0.00430
O13 -0.00126 0.00119 0.00352
O14 0.00097 0.00127 0.00553
O15 0.00071 0.00017 -0.00347
O16 -0.00175 -0.00106 0.00213
O17 -0.00260 0.00119 -0.00193
O18 0.00139 0.00013 0.00184
O19 0.00065 0.00032 -0.00313
O20 -0.00350 0.00096 -0.00684
O21 0.00046 -0.00027 0.00246
O22 0.00266 0.00255 -0.00400
O23 -0.00083 0.00178 -0.00153
O24 -0.00012 0.00010 0.00109
Na1 0.00051 -0.00192 -0.00030
Na2 -0.00283 0.00009 0.00398
Na3 0.00082 -0.00063 0.00435
P1 0.00062 0.00048 -0.00502
V1 -0.01068 0.00726 -0.00591
V2 0.00883 -0.00566 -0.00061
As1 0.00821 0.01011 -0.00234
Nb1 -0.00983 -0.01341 -0.00680
Nb2 0.00011 0.00111 -0.00710
Cs1 0.00115 -0.00107 -0.00921
Cs2 0.00104 -0.00021 0.00407
Cs3 -0.00060 0.00096 -0.00043
Cs4 0.00018 0.00074 -0.00219
Cs5 0.01259 -0.00010 0.05172
Cs6 0.00042 -0.00062 -0.00205
Cs7 -0.00340 0.00460 -0.00208
Cs8 -0.00359 -0.00338 -0.00216
Cs9 -0.00067 0.00092 -0.00300
Cs10 -0.00027 0.00026 -0.00384
Cs11 0.00000 -0.00031 -0.00222
Cs12 0.00018 0.00046 -0.00039
Cs13 0.00110 0.00009 -0.00185
Cs14 0.00091 -0.00063 0.00213
Cs15 0.00234 0.00107 0.00207

Cs6 moved by 0.01500 0.00000 0.00000
O1 0.01011 -0.00178 -0.00295
O2 0.00170 0.00031 -0.00062
O3 0.00387 0.00110 -0.00282
O4 -0.00559 -0.00432 0.00098
O5 0.00020 -0.00131 -0.00093
O6 0.00100 -0.00016 -0.00008
O7 0.00236 -0.00186 0.00054
O8 -0.00065 0.00204 0.00007
O9 -0.00562 0.00052 -0.00045
O10 -0.00042 -0.00116 0.00198
O11 -0.00053 0.00049 -0.00112
O12 -0.00658 0.00496 0.00501
O13 0.00203 -0.00107 0.00101
O14 -0.00140 0.00056 0.00159
O15 0.00017 0.00045 -0.00035
O16 0.00077 -0.00036 0.00050
O17 -0.00209 0.00011 0.00108
O18 -0.00085 0.00023 -0.00232
O19 -0.00041 0.00029 -0.00034
O20 -0.00064 0.00138 -0.00093
O21 0.00321 -0.00013 0.00063
O22 0.00105 0.00046 -0.00078
O23 0.00003 -0.00012 -0.00117
O24 0.00162 -0.00004 -0.00208
Na1 0.00082 0.00238 0.00497
Na2 -0.00110 0.00014 0.00076
Na3 0.00110 -0.00049 0.00216
P1 -0.00493 0.00304 -0.00027
V1 0.00212 -0.00351 0.00149
V2 -0.00285 -0.00093 0.00094
As1 -0.00225 0.00335 -0.00120
Nb1 0.00065 -0.00119 -0.00066
Nb2 0.03665 0.00074 -0.00262
Cs1 0.00098 0.00095 -0.00438
Cs2 0.00058 0.00011 -0.00009
Cs3 0.00026 -0.00437 0.00605
Cs4 0.00120 -0.00283 -0.00505
Cs5 0.00017 -0.00030 0.00097
Cs6 -0.04679 0.00148 -0.00245
Cs7 0.00080 0.00085 -0.00041
Cs8 0.00126 -0.00053 0.00157
Cs9 0.00221 0.00458 0.00068
Cs10 0.00095 -0.00251 -0.00241
Cs11 0.00238 -0.00363 0.00330
Cs12 0.00090 0.00217 -0.00077
Cs13 0.00254 0.00043 -0.00017
Cs14 -0.00059 0.00015 -0.00015
Cs15 -0.00040 -0.00071 0.00130

Cs6 moved by -0.01500 0.00000 0.00000
O1 -0.00643 0.00185 0.00435
O2 0.00000 0.00031 -0.00120
O3 -0.00197 0.00051 0.00136
O4 0.00460 -0.00206 0.00045
O5 0.00012 -0.00137 0.00011
O6 -0.00099 0.00033 -0.00164
O7 0.00102 -0.00222 0.00130
O8 -0.00008 0.00143 0.00063
O9 0.00496 -0.00037 0.00118
O10 -0.00357 -0.00119 0.00451
O11 -0.00047 0.00063 -0.00082
O12 0.00491 -0.00169 -0.00217
O13 -0.00292 0.00173 0.00132
O14 0.00136 0.00062 0.00282
O15 0.00204 0.00034 -0.00142
O16 -0.00401 -0.00142 -0.00008
O17 -0.00087 0.00018 0.00030
O18 0.00080 0.00021 -0.00082
O19 0.00006 0.00012 -0.00005
O20 -0.00060 0.00150 -0.00052
O21 -0.00178 0.00034 0.00081
O22 0.00117 0.00039 -0.00059
O23 -0.00107 -0.00046 -0.00130
O24 -0.00158 0.00044 -0.00126
Na1 0.00057 -0.00631 -0.00289
Na2 -0.00114 0.00011 0.00041
Na3 0.00108 -0.00047 0.00184
P1 0.00463 -0.00104 -0.00245
V1 -0.00001 -0.00330 0.00066
V2 0.00044 0.00018 0.00051
As1 0.00027 0.00407 -0.00337
Nb1 -0.00112 -0.00094 -0.00149
Nb2 -0.03590 0.00200 -0.00210
Cs1 0.00066 -0.00240 0.00132
Cs2 0.00059 0.00015 0.00008
Cs3 -0.00123 0.00624 -0.00421
Cs4 -0.00101 0.00425 0.00377
Cs5 0.00017 -0.00031 0.00118
Cs6 0.04616 -0.00271 0.00148
Cs7 0.00000 0.00087 -0.00051
Cs8 0.00009 -0.00076 0.00018
Cs9 -0.00318 -0.00300 -0.00415
Cs10 -0.00243 0.00257 0.00343
Cs11 -0.00233 0.00306 -0.00441
Cs12 -0.00069 -0.00148 0.00270
Cs13 -0.00014 -0.00040 0.00000
Cs14 -0.00023 0.00010 -0.00040
Cs15 0.00006 -0.00064 0.00115

Cs6 moved by 0.00041 0.01499 0.00000
O1 -0.00137 0.00171 0.00093
O2 0.00107 0.00110 -0.00130
O3 0.00172 0.00399 -0.00132
O4 0.00188 -0.00106 0.00060
O5 0.00014 -0.00111 -0.00092
O6 0.00032 0.00052 -0.00099
O7 0.00179 -0.00095 0.00135
O8 -0.00002 0.00102 0.00075
O9 -0.00076 0.00199 0.00014
O10 -0.00209 0.00054 0.00156
O11 -0.00055 0.00044 -0.00098
O12 -0.00219 0.00523 0.00294
O13 0.00191 0.00483 0.00029
O14 -0.00022 -0.00092 0.00181
O15 0.00122 -0.00010 -0.00092
O16 -0.00076 -0.00666 0.00021
O17 -0.00153 -0.00054 0.00069
O18 -0.00014 -0.00090 -0.00213
O19 -0.00008 -0.00018 -0.00011
O20 -0.00082 0.00139 -0.00112
O21 -0.00009 -0.00785 0.00120
O22 0.00106 0.00033 -0.00076
O23 -0.00086 0.00125 -0.00044
O24 0.00030 -0.00559 -0.00281
Na1 0.00491 0.00262 0.00755
Na2 -0.00108 0.00010 0.00061
Na3 0.00116 -0.00053 0.00200
P1 -0.00124 0.02570 -0.00074
V1 0.00093 -0.00260 0.00147
V2 -0.00185 -0.00243 0.00208
As1 -0.00148 0.00192 -0.00108
Nb1 -0.00021 -0.00029 -0.00073
Nb2 0.00228 -0.00474 -0.00318
Cs1 0.00247 0.00032 -0.00541
Cs2 0.00053 0.00010 0.00004
Cs3 -0.00513 0.00741 -0.00748
Cs4 -0.00399 0.00414 0.00553
Cs5 0.00013 -0.00031 0.00108
Cs6 0.00132 -0.03842 -0.00118
Cs7 0.00043 0.00047 -0.00039
Cs8 0.00071 -0.00102 0.00109
Cs9 0.00365 0.00380 0.00079
Cs10 -0.00305 0.00082 0.00278
Cs11 -0.00310 0.00078 -0.00392
Cs12 0.00138 0.00173 -0.00063
Cs13 0.00179 0.00186 -0.00012
Cs14 -0.00043 0.00042 -0.00022
Cs15 -0.00009 -0.00035 0.00140

Cs6 moved by -0.00041 -0.01499 0.00000
O1 0.00356 -0.00157 0.00063
O2 0.00063 -0.00049 -0.00052
O3 0.00019 -0.00239 -0.00017
O4 -0.00281 -0.00515 0.00084
O5 0.00017 -0.00158 0.00009
O6 -0.00033 -0.00035 -0.00075
O7 0.00158 -0.00313 0.00049
O8 -0.00070 0.00246 -0.00004
O9 0.00016 -0.00187 0.00073
O10 -0.00192 -0.00288 0.00491
O11 -0.00045 0.00068 -0.00097
O12 0.00080 -0.00194 -0.00007
O13 -0.00294 -0.00520 0.00213
O14 0.00019 0.00209 0.00260
O15 0.00099 0.00089 -0.00085
O16 -0.00264 0.00491 0.00021
O17 -0.00143 0.00084 0.00070
O18 0.00010 0.00132 -0.00100
O19 -0.00027 0.00058 -0.00028
O20 -0.00041 0.00148 -0.00033
O21 0.00154 0.00834 0.00023
O22 0.00117 0.00052 -0.00061
O23 -0.00019 -0.00182 -0.00202
O24 -0.00030 0.00604 -0.00040
Na1 -0.00366 -0.00655 -0.00559
Na2 -0.00116 0.00016 0.00056
Na3 0.00103 -0.00043 0.00201
P1 0.00110 -0.02386 -0.00207
V1 0.00116 -0.00421 0.00068
V2 -0.00055 0.00167 -0.00062
As1 -0.00050 0.00550 -0.00348
Nb1 -0.00027 -0.00184 -0.00142
Nb2 -0.00159 0.00739 -0.00163
Cs1 -0.00089 -0.00174 0.00241
Cs2 0.00064 0.00016 -0.00004
Cs3 0.00399 -0.00548 0.00915
Cs4 0.00407 -0.00274 -0.00672
Cs5 0.00021 -0.00030 0.00107
Cs6 -0.00032 0.03780 0.00001
Cs7 0.00036 0.00125 -0.00054
Cs8 0.00063 -0.00026 0.00069
Cs9 -0.00456 -0.00229 -0.00426
Cs10 0.00161 -0.00068 -0.00172
Cs11 0.00319 -0.00125 0.00278
Cs12 -0.00113 -0.00109 0.00258
Cs13 0.00059 -0.00182 -0.00005
Cs14 -0.00039 -0.00017 -0.00034
Cs15 -0.00025 -0.00100 0.00103

Cs6 moved by 0.00404 0.00005 0.01445
O1 -0.00009 -0.00018 0.00223
O2 0.00204 0.00041 -0.00312
O3 0.00404 0.00357 -0.00156
O4 -0.00200 -0.00334 0.00313
O5 -0.00051 -0.00163 -0.00372
O6 0.00318 -0.00044 -0.00191
O7 0.00189 -0.00113 -0.00116
O8 -0.00066 0.00190 -0.00064
O9 0.00056 -0.00074 0.00377
O10 -0.00221 -0.00150 -0.00149
O11 -0.00040 0.00078 -0.00247
O12 -0.00344 0.00430 0.00703
O13 0.00007 0.00021 0.00386
O14 -0.00065 0.00046 0.00051
O15 0.00101 0.00034 -0.00146
O16 -0.00114 -0.00086 0.00266
O17 -0.00140 0.00022 -0.00051
O18 -0.00071 0.00005 -0.00244
O19 -0.00020 -0.00019 -0.00151
O20 -0.00232 0.00020 -0.00497
O21 0.00121 -0.00079 0.00380
O22 0.00135 0.00101 -0.00220
O23 -0.00041 0.00237 -0.00253
O24 0.00059 -0.00045 0.00186
Na1 0.00398 0.00478 0.00360
Na2 -0.00070 0.00019 0.00200
Na3 0.00160 -0.00073 0.00341
P1 -0.00046 0.00151 -0.00677
V1 0.00123 -0.00362 0.00261
V2 -0.00488 -0.00317 0.01122
As1 -0.00215 0.00253 0.00459
Nb1 -0.00061 -0.00121 0.00162
Nb2 0.01045 0.00042 -0.00990
Cs1 -0.00119 -0.00290 0.00041
Cs2 0.00023 -0.00002 0.00145
Cs3 0.00411 -0.00831 0.00637
Cs4 -0.00410 0.00534 0.00258
Cs5 -0.00011 -0.00012 0.00260
Cs6 -0.01394 -0.00075 -0.02788
Cs7 0.00057 0.00085 0.00067
Cs8 0.00156 -0.00051 0.00205
Cs9 0.00309 0.00471 -0.00128
Cs10 -0.00268 0.00172 -0.00008
Cs11 0.00424 -0.00442 0.00201
Cs12 -0.00093 -0.00068 0.00017
Cs13 0.00154 0.00017 -0.00153
Cs14 -0.00038 0.00022 0.00082
Cs15 -0.00025 -0.00057 0.00207

Cs6 moved by -0.00404 -0.00005 -0.01445
O1 0.00228 0.00030 -0.00070
O2 -0.00032 0.00020 0.00129
O3 -0.00218 -0.00210 -0.00035
O4 0.00107 -0.00294 -0.00171
O5 0.00083 -0.00105 0.00289
O6 -0.00326 0.00062 0.00018
O7 0.00149 -0.00293 0.00299
O8 -0.00006 0.00157 0.00134
O9 -0.00119 0.00087 -0.00292
O10 -0.00179 -0.00087 0.00801
O11 -0.00059 0.00036 0.00051
O12 0.00198 -0.00103 -0.00422
O13 -0.00097 0.00047 -0.00153
O14 0.00062 0.00073 0.00393
O15 0.00121 0.00045 -0.00032
O16 -0.00214 -0.00093 -0.00225
O17 -0.00155 0.00007 0.00190
O18 0.00066 0.00038 -0.00073
O19 -0.00015 0.00060 0.00113
O20 0.00111 0.00270 0.00356
O21 0.00021 0.00096 -0.00236
O22 0.00087 -0.00017 0.00084
O23 -0.00064 -0.00301 0.00007
O24 -0.00058 0.00086 -0.00522
Na1 -0.00269 -0.00882 -0.00152
Na2 -0.00155 0.00006 -0.00083
Na3 0.00058 -0.00022 0.00058
P1 0.00023 0.00051 0.00406
V1 0.00086 -0.00320 -0.00044
V2 0.00257 0.00247 -0.00999
As1 0.00016 0.00488 -0.00909
Nb1 0.00014 -0.00092 -0.00379
Nb2 -0.00977 0.00226 0.00516
Cs1 0.00277 0.00143 -0.00347
Cs2 0.00094 0.00029 -0.00145
Cs3 -0.00527 0.01042 -0.00464
Cs4 0.00418 -0.00388 -0.00387
Cs5 0.00046 -0.00050 -0.00046
Cs6 0.01486 -0.00058 0.02735
Cs7 0.00023 0.00086 -0.00161
Cs8 -0.00024 -0.00078 -0.00029
Cs9 -0.00402 -0.00313 -0.00225
Cs10 0.00122 -0.00162 0.00120
Cs11 -0.00410 0.00383 -0.00316
Cs12 0.00116 0.00134 0.00182
Cs13 0.00086 -0.00013 0.00136
Cs14 -0.00043 0.00003 -0.00138
Cs15 -0.00009 -0.00078 0.00038

Cs7 moved by 0.01500 0.00000 0.00000
O1 0.00239 0.00011 0.00044
O2 0.00260 0.00055 -0.00089
O3 0.00083 0.00067 -0.00032
O4 -0.00015 -0.00377 0.00095
O5 -0.00587 -0.00212 -0.00096
O6 0.00123 -0.00012 -0.00159
O7 -0.00477 -0.00252 0.00072
O8 -0.00092 0.00219 0.00074
O9 0.00236 -0.00029 0.00119
O10 -0.00844 -0.00161 0.00308
O11 -0.00122 0.00020 -0.00039
O12 -0.00103 0.00201 0.00205
O13 -0.00105 0.00051 0.00161
O14 0.00130 0.00047 0.00170
O15 0.00018 0.00043 -0.00142
O16 -0.00227 -0.00084 -0.00043
O17 0.00030 -0.00060 0.00072
O18 -0.00005 0.00021 -0.00145
O19 0.00205 0.00021 -0.00058
O20 0.00192 0.00155 0.00148
O21 -0.00002 -0.00002 0.00102
O22 0.00376 0.00164 -0.00147
O23 -0.00019 0.00016 -0.00119
O24 -0.00017 0.00021 -0.00158
Na1 0.00073 -0.00195 0.00091
Na2 0.00177 0.00526 -0.00434
Na3 0.00135 -0.00279 -0.00231
P1 0.00100 0.00092 -0.00140
V1 0.00204 -0.00345 0.00072
V2 -0.00305 -0.00103 -0.00045
As1 0.02787 0.00449 -0.00217
Nb1 -0.00468 -0.00071 0.00014
Nb2 -0.00104 0.00190 -0.00459
Cs1 0.00316 -0.00360 -0.00336
Cs2 0.00229 0.00209 0.00276
Cs3 -0.00043 0.00090 0.00074
Cs4 0.00308 0.00391 -0.00440
Cs5 0.00257 -0.00363 0.00435
Cs6 0.00071 -0.00060 -0.00052
Cs7 -0.03241 -0.00148 0.00342
Cs8 0.00104 -0.00056 0.00047
Cs9 -0.00027 -0.00120 0.00111
Cs10 -0.00080 0.00004 0.00061
Cs11 0.00095 0.00329 0.00345
Cs12 0.00004 0.00035 0.00109
Cs13 0.00088 0.00000 -0.00017
Cs14 0.00087 -0.00074 -0.00056
Cs15 -0.00045 -0.00067 0.00110

Cs7 moved by -0.01500 0.00000 0.00000
O1 -0.00021 0.00000 0.00109
O2 -0.00004 0.00006 -0.00091
O3 0.00106 0.00092 -0.00106
O4 -0.00077 -0.00251 0.00049
O5 0.00599 -0.00055 0.00016
O6 -0.00123 0.00029 -0.00016
O7 0.00814 -0.00149 0.00113
O8 0.00020 0.00128 -0.00004
O9 -0.00295 0.00041 -0.00042
O10 0.00427 -0.00075 0.00339
O11 0.00023 0.00093 -0.00157
O12 -0.00033 0.00131 0.00083
O13 0.00015 0.00014 0.00074
O14 -0.00133 0.00072 0.00268
O15 0.00203 0.00036 -0.00036
O16 -0.00104 -0.00094 0.00085
O17 -0.00318 0.00088 0.00067
O18 0.00000 0.00021 -0.00170
O19 -0.00238 0.00017 0.00018
O20 -0.00316 0.00134 -0.00287
O21 0.00143 0.00022 0.00043
O22 -0.00153 -0.00079 0.00009
O23 -0.00086 -0.00076 -0.00126
O24 0.00018 0.00020 -0.00172
Na1 0.00060 -0.00197 0.00117
Na2 -0.00398 -0.00508 0.00557
Na3 0.00088 0.00184 0.00632
P1 -0.00118 0.00104 -0.00137
V1 0.00006 -0.00336 0.00145
V2 0.00065 0.00030 0.00178
As1 -0.02994 0.00287 -0.00236
Nb1 0.00411 -0.00144 -0.00227
Nb2 0.00178 0.00077 -0.00015
Cs1 -0.00156 0.00211 0.00026
Cs2 -0.00112 -0.00178 -0.00271
Cs3 -0.00059 0.00094 0.00114
Cs4 -0.00290 -0.00246 0.00300
Cs5 -0.00223 0.00296 -0.00214
Cs6 -0.00009 -0.00065 -0.00064
Cs7 0.03266 0.00331 -0.00439
Cs8 0.00031 -0.00073 0.00131
Cs9 -0.00068 0.00273 -0.00464
Cs10 -0.00067 0.00007 0.00047
Cs11 -0.00087 -0.00383 -0.00467
Cs12 0.00019 0.00031 0.00088
Cs13 0.00151 0.00004 -0.00001
Cs14 -0.00168 0.00100 0.00001
Cs15 0.00010 -0.00069 0.00134

Cs7 moved by 0.00041 0.01499 0.00000
O1 0.00059 0.00059 0.00064
O2 0.00144 0.00269 -0.00075
O3 0.00090 0.00077 -0.00062
O4 -0.00033 -0.00196 0.00109
O5 0.00118 0.00128 -0.00016
O6 0.00027 0.00059 -0.00084
O7 -0.00040 -0.00041 0.00122
O8 -0.00012 0.00080 -0.00036
O9 -0.00045 0.00263 -0.00050
O10 -0.00147 0.00139 0.00320
O11 -0.00063 -0.00034 -0.00041
O12 -0.00046 0.00142 0.00109
O13 -0.00027 -0.00033 0.00048
O14 -0.00033 -0.00418 0.00312
O15 0.00118 -0.00017 -0.00089
O16 -0.00168 -0.00184 0.00009
O17 -0.00189 -0.00252 0.00064
O18 -0.00007 0.00011 -0.00173
O19 0.00305 -0.00415 -0.00386
O20 -0.00022 0.00381 0.00018
O21 0.00066 -0.00069 0.00135
O22 -0.00275 0.00269 0.00572
O23 -0.00060 0.00100 -0.00208
O24 0.00000 -0.00009 -0.00170
Na1 0.00066 -0.00190 0.00113
Na2 0.00387 0.00241 -0.00413
Na3 -0.00126 -0.00024 0.00650
P1 -0.00012 0.00243 -0.00133
V1 0.00097 -0.00225 0.00110
V2 -0.00175 -0.00200 -0.00009
As1 -0.00044 -0.00152 -0.00258
Nb1 0.00110 0.02529 -0.00104
Nb2 0.00071 -0.00019 -0.00084
Cs1 -0.00174 0.00119 0.00012
Cs2 0.00264 0.00047 0.00225
Cs3 -0.00053 0.00089 0.00100
Cs4 0.00289 0.00167 -0.00354
Cs5 -0.00310 0.00135 -0.00173
Cs6 0.00031 -0.00101 -0.00057
Cs7 -0.00281 -0.03697 -0.00385
Cs8 0.00068 -0.00088 0.00091
Cs9 -0.00234 0.00211 -0.00542
Cs10 -0.00073 0.00014 0.00059
Cs11 0.00346 0.00318 0.00449
Cs12 0.00012 0.00030 0.00104
Cs13 0.00125 0.00044 -0.00017
Cs14 -0.00136 0.00204 -0.00006
Cs15 -0.00013 -0.00003 0.00129

Cs7 moved by -0.00041 -0.01499 0.00000
O1 0.00157 -0.00048 0.00089
O2 0.00027 -0.00209 -0.00107
O3 0.00100 0.00082 -0.00078
O4 -0.00060 -0.00430 0.00035
O5 -0.00085 -0.00396 -0.00065
O6 -0.00030 -0.00042 -0.00090
O7 0.00380 -0.00373 0.00062
O8 -0.00060 0.00267 0.00106
O9 -0.00014 -0.00249 0.00123
O10 -0.00256 -0.00375 0.00324
O11 -0.00036 0.00147 -0.00156
O12 -0.00090 0.00188 0.00178
O13 -0.00064 0.00098 0.00187
O14 0.00029 0.00535 0.00140
O15 0.00103 0.00097 -0.00089
O16 -0.00163 0.00007 0.00032
O17 -0.00114 0.00281 0.00074
O18 0.00002 0.00031 -0.00143
O19 -0.00345 0.00397 0.00363
O20 -0.00100 -0.00094 -0.00158
O21 0.00076 0.00089 0.00009
O22 0.00491 -0.00111 -0.00679
O23 -0.00045 -0.00158 -0.00040
O24 0.00001 0.00050 -0.00161
Na1 0.00066 -0.00202 0.00096
Na2 -0.00620 -0.00213 0.00536
Na3 0.00342 -0.00076 -0.00247
P1 -0.00007 -0.00047 -0.00142
V1 0.00112 -0.00456 0.00108
V2 -0.00063 0.00126 0.00146
As1 -0.00156 0.00899 -0.00199
Nb1 -0.00147 -0.02730 -0.00111
Nb2 0.00005 0.00286 -0.00386
Cs1 0.00338 -0.00260 -0.00321
Cs2 -0.00145 -0.00023 -0.00224
Cs3 -0.00049 0.00095 0.00088
Cs4 -0.00270 -0.00032 0.00220
Cs5 0.00349 -0.00194 0.00391
Cs6 0.00031 -0.00024 -0.00058
Cs7 0.00376 0.03853 0.00246
Cs8 0.00066 -0.00041 0.00087
Cs9 0.00133 -0.00062 0.00185
Cs10 -0.00073 -0.00003 0.00049
Cs11 -0.00349 -0.00369 -0.00579
Cs12 0.00011 0.00036 0.00094
Cs13 0.00115 -0.00040 -0.00001
Cs14 0.00052 -0.00179 -0.00049
Cs15 -0.00021 -0.00132 0.00118

Cs7 moved by 0.00404 0.00005 0.01445
O1 -0.00066 -0.00020 -0.00118
O2 0.00244 0.00045 0.00280
O3 0.00247 0.00220 -0.00478
O4 0.00029 -0.00104 -0.00086
O5 0.00062 -0.00072 0.00367
O6 -0.00206 0.00060 -0.00242
O7 -0.00004 -0.00190 0.00387
O8 -0.00023 0.00105 -0.00028
O9 -0.00075 0.00112 -0.00040
O10 -0.00512 -0.00194 0.00718
O11 -0.00044 0.00123 -0.00124
O12 0.00090 -0.00004 -0.00187
O13 -0.00052 0.00002 0.00021
O14 0.00117 0.00165 0.00718
O15 0.00056 0.00035 -0.00183
O16 -0.00226 -0.00070 -0.00161
O17 -0.00207 -0.00015 0.00249
O18 -0.00040 -0.00013 -0.00360
O19 0.00000 -0.00137 0.00323
O20 -0.00192 0.00033 -0.00429
O21 0.00039 0.00056 -0.00061
O22 0.00012 0.00177 0.00453
O23 -0.00026 -0.00219 -0.00311
O24 -0.00027 0.00032 -0.00389
Na1 0.00036 -0.00202 0.00224
Na2 -0.00519 -0.00300 0.00058
Na3 -0.00297 0.00289 0.00553
P1 0.00057 0.00082 0.00142
V1 0.00152 -0.00299 0.00275
V2 0.00088 0.00082 0.00962
As1 0.00616 0.00361 -0.01039
Nb1 0.00037 0.00088 -0.00830
Nb2 0.00056 0.00026 0.00725
Cs1 -0.00092 0.00094 -0.00277
Cs2 0.00358 0.00244 0.00180
Cs3 -0.00091 0.00101 0.00253
Cs4 -0.00231 -0.00120 -0.00089
Cs5 0.00406 -0.00404 0.00265
Cs6 0.00047 -0.00055 0.00057
Cs7 -0.00458 -0.00298 -0.03079
Cs8 0.00040 -0.00070 0.00199
Cs9 0.00167 -0.00295 0.00186
Cs10 -0.00050 -0.00009 0.00214
Cs11 0.00392 0.00569 0.00334
Cs12 0.00046 0.00042 0.00263
Cs13 0.00104 0.00008 0.00066
Cs14 -0.00034 0.00017 -0.00150
Cs15 -0.00026 -0.00080 0.00191

Cs7 moved by -0.00404 -0.00005 -0.01445
O1 0.00286 0.00031 0.00274
O2 -0.00065 0.00016 -0.00466
O3 -0.00057 -0.00060 0.00338
O4 -0.00123 -0.00527 0.00231
O5 -0.00034 -0.00197 -0.00448
O6 0.00201 -0.00042 0.00067
O7 0.00342 -0.00219 -0.00205
O8 -0.00049 0.00242 0.00099
O9 0.00026 -0.00107 0.00088
O10 0.00107 -0.00041 -0.00080
O11 -0.00056 -0.00011 -0.00069
O12 -0.00228 0.00337 0.00478
O13 -0.00038 0.00062 0.00213
O14 -0.00122 -0.00046 -0.00282
O15 0.00165 0.00044 0.00006
O16 -0.00104 -0.00107 0.00203
O17 -0.00085 0.00044 -0.00110
O18 0.00036 0.00055 0.00046
O19 -0.00035 0.00174 -0.00363
O20 0.00066 0.00249 0.00314
O21 0.00104 -0.00035 0.00205
O22 0.00209 -0.00078 -0.00589
O23 -0.00078 0.00158 0.00063
O24 0.00028 0.00009 0.00059
Na1 0.00097 -0.00190 -0.00016
Na2 0.00294 0.00326 0.00053
Na3 0.00510 -0.00381 -0.00153
P1 -0.00077 0.00114 -0.00418
V1 0.00058 -0.00383 -0.00060
V2 -0.00324 -0.00155 -0.00816
As1 -0.00815 0.00381 0.00590
Nb1 -0.00089 -0.00304 0.00618
Nb2 0.00020 0.00243 -0.01214
Cs1 0.00253 -0.00237 -0.00025
Cs2 -0.00236 -0.00213 -0.00180
Cs3 -0.00011 0.00084 -0.00065
Cs4 0.00248 0.00259 -0.00038
Cs5 -0.00365 0.00336 -0.00050
Cs6 0.00015 -0.00070 -0.00172
Cs7 0.00543 0.00483 0.03016
Cs8 0.00094 -0.00059 -0.00023
Cs9 -0.00271 0.00456 -0.00546
Cs10 -0.00097 0.00019 -0.00106
Cs11 -0.00398 -0.00635 -0.00461
Cs12 -0.00023 0.00025 -0.00066
Cs13 0.00136 -0.00004 -0.00082
Cs14 -0.00047 0.00007 0.00094
Cs15 -0.00009 -0.00055 0.00052

Cs8 moved by 0.01500 0.00000 0.00000
O1 0.00145 0.00031 0.00189
O2 0.00138 0.00043 -0.00144
O3 -0.00239 -0.00121 0.00198
O4 0.00003 -0.00302 0.00076
O5 0.00198 -0.00135 -0.00002
O6 -0.00837 0.00185 -0.00077
O7 0.00215 -0.00191 0.00092
O8 0.00150 0.00090 0.00032
O9 -0.00028 0.00010 0.00051
O10 -0.00187 -0.00112 0.00322
O11 0.00177 0.00078 -0.00128
O12 0.00202 0.00143 0.00115
O13 -0.00070 0.00053 0.00089
O14 -0.00002 0.00058 0.00225
O15 0.00259 -0.00091 -0.00103
O16 -0.00242 -0.00116 0.00054
O17 -0.00217 0.00011 0.00011
O18 0.00237 0.00039 -0.00122
O19 -0.00078 0.00052 0.00016
O20 -0.00522 -0.00002 -0.00141
O21 0.00034 -0.00009 0.00046
O22 0.00070 0.00006 -0.00018
O23 -0.00369 -0.00133 -0.00122
O24 -0.00118 0.00023 -0.00213
Na1 0.00164 -0.00553 0.00546
Na2 -0.00142 -0.00160 -0.00362
Na3 0.00191 0.00270 -0.00098
P1 0.00107 0.00107 -0.00100
V1 -0.00288 -0.00119 0.00133
V2 0.03094 0.00263 -0.00083
As1 -0.00206 0.00336 -0.00219
Nb1 0.00069 -0.00105 -0.00123
Nb2 -0.00111 0.00146 -0.00343
Cs1 0.00080 -0.00072 -0.00133
Cs2 0.00234 -0.00222 0.00195
Cs3 0.00001 0.00540 0.00399
Cs4 0.00006 0.00071 -0.00053
Cs5 0.00306 0.00180 0.00470
Cs6 0.00090 -0.00060 0.00020
Cs7 0.00076 0.00086 -0.00086
Cs8 -0.03285 -0.00500 -0.00052
Cs9 -0.00046 0.00079 -0.00183
Cs10 0.00468 0.00384 -0.00393
Cs11 0.00005 -0.00027 -0.00068
Cs12 0.00139 -0.00091 0.00026
Cs13 0.00088 0.00012 -0.00006
Cs14 -0.00071 0.00016 -0.00031
Cs15 0.00113 -0.00194 0.00098

Cs8 moved by -0.01500 0.00000 0.00000
O1 0.00070 -0.00021 -0.00037
O2 0.00031 0.00019 -0.00038
O3 0.00464 0.00279 -0.00334
O4 -0.00096 -0.00326 0.00069
O5 -0.00166 -0.00133 -0.00084
O6 0.00777 -0.00163 -0.00100
O7 0.00122 -0.00217 0.00090
O8 -0.00221 0.00257 0.00038
O9 -0.00032 0.00003 0.00033
O10 -0.00214 -0.00124 0.00322
O11 -0.00277 0.00031 -0.00066
O12 -0.00339 0.00191 0.00178
O13 -0.00020 0.00012 0.00144
O14 -0.00001 0.00060 0.00218
O15 -0.00045 0.00171 -0.00075
O16 -0.00089 -0.00061 -0.00013
O17 -0.00079 0.00018 0.00128
O18 -0.00241 -0.00002 -0.00191
O19 0.00044 -0.00011 -0.00054
O20 0.00422 0.00290 0.00000
O21 0.00108 0.00029 0.00098
O22 0.00153 0.00079 -0.00118
O23 0.00265 0.00064 -0.00125
O24 0.00120 0.00018 -0.00118
Na1 -0.00037 0.00158 -0.00336
Na2 -0.00088 0.00185 0.00479
Na3 0.00023 -0.00363 0.00496
P1 -0.00128 0.00089 -0.00175
V1 0.00507 -0.00552 0.00082
V2 -0.03304 -0.00323 0.00217
As1 0.00010 0.00405 -0.00232
Nb1 -0.00117 -0.00108 -0.00094
Nb2 0.00191 0.00120 -0.00140
Cs1 0.00081 -0.00071 -0.00173
Cs2 -0.00115 0.00253 -0.00199
Cs3 -0.00108 -0.00352 -0.00209
Cs4 0.00009 0.00068 -0.00079
Cs5 -0.00272 -0.00247 -0.00262
Cs6 -0.00027 -0.00065 -0.00134
Cs7 0.00003 0.00086 -0.00009
Cs8 0.03411 0.00366 0.00224
Cs9 -0.00052 0.00072 -0.00169
Cs10 -0.00622 -0.00385 0.00513
Cs11 0.00000 -0.00023 -0.00050
Cs12 -0.00115 0.00160 0.00173
Cs13 0.00151 -0.00007 -0.00012
Cs14 -0.00010 0.00010 -0.00023
Cs15 -0.00148 0.00058 0.00146

Cs8 moved by 0.00041 0.01499 0.00000
O1 0.00109 0.00059 0.00065
O2 0.00129 0.00094 -0.00062
O3 0.00092 0.00334 -0.00141
O4 -0.00010 -0.00248 -0.00053
O5 0.00045 0.00002 0.00154
O6 0.00048 0.00194 -0.00077
O7 0.00175 -0.00084 0.00054
O8 0.00210 -0.01031 -0.00098
O9 -0.00028 0.00016 0.00041
O10 -0.00196 -0.00103 0.00378
O11 -0.00200 0.00432 0.00349
O12 -0.00097 0.00457 0.00101
O13 -0.00029 0.00013 0.00137
O14 -0.00004 0.00048 0.00213
O15 -0.00112 -0.00219 -0.00108
O16 -0.00183 -0.00138 0.00042
O17 -0.00147 -0.00038 0.00068
O18 -0.00064 -0.00632 -0.00066
O19 0.00003 -0.00025 -0.00085
O20 -0.00034 0.00385 -0.00012
O21 0.00036 -0.00057 0.00053
O22 0.00105 -0.00034 -0.00029
O23 -0.00250 0.00021 -0.00098
O24 -0.00003 -0.00107 -0.00118
Na1 -0.00265 -0.00075 -0.00333
Na2 -0.00284 -0.00089 0.00404
Na3 0.00425 0.00233 -0.00144
P1 0.00015 0.00190 -0.00181
V1 0.00334 0.02220 0.00465
V2 0.00053 -0.00397 0.00054
As1 -0.00184 0.00184 -0.00384
Nb1 -0.00037 -0.00013 -0.00085
Nb2 0.00043 -0.00045 -0.00170
Cs1 0.00080 -0.00081 -0.00144
Cs2 -0.00162 0.00231 -0.00199
Cs3 0.00355 0.00847 0.00606
Cs4 0.00005 0.00079 -0.00062
Cs5 0.00266 -0.00079 0.00336
Cs6 0.00044 -0.00101 -0.00045
Cs7 0.00049 0.00062 -0.00056
Cs8 -0.00461 -0.03065 -0.00575
Cs9 -0.00044 0.00085 -0.00169
Cs10 0.00324 0.00050 -0.00228
Cs11 0.00005 -0.00035 -0.00060
Cs12 -0.00096 0.00205 0.00174
Cs13 0.00121 0.00055 -0.00059
Cs14 -0.00037 0.00095 0.00025
Cs15 -0.00145 0.00104 0.00124

Cs8 moved by -0.00041 -0.01499 0.00000
O1 0.00108 -0.00048 0.00089
O2 0.00041 -0.00032 -0.00121
O3 0.00100 -0.00174 0.00001
O4 -0.00082 -0.00378 0.00196
O5 -0.00014 -0.00268 -0.00238
O6 -0.00050 -0.00177 -0.00098
O7 0.00162 -0.00325 0.00130
O8 -0.00282 0.01387 0.00169
O9 -0.00032 -0.00003 0.00044
O10 -0.00206 -0.00133 0.00267
O11 0.00103 -0.00379 -0.00571
O12 -0.00042 -0.00125 0.00195
O13 -0.00061 0.00051 0.00097
O14 0.00001 0.00070 0.00230
O15 0.00340 0.00300 -0.00069
O16 -0.00148 -0.00040 0.00000
O17 -0.00147 0.00067 0.00071
O18 0.00059 0.00667 -0.00257
O19 -0.00037 0.00065 0.00047
O20 -0.00087 -0.00097 -0.00134
O21 0.00106 0.00077 0.00091
O22 0.00117 0.00118 -0.00107
O23 0.00144 -0.00073 -0.00149
O24 0.00004 0.00148 -0.00213
Na1 0.00401 -0.00313 0.00544
Na2 0.00060 0.00119 -0.00287
Na3 -0.00201 -0.00330 0.00540
P1 -0.00034 0.00007 -0.00094
V1 -0.00134 -0.02941 -0.00256
V2 -0.00294 0.00316 0.00088
As1 -0.00015 0.00558 -0.00070
Nb1 -0.00011 -0.00199 -0.00132
Nb2 0.00034 0.00308 -0.00314
Cs1 0.00081 -0.00062 -0.00163
Cs2 0.00274 -0.00205 0.00196
Cs3 -0.00444 -0.00649 -0.00402
Cs4 0.00010 0.00059 -0.00070
Cs5 -0.00235 0.00021 -0.00122
Cs6 0.00018 -0.00024 -0.00071
Cs7 0.00030 0.00109 -0.00037
Cs8 0.00588 0.03011 0.00778
Cs9 -0.00053 0.00066 -0.00183
Cs10 -0.00475 -0.00036 0.00339
Cs11 0.00000 -0.00014 -0.00059
Cs12 0.00117 -0.00140 0.00024
Cs13 0.00118 -0.00051 0.00043
Cs14 -0.00045 -0.00071 -0.00083
Cs15 0.00113 -0.00239 0.00121

Cs8 moved by 0.00404 0.00005 0.01445
O1 0.00392 0.00019 -0.00002
O2 -0.00047 0.00043 -0.00319
O3 -0.00212 -0.00188 0.00691
O4 -0.00064 -0.00585 -0.00067
O5 0.00010 -0.00060 -0.00485
O6 -0.00252 0.00056 0.00190
O7 0.00146 -0.00322 -0.00187
O8 0.00020 0.00227 0.00272
O9 -0.00117 0.00129 -0.00456
O10 -0.00156 -0.00052 -0.00033
O11 -0.00169 0.00020 0.00612
O12 0.00276 -0.00120 0.00100
O13 -0.00076 0.00068 0.00027
O14 -0.00033 0.00041 -0.00030
O15 0.00020 -0.00016 0.00079
O16 -0.00196 -0.00077 -0.00033
O17 -0.00212 0.00006 -0.00047
O18 0.00258 0.00311 0.00577
O19 0.00002 -0.00062 -0.00103
O20 0.00154 0.00273 0.00452
O21 0.00052 0.00016 -0.00001
O22 0.00147 0.00095 -0.00109
O23 -0.00151 -0.00040 0.00065
O24 -0.00040 0.00033 -0.00183
Na1 0.00514 -0.00778 0.00481
Na2 -0.00559 0.00336 0.00548
Na3 -0.00203 -0.00304 0.00213
P1 0.00043 0.00068 -0.00069
V1 0.00126 0.00066 -0.00863
V2 0.00734 0.00052 -0.00932
As1 0.00095 0.00456 0.00584
Nb1 0.00009 -0.00072 0.00137
Nb2 -0.00400 0.00521 0.00880
Cs1 0.00128 -0.00084 0.00019
Cs2 0.00330 -0.00262 0.00081
Cs3 0.00277 0.00785 0.00249
Cs4 0.00042 0.00066 0.00090
Cs5 0.00463 0.00222 0.00407
Cs6 0.00115 -0.00044 0.00062
Cs7 0.00009 0.00089 0.00066
Cs8 -0.00981 -0.00826 -0.03011
Cs9 -0.00073 0.00078 -0.00053
Cs10 -0.00371 -0.00191 -0.00036
Cs11 -0.00031 -0.00033 0.00090
Cs12 -0.00049 0.00112 -0.00018
Cs13 0.00096 -0.00034 0.00066
Cs14 -0.00050 0.00017 0.00033
Cs15 -0.00017 -0.00059 -0.00035

Cs8 moved by -0.00404 -0.00005 -0.01445
O1 -0.00169 -0.00008 0.00156
O2 0.00218 0.00018 0.00137
O3 0.00413 0.00345 -0.00818
O4 -0.00029 -0.00048 0.00210
O5 0.00021 -0.00207 0.00387
O6 0.00239 -0.00038 -0.00364
O7 0.00191 -0.00085 0.00373
O8 -0.00092 0.00125 -0.00202
O9 0.00056 -0.00114 0.00535
O10 -0.00245 -0.00185 0.00677
O11 0.00071 0.00071 -0.00816
O12 -0.00407 0.00441 0.00238
O13 -0.00015 -0.00002 0.00207
O14 0.00030 0.00077 0.00470
O15 0.00199 0.00095 -0.00258
O16 -0.00135 -0.00100 0.00077
O17 -0.00083 0.00024 0.00185
O18 -0.00261 -0.00272 -0.00885
O19 -0.00036 0.00102 0.00064
O20 -0.00269 0.00016 -0.00597
O21 0.00090 0.00003 0.00146
O22 0.00076 -0.00010 -0.00029
O23 0.00047 -0.00019 -0.00310
O24 0.00040 0.00009 -0.00146
Na1 -0.00373 0.00374 -0.00269
Na2 0.00342 -0.00316 -0.00434
Na3 0.00422 0.00208 0.00191
P1 -0.00061 0.00128 -0.00210
V1 0.00086 -0.00743 0.01079
V2 -0.00971 -0.00125 0.01062
As1 -0.00293 0.00288 -0.01044
Nb1 -0.00057 -0.00141 -0.00351
Nb2 0.00467 -0.00248 -0.01341
Cs1 0.00033 -0.00060 -0.00325
Cs2 -0.00216 0.00292 -0.00080
Cs3 -0.00373 -0.00587 -0.00061
Cs4 -0.00026 0.00072 -0.00221
Cs5 -0.00439 -0.00289 -0.00196
Cs6 -0.00050 -0.00080 -0.00177
Cs7 0.00070 0.00083 -0.00158
Cs8 0.01091 0.00722 0.03147
Cs9 -0.00025 0.00074 -0.00299
Cs10 0.00224 0.00202 0.00138
Cs11 0.00035 -0.00017 -0.00208
Cs12 0.00072 -0.00046 0.00212
Cs13 0.00143 0.00037 -0.00084
Cs14 -0.00031 0.00008 -0.00088
Cs15 -0.00018 -0.00076 0.00279

Cs9 moved by 0.01500 0.00000 0.00000
O1 0.00644 -0.00035 0.00036
O2 -0.00100 -0.00013 -0.00004
O3 0.00103 0.00092 -0.00162
O4 0.00093 -0.00103 0.00017
O5 0.00044 -0.00154 0.00161
O6 0.00009 0.00009 -0.00095
O7 0.00145 -0.00339 0.00154
O8 -0.00041 0.00193 0.00038
O9 -0.00173 0.00200 0.00053
O10 0.00394 0.00495 -0.00242
O11 -0.00051 0.00055 -0.00066
O12 -0.00259 0.00280 0.00348
O13 -0.00132 0.00266 0.00067
O14 0.00660 0.00674 0.00372
O15 0.00111 0.00040 -0.00098
O16 0.00369 -0.00128 0.00152
O17 -0.00482 0.00026 0.00042
O18 -0.00011 0.00036 -0.00094
O19 0.00062 -0.00173 -0.00121
O20 -0.00063 0.00130 -0.00125
O21 0.00562 -0.00044 0.00270
O22 0.00195 0.00122 -0.00313
O23 -0.00050 -0.00014 -0.00143
O24 0.00035 0.00157 -0.00441
Na1 0.00142 -0.00205 0.00122
Na2 -0.00163 0.00034 0.00063
Na3 0.00065 -0.00070 0.00214
P1 -0.00073 -0.01090 0.00787
V1 0.00103 -0.00351 0.00072
V2 -0.00130 -0.00054 0.00140
As1 0.00255 0.00799 -0.00840
Nb1 0.00340 0.00211 0.00731
Nb2 0.00344 -0.01131 -0.01107
Cs1 0.00211 -0.00069 -0.00167
Cs2 0.00095 -0.00010 0.00008
Cs3 0.00048 0.00112 0.00130
Cs4 0.00901 0.00004 -0.00106
Cs5 0.00053 -0.00010 0.00117
Cs6 0.00300 0.00337 0.00232
Cs7 0.00060 -0.00099 0.00177
Cs8 0.00070 -0.00060 0.00063
Cs9 -0.04623 -0.00493 -0.00221
Cs10 -0.00127 -0.00015 0.00058
Cs11 -0.00201 0.00090 -0.00075
Cs12 -0.00119 0.00054 0.00088
Cs13 0.00469 0.00359 -0.00306
Cs14 -0.00067 -0.00056 -0.00156
Cs15 -0.00017 -0.00066 0.00174

Cs9 moved by -0.01500 0.00000 0.00000
O1 -0.00420 0.00043 0.00115
O2 0.00269 0.00077 -0.00180
O3 0.00086 0.00067 0.00023
O4 -0.00163 -0.00529 0.00110
O5 -0.00013 -0.00114 -0.00244
O6 -0.00012 0.00009 -0.00079
O7 0.00192 -0.00070 0.00031
O8 -0.00030 0.00154 0.00033
O9 0.00118 -0.00186 0.00029
O10 -0.00811 -0.00759 0.00913
O11 -0.00048 0.00057 -0.00128
O12 0.00122 0.00052 -0.00057
O13 0.00040 -0.00202 0.00169
O14 -0.00636 -0.00521 0.00093
O15 0.00111 0.00039 -0.00079
O16 -0.00704 -0.00052 -0.00110
O17 0.00186 0.00002 0.00095
O18 0.00006 0.00006 -0.00220
O19 -0.00096 0.00212 0.00082
O20 -0.00059 0.00158 -0.00018
O21 -0.00462 0.00081 -0.00156
O22 0.00029 -0.00037 0.00175
O23 -0.00054 -0.00047 -0.00104
O24 -0.00036 -0.00117 0.00110
Na1 -0.00009 -0.00188 0.00086
Na2 -0.00062 -0.00009 0.00054
Na3 0.00153 -0.00026 0.00186
P1 0.00064 0.01298 -0.01073
V1 0.00106 -0.00331 0.00145
V2 -0.00106 -0.00019 -0.00001
As1 -0.00451 -0.00063 0.00388
Nb1 -0.00388 -0.00419 -0.00939
Nb2 -0.00279 0.01386 0.00621
Cs1 -0.00050 -0.00074 -0.00139
Cs2 0.00023 0.00037 -0.00007
Cs3 -0.00150 0.00072 0.00056
Cs4 -0.00887 0.00132 -0.00020
Cs5 -0.00019 -0.00051 0.00098
Cs6 -0.00239 -0.00469 -0.00353
Cs7 0.00018 0.00269 -0.00268
Cs8 0.00064 -0.00069 0.00114
Cs9 0.04530 0.00639 -0.00119
Cs10 -0.00020 0.00025 0.00050
Cs11 0.00206 -0.00141 -0.00045
Cs12 0.00142 0.00012 0.00112
Cs13 -0.00228 -0.00348 0.00283
Cs14 -0.00013 0.00081 0.00100
Cs15 -0.00017 -0.00070 0.00071

Cs9 moved by 0.00041 0.01499 0.00000
O1 0.00316 0.00101 0.00112
O2 -0.00095 -0.00032 0.00039
O3 0.00113 0.00060 -0.00131
O4 -0.00037 0.00235 0.00080
O5 0.00013 -0.00152 0.00244
O6 0.00021 -0.00005 -0.00069
O7 0.00151 -0.00509 0.00165
O8 -0.00038 0.00209 0.00048
O9 0.00170 -0.00227 -0.00021
O10 0.00298 0.00485 -0.00214
O11 -0.00051 0.00010 -0.00076
O12 0.00048 -0.00082 -0.00085
O13 0.00231 -0.00260 0.00146
O14 0.00615 0.00840 0.00346
O15 0.00113 0.00039 -0.00073
O16 -0.00240 0.00810 -0.00623
O17 -0.00348 0.00026 0.00037
O18 0.00013 0.00013 -0.00069
O19 0.00031 -0.00249 -0.00105
O20 -0.00036 0.00133 -0.00008
O21 0.00230 0.00522 -0.00044
O22 0.00170 0.00281 -0.00226
O23 -0.00057 0.00029 -0.00114
O24 0.00190 -0.00002 0.00146
Na1 0.00041 -0.00098 0.00080
Na2 -0.00141 0.00081 0.00032
Na3 0.00083 -0.00102 0.00171
P1 -0.01390 0.00521 -0.01086
V1 0.00099 -0.00349 0.00049
V2 -0.00159 -0.00094 0.00058
As1 0.00351 0.00963 -0.01056
Nb1 0.00299 0.00056 0.00692
Nb2 -0.01222 0.00678 0.00736
Cs1 0.00078 0.00087 -0.00112
Cs2 0.00077 -0.00038 -0.00025
Cs3 -0.00078 0.00015 0.00075
Cs4 0.00135 -0.00183 -0.00019
Cs5 0.00035 0.00023 0.00086
Cs6 0.00414 0.00242 0.00248
Cs7 -0.00155 0.00223 -0.00374
Cs8 0.00071 -0.00055 0.00089
Cs9 -0.00740 -0.05300 0.00804
Cs10 -0.00036 0.00148 0.00010
Cs11 -0.00033 0.00893 0.00075
Cs12 0.00030 -0.00143 0.00051
Cs13 0.00540 0.00223 -0.00271
Cs14 -0.00102 -0.00005 0.00079
Cs15 -0.00019 -0.00062 0.00106

Cs9 moved by -0.00041 -0.01499 0.00000
O1 -0.00096 -0.00114 0.00024
O2 0.00265 0.00093 -0.00221
O3 0.00077 0.00100 -0.00008
O4 -0.00053 -0.00870 0.00061
O5 0.00018 -0.00117 -0.00328
O6 -0.00024 0.00023 -0.00105
O7 0.00188 0.00101 0.00017
O8 -0.00034 0.00138 0.00023
O9 -0.00231 0.00236 0.00104
O10 -0.00730 -0.00749 0.00893
O11 -0.00049 0.00104 -0.00119
O12 -0.00185 0.00415 0.00376
O13 -0.00319 0.00327 0.00091
O14 -0.00579 -0.00693 0.00122
O15 0.00108 0.00040 -0.00104
O16 -0.00104 -0.00936 0.00615
O17 0.00053 0.00003 0.00102
O18 -0.00017 0.00030 -0.00245
O19 -0.00066 0.00291 0.00065
O20 -0.00087 0.00156 -0.00136
O21 -0.00089 -0.00493 0.00182
O22 0.00053 -0.00196 0.00090
O23 -0.00048 -0.00089 -0.00133
O24 -0.00188 0.00044 -0.00477
Na1 0.00091 -0.00294 0.00128
Na2 -0.00083 -0.00056 0.00085
Na3 0.00135 0.00006 0.00229
P1 0.01353 -0.00333 0.00796
V1 0.00110 -0.00333 0.00167
V2 -0.00077 0.00022 0.00080
As1 -0.00556 -0.00223 0.00610
Nb1 -0.00345 -0.00271 -0.00906
Nb2 0.01312 -0.00403 -0.01226
Cs1 0.00083 -0.00231 -0.00194
Cs2 0.00040 0.00065 0.00025
Cs3 -0.00024 0.00169 0.00113
Cs4 -0.00119 0.00323 -0.00113
Cs5 -0.00001 -0.00084 0.00129
Cs6 -0.00359 -0.00369 -0.00368
Cs7 0.00236 -0.00050 0.00285
Cs8 0.00064 -0.00074 0.00088
Cs9 0.00643 0.05423 -0.01126
Cs10 -0.00110 -0.00137 0.00097
Cs11 0.00038 -0.00939 -0.00191
Cs12 -0.00007 0.00209 0.00149
Cs13 -0.00294 -0.00219 0.00251
Cs14 0.00020 0.00029 -0.00135
Cs15 -0.00015 -0.00074 0.00139

Cs9 moved by 0.00404 0.00005 0.01445
O1 0.00315 0.00023 0.00387
O2 0.00176 0.00068 -0.00141
O3 0.00141 0.00134 -0.00290
O4 -0.00017 -0.00372 0.00360
O5 0.00063 -0.00066 -0.00251
O6 -0.00022 0.00005 -0.00225
O7 0.00213 -0.00106 0.00079
O8 -0.00020 0.00131 -0.00128
O9 -0.00040 0.00006 0.00686
O10 -0.00554 -0.00549 0.00863
O11 -0.00001 0.00124 -0.00332
O12 -0.00059 0.00126 0.00050
O13 -0.00285 0.00377 0.00227
O14 0.00561 0.00572 0.00763
O15 0.00162 0.00065 -0.00233
O16 0.00168 -0.00595 0.00677
O17 -0.00371 -0.00013 0.00026
O18 -0.00054 -0.00002 -0.00392
O19 0.00010 -0.00157 -0.00158
O20 -0.00148 0.00083 -0.00360
O21 0.00208 -0.00196 0.00507
O22 -0.00060 -0.00048 -0.00484
O23 -0.00070 -0.00063 -0.00275
O24 -0.00137 0.00164 -0.00525
Na1 0.00102 -0.00213 0.00193
Na2 -0.00124 0.00010 0.00177
Na3 0.00106 -0.00076 0.00371
P1 0.00923 -0.01131 0.00773
V1 0.00040 -0.00353 0.00421
V2 -0.00072 0.00005 0.00393
As1 -0.00407 0.00023 0.00164
Nb1 0.00583 0.00461 0.00553
Nb2 -0.00730 0.00803 -0.00640
Cs1 0.00097 -0.00069 -0.00355
Cs2 0.00065 0.00004 0.00164
Cs3 -0.00006 0.00104 0.00257
Cs4 0.00228 0.00075 -0.00397
Cs5 0.00028 -0.00022 0.00233
Cs6 0.00336 0.00281 0.00005
Cs7 0.00325 -0.00326 0.00306
Cs8 0.00062 -0.00057 0.00206
Cs9 -0.01322 0.00806 -0.04526
Cs10 -0.00106 -0.00040 0.00194
Cs11 -0.00057 -0.00043 -0.00408
Cs12 -0.00008 0.00045 0.00679
Cs13 -0.00038 -0.00122 -0.00140
Cs14 -0.00206 0.00192 0.00248
Cs15 0.00000 -0.00073 0.00297

Cs9 moved by -0.00404 -0.00005 -0.01445
O1 -0.00092 -0.00026 -0.00247
O2 -0.00008 -0.00006 -0.00040
O3 0.00049 0.00026 0.00150
O4 -0.00071 -0.00259 -0.00223
O5 -0.00030 -0.00201 0.00170
O6 0.00019 0.00013 0.00052
O7 0.00124 -0.00303 0.00107
O8 -0.00052 0.00216 0.00198
O9 -0.00018 0.00005 -0.00602
O10 0.00138 0.00299 -0.00210
O11 -0.00099 -0.00011 0.00138
O12 -0.00076 0.00204 0.00237
O13 0.00196 -0.00315 0.00006
O14 -0.00536 -0.00425 -0.00302
O15 0.00059 0.00014 0.00056
O16 -0.00510 0.00451 -0.00657
O17 0.00074 0.00042 0.00113
O18 0.00049 0.00044 0.00076
O19 -0.00045 0.00197 0.00119
O20 0.00026 0.00206 0.00216
O21 -0.00094 0.00234 -0.00385
O22 0.00279 0.00130 0.00342
O23 -0.00035 0.00003 0.00029
O24 0.00140 -0.00124 0.00194
Na1 0.00030 -0.00179 0.00015
Na2 -0.00100 0.00015 -0.00061
Na3 0.00112 -0.00021 0.00030
P1 -0.00958 0.01349 -0.01057
V1 0.00170 -0.00328 -0.00204
V2 -0.00165 -0.00078 -0.00254
As1 0.00207 0.00717 -0.00625
Nb1 -0.00620 -0.00662 -0.00765
Nb2 0.00801 -0.00530 0.00173
Cs1 0.00064 -0.00074 0.00048
Cs2 0.00053 0.00023 -0.00165
Cs3 -0.00097 0.00080 -0.00069
Cs4 -0.00210 0.00063 0.00264
Cs5 0.00006 -0.00039 -0.00019
Cs6 -0.00277 -0.00412 -0.00120
Cs7 -0.00239 0.00488 -0.00391
Cs8 0.00073 -0.00072 -0.00029
Cs9 0.01246 -0.00717 0.04212
Cs10 -0.00041 0.00051 -0.00086
Cs11 0.00062 -0.00007 0.00288
Cs12 0.00033 0.00021 -0.00490
Cs13 0.00277 0.00125 0.00125
Cs14 0.00121 -0.00165 -0.00301
Cs15 -0.00034 -0.00062 -0.00053

Cs10 moved by 0.01500 0.00000 0.00000
O1 0.00569 -0.00041 0.00029
O2 0.00088 0.00030 -0.00082
O3 0.00082 0.00394 -0.00357
O4 -0.00092 -0.00433 0.00069
O5 0.00008 -0.00131 0.00003
O6 0.00601 -0.00124 -0.00055
O7 0.00170 -0.00211 0.00113
O8 -0.00167 0.00389 0.00120
O9 -0.00083 0.00025 -0.00156
O10 -0.00202 -0.00120 0.00361
O11 -0.00193 0.00004 0.00110
O12 -0.00279 -0.00132 -0.00164
O13 -0.00301 -0.00013 0.00461
O14 0.00013 0.00065 0.00164
O15 0.00492 0.00116 -0.00009
O16 0.00244 0.00014 0.00027
O17 -0.00128 0.00013 0.00077
O18 -0.00095 0.00250 0.00088
O19 -0.00015 0.00005 -0.00050
O20 -0.00212 0.00132 -0.00280
O21 -0.00008 -0.00199 0.00266
O22 0.00108 0.00049 -0.00111
O23 -0.00092 0.00151 -0.00158
O24 0.00410 0.00104 -0.00146
Na1 0.00790 -0.00211 0.00083
Na2 -0.00051 0.00026 0.00051
Na3 0.00184 -0.00061 0.00203
P1 0.00370 0.00945 -0.01303
V1 0.00404 -0.01010 -0.00863
V2 -0.00093 -0.00945 0.01183
As1 -0.00107 0.00375 -0.00274
Nb1 -0.00042 -0.00101 -0.00060
Nb2 0.00070 0.00907 0.00625
Cs1 0.00119 -0.00087 -0.00167
Cs2 -0.00008 -0.00022 0.00001
Cs3 0.00129 0.00089 0.00108
Cs4 0.00043 0.00074 -0.00071
Cs5 -0.00071 0.00007 0.00084
Cs6 0.00201 -0.00298 -0.00305
Cs7 0.00034 0.00086 -0.00020
Cs8 0.00617 0.00326 -0.00380
Cs9 -0.00102 0.00114 -0.00195
Cs10 -0.03805 -0.00312 0.00026
Cs11 -0.00061 -0.00052 -0.00090
Cs12 -0.00204 0.00104 0.00107
Cs13 0.00495 -0.00413 0.00549
Cs14 -0.00033 0.00004 -0.00064
Cs15 0.00205 0.00114 0.00453

Cs10 moved by -0.01500 0.00000 0.00000
O1 -0.00343 0.00050 0.00124
O2 0.00083 0.00031 -0.00101
O3 0.00080 -0.00221 0.00212
O4 -0.00001 -0.00196 0.00075
O5 0.00024 -0.00137 -0.00086
O6 -0.00608 0.00139 -0.00115
O7 0.00168 -0.00197 0.00071
O8 0.00095 -0.00040 -0.00049
O9 0.00023 -0.00011 0.00239
O10 -0.00199 -0.00116 0.00284
O11 0.00094 0.00109 -0.00303
O12 0.00158 0.00465 0.00454
O13 0.00211 0.00080 -0.00232
O14 -0.00016 0.00053 0.00278
O15 -0.00265 -0.00035 -0.00165
O16 -0.00576 -0.00192 0.00012
O17 -0.00168 0.00016 0.00061
O18 0.00111 -0.00214 -0.00405
O19 -0.00020 0.00035 0.00012
O20 0.00089 0.00155 0.00136
O21 0.00150 0.00220 -0.00121
O22 0.00114 0.00035 -0.00025
O23 -0.00013 -0.00210 -0.00088
O24 -0.00444 -0.00090 -0.00174
Na1 -0.00663 -0.00182 0.00127
Na2 -0.00174 -0.00001 0.00066
Na3 0.00035 -0.00036 0.00196
P1 -0.00389 -0.00763 0.01038
V1 -0.00196 0.00319 0.01066
V2 -0.00136 0.00881 -0.01054
As1 -0.00092 0.00365 -0.00181
Nb1 -0.00006 -0.00112 -0.00156
Nb2 -0.00005 -0.00631 -0.01094
Cs1 0.00042 -0.00057 -0.00139
Cs2 0.00125 0.00048 -0.00001
Cs3 -0.00231 0.00095 0.00079
Cs4 -0.00028 0.00064 -0.00061
Cs5 0.00104 -0.00068 0.00132
Cs6 -0.00138 0.00176 0.00193
Cs7 0.00046 0.00086 -0.00073
Cs8 -0.00473 -0.00444 0.00545
Cs9 0.00004 0.00037 -0.00157
Cs10 0.03672 0.00348 0.00080
Cs11 0.00066 0.00002 -0.00030
Cs12 0.00228 -0.00037 0.00090
Cs13 -0.00250 0.00408 -0.00554
Cs14 -0.00048 0.00021 0.00008
Cs15 -0.00240 -0.00253 -0.00213

Cs10 moved by 0.00041 0.01499 0.00000
O1 0.00031 0.00444 0.00305
O2 0.00086 0.00038 -0.00087
O3 0.00415 0.00246 -0.00071
O4 -0.00114 -0.00766 0.00098
O5 0.00036 -0.00144 0.00001
O6 -0.00023 0.00626 -0.00560
O7 0.00166 -0.00170 0.00093
O8 0.00077 -0.00152 -0.00064
O9 -0.00091 0.00091 -0.00238
O10 -0.00208 -0.00124 0.00318
O11 0.00047 0.00345 -0.00311
O12 -0.00358 0.00380 0.00064
O13 -0.00278 0.00327 0.00340
O14 0.00000 0.00049 0.00285
O15 0.00230 0.00202 -0.00087
O16 -0.00068 0.00152 -0.00085
O17 -0.00141 0.00013 0.00066
O18 0.00213 0.00131 -0.00198
O19 -0.00013 0.00069 -0.00025
O20 0.00084 0.00263 0.00246
O21 -0.00123 -0.00299 0.00271
O22 0.00118 -0.00005 -0.00076
O23 0.00017 -0.00574 -0.00111
O24 0.00066 0.00209 -0.00191
Na1 0.00118 -0.00479 0.00112
Na2 -0.00147 -0.00063 0.00040
Na3 0.00062 0.00042 0.00175
P1 0.01097 0.00570 -0.01162
V1 -0.00721 -0.00028 0.00878
V2 -0.01233 0.00911 -0.01010
As1 -0.00113 0.00320 -0.00255
Nb1 -0.00035 -0.00111 -0.00120
Nb2 0.00944 0.00854 0.00705
Cs1 0.00102 -0.00126 -0.00164
Cs2 0.00108 0.00139 -0.00014
Cs3 -0.00046 0.00313 0.00109
Cs4 0.00023 0.00125 -0.00070
Cs5 0.00065 -0.00180 0.00073
Cs6 -0.00219 0.00012 0.00180
Cs7 0.00038 0.00094 -0.00060
Cs8 0.00468 -0.00023 -0.00237
Cs9 -0.00070 0.00220 -0.00218
Cs10 -0.00492 -0.04987 0.01009
Cs11 -0.00023 -0.00156 -0.00079
Cs12 0.00012 0.01087 0.00120
Cs13 -0.00257 0.00122 -0.00391
Cs14 -0.00038 0.00026 0.00009
Cs15 0.00188 -0.00032 0.00389

Cs10 moved by -0.00041 -0.01499 0.00000
O1 0.00193 -0.00403 -0.00120
O2 0.00085 0.00023 -0.00096
O3 -0.00227 -0.00077 -0.00074
O4 0.00020 0.00138 0.00044
O5 -0.00004 -0.00124 -0.00085
O6 0.00009 -0.00578 0.00349
O7 0.00172 -0.00237 0.00091
O8 -0.00148 0.00497 0.00135
O9 0.00030 -0.00077 0.00320
O10 -0.00193 -0.00112 0.00327
O11 -0.00146 -0.00233 0.00116
O12 0.00223 -0.00040 0.00230
O13 0.00188 -0.00265 -0.00107
O14 -0.00003 0.00069 0.00158
O15 -0.00003 -0.00138 -0.00105
O16 -0.00273 -0.00345 0.00145
O17 -0.00154 0.00017 0.00073
O18 -0.00215 -0.00097 -0.00121
O19 -0.00021 -0.00028 -0.00014
O20 -0.00206 0.00026 -0.00388
O21 0.00266 0.00318 -0.00128
O22 0.00104 0.00089 -0.00061
O23 -0.00120 0.00515 -0.00134
O24 -0.00083 -0.00183 -0.00132
Na1 0.00015 0.00087 0.00096
Na2 -0.00078 0.00088 0.00077
Na3 0.00156 -0.00138 0.00225
P1 -0.01128 -0.00373 0.00897
V1 0.00937 -0.00650 -0.00666
V2 0.00981 -0.00981 0.01133
As1 -0.00086 0.00421 -0.00200
Nb1 -0.00013 -0.00102 -0.00096
Nb2 -0.00859 -0.00586 -0.01171
Cs1 0.00059 -0.00017 -0.00143
Cs2 0.00010 -0.00112 0.00013
Cs3 -0.00057 -0.00129 0.00079
Cs4 -0.00008 0.00013 -0.00061
Cs5 -0.00030 0.00118 0.00144
Cs6 0.00279 -0.00139 -0.00294
Cs7 0.00041 0.00077 -0.00034
Cs8 -0.00330 -0.00109 0.00412
Cs9 -0.00027 -0.00068 -0.00133
Cs10 0.00373 0.04982 -0.00902
Cs11 0.00028 0.00106 -0.00041
Cs12 0.00010 -0.01035 0.00077
Cs13 0.00499 -0.00114 0.00376
Cs14 -0.00044 -0.00001 -0.00064
Cs15 -0.00224 -0.00101 -0.00146

Cs10 moved by 0.00404 0.00005 0.01445
O1 0.00096 0.00198 0.00530
O2 0.00120 0.00049 -0.00271
O3 -0.00224 0.00137 0.00474
O4 -0.00137 -0.00536 0.00158
O5 -0.00017 -0.00162 -0.00239
O6 0.00048 -0.00484 0.00624
O7 0.00214 -0.00216 -0.00104
O8 0.00004 0.00035 0.00008
O9 -0.00139 0.00010 -0.00297
O10 -0.00136 -0.00088 0.00103
O11 0.00009 0.00041 -0.00222
O12 -0.00445 0.00113 0.00523
O13 0.00179 0.00113 0.00175
O14 -0.00067 0.00067 -0.00161
O15 0.00396 0.00130 0.00249
O16 -0.00089 -0.00297 0.00645
O17 -0.00203 0.00003 -0.00090
O18 0.00205 0.00093 0.00506
O19 -0.00025 -0.00056 -0.00206
O20 -0.00226 0.00157 -0.00371
O21 0.00219 0.00152 0.00176
O22 0.00152 0.00105 -0.00249
O23 -0.00114 0.00306 -0.00076
O24 0.00287 0.00084 0.00486
Na1 0.00241 -0.00190 -0.00208
Na2 -0.00090 0.00007 0.00187
Na3 0.00139 -0.00061 0.00302
P1 -0.01066 -0.00532 -0.00597
V1 -0.00814 0.00028 0.00086
V2 0.01056 -0.01195 0.00728
As1 -0.00146 0.00385 0.00106
Nb1 -0.00006 -0.00096 0.00323
Nb2 0.01037 0.01106 0.00481
Cs1 0.00102 -0.00082 0.00018
Cs2 0.00035 -0.00002 0.00135
Cs3 0.00012 0.00081 -0.00175
Cs4 0.00024 0.00067 0.00063
Cs5 -0.00022 -0.00024 0.00544
Cs6 -0.00205 0.00098 -0.00111
Cs7 0.00044 0.00091 0.00119
Cs8 -0.00221 -0.00222 0.00001
Cs9 -0.00060 0.00045 -0.00042
Cs10 -0.01108 0.00795 -0.05234
Cs11 -0.00025 -0.00008 0.00348
Cs12 -0.00057 0.00041 -0.00294
Cs13 0.00753 -0.00501 0.00419
Cs14 -0.00049 0.00027 0.00097
Cs15 0.00322 0.00186 0.00338

Cs10 moved by -0.00404 -0.00005 -0.01445
O1 0.00128 -0.00157 -0.00350
O2 0.00051 0.00012 0.00089
O3 0.00411 0.00029 -0.00621
O4 0.00044 -0.00096 -0.00012
O5 0.00048 -0.00107 0.00155
O6 -0.00059 0.00548 -0.00835
O7 0.00123 -0.00192 0.00287
O8 -0.00075 0.00311 0.00062
O9 0.00078 0.00003 0.00380
O10 -0.00265 -0.00149 0.00542
O11 -0.00108 0.00074 0.00025
O12 0.00311 0.00223 -0.00226
O13 -0.00268 -0.00047 0.00063
O14 0.00064 0.00051 0.00603
O15 -0.00167 -0.00072 -0.00449
O16 -0.00252 0.00096 -0.00577
O17 -0.00092 0.00027 0.00229
O18 -0.00209 -0.00053 -0.00824
O19 -0.00010 0.00097 0.00168
O20 0.00105 0.00129 0.00227
O21 -0.00078 -0.00133 -0.00030
O22 0.00071 -0.00020 0.00111
O23 0.00009 -0.00368 -0.00171
O24 -0.00286 -0.00044 -0.00812
Na1 -0.00106 -0.00203 0.00416
Na2 -0.00135 0.00018 -0.00069
Na3 0.00079 -0.00035 0.00099
P1 0.01042 0.00726 0.00307
V1 0.01026 -0.00712 0.00137
V2 -0.01308 0.01144 -0.00594
As1 -0.00052 0.00357 -0.00561
Nb1 -0.00042 -0.00118 -0.00539
Nb2 -0.00950 -0.00819 -0.00953
Cs1 0.00059 -0.00062 -0.00324
Cs2 0.00083 0.00029 -0.00134
Cs3 -0.00114 0.00104 0.00362
Cs4 -0.00008 0.00072 -0.00195
Cs5 0.00057 -0.00037 -0.00334
Cs6 0.00267 -0.00223 -0.00006
Cs7 0.00035 0.00081 -0.00212
Cs8 0.00355 0.00093 0.00180
Cs9 -0.00038 0.00107 -0.00310
Cs10 0.00959 -0.00839 0.05342
Cs11 0.00029 -0.00041 -0.00463
Cs12 0.00080 0.00030 0.00491
Cs13 -0.00496 0.00491 -0.00426
Cs14 -0.00032 -0.00002 -0.00152
Cs15 -0.00364 -0.00327 -0.00096

Cs11 moved by 0.01500 0.00000 0.00000
O1 0.00596 -0.00056 0.00187
O2 -0.00155 0.00120 -0.00032
O3 0.00103 0.00091 -0.00138
O4 -0.00105 -0.00448 0.00111
O5 0.00074 -0.00023 0.00148
O6 0.00001 0.00008 -0.00080
O7 0.00426 -0.00246 -0.00172
O8 -0.00038 0.00191 0.00059
O9 0.00034 -0.00016 0.00149
O10 -0.00099 0.00045 0.00385
O11 -0.00052 0.00035 -0.00038
O12 -0.00238 0.00199 0.00309
O13 -0.00207 -0.00144 -0.00150
O14 0.00215 -0.00010 0.00149
O15 0.00101 0.00040 -0.00084
O16 0.00161 -0.00059 0.00076
O17 -0.00449 0.00018 0.00048
O18 -0.00003 0.00034 -0.00078
O19 0.00039 0.00029 -0.00333
O20 -0.00056 0.00132 -0.00118
O21 0.00052 -0.00131 0.00024
O22 0.00215 0.00141 -0.00184
O23 -0.00055 -0.00019 -0.00129
O24 0.00035 -0.00050 -0.00360
Na1 0.00138 -0.00208 0.00138
Na2 -0.00217 0.00034 0.00020
Na3 0.00063 -0.00060 0.00204
P1 -0.00096 0.00646 0.00429
V1 0.00110 -0.00346 0.00045
V2 -0.00124 -0.00048 0.00116
As1 0.00302 -0.00191 -0.00888
Nb1 0.00372 -0.00573 0.00569
Nb2 0.00340 0.00863 -0.01194
Cs1 0.01068 -0.00097 -0.00152
Cs2 0.00094 -0.00005 -0.00002
Cs3 -0.00008 0.00096 0.00088
Cs4 0.00152 0.00044 -0.00048
Cs5 0.00087 -0.00012 0.00091
Cs6 0.00266 -0.00381 0.00307
Cs7 0.00130 0.00433 0.00339
Cs8 0.00070 -0.00062 0.00054
Cs9 -0.00252 0.00046 -0.00180
Cs10 -0.00137 -0.00018 0.00045
Cs11 -0.03322 0.00144 0.00569
Cs12 -0.00025 0.00057 0.00091
Cs13 0.00471 -0.00293 -0.00398
Cs14 -0.00062 0.00116 -0.00146
Cs15 -0.00018 -0.00069 0.00159

Cs11 moved by -0.01500 0.00000 0.00000
O1 -0.00371 0.00070 -0.00034
O2 0.00325 -0.00059 -0.00151
O3 0.00086 0.00069 -0.00001
O4 0.00012 -0.00183 0.00033
O5 -0.00042 -0.00245 -0.00231
O6 -0.00005 0.00010 -0.00094
O7 -0.00100 -0.00156 0.00376
O8 -0.00034 0.00156 0.00012
O9 -0.00066 0.00047 -0.00071
O10 -0.00307 -0.00278 0.00264
O11 -0.00048 0.00078 -0.00157
O12 0.00101 0.00132 -0.00018
O13 0.00107 0.00208 0.00382
O14 -0.00206 0.00113 0.00300
O15 0.00120 0.00039 -0.00093
O16 -0.00495 -0.00120 -0.00036
O17 0.00155 0.00012 0.00089
O18 -0.00002 0.00009 -0.00236
O19 -0.00070 0.00010 0.00294
O20 -0.00067 0.00156 -0.00026
O21 0.00087 0.00151 0.00122
O22 0.00008 -0.00056 0.00047
O23 -0.00050 -0.00042 -0.00118
O24 -0.00036 0.00091 0.00028
Na1 -0.00005 -0.00184 0.00069
Na2 -0.00007 -0.00009 0.00096
Na3 0.00155 -0.00036 0.00196
P1 0.00087 -0.00453 -0.00709
V1 0.00099 -0.00336 0.00172
V2 -0.00112 -0.00024 0.00023
As1 -0.00499 0.00937 0.00438
Nb1 -0.00422 0.00354 -0.00779
Nb2 -0.00269 -0.00585 0.00704
Cs1 -0.00920 -0.00047 -0.00149
Cs2 0.00023 0.00032 0.00002
Cs3 -0.00094 0.00088 0.00099
Cs4 -0.00137 0.00095 -0.00084
Cs5 -0.00053 -0.00049 0.00125
Cs6 -0.00205 0.00261 -0.00429
Cs7 -0.00052 -0.00257 -0.00427
Cs8 0.00065 -0.00067 0.00123
Cs9 0.00155 0.00107 -0.00172
Cs10 -0.00010 0.00028 0.00065
Cs11 0.03312 -0.00212 -0.00699
Cs12 0.00048 0.00009 0.00106
Cs13 -0.00227 0.00290 0.00372
Cs14 -0.00018 -0.00091 0.00091
Cs15 -0.00016 -0.00067 0.00086

Cs11 moved by 0.00041 0.01499 0.00000
O1 0.00079 0.00051 0.00277
O2 0.00217 0.00046 -0.00197
O3 0.00079 0.00095 -0.00008
O4 -0.00103 -0.00717 0.00106
O5 0.00020 -0.00168 -0.00251
O6 -0.00019 0.00020 -0.00089
O7 0.00216 0.00117 0.00032
O8 -0.00036 0.00146 0.00048
O9 -0.00187 0.00186 0.00077
O10 -0.00139 -0.00092 0.00214
O11 -0.00055 0.00099 -0.00089
O12 -0.00168 0.00349 0.00325
O13 -0.00289 0.00243 0.00008
O14 0.00021 0.00234 0.00449
O15 0.00102 0.00041 -0.00088
O16 -0.00186 0.00251 0.00291
O17 0.00050 -0.00011 0.00111
O18 -0.00011 0.00030 -0.00206
O19 0.00016 0.00376 0.00205
O20 -0.00079 0.00165 -0.00122
O21 -0.00109 -0.00226 0.00031
O22 0.00046 -0.00243 0.00063
O23 -0.00047 -0.00083 -0.00120
O24 -0.00109 -0.00016 -0.00402
Na1 0.00090 -0.00278 0.00124
Na2 -0.00079 -0.00080 0.00105
Na3 0.00125 0.00011 0.00213
P1 0.00715 0.00393 0.00447
V1 0.00117 -0.00335 0.00122
V2 -0.00086 0.00014 0.00064
As1 -0.00629 0.00388 0.00618
Nb1 -0.00509 0.00183 -0.01048
Nb2 0.00846 0.00743 -0.01099
Cs1 0.00131 -0.00328 -0.00172
Cs2 0.00049 0.00069 0.00008
Cs3 -0.00032 0.00154 0.00094
Cs4 -0.00025 0.00247 -0.00080
Cs5 -0.00007 -0.00091 0.00120
Cs6 -0.00299 0.00038 -0.00384
Cs7 0.00402 0.00430 0.00493
Cs8 0.00065 -0.00075 0.00080
Cs9 0.00061 0.00985 -0.00232
Cs10 -0.00102 -0.00126 0.00079
Cs11 0.00073 -0.03472 -0.00562
Cs12 -0.00011 0.00123 0.00110
Cs13 -0.00231 0.00093 0.00294
Cs14 0.00044 0.00087 -0.00175
Cs15 -0.00018 -0.00071 0.00115

Cs11 moved by -0.00041 -0.01499 0.00000
O1 0.00145 -0.00028 -0.00132
O2 -0.00046 0.00018 0.00013
O3 0.00110 0.00064 -0.00131
O4 0.00009 0.00088 0.00039
O5 0.00012 -0.00098 0.00167
O6 0.00016 -0.00002 -0.00085
O7 0.00119 -0.00518 0.00153
O8 -0.00036 0.00201 0.00023
O9 0.00135 -0.00161 0.00000
O10 -0.00272 -0.00120 0.00439
O11 -0.00044 0.00013 -0.00106
O12 0.00031 -0.00017 -0.00035
O13 0.00199 -0.00184 0.00222
O14 -0.00004 -0.00143 0.00000
O15 0.00119 0.00038 -0.00089
O16 -0.00152 -0.00448 -0.00276
O17 -0.00346 0.00040 0.00028
O18 0.00006 0.00012 -0.00108
O19 -0.00048 -0.00341 -0.00242
O20 -0.00044 0.00124 -0.00021
O21 0.00253 0.00244 0.00116
O22 0.00176 0.00328 -0.00201
O23 -0.00058 0.00023 -0.00127
O24 0.00110 0.00056 0.00072
Na1 0.00043 -0.00115 0.00084
Na2 -0.00146 0.00105 0.00010
Na3 0.00094 -0.00107 0.00187
P1 -0.00739 -0.00191 -0.00730
V1 0.00092 -0.00346 0.00094
V2 -0.00150 -0.00087 0.00074
As1 0.00425 0.00342 -0.01064
Nb1 0.00467 -0.00393 0.00841
Nb2 -0.00760 -0.00475 0.00611
Cs1 0.00034 0.00185 -0.00134
Cs2 0.00068 -0.00042 -0.00008
Cs3 -0.00071 0.00031 0.00093
Cs4 0.00040 -0.00109 -0.00051
Cs5 0.00041 0.00030 0.00094
Cs6 0.00357 -0.00165 0.00265
Cs7 -0.00315 -0.00256 -0.00576
Cs8 0.00069 -0.00054 0.00097
Cs9 -0.00159 -0.00839 -0.00123
Cs10 -0.00045 0.00136 0.00029
Cs11 -0.00101 0.03428 0.00465
Cs12 0.00034 -0.00057 0.00086
Cs13 0.00474 -0.00087 -0.00314
Cs14 -0.00126 -0.00061 0.00121
Cs15 -0.00016 -0.00064 0.00129

Cs11 moved by 0.00404 0.00005 0.01445
O1 0.00482 0.00212 0.00169
O2 0.00213 -0.00103 -0.00068
O3 0.00153 0.00174 -0.00357
O4 -0.00009 -0.00218 0.00107
O5 0.00032 -0.00274 -0.00199
O6 -0.00028 0.00040 -0.00240
O7 0.00145 -0.00266 0.00568
O8 -0.00025 0.00127 -0.00109
O9 0.00170 -0.00042 0.00784
O10 -0.00141 -0.00364 0.00693
O11 0.00015 0.00165 -0.00361
O12 -0.00041 0.00206 0.00027
O13 -0.00448 -0.00067 0.00068
O14 0.00092 0.00103 0.00857
O15 0.00146 0.00026 -0.00230
O16 -0.00089 0.00100 0.00474
O17 -0.00367 0.00054 0.00060
O18 -0.00057 -0.00038 -0.00452
O19 -0.00428 0.00384 -0.00455
O20 -0.00162 0.00052 -0.00392
O21 -0.00133 -0.00308 0.00133
O22 0.00132 0.00130 -0.00237
O23 -0.00049 -0.00028 -0.00240
O24 -0.00132 -0.00073 -0.00550
Na1 0.00110 -0.00210 0.00247
Na2 -0.00134 0.00057 0.00421
Na3 0.00115 -0.00057 0.00336
P1 0.00758 0.00863 0.00648
V1 0.00060 -0.00347 0.00460
V2 -0.00076 -0.00041 0.00440
As1 -0.00580 0.01201 0.00005
Nb1 0.00709 -0.01043 0.00144
Nb2 -0.00851 -0.00349 -0.00421
Cs1 0.00198 -0.00079 -0.00533
Cs2 0.00058 0.00011 0.00137
Cs3 -0.00037 0.00098 0.00225
Cs4 0.00034 0.00075 -0.00305
Cs5 0.00028 -0.00022 0.00268
Cs6 0.00460 -0.00477 0.00195
Cs7 0.00461 0.00672 0.00349
Cs8 0.00059 -0.00064 0.00231
Cs9 -0.00117 0.00199 -0.00521
Cs10 -0.00119 -0.00019 0.00462
Cs11 -0.00273 -0.00493 -0.03538
Cs12 0.00002 0.00064 0.00247
Cs13 -0.00180 0.00207 0.00013
Cs14 -0.00155 -0.00160 0.00130
Cs15 -0.00001 -0.00078 0.00306

Cs11 moved by -0.00404 -0.00005 -0.01445
O1 -0.00262 -0.00189 -0.00032
O2 -0.00044 0.00164 -0.00114
O3 0.00037 -0.00015 0.00217
O4 -0.00083 -0.00410 0.00036
O5 0.00000 0.00005 0.00118
O6 0.00024 -0.00023 0.00067
O7 0.00175 -0.00136 -0.00358
O8 -0.00047 0.00220 0.00179
O9 -0.00226 0.00061 -0.00708
O10 -0.00264 0.00131 -0.00042
O11 -0.00115 -0.00052 0.00166
O12 -0.00095 0.00124 0.00260
O13 0.00359 0.00129 0.00160
O14 -0.00088 0.00009 -0.00404
O15 0.00075 0.00054 0.00053
O16 -0.00252 -0.00308 -0.00465
O17 0.00071 -0.00024 0.00079
O18 0.00052 0.00081 0.00137
O19 0.00392 -0.00342 0.00420
O20 0.00039 0.00236 0.00249
O21 0.00277 0.00332 0.00010
O22 0.00090 -0.00045 0.00101
O23 -0.00055 -0.00033 -0.00007
O24 0.00135 0.00116 0.00220
Na1 0.00022 -0.00182 -0.00039
Na2 -0.00091 -0.00031 -0.00300
Na3 0.00103 -0.00039 0.00063
P1 -0.00789 -0.00681 -0.00934
V1 0.00150 -0.00335 -0.00244
V2 -0.00160 -0.00031 -0.00302
As1 0.00377 -0.00454 -0.00465
Nb1 -0.00747 0.00815 -0.00361
Nb2 0.00928 0.00618 -0.00045
Cs1 -0.00035 -0.00064 0.00226
Cs2 0.00060 0.00016 -0.00138
Cs3 -0.00066 0.00086 -0.00037
Cs4 -0.00019 0.00063 0.00173
Cs5 0.00006 -0.00039 -0.00054
Cs6 -0.00406 0.00361 -0.00314
Cs7 -0.00372 -0.00485 -0.00434
Cs8 0.00075 -0.00065 -0.00054
Cs9 0.00020 -0.00048 0.00171
Cs10 -0.00027 0.00030 -0.00359
Cs11 0.00292 0.00455 0.03432
Cs12 0.00022 0.00002 -0.00050
Cs13 0.00421 -0.00203 -0.00028
Cs14 0.00072 0.00183 -0.00186
Cs15 -0.00033 -0.00057 -0.00062

Cs12 moved by 0.01500 0.00000 0.00000
O1 0.00452 0.00130 -0.00003
O2 0.00084 0.00031 -0.00094
O3 -0.00066 -0.00080 -0.00083
O4 -0.00128 -0.00122 -0.00087
O5 0.00001 -0.00131 -0.00030
O6 0.00445 -0.00086 -0.00110
O7 0.00168 -0.00211 0.00095
O8 -0.00244 0.00103 0.00203
O9 -0.00084 0.00064 -0.00166
O10 -0.00197 -0.00115 0.00335
O11 -0.00143 -0.00051 0.00045
O12 -0.00222 0.00285 0.00143
O13 -0.00142 0.00210 0.00298
O14 0.00004 0.00063 0.00158
O15 0.00349 0.00011 -0.00061
O16 0.00236 -0.00033 0.00186
O17 -0.00127 0.00009 0.00069
O18 -0.00240 -0.00142 -0.00028
O19 -0.00014 0.00001 -0.00061
O20 -0.00192 0.00067 -0.00277
O21 -0.00082 0.00074 0.00425
O22 0.00111 0.00058 -0.00120
O23 0.00186 -0.00256 -0.00006
O24 0.00306 -0.00108 -0.00080
Na1 0.00215 -0.00229 0.00096
Na2 -0.00061 0.00027 0.00068
Na3 0.00192 -0.00071 0.00231
P1 0.00163 -0.00754 -0.01197
V1 0.00364 0.00123 -0.00436
V2 -0.00022 0.00850 0.00668
As1 -0.00099 0.00379 -0.00235
Nb1 -0.00045 -0.00101 -0.00042
Nb2 0.00173 -0.00601 0.00394
Cs1 0.00111 -0.00088 -0.00153
Cs2 -0.00075 -0.00017 -0.00037
Cs3 0.00934 0.00126 0.00024
Cs4 0.00058 0.00085 -0.00063
Cs5 -0.00034 -0.00003 0.00114
Cs6 0.00111 0.00060 -0.00188
Cs7 0.00032 0.00087 -0.00009
Cs8 0.00194 -0.00175 -0.00010
Cs9 -0.00179 0.00098 -0.00162
Cs10 -0.00290 0.00011 0.00043
Cs11 -0.00034 -0.00046 -0.00060
Cs12 -0.02554 0.00520 -0.00289
Cs13 0.00289 0.00192 0.00172
Cs14 -0.00035 0.00008 -0.00052
Cs15 0.00130 -0.00255 0.00372

Cs12 moved by -0.01500 0.00000 0.00000
O1 -0.00228 -0.00120 0.00160
O2 0.00086 0.00030 -0.00089
O3 0.00254 0.00240 -0.00056
O4 0.00047 -0.00508 0.00239
O5 0.00031 -0.00137 -0.00053
O6 -0.00453 0.00102 -0.00067
O7 0.00169 -0.00196 0.00089
O8 0.00174 0.00242 -0.00131
O9 0.00024 -0.00051 0.00248
O10 -0.00205 -0.00121 0.00310
O11 0.00044 0.00164 -0.00239
O12 0.00086 0.00047 0.00145
O13 0.00050 -0.00145 -0.00064
O14 -0.00007 0.00056 0.00284
O15 -0.00122 0.00070 -0.00117
O16 -0.00571 -0.00144 -0.00145
O17 -0.00168 0.00020 0.00069
O18 0.00237 0.00182 -0.00284
O19 -0.00021 0.00039 0.00023
O20 0.00070 0.00221 0.00134
O21 0.00220 -0.00053 -0.00284
O22 0.00112 0.00027 -0.00017
O23 -0.00312 0.00190 -0.00261
O24 -0.00328 0.00171 -0.00244
Na1 -0.00082 -0.00162 0.00113
Na2 -0.00164 -0.00001 0.00049
Na3 0.00026 -0.00025 0.00168
P1 -0.00180 0.00961 0.00932
V1 -0.00158 -0.00798 0.00645
V2 -0.00209 -0.00928 -0.00535
As1 -0.00100 0.00362 -0.00220
Nb1 -0.00002 -0.00112 -0.00174
Nb2 -0.00106 0.00864 -0.00866
Cs1 0.00050 -0.00056 -0.00152
Cs2 0.00191 0.00044 0.00040
Cs3 -0.01042 0.00058 0.00164
Cs4 -0.00043 0.00053 -0.00069
Cs5 0.00068 -0.00059 0.00101
Cs6 -0.00047 -0.00187 0.00074
Cs7 0.00047 0.00085 -0.00084
Cs8 -0.00060 0.00045 0.00186
Cs9 0.00081 0.00053 -0.00193
Cs10 0.00143 -0.00002 0.00065
Cs11 0.00039 -0.00004 -0.00059
Cs12 0.02618 -0.00474 0.00489
Cs13 -0.00050 -0.00184 -0.00186
Cs14 -0.00047 0.00016 -0.00004
Cs15 -0.00164 0.00122 -0.00131

Cs12 moved by 0.00041 0.01499 0.00000
O1 0.00297 -0.00156 0.00315
O2 0.00088 0.00017 -0.00096
O3 -0.00080 -0.00188 -0.00095
O4 0.00091 0.00034 0.00168
O5 0.00002 -0.00132 -0.00072
O6 -0.00185 -0.00227 -0.00320
O7 0.00172 -0.00235 0.00093
O8 -0.00143 0.00491 0.00121
O9 0.00018 -0.00082 0.00267
O10 -0.00195 -0.00118 0.00329
O11 -0.00115 -0.00171 0.00072
O12 0.00033 -0.00065 0.00152
O13 0.00139 -0.00227 -0.00091
O14 -0.00001 0.00073 0.00178
O15 -0.00106 0.00176 -0.00089
O16 -0.00159 -0.00067 -0.00227
O17 -0.00155 0.00026 0.00070
O18 -0.00180 -0.00114 -0.00084
O19 -0.00023 -0.00011 -0.00004
O20 -0.00186 0.00016 -0.00316
O21 0.00269 0.00318 -0.00160
O22 0.00104 0.00087 -0.00065
O23 -0.00122 0.00337 -0.00157
O24 -0.00016 0.00269 -0.00223
Na1 0.00027 -0.00014 0.00096
Na2 -0.00084 0.00076 0.00066
Na3 0.00154 -0.00119 0.00224
P1 -0.00992 0.00506 0.00984
V1 0.00770 -0.00220 -0.00423
V2 0.00743 0.00393 0.00851
As1 -0.00094 0.00419 -0.00210
Nb1 -0.00012 -0.00116 -0.00107
Nb2 -0.00708 0.00472 -0.00976
Cs1 0.00061 -0.00027 -0.00143
Cs2 0.00011 -0.00148 0.00091
Cs3 -0.00073 -0.00186 0.00083
Cs4 -0.00011 0.00023 -0.00066
Cs5 -0.00020 0.00062 0.00104
Cs6 0.00215 0.00077 -0.00217
Cs7 0.00042 0.00083 -0.00037
Cs8 -0.00054 0.00108 0.00202
Cs9 -0.00032 -0.00100 -0.00170
Cs10 -0.00009 0.01072 0.00036
Cs11 0.00025 0.00064 -0.00034
Cs12 0.00451 -0.02560 -0.00096
Cs13 0.00284 0.00064 0.00157
Cs14 -0.00044 -0.00002 -0.00059
Cs15 -0.00199 0.00025 -0.00124

Cs12 moved by -0.00041 -0.01499 0.00000
O1 -0.00079 0.00154 -0.00154
O2 0.00083 0.00045 -0.00087
O3 0.00271 0.00346 -0.00042
O4 -0.00183 -0.00669 -0.00020
O5 0.00029 -0.00137 -0.00011
O6 0.00182 0.00234 0.00141
O7 0.00165 -0.00172 0.00090
O8 0.00072 -0.00141 -0.00051
O9 -0.00078 0.00096 -0.00186
O10 -0.00206 -0.00118 0.00316
O11 0.00016 0.00285 -0.00268
O12 -0.00171 0.00396 0.00135
O13 -0.00229 0.00293 0.00324
O14 -0.00002 0.00045 0.00264
O15 0.00333 -0.00083 -0.00102
O16 -0.00177 -0.00099 0.00276
O17 -0.00141 0.00004 0.00068
O18 0.00173 0.00159 -0.00230
O19 -0.00012 0.00052 -0.00034
O20 0.00064 0.00272 0.00175
O21 -0.00127 -0.00294 0.00304
O22 0.00119 -0.00002 -0.00072
O23 0.00016 -0.00404 -0.00092
O24 0.00001 -0.00210 -0.00101
Na1 0.00105 -0.00379 0.00112
Na2 -0.00141 -0.00051 0.00051
Na3 0.00065 0.00023 0.00176
P1 0.00962 -0.00311 -0.01248
V1 -0.00557 -0.00465 0.00634
V2 -0.00991 -0.00462 -0.00726
As1 -0.00105 0.00322 -0.00245
Nb1 -0.00036 -0.00097 -0.00109
Nb2 0.00791 -0.00198 0.00508
Cs1 0.00100 -0.00117 -0.00163
Cs2 0.00106 0.00176 -0.00088
Cs3 -0.00029 0.00370 0.00105
Cs4 0.00026 0.00116 -0.00066
Cs5 0.00055 -0.00124 0.00110
Cs6 -0.00154 -0.00201 0.00104
Cs7 0.00038 0.00089 -0.00056
Cs8 0.00191 -0.00237 -0.00026
Cs9 -0.00066 0.00252 -0.00185
Cs10 -0.00137 -0.01047 0.00072
Cs11 -0.00020 -0.00114 -0.00084
Cs12 -0.00401 0.02594 0.00284
Cs13 -0.00043 -0.00061 -0.00173
Cs14 -0.00037 0.00027 0.00003
Cs15 0.00163 -0.00161 0.00367

Cs12 moved by 0.00404 0.00005 0.01445
O1 0.00148 0.00310 0.00079
O2 0.00130 0.00002 -0.00302
O3 -0.00140 -0.00163 0.00431
O4 -0.00308 -0.00129 0.00063
O5 0.00000 -0.00185 -0.00254
O6 0.00093 -0.00326 -0.00110
O7 0.00187 -0.00204 -0.00069
O8 0.00084 0.00206 -0.00007
O9 -0.00121 0.00114 -0.00306
O10 -0.00109 -0.00023 0.00067
O11 -0.00033 0.00150 -0.00226
O12 -0.00269 0.00378 0.00507
O13 0.00059 -0.00071 0.00206
O14 -0.00095 -0.00003 -0.00180
O15 0.00467 0.00073 0.00090
O16 0.00051 -0.00243 0.00215
O17 -0.00214 0.00050 -0.00108
O18 0.00098 0.00108 0.00385
O19 -0.00006 -0.00036 -0.00174
O20 -0.00223 0.00032 -0.00368
O21 0.00363 -0.00117 0.00131
O22 0.00135 0.00138 -0.00290
O23 -0.00019 -0.00329 0.00101
O24 0.00216 -0.00076 0.00488
Na1 0.00107 -0.00190 -0.00099
Na2 -0.00087 0.00009 0.00170
Na3 0.00165 -0.00050 0.00325
P1 -0.00915 0.00760 -0.00559
V1 -0.00583 -0.00715 -0.00031
V2 0.00612 0.01207 0.00397
As1 -0.00161 0.00378 0.00144
Nb1 0.00003 -0.00133 0.00352
Nb2 0.00765 -0.00929 0.00334
Cs1 0.00104 -0.00083 -0.00012
Cs2 -0.00050 0.00079 0.00665
Cs3 0.00297 0.00090 -0.00353
Cs4 0.00027 0.00066 0.00100
Cs5 -0.00002 -0.00021 0.00248
Cs6 -0.00114 -0.00179 -0.00130
Cs7 0.00048 0.00091 0.00125
Cs8 0.00030 -0.00019 -0.00032
Cs9 -0.00096 0.00034 0.00423
Cs10 -0.00124 0.00029 -0.00344
Cs11 -0.00014 -0.00018 0.00091
Cs12 -0.01051 -0.00006 -0.02625
Cs13 0.00372 0.00254 0.00067
Cs14 -0.00057 0.00015 0.00106
Cs15 0.00230 -0.00326 0.00274

Cs12 moved by -0.00404 -0.00005 -0.01445
O1 0.00076 -0.00302 0.00084
O2 0.00041 0.00060 0.00119
O3 0.00331 0.00324 -0.00575
O4 0.00224 -0.00505 0.00096
O5 0.00031 -0.00083 0.00171
O6 -0.00102 0.00343 -0.00070
O7 0.00150 -0.00203 0.00253
O8 -0.00156 0.00141 0.00075
O9 0.00060 -0.00099 0.00388
O10 -0.00292 -0.00212 0.00578
O11 -0.00066 -0.00036 0.00029
O12 0.00132 -0.00045 -0.00215
O13 -0.00151 0.00138 0.00031
O14 0.00091 0.00121 0.00622
O15 -0.00241 0.00018 -0.00282
O16 -0.00384 0.00076 -0.00159
O17 -0.00081 -0.00022 0.00247
O18 -0.00101 -0.00064 -0.00703
O19 -0.00029 0.00076 0.00135
O20 0.00101 0.00256 0.00225
O21 -0.00221 0.00136 0.00018
O22 0.00088 -0.00054 0.00153
O23 -0.00109 0.00260 -0.00372
O24 -0.00217 0.00120 -0.00813
Na1 0.00027 -0.00203 0.00307
Na2 -0.00138 0.00016 -0.00052
Na3 0.00053 -0.00046 0.00075
P1 0.00892 -0.00562 0.00269
V1 0.00793 0.00034 0.00253
V2 -0.00858 -0.01298 -0.00261
As1 -0.00037 0.00362 -0.00599
Nb1 -0.00051 -0.00079 -0.00568
Nb2 -0.00680 0.01181 -0.00806
Cs1 0.00057 -0.00061 -0.00295
Cs2 0.00170 -0.00054 -0.00679
Cs3 -0.00398 0.00095 0.00541
Cs4 -0.00011 0.00072 -0.00232
Cs5 0.00036 -0.00040 -0.00033
Cs6 0.00176 0.00054 0.00013
Cs7 0.00031 0.00081 -0.00218
Cs8 0.00104 -0.00109 0.00210
Cs9 -0.00003 0.00117 -0.00761
Cs10 -0.00024 -0.00023 0.00452
Cs11 0.00019 -0.00032 -0.00210
Cs12 0.01089 0.00088 0.02835
Cs13 -0.00129 -0.00246 -0.00084
Cs14 -0.00024 0.00010 -0.00161
Cs15 -0.00268 0.00196 -0.00029

Cs13 moved by 0.01500 0.00000 0.00000
O1 0.00214 0.00127 0.00084
O2 0.00031 0.00027 -0.00131
O3 0.00010 0.00055 0.00006
O4 0.00146 -0.00375 0.00068
O5 0.00003 -0.00138 -0.00029
O6 -0.00082 0.00049 -0.00146
O7 0.00090 -0.00209 0.00114
O8 -0.00022 0.00185 0.00069
O9 0.00142 -0.00045 0.00061
O10 -0.00303 -0.00136 0.00383
O11 -0.00059 0.00032 -0.00060
O12 0.00216 -0.00039 0.00073
O13 -0.00390 0.00230 0.00181
O14 0.00234 0.00070 0.00352
O15 0.00232 0.00032 -0.00138
O16 -0.00734 -0.00103 -0.00007
O17 -0.00019 0.00026 0.00039
O18 0.00209 0.00057 -0.00019
O19 -0.00015 0.00070 0.00017
O20 -0.00065 0.00144 -0.00060
O21 -0.00733 0.00093 0.00107
O22 0.00088 0.00001 -0.00025
O23 -0.00114 -0.00011 -0.00110
O24 -0.00634 0.00066 -0.00098
Na1 0.00389 0.00220 -0.00463
Na2 -0.00103 0.00011 0.00042
Na3 0.00118 -0.00048 0.00182
P1 0.02782 0.00017 -0.00225
V1 -0.00031 -0.00366 -0.00017
V2 -0.00014 -0.00043 0.00028
As1 -0.00010 0.00374 -0.00266
Nb1 -0.00148 -0.00120 -0.00324
Nb2 -0.00358 0.00317 -0.00167
Cs1 0.00234 0.00221 0.00423
Cs2 0.00051 0.00015 0.00006
Cs3 0.00048 -0.00276 -0.00315
Cs4 0.00007 -0.00192 0.00224
Cs5 0.00008 -0.00031 0.00120
Cs6 0.00166 -0.00005 -0.00060
Cs7 0.00008 0.00092 -0.00054
Cs8 0.00036 -0.00063 0.00073
Cs9 0.00299 0.00480 -0.00435
Cs10 0.00297 -0.00379 0.00594
Cs11 0.00350 -0.00383 -0.00463
Cs12 0.00181 0.00190 0.00309
Cs13 -0.02748 -0.00183 0.00012
Cs14 -0.00016 0.00007 -0.00040
Cs15 0.00009 -0.00065 0.00088

Cs13 moved by -0.01500 0.00000 0.00000
O1 -0.00002 -0.00117 0.00070
O2 0.00140 0.00034 -0.00052
O3 0.00180 0.00104 -0.00145
O4 -0.00239 -0.00254 0.00077
O5 0.00029 -0.00131 -0.00055
O6 0.00079 -0.00031 -0.00027
O7 0.00248 -0.00198 0.00069
O8 -0.00049 0.00161 0.00001
O9 -0.00202 0.00059 0.00025
O10 -0.00098 -0.00099 0.00261
O11 -0.00040 0.00082 -0.00136
O12 -0.00350 0.00372 0.00215
O13 0.00339 -0.00160 0.00053
O14 -0.00238 0.00048 0.00095
O15 -0.00013 0.00047 -0.00039
O16 0.00349 -0.00077 0.00046
O17 -0.00275 0.00003 0.00099
O18 -0.00214 -0.00015 -0.00301
O19 -0.00020 -0.00028 -0.00056
O20 -0.00057 0.00145 -0.00082
O21 0.00881 -0.00066 0.00036
O22 0.00134 0.00083 -0.00112
O23 0.00010 -0.00050 -0.00137
O24 0.00635 -0.00024 -0.00223
Na1 -0.00258 -0.00605 0.00662
Na2 -0.00121 0.00014 0.00075
Na3 0.00100 -0.00048 0.00218
P1 -0.02793 0.00177 -0.00057
V1 0.00243 -0.00314 0.00239
V2 -0.00222 -0.00029 0.00110
As1 -0.00190 0.00367 -0.00187
Nb1 0.00100 -0.00093 0.00106
Nb2 0.00439 -0.00046 -0.00311
Cs1 -0.00075 -0.00360 -0.00722
Cs2 0.00067 0.00012 -0.00006
Cs3 -0.00155 0.00457 0.00499
Cs4 0.00005 0.00329 -0.00354
Cs5 0.00026 -0.00031 0.00095
Cs6 -0.00103 -0.00118 -0.00055
Cs7 0.00072 0.00080 -0.00039
Cs8 0.00099 -0.00066 0.00104
Cs9 -0.00398 -0.00336 0.00089
Cs10 -0.00448 0.00398 -0.00498
Cs11 -0.00348 0.00341 0.00354
Cs12 -0.00157 -0.00127 -0.00115
Cs13 0.03002 0.00164 -0.00028
Cs14 -0.00065 0.00018 -0.00016
Cs15 -0.00044 -0.00071 0.00155

Cs13 moved by 0.00041 0.01499 0.00000
O1 0.00031 -0.00313 0.00061
O2 0.00090 -0.00051 -0.00058
O3 0.00070 -0.00015 0.00001
O4 -0.00217 -0.00057 0.00251
O5 0.00016 -0.00157 -0.00024
O6 0.00032 -0.00051 -0.00065
O7 0.00157 -0.00282 0.00043
O8 -0.00076 0.00276 0.00015
O9 0.00022 -0.00576 0.00113
O10 -0.00203 -0.00242 0.00390
O11 -0.00064 0.00044 -0.00067
O12 0.00220 -0.00480 -0.00145
O13 -0.00223 0.00404 0.00177
O14 0.00034 0.00319 0.00277
O15 0.00157 0.00092 -0.00088
O16 -0.00190 0.00244 0.00019
O17 -0.00101 0.00079 0.00082
O18 0.00034 0.00269 0.00069
O19 -0.00035 0.00093 -0.00009
O20 -0.00066 0.00136 -0.00067
O21 0.00252 0.00332 0.00006
O22 0.00094 0.00016 -0.00041
O23 -0.00024 -0.00145 -0.00194
O24 -0.00027 0.00254 -0.00144
Na1 0.00522 -0.00068 -0.00371
Na2 -0.00103 0.00012 0.00054
Na3 0.00117 -0.00042 0.00199
P1 0.00172 -0.00659 -0.00174
V1 0.00055 -0.00459 -0.00020
V2 -0.00132 0.00096 0.00025
As1 -0.00111 0.00489 -0.00282
Nb1 -0.00046 -0.00186 -0.00259
Nb2 0.00029 0.03005 -0.00193
Cs1 0.00388 0.00039 0.00402
Cs2 0.00052 0.00016 -0.00005
Cs3 -0.00433 0.00355 0.00656
Cs4 -0.00262 0.00393 -0.00520
Cs5 0.00009 -0.00030 0.00103
Cs6 0.00077 0.00121 -0.00054
Cs7 0.00037 0.00128 -0.00040
Cs8 0.00076 -0.00012 0.00048
Cs9 0.00311 0.00299 -0.00409
Cs10 -0.00476 0.00122 -0.00333
Cs11 -0.00281 0.00062 0.00224
Cs12 0.00203 0.00096 0.00310
Cs13 -0.00135 -0.03855 -0.00032
Cs14 -0.00036 -0.00014 -0.00042
Cs15 -0.00018 -0.00097 0.00115

Cs13 moved by -0.00041 -0.01499 0.00000
O1 0.00195 0.00325 0.00093
O2 0.00081 0.00114 -0.00125
O3 0.00119 0.00175 -0.00139
O4 0.00119 -0.00683 -0.00116
O5 0.00015 -0.00112 -0.00059
O6 -0.00035 0.00069 -0.00108
O7 0.00180 -0.00124 0.00141
O8 0.00005 0.00069 0.00055
O9 -0.00082 0.00593 -0.00040
O10 -0.00198 0.00007 0.00255
O11 -0.00035 0.00070 -0.00129
O12 -0.00355 0.00838 0.00431
O13 0.00136 -0.00337 0.00057
O14 -0.00038 -0.00202 0.00172
O15 0.00062 -0.00013 -0.00089
O16 -0.00144 -0.00423 0.00023
O17 -0.00192 -0.00050 0.00056
O18 -0.00039 -0.00227 -0.00387
O19 0.00000 -0.00050 -0.00029
O20 -0.00056 0.00153 -0.00076
O21 -0.00108 -0.00318 0.00139
O22 0.00128 0.00067 -0.00095
O23 -0.00081 0.00085 -0.00052
O24 0.00028 -0.00214 -0.00189
Na1 -0.00386 -0.00329 0.00576
Na2 -0.00121 0.00012 0.00063
Na3 0.00102 -0.00053 0.00201
P1 -0.00190 0.00858 -0.00100
V1 0.00156 -0.00221 0.00241
V2 -0.00104 -0.00169 0.00112
As1 -0.00088 0.00250 -0.00172
Nb1 -0.00003 -0.00027 0.00039
Nb2 0.00036 -0.02739 -0.00282
Cs1 -0.00224 -0.00186 -0.00704
Cs2 0.00065 0.00011 0.00005
Cs3 0.00339 -0.00172 -0.00480
Cs4 0.00283 -0.00256 0.00398
Cs5 0.00025 -0.00031 0.00112
Cs6 -0.00013 -0.00247 -0.00061
Cs7 0.00042 0.00044 -0.00053
Cs8 0.00059 -0.00117 0.00128
Cs9 -0.00414 -0.00146 0.00061
Cs10 0.00325 -0.00116 0.00438
Cs11 0.00283 -0.00115 -0.00341
Cs12 -0.00183 -0.00027 -0.00116
Cs13 0.00370 0.03963 0.00031
Cs14 -0.00045 0.00040 -0.00014
Cs15 -0.00016 -0.00039 0.00130

Cs13 moved by 0.00404 0.00005 0.01445
O1 0.00123 0.00070 0.00268
O2 0.00049 0.00026 -0.00245
O3 0.00111 0.00127 -0.00099
O4 0.00005 -0.00127 0.00368
O5 -0.00021 -0.00167 -0.00210
O6 -0.00047 0.00045 -0.00197
O7 0.00126 -0.00238 -0.00048
O8 0.00047 -0.00067 -0.00150
O9 0.00116 -0.00273 0.00463
O10 -0.00229 -0.00100 0.00238
O11 0.00058 0.00267 -0.00444
O12 -0.00127 0.00343 0.00541
O13 -0.00177 0.00144 0.00467
O14 0.00007 0.00051 -0.00032
O15 -0.00096 0.00027 -0.00242
O16 -0.00256 -0.00098 0.00360
O17 -0.00315 0.00038 -0.00117
O18 -0.00110 -0.00126 -0.00440
O19 0.00064 -0.00191 -0.00221
O20 -0.00104 0.00104 -0.00259
O21 -0.00190 -0.00023 0.00415
O22 0.00239 0.00238 -0.00321
O23 -0.00032 -0.00074 -0.00219
O24 0.00002 0.00022 0.00169
Na1 -0.00356 -0.00477 0.00155
Na2 -0.00143 0.00006 0.00188
Na3 0.00080 -0.00049 0.00329
P1 0.00686 0.00079 -0.00782
V1 0.00261 -0.00181 0.01068
V2 -0.00060 0.00012 0.00228
As1 -0.00019 0.00429 -0.00017
Nb1 -0.00017 -0.00093 0.00803
Nb2 0.00009 0.00103 -0.00949
Cs1 0.00608 0.00465 0.00584
Cs2 0.00088 0.00023 0.00156
Cs3 -0.00406 0.00485 0.00250
Cs4 0.00285 -0.00445 0.00243
Cs5 0.00051 -0.00035 0.00277
Cs6 0.00060 -0.00050 -0.00201
Cs7 0.00023 0.00080 0.00027
Cs8 0.00062 -0.00113 0.00159
Cs9 -0.00237 -0.00057 -0.00301
Cs10 0.00548 -0.00476 0.00470
Cs11 -0.00276 0.00181 -0.00047
Cs12 0.00229 0.00228 0.00183
Cs13 -0.00639 -0.00097 -0.03213
Cs14 -0.00041 0.00023 0.00111
Cs15 -0.00039 -0.00064 0.00237

Cs13 moved by -0.00404 -0.00005 -0.01445
O1 0.00093 -0.00060 -0.00116
O2 0.00121 0.00035 0.00063
O3 0.00079 0.00033 -0.00042
O4 -0.00098 -0.00502 -0.00220
O5 0.00053 -0.00101 0.00128
O6 0.00044 -0.00027 0.00023
O7 0.00212 -0.00170 0.00233
O8 -0.00120 0.00417 0.00221
O9 -0.00175 0.00286 -0.00375
O10 -0.00173 -0.00137 0.00408
O11 -0.00159 -0.00156 0.00251
O12 -0.00009 -0.00008 -0.00256
O13 0.00088 -0.00077 -0.00232
O14 -0.00018 0.00062 0.00504
O15 0.00319 0.00052 0.00066
O16 -0.00078 -0.00079 -0.00318
O17 0.00020 -0.00008 0.00255
O18 0.00112 0.00172 0.00090
O19 -0.00098 0.00230 0.00181
O20 -0.00019 0.00184 0.00116
O21 0.00333 0.00042 -0.00270
O22 -0.00016 -0.00152 0.00184
O23 -0.00072 0.00014 -0.00029
O24 0.00000 0.00019 -0.00504
Na1 0.00491 0.00085 0.00058
Na2 -0.00082 0.00019 -0.00071
Na3 0.00138 -0.00048 0.00071
P1 -0.00707 0.00117 0.00508
V1 -0.00051 -0.00503 -0.00862
V2 -0.00177 -0.00084 -0.00089
As1 -0.00180 0.00312 -0.00439
Nb1 -0.00032 -0.00121 -0.01011
Nb2 0.00069 0.00169 0.00469
Cs1 -0.00430 -0.00590 -0.00869
Cs2 0.00029 0.00003 -0.00156
Cs3 0.00308 -0.00306 -0.00060
Cs4 -0.00264 0.00572 -0.00370
Cs5 -0.00017 -0.00025 -0.00062
Cs6 0.00003 -0.00075 0.00086
Cs7 0.00056 0.00091 -0.00121
Cs8 0.00073 -0.00015 0.00019
Cs9 0.00140 0.00209 -0.00054
Cs10 -0.00713 0.00501 -0.00372
Cs11 0.00279 -0.00230 -0.00075
Cs12 -0.00209 -0.00165 0.00014
Cs13 0.00872 0.00083 0.03183
Cs14 -0.00040 0.00002 -0.00167
Cs15 0.00005 -0.00071 0.00008

Cs14 moved by 0.01500 0.00000 0.00000
O1 0.00082 0.00007 0.00099
O2 0.00160 -0.00073 -0.00128
O3 0.00091 0.00071 -0.00074
O4 -0.00076 -0.00313 0.00062
O5 0.00256 -0.00036 -0.00004
O6 -0.00123 0.00012 -0.00006
O7 0.00410 -0.00169 0.00100
O8 0.00220 0.00141 -0.00067
O9 -0.00115 0.00031 0.00019
O10 -0.00050 -0.00068 0.00300
O11 0.00214 0.00064 -0.00188
O12 -0.00069 0.00164 0.00143
O13 -0.00010 0.00015 0.00073
O14 -0.00328 0.00031 0.00320
O15 0.00247 0.00072 0.00110
O16 -0.00131 -0.00095 0.00049
O17 -0.00318 0.00016 0.00006
O18 0.00029 0.00028 -0.00141
O19 -0.00580 -0.00004 0.00114
O20 -0.00131 0.00123 -0.00143
O21 0.00112 0.00014 0.00041
O22 0.00142 -0.00476 0.00333
O23 -0.00116 0.00028 -0.00148
O24 0.00007 0.00021 -0.00206
Na1 0.00062 -0.00191 0.00116
Na2 -0.00145 0.00397 0.00196
Na3 0.00201 -0.00483 0.00577
P1 -0.00077 0.00105 -0.00105
V1 -0.00307 -0.00369 -0.00081
V2 0.00023 -0.00059 0.00105
As1 -0.00392 0.00353 -0.00251
Nb1 0.03565 0.00096 -0.00553
Nb2 0.00083 0.00132 -0.00221
Cs1 0.00228 -0.00259 0.00067
Cs2 0.00568 0.00476 -0.00469
Cs3 -0.00056 0.00088 0.00112
Cs4 0.00125 0.00167 0.00122
Cs5 0.00265 -0.00361 -0.00097
Cs6 0.00014 -0.00064 -0.00050
Cs7 0.00167 -0.00012 -0.00075
Cs8 0.00037 -0.00060 0.00087
Cs9 -0.00077 0.00015 -0.00338
Cs10 -0.00066 0.00008 0.00042
Cs11 -0.00021 0.00061 -0.00171
Cs12 0.00017 0.00029 0.00079
Cs13 0.00144 0.00006 -0.00017
Cs14 -0.04415 0.00350 -0.00046
Cs15 0.00133 -0.00036 0.00308

Cs14 moved by -0.01500 0.00000 0.00000
O1 0.00138 0.00004 0.00054
O2 0.00005 0.00137 -0.00055
O3 0.00100 0.00089 -0.00066
O4 -0.00017 -0.00316 0.00082
O5 -0.00224 -0.00234 -0.00079
O6 0.00120 0.00005 -0.00169
O7 -0.00074 -0.00234 0.00082
O8 -0.00291 0.00205 0.00143
O9 0.00055 -0.00018 0.00065
O10 -0.00351 -0.00168 0.00342
O11 -0.00314 0.00048 0.00000
O12 -0.00068 0.00168 0.00148
O13 -0.00080 0.00050 0.00161
O14 0.00328 0.00086 0.00132
O15 -0.00034 0.00007 -0.00289
O16 -0.00200 -0.00083 -0.00007
O17 -0.00075 0.00021 0.00120
O18 -0.00033 0.00015 -0.00169
O19 0.00555 0.00036 -0.00153
O20 0.00010 0.00165 -0.00001
O21 0.00029 0.00005 0.00104
O22 0.00141 0.00543 -0.00461
O23 0.00012 -0.00088 -0.00100
O24 -0.00006 0.00020 -0.00124
Na1 0.00071 -0.00201 0.00092
Na2 -0.00086 -0.00372 -0.00079
Na3 0.00011 0.00384 -0.00174
P1 0.00058 0.00091 -0.00172
V1 0.00526 -0.00312 0.00281
V2 -0.00260 -0.00014 0.00034
As1 0.00200 0.00384 -0.00201
Nb1 -0.03595 -0.00301 0.00324
Nb2 -0.00009 0.00136 -0.00258
Cs1 -0.00065 0.00119 -0.00376
Cs2 -0.00458 -0.00462 0.00482
Cs3 -0.00047 0.00097 0.00075
Cs4 -0.00108 -0.00031 -0.00257
Cs5 -0.00229 0.00305 0.00316
Cs6 0.00049 -0.00061 -0.00065
Cs7 -0.00088 0.00183 -0.00018
Cs8 0.00098 -0.00070 0.00089
Cs9 -0.00023 0.00136 -0.00014
Cs10 -0.00081 0.00002 0.00065
Cs11 0.00023 -0.00111 0.00053
Cs12 0.00006 0.00037 0.00117
Cs13 0.00095 -0.00001 -0.00002
Cs14 0.04354 -0.00306 -0.00011
Cs15 -0.00167 -0.00099 -0.00060

Cs14 moved by 0.00041 0.01499 0.00000
O1 0.00111 -0.00037 0.00071
O2 0.00099 -0.00435 -0.00139
O3 0.00085 0.00061 -0.00059
O4 -0.00048 -0.00351 0.00037
O5 -0.00142 -0.00910 -0.00224
O6 0.00018 -0.00070 -0.00092
O7 0.00191 -0.00354 0.00124
O8 -0.00180 0.00750 0.00333
O9 -0.00016 -0.00081 0.00053
O10 -0.00290 -0.00723 0.00254
O11 0.00132 0.00729 -0.00213
O12 -0.00065 0.00148 0.00131
O13 -0.00059 0.00067 0.00156
O14 0.00024 0.00183 0.00182
O15 0.00228 0.00127 -0.00120
O16 -0.00168 -0.00032 0.00013
O17 -0.00136 0.00205 0.00074
O18 -0.00029 0.00014 -0.00272
O19 -0.00352 0.00318 0.00121
O20 -0.00056 0.00039 -0.00081
O21 0.00073 0.00067 0.00020
O22 0.00226 0.00503 -0.00262
O23 -0.00052 -0.00091 -0.00062
O24 -0.00004 0.00044 -0.00189
Na1 0.00075 -0.00183 0.00116
Na2 0.00279 0.00710 0.00367
Na3 -0.00269 0.00290 -0.00301
P1 -0.00005 -0.00003 -0.00113
V1 -0.00020 -0.01177 0.00664
V2 -0.00129 0.00058 0.00055
As1 0.00060 0.02438 0.00028
Nb1 -0.00083 -0.00919 -0.00040
Nb2 0.00035 0.00203 -0.00236
Cs1 -0.00120 0.00026 -0.00369
Cs2 0.00553 0.00197 -0.00385
Cs3 -0.00046 0.00079 0.00095
Cs4 0.00129 0.00082 0.00085
Cs5 -0.00328 0.00239 0.00279
Cs6 0.00034 -0.00033 -0.00048
Cs7 -0.00043 0.00277 -0.00018
Cs8 0.00069 0.00019 0.00092
Cs9 -0.00118 0.00060 0.00024
Cs10 -0.00082 0.00019 0.00071
Cs11 0.00106 0.00048 -0.00271
Cs12 0.00008 0.00018 0.00101
Cs13 0.00114 -0.00025 0.00004
Cs14 0.00165 -0.02457 -0.00209
Cs15 0.00024 -0.00140 0.00154

Cs14 moved by -0.00041 -0.01499 0.00000
O1 0.00108 0.00047 0.00083
O2 0.00077 0.00496 -0.00043
O3 0.00105 0.00099 -0.00081
O4 -0.00046 -0.00278 0.00107
O5 0.00174 0.00630 0.00142
O6 -0.00022 0.00087 -0.00082
O7 0.00144 0.00008 0.00052
O8 0.00108 -0.00405 -0.00257
O9 -0.00044 0.00095 0.00031
O10 -0.00111 0.00486 0.00396
O11 -0.00231 -0.00600 0.00039
O12 -0.00072 0.00184 0.00159
O13 -0.00032 -0.00001 0.00079
O14 -0.00025 -0.00065 0.00256
O15 -0.00007 -0.00047 -0.00056
O16 -0.00163 -0.00145 0.00029
O17 -0.00160 -0.00175 0.00064
O18 0.00024 0.00028 -0.00041
O19 0.00320 -0.00268 -0.00158
O20 -0.00068 0.00250 -0.00065
O21 0.00069 -0.00047 0.00124
O22 0.00001 -0.00420 0.00126
O23 -0.00052 0.00029 -0.00185
O24 0.00005 -0.00003 -0.00142
Na1 0.00057 -0.00209 0.00092
Na2 -0.00493 -0.00677 -0.00242
Na3 0.00493 -0.00385 0.00707
P1 -0.00015 0.00198 -0.00164
V1 0.00229 0.00489 -0.00455
V2 -0.00107 -0.00129 0.00085
As1 -0.00265 -0.01693 -0.00490
Nb1 0.00033 0.00703 -0.00173
Nb2 0.00039 0.00067 -0.00242
Cs1 0.00278 -0.00172 0.00061
Cs2 -0.00443 -0.00168 0.00390
Cs3 -0.00056 0.00106 0.00092
Cs4 -0.00114 0.00059 -0.00217
Cs5 0.00356 -0.00301 -0.00061
Cs6 0.00029 -0.00092 -0.00068
Cs7 0.00124 -0.00105 -0.00075
Cs8 0.00065 -0.00148 0.00086
Cs9 0.00020 0.00093 -0.00376
Cs10 -0.00065 -0.00009 0.00037
Cs11 -0.00099 -0.00099 0.00149
Cs12 0.00015 0.00048 0.00095
Cs13 0.00125 0.00029 -0.00021
Cs14 -0.00250 0.02405 0.00125
Cs15 -0.00059 0.00004 0.00089

Cs14 moved by 0.00404 0.00005 0.01445
O1 0.00116 -0.00016 -0.00048
O2 0.00009 0.00007 0.00108
O3 0.00102 0.00089 -0.00186
O4 -0.00027 -0.00309 -0.00072
O5 0.00150 -0.00009 0.00392
O6 -0.00012 0.00016 -0.00091
O7 0.00228 -0.00155 0.00396
O8 0.00061 0.00340 -0.00332
O9 -0.00102 0.00078 -0.00152
O10 -0.00212 -0.00313 0.00429
O11 0.00079 0.00263 0.00415
O12 -0.00009 0.00074 -0.00056
O13 -0.00030 0.00005 -0.00067
O14 0.00123 0.00087 0.00388
O15 0.00527 0.00012 -0.00201
O16 -0.00177 -0.00069 -0.00163
O17 -0.00299 0.00025 0.00256
O18 -0.00137 -0.00117 -0.00697
O19 -0.00209 0.00109 0.00310
O20 -0.00096 0.00120 -0.00021
O21 0.00070 0.00053 -0.00156
O22 0.00160 -0.00265 0.00402
O23 -0.00110 0.00074 -0.00174
O24 -0.00031 0.00030 -0.00457
Na1 0.00105 -0.00162 0.00231
Na2 0.00013 0.00407 -0.00114
Na3 0.00426 -0.00572 0.00329
P1 -0.00020 0.00067 0.00248
V1 -0.00393 0.00050 0.01992
V2 -0.00101 -0.00120 0.00124
As1 -0.00112 0.00304 -0.00754
Nb1 0.00943 -0.00073 -0.00849
Nb2 -0.00008 0.00182 0.00064
Cs1 0.00311 -0.00303 0.00042
Cs2 -0.00223 -0.00167 -0.00163
Cs3 -0.00008 0.00046 0.00276
Cs4 0.00204 0.00202 0.00138
Cs5 -0.00105 0.00054 -0.00137
Cs6 0.00038 -0.00057 0.00051
Cs7 0.00046 0.00082 -0.00168
Cs8 0.00055 -0.00010 0.00149
Cs9 -0.00178 0.00165 0.00089
Cs10 -0.00106 0.00042 0.00185
Cs11 -0.00117 -0.00141 0.00101
Cs12 -0.00010 0.00003 0.00234
Cs13 0.00114 -0.00010 0.00132
Cs14 -0.01234 -0.00081 -0.02694
Cs15 0.00189 -0.00039 0.00273

Cs14 moved by -0.00404 -0.00005 -0.01445
O1 0.00103 0.00027 0.00202
O2 0.00160 0.00054 -0.00291
O3 0.00088 0.00070 0.00047
O4 -0.00066 -0.00320 0.00216
O5 -0.00119 -0.00261 -0.00473
O6 0.00008 0.00001 -0.00082
O7 0.00109 -0.00251 -0.00212
O8 -0.00130 0.00011 0.00417
O9 0.00042 -0.00064 0.00234
O10 -0.00190 0.00077 0.00212
O11 -0.00178 -0.00127 -0.00564
O12 -0.00127 0.00257 0.00345
O13 -0.00060 0.00060 0.00301
O14 -0.00125 0.00031 0.00051
O15 -0.00301 0.00067 0.00024
O16 -0.00154 -0.00109 0.00204
O17 0.00000 0.00005 -0.00114
O18 0.00131 0.00158 0.00378
O19 0.00176 -0.00068 -0.00346
O20 -0.00026 0.00168 -0.00121
O21 0.00072 -0.00033 0.00300
O22 0.00070 0.00349 -0.00539
O23 0.00004 -0.00132 -0.00073
O24 0.00032 0.00011 0.00126
Na1 0.00028 -0.00230 -0.00022
Na2 -0.00238 -0.00381 0.00226
Na3 -0.00204 0.00469 0.00070
P1 0.00001 0.00129 -0.00524
V1 0.00590 -0.00722 -0.01734
V2 -0.00135 0.00046 0.00013
As1 -0.00085 0.00436 0.00302
Nb1 -0.01001 -0.00141 0.00632
Nb2 0.00083 0.00087 -0.00540
Cs1 -0.00153 0.00163 -0.00348
Cs2 0.00340 0.00194 0.00158
Cs3 -0.00094 0.00137 -0.00087
Cs4 -0.00191 -0.00066 -0.00271
Cs5 0.00140 -0.00116 0.00349
Cs6 0.00024 -0.00067 -0.00166
Cs7 0.00033 0.00090 0.00075
Cs8 0.00079 -0.00118 0.00027
Cs9 0.00083 -0.00015 -0.00443
Cs10 -0.00041 -0.00031 -0.00077
Cs11 0.00123 0.00092 -0.00219
Cs12 0.00033 0.00063 -0.00037
Cs13 0.00124 0.00015 -0.00148
Cs14 0.01158 0.00079 0.02551
Cs15 -0.00220 -0.00096 -0.00027

Cs15 moved by 0.01500 0.00000 0.00000
O1 0.00052 -0.00014 0.00021
O2 0.00024 0.00026 -0.00036
O3 0.00251 0.00119 -0.00112
O4 -0.00095 -0.00331 0.00090
O5 -0.00045 -0.00137 -0.00083
O6 0.00087 -0.00131 -0.00114
O7 0.00111 -0.00172 0.00065
O8 -0.00510 0.00202 0.00111
O9 -0.00029 0.00007 0.00046
O10 -0.00215 -0.00119 0.00309
O11 -0.00322 -0.00144 0.00111
O12 -0.00119 0.00192 0.00204
O13 -0.00016 0.00006 0.00089
O14 0.00011 0.00058 0.00227
O15 -0.00905 0.00020 -0.00096
O16 -0.00136 -0.00078 -0.00023
O17 -0.00103 0.00034 0.00229
O18 -0.00451 -0.00044 -0.00130
O19 0.00165 0.00018 -0.00065
O20 0.00148 0.00223 0.00004
O21 0.00109 0.00051 0.00056
O22 0.00313 0.00046 -0.00142
O23 0.00155 -0.00006 -0.00114
O24 0.00196 0.00022 -0.00201
Na1 0.00023 -0.00344 -0.00190
Na2 -0.00060 -0.00274 0.00341
Na3 0.00075 0.00240 0.00325
P1 -0.00060 0.00081 -0.00024
V1 0.03396 -0.00169 -0.00103
V2 -0.00399 -0.00016 0.00050
As1 0.00015 0.00354 -0.00202
Nb1 -0.00306 -0.00131 -0.00247
Nb2 0.00125 0.00137 -0.00253
Cs1 0.00084 -0.00074 -0.00163
Cs2 0.00286 -0.00239 -0.00156
Cs3 -0.00031 0.00337 -0.00212
Cs4 0.00010 0.00070 -0.00072
Cs5 0.00517 0.00355 -0.00299
Cs6 0.00008 -0.00054 -0.00060
Cs7 0.00012 0.00090 -0.00048
Cs8 0.00198 -0.00196 0.00054
Cs9 -0.00049 0.00073 -0.00158
Cs10 0.00149 0.00207 0.00350
Cs11 0.00001 -0.00026 -0.00042
Cs12 0.00158 -0.00154 0.00318
Cs13 0.00146 0.00000 -0.00039
Cs14 0.00109 0.00049 0.00141
Cs15 -0.03084 -0.00169 0.00244

Cs15 moved by -0.01500 0.00000 0.00000
O1 0.00166 0.00025 0.00132
O2 0.00147 0.00035 -0.00145
O3 -0.00063 0.00043 -0.00025
O4 0.00002 -0.00298 0.00054
O5 0.00076 -0.00131 0.00000
O6 -0.00084 0.00147 -0.00060
O7 0.00226 -0.00235 0.00120
O8 0.00428 0.00149 -0.00040
O9 -0.00031 0.00007 0.00036
O10 -0.00186 -0.00117 0.00337
O11 0.00190 0.00261 -0.00309
O12 -0.00018 0.00140 0.00084
O13 -0.00075 0.00060 0.00147
O14 -0.00014 0.00060 0.00214
O15 0.01170 0.00055 -0.00077
O16 -0.00192 -0.00099 0.00066
O17 -0.00188 -0.00004 -0.00089
O18 0.00436 0.00085 -0.00191
O19 -0.00200 0.00022 0.00023
O20 -0.00272 0.00067 -0.00149
O21 0.00032 -0.00033 0.00090
O22 -0.00091 0.00038 0.00001
O23 -0.00260 -0.00057 -0.00132
O24 -0.00195 0.00019 -0.00127
Na1 0.00115 -0.00049 0.00398
Na2 -0.00161 0.00301 -0.00225
Na3 0.00147 -0.00336 0.00075
P1 0.00039 0.00116 -0.00260
V1 -0.03218 -0.00517 0.00326
V2 0.00156 -0.00055 0.00087
As1 -0.00214 0.00387 -0.00253
Nb1 0.00253 -0.00082 0.00040
Nb2 -0.00051 0.00131 -0.00223
Cs1 0.00077 -0.00070 -0.00144
Cs2 -0.00170 0.00260 0.00153
Cs3 -0.00067 -0.00155 0.00402
Cs4 0.00005 0.00069 -0.00060
Cs5 -0.00476 -0.00404 0.00503
Cs6 0.00054 -0.00071 -0.00056
Cs7 0.00067 0.00081 -0.00045
Cs8 -0.00063 0.00070 0.00124
Cs9 -0.00049 0.00078 -0.00194
Cs10 -0.00296 -0.00193 -0.00236
Cs11 0.00004 -0.00024 -0.00077
Cs12 -0.00137 0.00217 -0.00118
Cs13 0.00093 0.00004 0.00022
Cs14 -0.00191 -0.00025 -0.00200
Cs15 0.03075 0.00025 0.00006

Cs15 moved by 0.00041 0.01499 0.00000
O1 0.00098 -0.00039 0.00066
O2 0.00085 -0.00035 -0.00090
O3 -0.00043 -0.00490 -0.00001
O4 -0.00081 -0.00391 0.00140
O5 0.00027 -0.00216 -0.00050
O6 0.00068 -0.00293 -0.00111
O7 0.00170 -0.00239 0.00138
O8 -0.00355 0.00517 0.00121
O9 -0.00030 -0.00001 0.00051
O10 -0.00206 -0.00139 0.00336
O11 0.00127 0.00415 -0.00293
O12 -0.00047 0.00112 0.00079
O13 -0.00063 0.00072 0.00133
O14 -0.00002 0.00078 0.00200
O15 0.00077 0.00246 -0.00107
O16 -0.00143 -0.00049 0.00026
O17 -0.00136 0.00084 0.00052
O18 0.00080 0.00207 -0.00151
O19 -0.00101 0.00336 0.00253
O20 -0.00279 -0.00517 -0.00392
O21 0.00093 0.00051 0.00093
O22 0.00211 0.00261 -0.00416
O23 0.00059 -0.00556 -0.00114
O24 -0.00002 0.00225 -0.00215
Na1 -0.00086 -0.00166 0.00458
Na2 -0.00389 0.00244 -0.00321
Na3 0.00375 0.00455 0.00456
P1 -0.00026 0.00042 -0.00185
V1 0.00176 -0.01068 0.00149
V2 0.00055 0.02239 0.00251
As1 -0.00100 0.00448 -0.00238
Nb1 -0.00069 -0.00638 0.00065
Nb2 0.00042 0.00243 -0.00223
Cs1 0.00080 -0.00079 -0.00170
Cs2 -0.00201 0.00214 0.00158
Cs3 0.00231 0.00299 -0.00331
Cs4 0.00006 0.00075 -0.00069
Cs5 0.00470 0.00131 -0.00209
Cs6 0.00027 -0.00030 -0.00046
Cs7 0.00040 0.00151 -0.00060
Cs8 -0.00056 0.00107 0.00131
Cs9 -0.00047 0.00082 -0.00182
Cs10 0.00117 0.00038 0.00278
Cs11 0.00001 -0.00029 -0.00070
Cs12 -0.00172 0.00128 -0.00113
Cs13 0.00123 -0.00027 -0.00006
Cs14 -0.00005 -0.00059 -0.00002
Cs15 -0.00200 -0.02439 0.00535

Cs15 moved by -0.00041 -0.01499 0.00000
O1 0.00121 0.00051 0.00087
O2 0.00085 0.00097 -0.00092
O3 0.00235 0.00652 -0.00146
O4 -0.00012 -0.00238 0.00004
O5 0.00005 -0.00052 -0.00032
O6 -0.00079 0.00312 -0.00064
O7 0.00168 -0.00168 0.00046
O8 0.00280 -0.00179 -0.00052
O9 -0.00031 0.00015 0.00031
O10 -0.00195 -0.00097 0.00310
O11 -0.00230 -0.00300 0.00097
O12 -0.00089 0.00221 0.00210
O13 -0.00028 -0.00006 0.00103
O14 -0.00001 0.00040 0.00242
O15 0.00146 -0.00167 -0.00070
O16 -0.00186 -0.00129 0.00018
O17 -0.00159 -0.00055 0.00086
O18 -0.00088 -0.00164 -0.00163
O19 0.00067 -0.00293 -0.00294
O20 0.00157 0.00816 0.00251
O21 0.00049 -0.00033 0.00053
O22 0.00011 -0.00182 0.00274
O23 -0.00161 0.00432 -0.00123
O24 0.00004 -0.00185 -0.00111
Na1 0.00219 -0.00231 -0.00249
Na2 0.00161 -0.00220 0.00434
Na3 -0.00164 -0.00555 -0.00063
P1 0.00006 0.00155 -0.00101
V1 0.00039 0.00390 0.00068
V2 -0.00285 -0.02313 -0.00107
As1 -0.00099 0.00291 -0.00218
Nb1 0.00020 0.00427 -0.00275
Nb2 0.00033 0.00026 -0.00254
Cs1 0.00081 -0.00065 -0.00136
Cs2 0.00324 -0.00186 -0.00161
Cs3 -0.00339 -0.00114 0.00527
Cs4 0.00010 0.00064 -0.00062
Cs5 -0.00428 -0.00195 0.00419
Cs6 0.00036 -0.00096 -0.00069
Cs7 0.00040 0.00021 -0.00034
Cs8 0.00188 -0.00236 0.00046
Cs9 -0.00051 0.00070 -0.00170
Cs10 -0.00262 -0.00031 -0.00168
Cs11 0.00004 -0.00022 -0.00049
Cs12 0.00197 -0.00059 0.00312
Cs13 0.00116 0.00031 -0.00011
Cs14 -0.00076 0.00084 -0.00053
Cs15 0.00163 0.02373 -0.00291

Cs15 moved by 0.00404 0.00005 0.01445
O1 0.00050 -0.00018 -0.00045
O2 0.00091 0.00052 -0.00146
O3 0.00017 -0.00239 0.00213
O4 -0.00028 -0.00269 -0.00053
O5 -0.00020 -0.00150 -0.00053
O6 -0.00027 -0.00043 0.00091
O7 0.00130 -0.00135 -0.00003
O8 -0.00255 0.00226 0.00342
O9 -0.00067 0.00064 -0.00210
O10 -0.00183 -0.00088 0.00194
O11 -0.00320 -0.00225 0.00435
O12 -0.00027 0.00100 0.00084
O13 0.00063 -0.00168 -0.00312
O14 -0.00070 0.00018 -0.00340
O15 -0.00195 0.00024 0.00187
O16 -0.00421 -0.00086 -0.00361
O17 0.00116 -0.00014 -0.00044
O18 0.00230 0.00104 0.00325
O19 0.00117 0.00092 -0.00452
O20 0.00168 0.00447 0.00445
O21 0.00129 0.00237 -0.00327
O22 0.00206 -0.00143 -0.00429
O23 0.00001 -0.00022 0.00188
O24 0.00037 0.00057 -0.00071
Na1 -0.00284 0.00136 0.00403
Na2 0.00186 -0.00452 0.00266
Na3 0.00235 0.00335 0.00117
P1 0.00117 0.00045 0.01313
V1 0.01019 -0.00264 -0.00837
V2 -0.00190 -0.00096 -0.00604
As1 -0.00091 0.00295 -0.00094
Nb1 -0.00473 0.00096 0.01342
Nb2 0.00080 0.00099 0.00024
Cs1 0.00060 -0.00100 0.00007
Cs2 -0.00033 0.00106 -0.00171
Cs3 -0.00390 -0.00251 0.00230
Cs4 -0.00023 0.00086 0.00088
Cs5 -0.00270 -0.00223 0.00034
Cs6 0.00032 -0.00042 0.00024
Cs7 0.00021 0.00093 0.00026
Cs8 0.00080 -0.00098 -0.00072
Cs9 0.00001 0.00057 -0.00010
Cs10 0.00312 0.00312 0.00261
Cs11 0.00038 -0.00033 0.00120
Cs12 0.00294 -0.00262 0.00241
Cs13 0.00094 -0.00005 0.00107
Cs14 0.00175 0.00049 0.00118
Cs15 -0.00731 0.00293 -0.02591

Cs15 moved by -0.00404 -0.00005 -0.01445
O1 0.00168 0.00029 0.00199
O2 0.00080 0.00009 -0.00038
O3 0.00172 0.00399 -0.00346
O4 -0.00066 -0.00359 0.00197
O5 0.00052 -0.00118 -0.00032
O6 0.00027 0.00061 -0.00263
O7 0.00209 -0.00273 0.00185
O8 0.00180 0.00121 -0.00273
O9 0.00006 -0.00050 0.00293
O10 -0.00218 -0.00148 0.00450
O11 0.00212 0.00341 -0.00634
O12 -0.00110 0.00232 0.00207
O13 -0.00153 0.00231 0.00542
O14 0.00067 0.00100 0.00784
O15 0.00423 0.00055 -0.00363
O16 0.00088 -0.00091 0.00400
O17 -0.00413 0.00043 0.00181
O18 -0.00238 -0.00061 -0.00634
O19 -0.00154 -0.00052 0.00404
O20 -0.00292 -0.00157 -0.00592
O21 0.00013 -0.00215 0.00468
O22 0.00016 0.00228 0.00281
O23 -0.00106 -0.00043 -0.00433
O24 -0.00032 -0.00020 -0.00197
Na1 0.00411 -0.00523 -0.00195
Na2 -0.00414 0.00483 -0.00149
Na3 -0.00016 -0.00433 0.00287
P1 -0.00136 0.00150 -0.01567
V1 -0.00804 -0.00418 0.01056
V2 -0.00049 0.00026 0.00739
As1 -0.00109 0.00447 -0.00359
Nb1 0.00432 -0.00314 -0.01578
Nb2 -0.00004 0.00169 -0.00502
Cs1 0.00101 -0.00043 -0.00313
Cs2 0.00149 -0.00077 0.00174
Cs3 0.00285 0.00431 -0.00046
Cs4 0.00038 0.00051 -0.00219
Cs5 0.00304 0.00161 0.00186
Cs6 0.00030 -0.00082 -0.00139
Cs7 0.00059 0.00079 -0.00118
Cs8 0.00056 -0.00032 0.00248
Cs9 -0.00098 0.00093 -0.00342
Cs10 -0.00451 -0.00295 -0.00151
Cs11 -0.00033 -0.00016 -0.00238
Cs12 -0.00268 0.00324 -0.00044
Cs13 0.00145 0.00009 -0.00125
Cs14 -0.00260 -0.00024 -0.00174
Cs15 0.00698 -0.00428 0.02785
```

### The modes' shifts

Each relaxed mode's eigenvector was applied to the two cells' dynamical matrices, which gives its frequency in each to first order and keeps the modes paired. The bulk modulus from the two cells is 0.8641/0.02400 = 36.0 GPa. For the highest mode the slope is (1002.89 − 997.18)/0.8641 = 6.60 cm⁻¹ per GPa, and its Grüneisen parameter, the modulus times the slope over the frequency, is 36.0 × 6.60/1000.1 = 0.24. An error bar is half the difference between the slopes from squeezing and from stretching, so it holds both the noise and the curvature.

| cm⁻¹ | Symmetry | Squeezed | Stretched | Slope (cm⁻¹ per GPa) | Grüneisen parameter | Kinetic energy and motion |
| --- | --- | --- | --- | --- | --- | --- |
| 27.68 | A | 27.96 | 27.53 | 0.51 ± 0.14 | 0.66 | Cs 76%, O 20% |
| 34.27 | A | 35.04 | 33.66 | 1.60 ± 0.14 | 1.68 | Cs 81% |
| 37.98 | A | 39.29 | 36.81 | 2.87 ± 0.09 | 2.72 | Cs 79% |
| 39.50 | A | 40.54 | 38.56 | 2.30 ± 0.07 | 2.09 | Cs 83% |
| 40.77 | A | 41.69 | 39.95 | 2.01 ± 0.07 | 1.77 | Cs 80%, O 16% |
| 41.82 | A | 42.76 | 40.95 | 2.10 ± 0.03 | 1.81 | Cs 82% |
| 44.17 | A | 45.14 | 43.27 | 2.16 ± 0.02 | 1.76 | Cs 83% |
| 45.65 | A | 47.06 | 44.29 | 3.20 ± 0.04 | 2.53 | Cs 88% |
| 45.87 | A | 47.52 | 44.27 | 3.77 ± 0.04 | 2.96 | Cs 93% |
| 47.22 | A | 48.39 | 46.11 | 2.65 ± 0.03 | 2.02 | Cs 91% |
| 48.81 | A | 50.25 | 47.44 | 3.25 ± 0.02 | 2.40 | Cs 89% |
| 49.81 | A | 50.88 | 48.81 | 2.40 ± 0.01 | 1.73 | Cs 88% |
| 50.54 | A | 51.88 | 49.31 | 2.98 ± 0.05 | 2.12 | Cs 79% |
| 52.29 | A | 53.69 | 50.96 | 3.16 ± 0.01 | 2.18 | Cs 84% |
| 53.29 | A | 54.68 | 52.01 | 3.08 ± 0.05 | 2.08 | Cs 75%, O 19% |
| 55.34 | A | 56.77 | 54.00 | 3.20 ± 0.01 | 2.08 | Cs 87% |
| 55.98 | A | 57.44 | 54.57 | 3.32 ± 0.04 | 2.13 | Cs 90% |
| 56.57 | A | 58.45 | 54.81 | 4.22 ± 0.03 | 2.69 | Cs 80%, O 17% |
| 58.05 | A | 59.42 | 56.79 | 3.05 ± 0.05 | 1.89 | Cs 70%, O 21% |
| 59.05 | A | 60.34 | 57.83 | 2.90 ± 0.01 | 1.77 | Cs 81% |
| 60.30 | A | 61.67 | 58.98 | 3.11 ± 0.03 | 1.86 | Cs 89% |
| 60.85 | A | 62.04 | 59.74 | 2.67 ± 0.02 | 1.58 | Cs 77% |
| 62.63 | A | 64.52 | 60.84 | 4.26 ± 0.02 | 2.45 | Cs 87% |
| 63.29 | A | 64.73 | 61.93 | 3.24 ± 0.01 | 1.84 | Cs 81% |
| 63.81 | A | 65.00 | 62.66 | 2.71 ± 0.03 | 1.53 | Cs 89% |
| 64.78 | A | 66.49 | 63.13 | 3.89 ± 0.04 | 2.16 | Cs 90% |
| 65.09 | A | 66.50 | 63.76 | 3.17 ± 0.01 | 1.75 | Cs 75%, O 18% |
| 66.10 | A | 67.58 | 64.67 | 3.37 ± 0.03 | 1.83 | Cs 82% |
| 66.78 | A | 68.43 | 65.19 | 3.74 ± 0.04 | 2.02 | Cs 88% |
| 67.56 | A | 69.24 | 65.94 | 3.81 ± 0.05 | 2.03 | Cs 88% |
| 69.35 | A | 71.01 | 67.76 | 3.77 ± 0.03 | 1.96 | Cs 81% |
| 70.60 | A | 71.87 | 69.39 | 2.86 ± 0.02 | 1.46 | Cs 76% |
| 71.76 | A | 73.40 | 70.22 | 3.68 ± 0.01 | 1.85 | Cs 80%, O 15% |
| 72.81 | A | 74.09 | 71.58 | 2.90 ± 0.02 | 1.44 | Cs 82% |
| 74.12 | A | 75.77 | 72.54 | 3.74 ± 0.03 | 1.82 | Cs 80% |
| 75.26 | A | 77.19 | 73.40 | 4.38 ± 0.06 | 2.10 | Cs 84% |
| 76.80 | A | 78.45 | 75.27 | 3.68 ± 0.04 | 1.73 | Cs 62%, O 28% |
| 78.12 | A | 79.79 | 76.54 | 3.76 ± 0.01 | 1.73 | Cs 79% |
| 78.75 | A | 80.90 | 76.68 | 4.88 ± 0.04 | 2.23 | Cs 85% |
| 80.16 | A | 82.07 | 78.36 | 4.28 ± 0.01 | 1.92 | Cs 79%, O 16% |
| 81.21 | A | 83.07 | 79.44 | 4.20 ± 0.03 | 1.86 | Cs 75%, O 18% |
| 85.06 | A | 86.89 | 83.29 | 4.16 ± 0.05 | 1.76 | Cs 83% |
| 87.56 | A | 89.56 | 85.63 | 4.54 ± 0.06 | 1.87 | Cs 85% |
| 88.54 | A | 90.51 | 86.63 | 4.49 ± 0.06 | 1.83 | Cs 76%, O 16% |
| 92.47 | A | 95.00 | 90.04 | 5.74 ± 0.07 | 2.23 | Cs 41%, O 33%, Nb 16% |
| 93.52 | A | 96.57 | 90.59 | 6.92 ± 0.05 | 2.66 | Cs 40%, O 36%, Nb 16% |
| 95.19 | A | 98.17 | 92.31 | 6.79 ± 0.08 | 2.57 | Cs 56%, O 33% |
| 97.82 | A | 100.56 | 95.22 | 6.18 ± 0.03 | 2.27 | O 53%, Cs 25% |
| 101.96 | A | 105.01 | 99.03 | 6.93 ± 0.06 | 2.45 | O 42%, Cs 37% |
| 102.78 | A | 106.31 | 99.44 | 7.95 ± 0.02 | 2.79 | O 48%, Cs 40% |
| 104.98 | A | 107.56 | 102.54 | 5.81 ± 0.02 | 1.99 | O 65%, Cs 18% |
| 107.32 | A | 110.61 | 104.13 | 7.51 ± 0.09 | 2.52 | O 47%, Cs 30%, Nb 17% |
| 109.60 | A | 112.39 | 106.88 | 6.37 ± 0.09 | 2.09 | O 40%, Cs 32% |
| 111.26 | A | 114.52 | 108.11 | 7.42 ± 0.09 | 2.40 | O 46%, Cs 30% |
| 112.72 | A | 115.76 | 109.77 | 6.93 ± 0.09 | 2.21 | O 56%, Cs 21% |
| 114.89 | A | 118.07 | 111.81 | 7.24 ± 0.08 | 2.27 | O 54%, Cs 27% |
| 115.52 | A | 118.71 | 112.43 | 7.27 ± 0.09 | 2.27 | O 52%, Nb 18%, Cs 18% |
| 116.52 | A | 119.47 | 113.69 | 6.68 ± 0.06 | 2.06 | O 46%, Cs 26%, Nb 21% |
| 122.31 | A | 125.31 | 119.49 | 6.74 ± 0.01 | 1.98 | O 66%, Cs 17% |
| 124.46 | A | 127.40 | 121.66 | 6.65 ± 0.03 | 1.92 | O 62% |
| 125.26 | A | 128.37 | 122.26 | 7.08 ± 0.08 | 2.03 | O 54%, Cs 24% |
| 125.46 | A | 128.29 | 122.75 | 6.41 ± 0.06 | 1.84 | O 56%, As 17%, Cs 16% |
| 127.91 | A | 131.06 | 124.86 | 7.18 ± 0.09 | 2.02 | O 59% |
| 129.94 | A | 133.05 | 126.93 | 7.08 ± 0.10 | 1.96 | O 54%, Cs 17% |
| 134.07 | A | 137.46 | 130.84 | 7.67 ± 0.03 | 2.06 | O 71% |
| 134.94 | A | 138.27 | 131.76 | 7.53 ± 0.05 | 2.01 | O 73% |
| 138.29 | A | 141.75 | 134.96 | 7.86 ± 0.08 | 2.05 | O 73% |
| 139.58 | A | 142.83 | 136.47 | 7.36 ± 0.05 | 1.90 | O 67% |
| 142.40 | A | 145.37 | 139.54 | 6.74 ± 0.06 | 1.70 | O 73% |
| 144.31 | A | 147.56 | 141.18 | 7.39 ± 0.08 | 1.84 | O 73% |
| 145.77 | A | 148.83 | 142.82 | 6.95 ± 0.08 | 1.72 | O 68% |
| 147.94 | A | 151.25 | 144.76 | 7.51 ± 0.07 | 1.83 | O 73% |
| 151.34 | A | 154.76 | 148.03 | 7.79 ± 0.10 | 1.85 | O 70% |
| 157.27 | A | 160.28 | 154.39 | 6.82 ± 0.04 | 1.56 | O 80% |
| 159.57 | A | 162.76 | 156.50 | 7.24 ± 0.08 | 1.63 | O 76% |
| 167.75 | A | 171.10 | 164.49 | 7.64 ± 0.12 | 1.64 | O 65% |
| 174.12 | A | 177.73 | 170.59 | 8.26 ± 0.14 | 1.71 | O 76% |
| 179.73 | A | 183.04 | 176.49 | 7.58 ± 0.13 | 1.52 | O 57%, Na 34% |
| 184.61 | A | 188.32 | 180.90 | 8.59 ± 0.26 | 1.67 | Na 79%, O 15% |
| 190.99 | A | 194.18 | 187.87 | 7.30 ± 0.14 | 1.38 | O 47%, Na 41% |
| 200.45 | A | 205.53 | 195.52 | 11.59 ± 0.16 | 2.08 | Na 78% |
| 203.14 | A | 207.81 | 198.59 | 10.68 ± 0.18 | 1.89 | Na 79%, O 18% |
| 208.77 | A | 212.67 | 204.93 | 8.96 ± 0.20 | 1.55 | Na 89% |
| 221.63 | A | 225.90 | 217.41 | 9.83 ± 0.23 | 1.60 | Na 82% |
| 228.40 | A | 232.96 | 223.96 | 10.42 ± 0.17 | 1.64 | Na 81% |
| 239.37 | A | 243.98 | 234.82 | 10.60 ± 0.23 | 1.59 | Na 73%, O 19% |
| 252.94 | A | 256.98 | 248.96 | 9.27 ± 0.21 | 1.32 | Na 71%, O 25% |
| 278.56 | A | 279.37 | 277.84 | 1.78 ± 0.06 | 0.23 | O 92% |
| 282.18 | A | 283.16 | 281.27 | 2.18 ± 0.03 | 0.28 | O 95% |
| 284.66 | A | 285.65 | 283.77 | 2.17 ± 0.06 | 0.28 | O 94% |
| 290.93 | A | 291.35 | 290.58 | 0.89 ± 0.07 | 0.11 | O 84% |
| 293.36 | A | 293.94 | 292.87 | 1.23 ± 0.07 | 0.15 | O 82%, Nb 15% |
| 295.65 | A | 296.69 | 294.68 | 2.32 ± 0.02 | 0.28 | O 88% |
| 301.30 | A | 302.93 | 299.75 | 3.67 ± 0.01 | 0.44 | O 92% |
| 302.43 | A | 303.68 | 301.27 | 2.79 ± 0.03 | 0.33 | O 90% |
| 306.28 | A | 307.35 | 305.26 | 2.41 ± 0.01 | 0.28 | O 83% |
| 314.12 | A | 315.70 | 312.62 | 3.56 ± 0.01 | 0.41 | O 84% |
| 318.83 | A | 320.18 | 317.54 | 3.06 ± 0.01 | 0.35 | O 95% |
| 319.97 | A | 321.54 | 318.49 | 3.53 ± 0.01 | 0.40 | O 82% |
| 329.17 | A | 330.29 | 328.12 | 2.51 ± 0.01 | 0.27 | O 97% |
| 334.52 | A | 336.05 | 333.05 | 3.48 ± 0.04 | 0.37 | O 98% |
| 335.20 | A | 337.41 | 333.08 | 5.00 ± 0.05 | 0.54 | O 94% |
| 343.49 | A | 344.79 | 342.25 | 2.95 ± 0.03 | 0.31 | O 96% |
| 355.61 | A | 356.22 | 355.05 | 1.35 ± 0.03 | 0.14 | O 79%, V 20% |
| 364.74 | A | 365.52 | 364.02 | 1.73 ± 0.02 | 0.17 | O 78%, V 21% |
| 366.88 | A | 367.53 | 366.26 | 1.47 ± 0.01 | 0.14 | O 81%, V 19% |
| 371.55 | A | 372.73 | 370.45 | 2.64 ± 0.03 | 0.26 | O 77%, V 21% |
| 378.96 | A | 379.90 | 378.06 | 2.12 ± 0.03 | 0.20 | O 79% |
| 382.89 | A | 384.00 | 381.83 | 2.51 ± 0.02 | 0.24 | O 79% |
| 384.48 | A | 385.57 | 383.42 | 2.49 ± 0.03 | 0.23 | O 81% |
| 387.81 | A | 389.05 | 386.61 | 2.83 ± 0.03 | 0.26 | O 79% |
| 395.04 | A | 396.58 | 393.58 | 3.48 ± 0.02 | 0.32 | O 98% |
| 409.98 | A | 411.78 | 408.25 | 4.09 ± 0.04 | 0.36 | O 79%, As 19% |
| 416.83 | A | 418.54 | 415.17 | 3.89 ± 0.06 | 0.34 | O 98% |
| 544.73 | A | 545.61 | 543.86 | 2.03 ± 0.03 | 0.13 | O 78%, P 22% |
| 549.65 | A | 550.95 | 548.39 | 2.96 ± 0.03 | 0.19 | O 78%, P 22% |
| 558.53 | A | 559.71 | 557.38 | 2.70 ± 0.05 | 0.17 | O 78%, P 22% |
| 722.30 | A | 725.05 | 719.47 | 6.46 ± 0.28 | 0.32 | O 79%, Nb 21% |
| 725.28 | A | 728.51 | 722.03 | 7.50 ± 0.24 | 0.37 | O 78%, Nb 21% |
| 725.81 | A | 728.56 | 722.96 | 6.48 ± 0.30 | 0.32 | O 79%, Nb 20% |
| 733.85 | A | 736.84 | 730.78 | 7.01 ± 0.30 | 0.34 | O 79%, Nb 20% |
| 740.45 | A | 744.20 | 736.68 | 8.71 ± 0.29 | 0.42 | O 79%, Nb 19% |
| 743.50 | A | 747.06 | 739.81 | 8.39 ± 0.39 | 0.41 | O 79%, Nb 20% |
| 771.58 | A | 774.14 | 769.01 | 5.94 ± 0.21 | 0.28 | O 79%, As 17% |
| 788.91 | A | 792.08 | 785.69 | 7.40 ± 0.27 | 0.34 | O 83%, As 15% |
| 792.34 | A | 795.32 | 789.29 | 6.97 ± 0.29 | 0.32 | O 80% |
| 801.38 | A | 804.50 | 798.22 | 7.26 ± 0.26 | 0.33 | O 79%, V 16% |
| 803.61 | A | 806.88 | 800.34 | 7.57 ± 0.23 | 0.34 | O 65%, V 33% |
| 806.09 | A | 809.41 | 802.72 | 7.75 ± 0.28 | 0.35 | O 72%, V 20% |
| 809.40 | A | 812.32 | 806.43 | 6.82 ± 0.25 | 0.30 | O 69%, V 26% |
| 820.54 | A | 822.98 | 818.05 | 5.70 ± 0.23 | 0.25 | O 70%, V 29% |
| 822.61 | A | 825.38 | 819.75 | 6.52 ± 0.29 | 0.29 | O 74%, V 26% |
| 826.00 | A | 829.27 | 822.70 | 7.61 ± 0.25 | 0.33 | O 93% |
| 829.43 | A | 832.33 | 826.42 | 6.84 ± 0.33 | 0.30 | O 96% |
| 832.93 | A | 835.84 | 829.97 | 6.79 ± 0.26 | 0.29 | O 94% |
| 834.74 | A | 837.79 | 831.67 | 7.09 ± 0.23 | 0.31 | O 94% |
| 846.00 | A | 849.19 | 842.79 | 7.41 ± 0.25 | 0.32 | O 78%, V 20% |
| 902.32 | A | 905.12 | 899.47 | 6.54 ± 0.25 | 0.26 | O 100%; stretches P–O |
| 984.43 | A | 987.90 | 980.91 | 8.09 ± 0.29 | 0.30 | O 55%, P 45%; stretches P–O |
| 998.75 | A | 1001.48 | 995.93 | 6.42 ± 0.28 | 0.23 | O 54%, P 46%; stretches P–O |
| 1000.09 | A | 1002.89 | 997.18 | 6.60 ± 0.32 | 0.24 | O 55%, P 45%; stretches P–O |

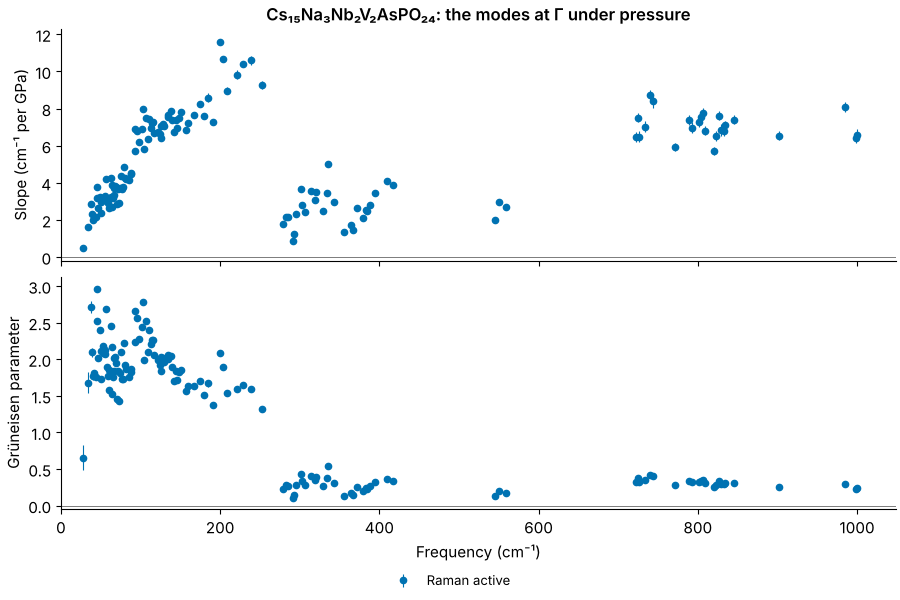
The slope with pressure (top) and the Grüneisen parameter (bottom) of each mode at Γ of ordering F2-1 (P1). An error bar is half the difference between the slopes from squeezing and from stretching.

The error bars are numerical, and rounded up. They leave out the functional's own error, which is usually the larger, and all effects of temperature.
